# Simulated properties of Al5N3P2O12, polymorph S1 (part 2 of 2)

The nominal charges in Al5N3P2O12 are Al +3, N +5, P -3 and O -2. A structure search gave the polymorphs and their orderings their names. “The learned potential” is the interatomic potential of that search. PET-MAD and PET-OMat are open learned potentials, and are named wherever they're used. Our DFT code, like VASP, is a plane-wave DFT code. These logs supplement a report on the compound, whose other calculations supply the inputs that aren't derived here.

S1, an ordered state, as relaxed in r²SCAN+rVV10 with no U, in fractional coordinates:
P1; a 7.417, b 8.930, c 9.240, α 80.5, β 72.0, γ 71.9
Al 0.177 0.106 0.308
Al 0.709 0.274 0.034
Al 0.914 0.484 0.361
Al 0.426 0.174 0.968
Al 0.991 0.664 0.623
Al 0.617 0.914 0.135
Al 0.795 0.953 0.830
Al 0.906 0.597 0.002
Al 0.260 0.444 0.171
Al 0.576 0.959 0.649
P 0.101 0.332 0.798
P 0.762 0.067 0.326
P 0.217 0.896 0.610
P 0.558 0.575 0.241
N 0.838 0.303 0.549
N 0.470 0.509 0.723
N 0.262 0.776 0.012
N 0.167 0.898 0.019
N 0.567 0.560 0.755
N 0.799 0.222 0.648
O 0.406 0.859 0.659
O 0.129 0.314 0.300
O 0.668 0.505 0.363
O 0.703 0.507 0.085
O 0.624 0.089 0.487
O 0.738 0.926 0.268
O 0.893 0.303 0.871
O 0.020 0.541 0.807
O 0.373 0.052 0.145
O 0.372 0.523 0.271
O 0.534 0.055 0.810
O 0.709 0.220 0.226
O 0.798 0.834 0.681
O 0.238 0.020 0.475
O 0.023 0.562 0.151
O 0.790 0.798 0.982
O 0.700 0.084 0.988
O 0.191 0.289 0.939
O 0.976 0.037 0.326
O 0.457 0.348 0.028
O 0.197 0.745 0.568
O 0.042 0.965 0.744
O 0.954 0.575 0.491
O 0.512 0.753 0.228
Al has 4 or 5 O at 1.69–2.00 Å; P has 3 or 4 O at 1.51–1.78 Å; N–N contacts of 1.09–1.10 Å.
By those neighbours, the Al polyhedra share corners and edges with one another and form sheets; no two P share an anion. All the bonds between cations and anions together form isolated groups and a three-dimensional network.

A calculation below may use another cell or other axes, or relax the structure again.

## Optical properties of Al5N3P2O12 in polymorph S1

It is one ordered structure, in space group P1.

#### Set-up

The cell has 44 atoms, and these vectors in Å, which fix the axes x, y and z and all fractional coordinates: a₁ = (7.4170, -0.0040, 0.0069); a₂ = (2.7817, 8.4855, 0.0045); a₃ = (2.8499, 0.6658, 8.7644). The ground state is that of r²SCAN+rVV10 in VASP, at 600 eV on a 3×2×2 mesh, with 224 valence electrons.

```
       N       E                     dE             d eps       ncg     rms          rms(c)
DAV:   1    -0.405587344291E+03   -0.40559E+03   -0.86980E+00  3448   0.179E+01    0.534E+00
DAV:   2    -0.405574772087E+03    0.12572E-01   -0.33757E-01  3648   0.306E+00    0.428E+00
DAV:   3    -0.405581399508E+03   -0.66274E-02   -0.20841E-01  3752   0.188E+00    0.878E-01
DAV:   4    -0.405568426156E+03    0.12973E-01   -0.60337E-02  3696   0.136E+00    0.524E-01
DAV:   5    -0.405568899385E+03   -0.47323E-03   -0.72331E-03  3632   0.384E-01    0.158E-01
DAV:   6    -0.405568759440E+03    0.13994E-03   -0.77329E-04  3728   0.234E-01    0.146E-01
DAV:   7    -0.405568750340E+03    0.91005E-05   -0.35451E-04  3840   0.101E-01    0.458E-02
DAV:   8    -0.405568735789E+03    0.14550E-04   -0.68849E-05  3000   0.817E-02    0.201E-02
DAV:   9    -0.405568729877E+03    0.59123E-05   -0.32983E-05  2200   0.425E-02
   1 F= -.40556873E+03 E0= -.40556873E+03  d E =-.209590E-26
```

Its density was then held while many empty bands were found on other meshes. ε₂ is the sum of the squared dipoles of all the vertical transitions at each energy, integrated by tetrahedra, and ε₁ follows from it by the Kramers–Kronig relation. This treats electrons and holes as independent, so it has no excitons, no local fields and no transitions that need a phonon. These are the optical run's main settings.

```
ENCUT = 600
NBANDS = 275
ISMEAR = -5
SIGMA = 0.03
METAGGA = R2SCAN
LUSE_VDW = True
BPARAM = 11.95
CPARAM = 0.0093
ICHARG = 11
LOPTICS = True
OMEGAMAX = 120
NEDOS = 12001
CSHIFT = 1e-06
```

#### Convergence

On the 3×3×2 mesh VASP's real part begins with the static tensor:

```
  frequency dependent      REAL DIELECTRIC FUNCTION (independent particle, no local field effects) density-density
     E(ev)        X           Y           Z          XY          YZ          ZX
    0.000000    2.517641    2.566550    2.490424    0.020015   -0.044202    0.009662
```

On the 4×4×3 mesh VASP's real part begins with the static tensor:

```
  frequency dependent      REAL DIELECTRIC FUNCTION (independent particle, no local field effects) density-density
     E(ev)        X           Y           Z          XY          YZ          ZX
    0.000000    2.519132    2.568700    2.494683    0.021299   -0.045267    0.009578
```

| Mesh | Distinct points | Bands | Complete to (eV) | Least direct gap (eV) | ε₁(0) along x | Along y | Along z | Mean |
| --- | --- | --- | --- | --- | --- | --- | --- | --- |
| 3×3×2 | 10 | 288 | 25.5 | 3.584 | 2.518 | 2.567 | 2.490 | 2.525 |
| 4×4×3 | 26 | 288 | 25.45 | 3.580 | 2.519 | 2.569 | 2.495 | 2.527 |

A run is complete up to its top band's lowest level, measured from the valence top. VASP rounds the number of bands up to suit its processors, so two meshes can have unlike numbers. The finer mesh is the one used from here on. As a check, the static limit was also summed directly from the dipoles at the mesh's points, as ε = 1 + (8π e²/V) Σ w r²/ΔE, where r² is the squared dipole as a mean over x, y and z, with e² = 14.400 eV Å, V = 551.52 Å³ and w each point's weight with its spins. That gives 2.522, against 2.527 from VASP. Up to 23 eV, where both runs are complete, this sum is 2.438 on the coarser mesh and 2.438 on the finer. The table shows how this sum and the oscillator strengths build up with the transitions' energy.

| Up to (eV) | ε₁(0) so far | Electrons' worth of strength |
| --- | --- | --- |
| 4 | 1.003 | 0.02 |
| 5 | 1.013 | 0.11 |
| 6 | 1.075 | 0.89 |
| 7 | 1.130 | 1.84 |
| 8 | 1.184 | 3.05 |
| 9 | 1.261 | 5.30 |
| 10 | 1.362 | 8.98 |
| 11 | 1.540 | 16.81 |
| 12 | 1.670 | 23.68 |
| 14 | 1.905 | 39.51 |
| 16 | 2.089 | 56.03 |
| 18 | 2.245 | 73.94 |
| 20 | 2.352 | 89.23 |
| 22 | 2.415 | 100.39 |
| 24 | 2.457 | 109.11 |
| 26 | 2.485 | 116.21 |
| 28 | 2.504 | 121.60 |
| 30 | 2.513 | 124.66 |
| all | 2.522 | 128.90 |

A complete set of bands would give about the cell's 224 electrons, so 95 are missing, all in transitions above 25.45 eV. One electron's strength at the energy ΔE adds (4π e² ħ²/mV)/ΔE² = 2.50 eV²/ΔE² to the static permittivity. So the permittivity here is too low, by at most 95 × 2.50/25.45² = 0.37, and by less as far as those transitions lie higher.

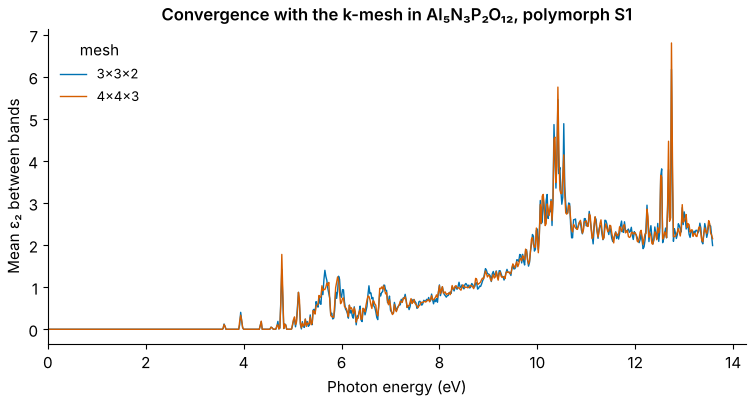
The mean ε₂ of transitions between bands on each k-mesh, as calculated, with no shift and no further smoothing.

#### The gap

The band edges were sought on the finer mesh and in a further run at the held density, at Γ and at the band edges' own points. These are VASP's levels in eV round the gap, where the edges and the least direct gap lie.

```
 k-point     1 :       0.5000    0.5000    0.3333
  band No.  band energies     occupation
    111       1.7096      2.00000
    112       2.8354      2.00000
    113       6.4156      0.00000
    114       6.7487      0.00000
 k-point     3 :       0.0000    0.3333    0.0000
  band No.  band energies     occupation
    111       1.7314      2.00000
    112       2.7923      2.00000
    113       6.3982      0.00000
    114       6.7643      0.00000
```

So r²SCAN+rVV10 has the valence top at (0.5, 0.5, 0.333) and the conduction bottom at (0, 0.333, 0), and its gap is 6.3982 − 2.8354 = 3.563 eV. The least direct gap is 3.580 eV, at (0.5, 0.5, 0.333).

A semilocal functional tends to make gaps too narrow, so the levels were calculated again in the hybrid HSE06. A gap needs fewer k-points than a spectrum does. It was run at 500 eV on a 2×2×2 mesh, with the band edges' own points added at no weight where the mesh lacks them. r²SCAN was run first with the same settings and no rVV10, to give the starting orbitals and a gap to compare with.

```
 k-point     8 :       0.5000    0.5000    0.5000
  band No.  band energies     occupation
    111       1.7283      2.00000
    112       2.8611      2.00000
    113       6.4285      0.00000
    114       6.7616      0.00000
 k-point     3 :       0.0000    0.5000    0.0000
  band No.  band energies     occupation
    111       1.7518      2.00000
    112       2.8206      2.00000
    113       6.4139      0.00000
    114       6.7758      0.00000
```

Its gap is 6.4139 − 2.8611 = 3.553 eV, and its least direct gap among these few points 3.567 eV. The hybrid then took these settings and cycles.

```
ENCUT = 500
NBANDS = 128
GGA = PE
LHFCALC = True
HFSCREEN = 0.20787
PRECFOCK = Fast
```

```
       N       E                     dE             d eps       ncg     rms          rms(c)
DAV:   1    -0.403389885092E+03   -0.40339E+03   -0.36488E+00  2680   0.793E+00    0.123E+01
DAV:   2    -0.403431176526E+03   -0.41291E-01   -0.37484E-01  4000   0.264E+00    0.173E+01
DAV:   3    -0.403426304380E+03    0.48721E-02   -0.25381E-02  3848   0.777E-01    0.136E+01
DAV:   4    -0.403424605442E+03    0.16989E-02   -0.57296E-03  3656   0.349E-01    0.103E+01
DAV:   5    -0.403423609187E+03    0.99626E-03   -0.63063E-04  1680   0.140E-01    0.771E+00
DAV:   6    -0.403423010840E+03    0.59835E-03   -0.52729E-04  1664   0.129E-01    0.577E+00
DAV:   7    -0.403422693245E+03    0.31760E-03   -0.39966E-04  1536   0.134E-01
   1 F= -.40342269E+03 E0= -.40342269E+03  d E =-.124967E-10
```

These are its levels at every point that was run.

```
 k-point     1 :       0.0000    0.0000    0.0000
  band No.  band energies     occupation
    111       0.8990      2.00000
    112       2.1757      2.00000
    113       7.0996      0.00000
    114       7.4862      0.00000
 k-point     2 :       0.5000    0.0000    0.0000
  band No.  band energies     occupation
    111       0.8883      2.00000
    112       2.2183      2.00000
    113       7.1387      0.00000
    114       7.4647      0.00000
 k-point     3 :       0.0000    0.5000    0.0000
  band No.  band energies     occupation
    111       0.9019      2.00000
    112       2.2023      2.00000
    113       7.0976      0.00000
    114       7.4845      0.00000
 k-point     4 :       0.5000    0.5000    0.0000
  band No.  band energies     occupation
    111       0.8831      2.00000
    112       2.2256      2.00000
    113       7.1301      0.00000
    114       7.4651      0.00000
 k-point     5 :       0.0000    0.0000    0.5000
  band No.  band energies     occupation
    111       0.8991      2.00000
    112       2.2042      2.00000
    113       7.1271      0.00000
    114       7.4903      0.00000
 k-point     6 :       0.5000    0.0000    0.5000
  band No.  band energies     occupation
    111       0.8875      2.00000
    112       2.2349      2.00000
    113       7.1231      0.00000
    114       7.4550      0.00000
 k-point     7 :       0.0000    0.5000    0.5000
  band No.  band energies     occupation
    111       0.9168      2.00000
    112       2.2179      2.00000
    113       7.1282      0.00000
    114       7.4893      0.00000
 k-point     8 :       0.5000    0.5000    0.5000
  band No.  band energies     occupation
    111       0.8781      2.00000
    112       2.2440      2.00000
    113       7.1161      0.00000
    114       7.4628      0.00000
 k-point     9 :       0.5000   -0.3333    0.3333
  band No.  band energies     occupation
    111       0.8817      2.00000
    112       2.2387      2.00000
    113       7.1212      0.00000
    114       7.4611      0.00000
 k-point    10 :       0.0000    0.3333    0.0000
  band No.  band energies     occupation
    111       0.9014      2.00000
    112       2.1960      2.00000
    113       7.0981      0.00000
    114       7.4850      0.00000
```

The valence top lies at (0.5, 0.5, 0.5) and the conduction bottom at (0, 0.5, 0), so the gap is 7.0976 − 2.2440 = 4.854 eV. Among these points the least direct gap is 4.872 eV, at (0.5, 0.5, 0.5). At the same settings the hybrid thus changes the gap by +1.301 eV. Those settings, with no rVV10, a lower cutoff and fewer points, take the gap from r²SCAN+rVV10's 3.563 to 3.553 eV, which no error bar here covers. Against the gap of the spectrum's own bands, HSE06's lies 4.8536 − 3.5628 = 1.2908 eV higher. Moving all their empty levels up by that puts their least direct gap at 3.580 + 1.291 = 4.87 eV.

For an error bar both were run again on a 2×1×1 mesh. First r²SCAN, then HSE06:

```
 k-point     3 :       0.5000   -0.3333    0.3333
  band No.  band energies     occupation
    111       1.7394      2.00000
    112       2.8424      2.00000
    113       6.4332      0.00000
    114       6.7609      0.00000
 k-point     4 :       0.0000    0.3333    0.0000
  band No.  band energies     occupation
    111       1.7582      2.00000
    112       2.8009      2.00000
    113       6.4152      0.00000
    114       6.7768      0.00000
```

```
 k-point     3 :       0.5000   -0.3333    0.3333
  band No.  band energies     occupation
    111       0.8953      2.00000
    112       2.2374      2.00000
    113       7.1198      0.00000
    114       7.4600      0.00000
 k-point     4 :       0.0000    0.3333    0.0000
  band No.  band energies     occupation
    111       0.9056      2.00000
    112       2.1824      2.00000
    113       7.0984      0.00000
    114       7.4861      0.00000
```

Here the gaps are 6.4152 − 2.8424 = 3.573 eV and 7.0984 − 2.2374 = 4.861 eV, so the hybrid's change is +1.288 eV. HSE06's gaps on the two meshes differ by |4.8536 − 4.8610| = 0.0074 eV.

Spin–orbit coupling was left out, since no p, d or f shell of arsenic or a heavier element makes up 5% of either band edge.

#### Which transitions are allowed

A transition's oscillator strength along an axis is f = ΔE |r|² / (ħ²/2m), with r the dipole between its two states, read from VASP's file WAVEDER. It is added up over degenerate levels, for one spin. ħ²/2m is 3.810 eV Å². Here and below, physical constants are CODATA's. V1 is the highest filled band and C1 the lowest empty one. Here a transition counts as allowed if f reaches 0.05 along some axis, as forbidden if it stays under 0.001, and as weak in between. These are the lowest at the points of the further run, among those from at most the 11 highest filled bands to at most the 7 lowest empty ones, with r²SCAN+rVV10's own energies.

At (0.5, 0.5, 0.333):

| ΔE (eV) | From | To | r² along x, y, z (Å²) | f along x | f along y | f along z | Kind |
| --- | --- | --- | --- | --- | --- | --- | --- |
| 3.580 | V1 (O p 64%, P p 17% and P s 14%) | C1 (N p 88%) | 0.0004, 0.0001, 0.0032 | 0.0004 | 0.0001 | 0.0030 | weak |
| 3.913 | V1 (O p 64%, P p 17% and P s 14%) | C2 (N p 89%) | 0.0127, 0.0011, 0.0169 | 0.0131 | 0.0011 | 0.0174 | weak |
| 4.355 | V1 (O p 64%, P p 17% and P s 14%) | C3 (N p 89%) | 0.0000, 0.0087, 0.0008 | 0.0000 | 0.0099 | 0.0009 | weak |
| 4.544 | V1 (O p 64%, P p 17% and P s 14%) | C4 (N p 92%) | 0.0002, 0.0003, 0.0004 | 0.0003 | 0.0003 | 0.0005 | forbidden |
| 4.706 | V2 (O p 97%) | C1 (N p 88%) | 0.0035, 0.0032, 0.0002 | 0.0043 | 0.0040 | 0.0003 | weak |
| 4.757 | V1 (O p 64%, P p 17% and P s 14%) | C5 (N p 91%) | 0.0000, 0.0012, 0.0033 | 0.0001 | 0.0015 | 0.0041 | weak |
| 4.789 | V3 (O p 95%) | C1 (N p 88%) | 0.0249, 0.0464, 0.0062 | 0.0313 | 0.0584 | 0.0078 | allowed |
| 4.859 | V1 (O p 64%, P p 17% and P s 14%) | C6 (N p 92%) | 0.0000, 0.0003, 0.0004 | 0.0000 | 0.0004 | 0.0005 | forbidden |
| 4.996 | V4 (O p 99%) | C1 (N p 88%) | 0.0030, 0.0087, 0.0009 | 0.0039 | 0.0114 | 0.0011 | weak |
| 5.039 | V2 (O p 97%) | C2 (N p 89%) | 0.0000, 0.0029, 0.0010 | 0.0000 | 0.0038 | 0.0013 | weak |
| 5.104 | V5 (O p 99%) | C1 (N p 88%) | 0.0015, 0.0069, 0.0074 | 0.0019 | 0.0092 | 0.0099 | weak |
| 5.123 | V3 (O p 95%) | C2 (N p 89%) | 0.0117, 0.0461, 0.0023 | 0.0157 | 0.0620 | 0.0031 | allowed |

At (0.5, -0.333, 0.333):

| ΔE (eV) | From | To | r² along x, y, z (Å²) | f along x | f along y | f along z | Kind |
| --- | --- | --- | --- | --- | --- | --- | --- |
| 3.582 | V1 (O p 64%, P p 17% and P s 14%) | C1 (N p 87%) | 0.0004, 0.0003, 0.0032 | 0.0004 | 0.0003 | 0.0031 | weak |
| 3.912 | V1 (O p 64%, P p 17% and P s 14%) | C2 (N p 88%) | 0.0139, 0.0013, 0.0179 | 0.0143 | 0.0013 | 0.0184 | weak |
| 4.347 | V1 (O p 64%, P p 17% and P s 14%) | C3 (N p 89%) | 0.0002, 0.0066, 0.0020 | 0.0002 | 0.0075 | 0.0023 | weak |
| 4.542 | V1 (O p 64%, P p 17% and P s 14%) | C4 (N p 92%) | 0.0003, 0.0019, 0.0005 | 0.0004 | 0.0022 | 0.0006 | weak |
| 4.705 | V2 (O p 97%) | C1 (N p 87%) | 0.0025, 0.0019, 0.0005 | 0.0031 | 0.0024 | 0.0007 | weak |
| 4.758 | V1 (O p 64%, P p 17% and P s 14%) | C5 (N p 91%) | 0.0000, 0.0013, 0.0031 | 0.0001 | 0.0016 | 0.0038 | weak |
| 4.787 | V3 (O p 95%) | C1 (N p 87%) | 0.0238, 0.0506, 0.0069 | 0.0299 | 0.0636 | 0.0086 | allowed |
| 4.854 | V1 (O p 64%, P p 17% and P s 14%) | C6 (N p 92%) | 0.0002, 0.0004, 0.0005 | 0.0003 | 0.0005 | 0.0007 | forbidden |
| 5.007 | V4 (O p 99%) | C1 (N p 87%) | 0.0031, 0.0073, 0.0015 | 0.0040 | 0.0096 | 0.0019 | weak |
| 5.035 | V2 (O p 97%) | C2 (N p 88%) | 0.0002, 0.0057, 0.0009 | 0.0003 | 0.0076 | 0.0012 | weak |
| 5.108 | V5 (O p 98%) | C1 (N p 87%) | 0.0002, 0.0018, 0.0041 | 0.0003 | 0.0024 | 0.0055 | weak |
| 5.117 | V3 (O p 95%) | C2 (N p 88%) | 0.0126, 0.0408, 0.0023 | 0.0169 | 0.0548 | 0.0031 | allowed |

At (0, 0.333, 0):

| ΔE (eV) | From | To | r² along x, y, z (Å²) | f along x | f along y | f along z | Kind |
| --- | --- | --- | --- | --- | --- | --- | --- |
| 3.606 | V1 (O p 63%, P p 17% and P s 14%) | C1 (N p 88%) | 0.0028, 0.0002, 0.0057 | 0.0026 | 0.0002 | 0.0053 | weak |
| 3.972 | V1 (O p 63%, P p 17% and P s 14%) | C2 (N p 89%) | 0.0043, 0.0001, 0.0074 | 0.0045 | 0.0001 | 0.0077 | weak |
| 4.363 | V1 (O p 63%, P p 17% and P s 14%) | C3 (N p 88%) | 0.0001, 0.0100, 0.0009 | 0.0002 | 0.0115 | 0.0011 | weak |
| 4.595 | V1 (O p 63%, P p 17% and P s 14%) | C4 (N p 92%) | 0.0004, 0.0009, 0.0000 | 0.0005 | 0.0011 | 0.0001 | weak |
| 4.667 | V2 (O p 97%) | C1 (N p 88%) | 0.0037, 0.0020, 0.0015 | 0.0046 | 0.0024 | 0.0018 | weak |
| 4.745 | V3 (O p 96%) | C1 (N p 88%) | 0.0214, 0.0509, 0.0093 | 0.0267 | 0.0634 | 0.0116 | allowed |
| 4.804 | V1 (O p 63%, P p 17% and P s 14%) | C5 (N p 91%) | 0.0018, 0.0045, 0.0003 | 0.0023 | 0.0057 | 0.0004 | weak |
| 4.842 | V1 (O p 63%, P p 17% and P s 14%) | C6 (N p 91%) | 0.0072, 0.0061, 0.0003 | 0.0092 | 0.0077 | 0.0004 | weak |
| 4.985 | V4 (O p 99%) | C1 (N p 88%) | 0.0036, 0.0077, 0.0004 | 0.0047 | 0.0101 | 0.0005 | weak |
| 5.033 | V2 (O p 97%) | C2 (N p 89%) | 0.0002, 0.0061, 0.0010 | 0.0002 | 0.0080 | 0.0014 | weak |
| 5.052 | V5 (O p 98%) | C1 (N p 88%) | 0.0041, 0.0042, 0.0053 | 0.0055 | 0.0056 | 0.0071 | weak |
| 5.111 | V3 (O p 96%) | C2 (N p 89%) | 0.0105, 0.0381, 0.0021 | 0.0141 | 0.0512 | 0.0029 | allowed |

At Γ:

| ΔE (eV) | From | To | r² along x, y, z (Å²) | f along x | f along y | f along z | Kind |
| --- | --- | --- | --- | --- | --- | --- | --- |
| 3.630 | V1 (O p 62%, P p 16% and P s 14%) | C1 (N p 87%) | 0.0027, 0.0008, 0.0051 | 0.0026 | 0.0008 | 0.0048 | weak |
| 3.995 | V1 (O p 62%, P p 16% and P s 14%) | C2 (N p 89%) | 0.0045, 0.0001, 0.0070 | 0.0047 | 0.0001 | 0.0073 | weak |
| 4.370 | V1 (O p 62%, P p 16% and P s 14%) | C3 (N p 88%) | 0.0000, 0.0039, 0.0040 | 0.0000 | 0.0044 | 0.0045 | weak |
| 4.618 | V1 (O p 62%, P p 16% and P s 14%) | C4 (N p 92%) | 0.0010, 0.0016, 0.0000 | 0.0012 | 0.0019 | 0.0001 | weak |
| 4.673 | V2 (O p 97%) | C1 (N p 87%) | 0.0026, 0.0007, 0.0000 | 0.0032 | 0.0009 | 0.0000 | weak |
| 4.752 | V3 (O p 96%) | C1 (N p 87%) | 0.0178, 0.0507, 0.0114 | 0.0221 | 0.0632 | 0.0142 | allowed |
| 4.828 | V1 (O p 62%, P p 16% and P s 14%) | C5 (N p 91%) | 0.0021, 0.0012, 0.0002 | 0.0027 | 0.0015 | 0.0003 | weak |
| 4.871 | V1 (O p 62%, P p 16% and P s 14%) | C6 (N p 91%) | 0.0061, 0.0086, 0.0000 | 0.0078 | 0.0110 | 0.0000 | weak |
| 4.993 | V4 (O p 98%) | C1 (N p 87%) | 0.0005, 0.0009, 0.0002 | 0.0007 | 0.0012 | 0.0002 | weak |
| 5.038 | V2 (O p 97%) | C2 (N p 89%) | 0.0000, 0.0081, 0.0019 | 0.0000 | 0.0107 | 0.0026 | weak |
| 5.050 | V5 (O p 98%) | C1 (N p 87%) | 0.0117, 0.0008, 0.0065 | 0.0155 | 0.0011 | 0.0086 | weak |
| 5.117 | V3 (O p 96%) | C2 (N p 89%) | 0.0153, 0.0224, 0.0011 | 0.0206 | 0.0301 | 0.0014 | weak |

The lowest transition, at (0.5, 0.5, 0.333), goes from O p 64%, P p 17% and P s 14% to N p 88%. It is weak, with f = 0.003 along z. The lowest allowed one at the points listed lies 1.165 eV higher, at (0, 0.333, 0).

#### The spectrum

These are rows of VASP's imaginary part, every 0.1 eV and then every 0.5, on the 4×4×3 mesh, from just under the gap, before any shift.

```
  frequency dependent IMAGINARY DIELECTRIC FUNCTION (independent particle, no local field effects) density-density
     E(ev)      X         Y         Z        XY        YZ        ZX
    3.300000    0.000000    0.000000    0.000000    0.000000    0.000000    0.000000
    3.400000    0.000000    0.000000    0.000000    0.000000    0.000000    0.000000
    3.500000    0.000000    0.000000    0.000000    0.000000    0.000000    0.000000
    3.600000    0.103256    0.017926    0.236106   -0.025590   -0.039535    0.134712
    3.700000    0.000000    0.000000    0.000000    0.000000    0.000000    0.000000
    3.800000    0.000000    0.000000    0.000000    0.000000    0.000000    0.000000
    3.900000    0.000000    0.000000    0.000000    0.000000    0.000000    0.000000
    4.000000    0.000000    0.000000    0.000000    0.000000    0.000000    0.000000
    4.100000    0.000000    0.000000    0.000000    0.000000    0.000000    0.000000
    4.200000    0.000000    0.000000    0.000000    0.000000    0.000000    0.000000
    4.300000    0.000000    0.000000    0.000000    0.000000    0.000000    0.000000
    4.400000    0.000000    0.000000    0.000000    0.000000    0.000000    0.000000
    4.500000    0.000000    0.000000    0.000000    0.000000    0.000000    0.000000
    4.600000    0.004025    0.013658    0.000949    0.005033    0.000121   -0.000878
    4.700000    0.201521    0.163398    0.022154    0.168375   -0.004367    0.004697
    4.800000    0.158541    0.169591    0.052726    0.104718   -0.046854    0.001581
    4.900000    0.000000    0.000000    0.000000    0.000000    0.000000    0.000000
    5.000000    0.105627    0.322293    0.027440    0.149337   -0.006415    0.005157
    5.100000    0.413290    0.690519    0.196624    0.337081   -0.203856    0.051419
    5.200000    0.146724    0.272925    0.140869   -0.043538   -0.078711    0.101750
    5.300000    0.101641    0.147034    0.150039   -0.012050   -0.018829    0.101602
    5.400000    0.097113    0.170974    0.121299   -0.005925   -0.009205    0.034586
    5.500000    0.267518    0.914465    0.554560    0.036555   -0.236345    0.057011
    5.600000    0.285171    2.075591    0.748787   -0.155777   -0.446214    0.176368
    5.700000    0.250933    2.389623    0.693366   -0.166143   -0.518265    0.120025
    5.800000    0.317274    0.391064    0.304847   -0.032271   -0.084838   -0.001621
    5.900000    0.418447    2.311305    0.797447    0.085908   -0.516260   -0.023141
    6.000000    0.423654    0.792077    0.760210   -0.013107   -0.196481    0.088512
    6.100000    0.408895    0.513281    0.605394   -0.002000   -0.248312    0.106329
    6.200000    0.531048    0.638272    0.350789    0.137938   -0.269481   -0.030051
    6.300000    0.160495    0.103778    0.150160    0.049209   -0.004552    0.040478
    6.400000    0.289295    0.246756    0.176883   -0.071159   -0.071416    0.088077
    6.500000    0.860081    0.311221    0.584942    0.043958   -0.169848   -0.075747
    6.600000    1.032916    0.239281    0.472546    0.013085   -0.084372   -0.185497
    6.700000    0.842771    0.593332    0.383265   -0.008778   -0.137040   -0.087587
    6.800000    2.091344    0.249654    0.538566    0.016387   -0.083482    0.445334
    6.900000    1.448049    0.203113    0.775584    0.025922   -0.000846    0.511726
    7.000000    0.527524    0.569180    0.583701   -0.003403   -0.151385    0.004826
    7.100000    0.523338    0.436597    0.380110    0.019124   -0.070795    0.043764
    7.200000    1.036711    0.391924    0.599300    0.050250    0.028675    0.121452
    7.300000    0.999833    0.627249    0.784159    0.129140   -0.107896    0.080334
    7.400000    0.750038    0.561907    0.646556    0.084826    0.017953    0.065458
    7.500000    0.609035    0.509621    0.705614    0.034517   -0.043955    0.064693
    7.600000    0.542258    0.523082    0.626088    0.020026    0.016528    0.016557
    7.700000    0.745439    0.669957    0.687619    0.130888   -0.062871   -0.008600
    7.800000    0.642729    0.576352    0.718768   -0.011534   -0.014948    0.055734
    7.900000    0.663417    0.715242    0.757334   -0.063771   -0.035198   -0.013545
    8.000000    0.806165    0.909632    1.428210   -0.024597   -0.145717   -0.089346
    8.100000    0.732108    0.850014    1.115282   -0.079319   -0.174020    0.088275
    8.200000    0.864907    0.778163    1.021404   -0.038839   -0.079741    0.135652
    8.300000    0.976761    0.932929    0.928497   -0.106737    0.006799   -0.009239
    8.400000    0.909454    0.931093    1.168116   -0.011848   -0.042814    0.058643
    8.500000    0.890759    0.942235    1.239677   -0.037171    0.090493    0.145292
    8.600000    0.846754    1.032929    1.131269   -0.001498    0.186459    0.081065
    8.700000    0.910463    0.902710    1.067562    0.044732    0.185586    0.021086
    8.800000    1.112067    1.024471    1.098632    0.017957    0.080336    0.045309
    8.900000    1.289875    1.092027    1.209153   -0.134272    0.116864    0.008886
    9.000000    1.202024    1.085252    1.497164   -0.052198   -0.069868    0.007751
    9.100000    1.387869    1.298932    1.273796    0.000054    0.022029    0.052890
    9.200000    1.117576    1.287040    1.082999    0.060151    0.008980    0.035992
    9.300000    1.437473    1.214012    1.102603   -0.098790   -0.009658   -0.037279
    9.400000    1.498106    1.228145    1.324493   -0.062153    0.010206   -0.086476
    9.500000    1.715776    1.405393    1.650008   -0.048001    0.002750    0.229737
    9.600000    1.496411    1.415142    1.464957    0.121442    0.083197    0.215245
    9.700000    1.749568    2.049828    1.556047   -0.030146   -0.044212    0.246304
    9.800000    1.703912    1.597322    1.627384    0.033751    0.016848    0.030782
    9.900000    1.938323    2.621277    1.917626    0.206850    0.317489    0.074979
   10.000000    2.059790    2.269038    2.053094    0.233814    0.020342   -0.074794
   10.100000    2.563040    5.695933    2.138064   -1.464801   -0.018925   -0.355123
   10.200000    4.016748    3.059053    1.846349    0.346096   -0.020012    0.119300
   10.300000    2.598645    2.931375    1.992070    0.017293    0.057756    0.079185
   10.400000    3.205380    3.796853    2.163922   -0.230971   -0.032421    0.151740
   10.500000    2.853975    3.418315    3.114817    0.574146   -0.904177   -0.097967
   10.600000    2.234245    3.330986    2.548578    0.148268   -0.176753   -0.084542
   10.700000    2.178580    2.455665    2.413204    0.113468    0.025851   -0.185533
   10.800000    2.308910    2.447817    2.503381    0.034494    0.191731   -0.062249
   10.900000    2.627021    2.353942    2.490967    0.054214    0.101367    0.067948
   11.000000    2.786496    2.470438    2.593973   -0.145410    0.122946    0.114356
   11.100000    2.404008    2.307847    2.290620    0.082034    0.251828   -0.041099
   11.200000    2.488706    2.463133    2.557255    0.018941    0.177181    0.104549
   11.300000    2.523989    2.581343    2.833431   -0.056183    0.204261   -0.009363
   11.400000    2.520835    2.472134    2.578161   -0.055561    0.289983   -0.124283
   11.500000    2.293066    2.696073    2.386311   -0.304087    0.219072   -0.117825
   11.600000    2.264874    2.358640    2.293074   -0.245773    0.220729   -0.151809
   11.700000    2.423366    2.422330    2.346878   -0.232467    0.263987    0.021589
   11.800000    2.132763    2.360716    2.318310   -0.093809    0.204148   -0.144102
   11.900000    2.101927    2.246472    2.206264   -0.164889    0.110954   -0.076939
   12.000000    2.238880    2.381276    2.297192   -0.081565    0.116623   -0.153613
   12.100000    2.357683    2.341658    2.239402   -0.043402    0.075499   -0.061695
   12.200000    2.308983    2.270042    2.234010   -0.089649    0.169591    0.053904
   12.300000    2.477413    2.189308    2.234496   -0.068843    0.122652   -0.047164
   12.400000    2.392482    2.335857    2.230277    0.148629    0.037894   -0.099283
   12.500000    2.383450    2.354043    2.088358   -0.004094    0.016612   -0.094155
   12.600000    2.343459    2.339137    2.406432   -0.129812    0.004785   -0.175166
   12.700000    2.268625    2.389388    2.548737   -0.066162   -0.282566   -0.131188
   12.800000    2.219982    2.183700    2.206000    0.005717    0.034687   -0.074118
   12.900000    2.291310    2.423077    2.291555   -0.047303    0.158492   -0.098051
   13.000000    2.607967    2.217067    3.087277    0.006366    0.160460   -0.564606
   13.100000    2.373188    2.541207    2.507451   -0.047274    0.214614   -0.090815
   13.200000    2.161751    2.263890    2.377273   -0.064268   -0.008128   -0.160660
   13.300000    2.880060    2.041294    2.294635   -0.090088   -0.070339    0.089260
   13.400000    2.290573    2.151005    2.414875   -0.052037   -0.056024   -0.025241
   13.500000    2.766347    2.532514    2.496077   -0.031768    0.044212    0.027034
   14.000000    2.307871    2.140589    2.070911   -0.002360    0.055662    0.065148
   14.500000    2.243137    2.312686    2.046548    0.120784   -0.104504   -0.080155
   15.000000    2.005678    2.157571    2.132695    0.118316   -0.155952   -0.067024
   15.500000    2.157887    2.023576    2.260644    0.160265   -0.155067   -0.131512
   16.000000    2.346838    2.188147    2.414220    0.040442   -0.001494   -0.079763
   16.500000    2.338494    2.143425    2.157376   -0.022781    0.002640   -0.028978
   17.000000    2.193429    1.979005    2.192369   -0.051264   -0.176278    0.006065
   17.500000    1.960955    1.800444    2.155807   -0.054408    0.062442   -0.044732
   18.000000    1.803114    1.795673    2.009216   -0.007810    0.026957    0.023530
   18.500000    1.754819    1.749575    1.874460   -0.000830    0.123807    0.038273
   19.000000    1.539364    1.478503    1.534232    0.007565    0.054664   -0.019148
   19.500000    1.193307    1.289002    1.300644   -0.041503    0.018552    0.076778
   20.000000    1.395828    1.288352    1.460978   -0.000181    0.031942    0.078549
   20.500000    1.152440    1.181334    1.083925    0.067676    0.021613    0.046850
   21.000000    1.016071    1.032022    0.993291    0.069046   -0.001506    0.038380
   21.500000    0.962782    1.039353    0.929569   -0.001578   -0.019880    0.017131
   22.000000    0.835521    0.855853    0.798090   -0.000029    0.011683    0.007221
   22.500000    0.879811    0.846314    0.803989   -0.004740    0.033966   -0.010901
   23.000000    0.733276    0.726749    0.706102   -0.015953    0.023593    0.002670
   23.500000    0.752591    0.780125    0.724691   -0.025383    0.014965   -0.024724
```

Every transition under 30 eV was moved up by the 1.291 eV that brings the gap to HSE06's, with its dipole kept, and ε₁ was found again. That takes the mean static permittivity from 2.53 to 2.38, with principal values from 2.33 to 2.43.

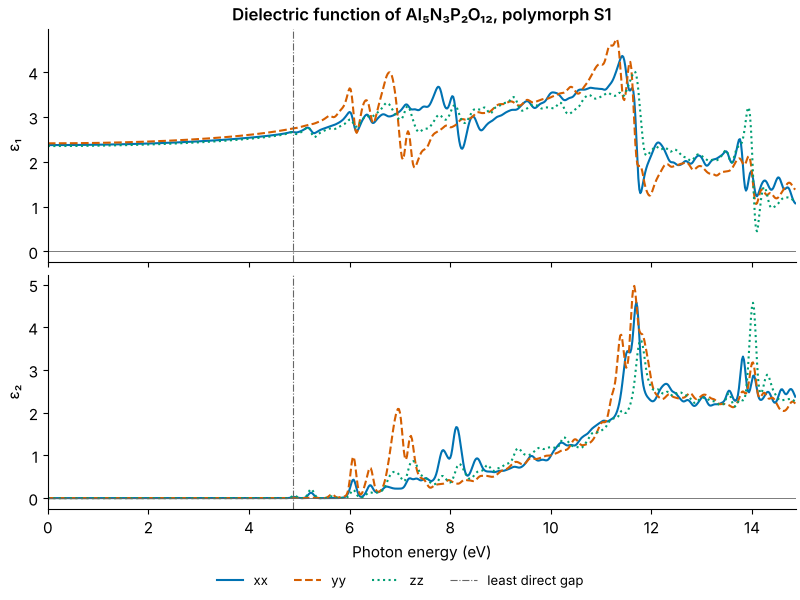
The real (top) and imaginary (bottom) diagonal parts of the dielectric tensor from independent transitions in r²SCAN+rVV10, moved up by 1.29 eV to HSE06's gap, smoothed by 0.05 eV.

The table gives the tensor that results, in the axes above, each value as a mean over 0.02 eV. The complex index is n + ik = √ε, the absorption coefficient is α = 4πk/λ, and the reflectance face on is |(√ε − 1)/(√ε + 1)|². In the table n, k and α are those of the mean of the tensor's diagonal, and R is the mean over its three principal polarisations.

| Energy (eV) | ε₁ xx | ε₁ yy | ε₁ zz | ε₁ xy | ε₁ xz | ε₁ yz | ε₂ xx | ε₂ yy | ε₂ zz | ε₂ xy | ε₂ xz | ε₂ yz | n | k | α (1/µm) | R (%) |
| --- | --- | --- | --- | --- | --- | --- | --- | --- | --- | --- | --- | --- | --- | --- | --- | --- |
| 0.0 | 2.37 | 2.41 | 2.35 | 0.02 | 0.01 | -0.04 | 0.00 | 0.00 | 0.00 | 0.00 | 0.00 | 0.00 | 1.542 | 0.000 | 0.00 | 4.5 |
| 0.5 | 2.37 | 2.41 | 2.35 | 0.02 | 0.01 | -0.04 | 0.00 | 0.00 | 0.00 | 0.00 | 0.00 | 0.00 | 1.543 | 0.000 | 0.00 | 4.6 |
| 1.0 | 2.38 | 2.42 | 2.36 | 0.02 | 0.01 | -0.04 | 0.00 | 0.00 | 0.00 | 0.00 | 0.00 | 0.00 | 1.545 | 0.000 | 0.00 | 4.6 |
| 1.5 | 2.39 | 2.43 | 2.37 | 0.02 | 0.01 | -0.04 | 0.00 | 0.00 | 0.00 | 0.00 | 0.00 | 0.00 | 1.549 | 0.000 | 0.00 | 4.6 |
| 2.0 | 2.41 | 2.45 | 2.39 | 0.02 | 0.01 | -0.04 | 0.00 | 0.00 | 0.00 | 0.00 | 0.00 | 0.00 | 1.554 | 0.000 | 0.00 | 4.7 |
| 2.5 | 2.43 | 2.48 | 2.41 | 0.02 | 0.01 | -0.04 | 0.00 | 0.00 | 0.00 | 0.00 | 0.00 | 0.00 | 1.561 | 0.000 | 0.00 | 4.8 |
| 3.0 | 2.46 | 2.51 | 2.43 | 0.02 | 0.01 | -0.05 | 0.00 | 0.00 | 0.00 | 0.00 | 0.00 | 0.00 | 1.570 | 0.000 | 0.00 | 4.9 |
| 3.5 | 2.49 | 2.55 | 2.47 | 0.02 | 0.01 | -0.05 | 0.00 | 0.00 | 0.00 | 0.00 | 0.00 | 0.00 | 1.582 | 0.000 | 0.00 | 5.1 |
| 3.9 | 2.53 | 2.59 | 2.50 | 0.02 | 0.01 | -0.05 | 0.00 | 0.00 | 0.00 | 0.00 | 0.00 | 0.00 | 1.593 | 0.000 | 0.00 | 5.2 |
| 4.0 | 2.54 | 2.60 | 2.51 | 0.03 | 0.01 | -0.06 | 0.00 | 0.00 | 0.00 | 0.00 | 0.00 | 0.00 | 1.597 | 0.000 | 0.00 | 5.3 |
| 4.1 | 2.55 | 2.61 | 2.52 | 0.03 | 0.01 | -0.06 | 0.00 | 0.00 | 0.00 | 0.00 | 0.00 | 0.00 | 1.600 | 0.000 | 0.00 | 5.3 |
| 4.2 | 2.56 | 2.63 | 2.53 | 0.03 | 0.02 | -0.06 | 0.00 | 0.00 | 0.00 | 0.00 | 0.00 | 0.00 | 1.604 | 0.000 | 0.00 | 5.4 |
| 4.3 | 2.57 | 2.64 | 2.55 | 0.03 | 0.02 | -0.06 | 0.00 | 0.00 | 0.00 | 0.00 | 0.00 | 0.00 | 1.608 | 0.000 | 0.00 | 5.4 |
| 4.4 | 2.58 | 2.65 | 2.56 | 0.03 | 0.02 | -0.06 | 0.00 | 0.00 | 0.00 | 0.00 | 0.00 | 0.00 | 1.612 | 0.000 | 0.00 | 5.5 |
| 4.5 | 2.60 | 2.67 | 2.57 | 0.03 | 0.02 | -0.07 | 0.00 | 0.00 | 0.00 | 0.00 | 0.00 | 0.00 | 1.617 | 0.000 | 0.00 | 5.6 |
| 4.6 | 2.61 | 2.69 | 2.59 | 0.03 | 0.02 | -0.07 | 0.00 | 0.00 | 0.00 | 0.00 | 0.00 | 0.00 | 1.622 | 0.000 | 0.00 | 5.6 |
| 4.7 | 2.63 | 2.71 | 2.61 | 0.03 | 0.03 | -0.07 | 0.00 | 0.00 | 0.00 | 0.00 | 0.00 | 0.00 | 1.627 | 0.000 | 0.00 | 5.7 |
| 4.8 | 2.65 | 2.73 | 2.64 | 0.03 | 0.04 | -0.08 | 0.00 | 0.00 | 0.00 | 0.00 | 0.00 | 0.00 | 1.635 | 0.000 | 0.00 | 5.8 |
| 4.9 | 2.65 | 2.75 | 2.61 | 0.03 | 0.02 | -0.08 | 0.09 | 0.02 | 0.17 | -0.03 | 0.11 | -0.04 | 1.634 | 0.029 | 1.42 | 5.8 |
| 5.0 | 2.67 | 2.77 | 2.64 | 0.04 | 0.02 | -0.08 | 0.00 | 0.00 | 0.00 | 0.00 | 0.00 | 0.00 | 1.641 | 0.000 | 0.00 | 5.9 |
| 5.1 | 2.71 | 2.80 | 2.70 | 0.03 | 0.05 | -0.09 | 0.00 | 0.00 | 0.00 | 0.00 | 0.00 | 0.00 | 1.654 | 0.000 | 0.00 | 6.1 |
| 5.2 | 2.89 | 2.84 | 2.97 | -0.01 | 0.25 | -0.15 | 0.11 | 0.01 | 0.15 | -0.03 | 0.13 | -0.04 | 1.703 | 0.027 | 1.40 | 6.8 |
| 5.3 | 2.62 | 2.85 | 2.51 | 0.08 | -0.12 | -0.06 | 0.00 | 0.00 | 0.00 | 0.00 | 0.00 | 0.00 | 1.631 | 0.000 | 0.01 | 5.7 |
| 5.4 | 2.71 | 2.90 | 2.64 | 0.07 | -0.04 | -0.08 | 0.00 | 0.00 | 0.00 | 0.00 | 0.00 | 0.00 | 1.658 | 0.000 | 0.00 | 6.1 |
| 5.5 | 2.75 | 2.95 | 2.69 | 0.07 | -0.02 | -0.09 | 0.00 | 0.00 | 0.00 | 0.00 | 0.00 | 0.00 | 1.672 | 0.000 | 0.00 | 6.3 |
| 5.6 | 2.79 | 3.08 | 2.77 | 0.08 | -0.01 | -0.07 | 0.00 | 0.00 | 0.00 | 0.00 | 0.00 | 0.00 | 1.697 | 0.000 | 0.00 | 6.7 |
| 5.7 | 2.82 | 2.97 | 2.72 | 0.10 | -0.03 | -0.15 | 0.00 | 0.00 | 0.00 | 0.00 | 0.00 | 0.00 | 1.685 | 0.000 | 0.00 | 6.5 |
| 5.8 | 2.88 | 3.13 | 2.79 | 0.13 | -0.03 | -0.16 | 0.00 | 0.00 | 0.00 | 0.00 | 0.00 | 0.00 | 1.712 | 0.000 | 0.00 | 6.9 |
| 5.9 | 2.96 | 3.22 | 2.83 | 0.19 | -0.04 | -0.21 | 0.00 | 0.01 | 0.00 | 0.00 | 0.00 | 0.00 | 1.733 | 0.001 | 0.07 | 7.2 |
| 6.0 | 3.05 | 3.62 | 2.94 | 0.34 | -0.14 | -0.38 | 0.10 | 0.07 | 0.01 | 0.08 | 0.00 | 0.00 | 1.791 | 0.017 | 1.02 | 8.0 |
| 6.1 | 2.28 | 1.69 | 2.57 | -1.01 | 0.42 | 0.52 | 0.43 | 0.93 | 0.18 | 0.58 | -0.22 | -0.38 | 1.488 | 0.173 | 10.69 | 7.8 |
| 6.2 | 2.81 | 2.94 | 2.87 | -0.10 | 0.11 | 0.00 | 0.00 | 0.00 | 0.00 | 0.00 | 0.00 | 0.00 | 1.695 | 0.000 | 0.00 | 6.6 |
| 6.3 | 3.03 | 3.53 | 3.02 | -0.01 | 0.09 | -0.06 | 0.10 | 0.39 | 0.03 | 0.10 | 0.00 | 0.04 | 1.787 | 0.049 | 3.10 | 8.0 |
| 6.4 | 3.10 | 3.71 | 2.99 | 0.23 | -0.03 | -0.26 | 0.53 | 1.26 | 0.16 | 0.68 | -0.09 | -0.31 | 1.816 | 0.178 | 11.57 | 9.1 |
| 6.5 | 2.91 | 2.94 | 3.06 | -0.25 | 0.12 | -0.07 | 0.09 | 0.17 | 0.08 | -0.02 | 0.06 | -0.04 | 1.724 | 0.033 | 2.19 | 7.1 |
| 6.6 | 3.03 | 3.35 | 3.13 | -0.09 | 0.00 | -0.13 | 0.10 | 0.15 | 0.15 | -0.02 | 0.10 | -0.03 | 1.781 | 0.038 | 2.55 | 7.9 |
| 6.7 | 3.19 | 3.87 | 3.36 | -0.15 | -0.04 | -0.21 | 0.30 | 0.34 | 0.21 | -0.06 | 0.00 | -0.05 | 1.865 | 0.076 | 5.13 | 9.1 |
| 6.8 | 3.03 | 4.04 | 3.29 | -0.16 | 0.11 | -0.20 | 0.25 | 0.95 | 0.56 | 0.01 | 0.05 | -0.11 | 1.864 | 0.157 | 10.84 | 9.3 |
| 6.9 | 3.05 | 3.58 | 3.06 | -0.12 | 0.05 | -0.20 | 0.24 | 2.04 | 0.67 | -0.13 | 0.15 | -0.42 | 1.818 | 0.270 | 18.87 | 9.6 |
| 7.0 | 3.11 | 2.60 | 2.91 | 0.02 | -0.10 | -0.01 | 0.21 | 2.45 | 0.55 | -0.18 | 0.10 | -0.49 | 1.723 | 0.311 | 22.07 | 9.5 |
| 7.1 | 3.25 | 2.24 | 3.13 | 0.11 | -0.10 | 0.04 | 0.24 | 0.39 | 0.26 | -0.02 | 0.01 | -0.07 | 1.697 | 0.088 | 6.31 | 6.8 |
| 7.2 | 3.04 | 2.86 | 3.18 | 0.06 | 0.19 | -0.19 | 0.37 | 2.32 | 0.83 | -0.01 | -0.02 | -0.56 | 1.770 | 0.331 | 24.17 | 9.7 |
| 7.3 | 3.27 | 1.88 | 2.88 | 0.07 | 0.02 | 0.15 | 0.46 | 0.76 | 0.84 | 0.00 | -0.01 | -0.17 | 1.650 | 0.207 | 15.35 | 6.8 |
| 7.4 | 3.11 | 2.15 | 2.59 | 0.11 | 0.01 | 0.13 | 0.39 | 0.46 | 0.51 | 0.03 | 0.08 | -0.20 | 1.625 | 0.139 | 10.45 | 6.0 |
| 7.5 | 3.22 | 2.22 | 2.73 | 0.05 | 0.06 | 0.20 | 0.56 | 0.49 | 0.40 | 0.12 | 0.05 | -0.19 | 1.658 | 0.147 | 11.15 | 6.5 |
| 7.6 | 3.25 | 2.48 | 2.75 | -0.06 | -0.04 | 0.10 | 0.26 | 0.13 | 0.23 | 0.01 | 0.06 | -0.02 | 1.682 | 0.062 | 4.79 | 6.5 |
| 7.7 | 3.54 | 2.63 | 2.93 | 0.04 | -0.07 | 0.09 | 0.29 | 0.22 | 0.21 | -0.05 | 0.07 | -0.06 | 1.742 | 0.069 | 5.39 | 7.4 |
| 7.8 | 3.89 | 2.72 | 3.10 | 0.03 | -0.07 | 0.09 | 1.03 | 0.29 | 0.55 | 0.05 | -0.11 | -0.15 | 1.807 | 0.173 | 13.70 | 8.6 |
| 7.9 | 3.13 | 2.83 | 2.88 | -0.06 | 0.19 | 0.12 | 0.98 | 0.23 | 0.41 | 0.00 | -0.14 | -0.07 | 1.723 | 0.157 | 12.55 | 7.4 |
| 8.0 | 3.15 | 2.62 | 3.03 | -0.08 | 0.36 | 0.13 | 0.72 | 0.42 | 0.31 | -0.04 | -0.05 | -0.10 | 1.718 | 0.141 | 11.41 | 7.2 |
| 8.1 | 3.30 | 2.74 | 3.30 | 0.03 | 0.31 | 0.15 | 2.09 | 0.28 | 0.58 | 0.02 | 0.45 | -0.10 | 1.785 | 0.276 | 22.65 | 9.2 |
| 8.2 | 2.21 | 2.96 | 2.95 | 0.00 | -0.16 | 0.06 | 1.44 | 0.29 | 0.83 | 0.00 | 0.48 | -0.06 | 1.664 | 0.257 | 21.35 | 7.8 |
| 8.3 | 2.43 | 2.81 | 2.76 | 0.02 | -0.18 | 0.12 | 0.48 | 0.45 | 0.55 | -0.01 | -0.02 | -0.11 | 1.640 | 0.150 | 12.61 | 6.2 |
| 8.4 | 2.94 | 2.90 | 3.02 | 0.03 | -0.06 | 0.12 | 0.53 | 0.41 | 0.38 | 0.00 | 0.03 | -0.07 | 1.724 | 0.129 | 10.95 | 7.3 |
| 8.5 | 2.95 | 3.07 | 3.20 | 0.08 | -0.03 | 0.06 | 0.99 | 0.39 | 0.61 | 0.03 | 0.10 | 0.00 | 1.764 | 0.188 | 16.22 | 8.2 |
| 8.6 | 2.57 | 3.06 | 3.09 | -0.02 | -0.07 | 0.06 | 0.89 | 0.59 | 0.71 | 0.11 | 0.06 | -0.13 | 1.719 | 0.211 | 18.41 | 7.6 |
| 8.7 | 2.78 | 3.10 | 3.34 | -0.05 | 0.00 | 0.15 | 0.69 | 0.59 | 0.78 | 0.02 | 0.09 | -0.05 | 1.764 | 0.194 | 17.11 | 8.1 |
| 8.8 | 2.92 | 3.10 | 2.93 | 0.01 | -0.11 | 0.06 | 0.66 | 0.50 | 0.66 | 0.04 | 0.06 | -0.03 | 1.736 | 0.174 | 15.52 | 7.6 |
| 8.9 | 3.01 | 3.23 | 3.29 | 0.02 | -0.05 | 0.05 | 0.60 | 0.53 | 0.68 | 0.04 | 0.03 | 0.00 | 1.790 | 0.168 | 15.15 | 8.3 |
| 9.0 | 3.01 | 3.31 | 3.24 | -0.07 | -0.05 | 0.03 | 0.67 | 0.64 | 0.65 | 0.07 | 0.00 | -0.07 | 1.793 | 0.182 | 16.60 | 8.5 |
| 9.1 | 3.13 | 3.33 | 3.32 | -0.01 | -0.06 | 0.10 | 0.66 | 0.62 | 0.76 | 0.04 | 0.00 | -0.03 | 1.815 | 0.188 | 17.32 | 8.8 |
| 9.2 | 3.16 | 3.39 | 3.39 | -0.04 | 0.02 | 0.01 | 0.68 | 0.74 | 0.82 | -0.04 | -0.01 | -0.04 | 1.831 | 0.203 | 18.97 | 9.1 |
| 9.3 | 3.12 | 3.26 | 3.40 | 0.00 | 0.03 | 0.05 | 0.77 | 0.85 | 1.22 | -0.01 | -0.02 | -0.12 | 1.824 | 0.260 | 24.52 | 9.3 |
| 9.4 | 3.26 | 3.24 | 3.09 | -0.02 | 0.06 | 0.12 | 0.73 | 0.82 | 1.10 | -0.03 | 0.06 | -0.16 | 1.806 | 0.244 | 23.29 | 9.0 |
| 9.5 | 3.34 | 3.40 | 3.16 | -0.01 | -0.03 | 0.15 | 0.79 | 0.76 | 0.99 | -0.05 | 0.11 | -0.07 | 1.831 | 0.232 | 22.31 | 9.3 |
| 9.6 | 3.32 | 3.33 | 3.28 | 0.03 | -0.03 | 0.24 | 1.04 | 0.95 | 0.98 | -0.07 | -0.01 | 0.01 | 1.839 | 0.269 | 26.17 | 9.5 |
| 9.7 | 3.15 | 3.33 | 3.26 | 0.02 | 0.01 | 0.22 | 0.87 | 0.90 | 1.14 | -0.02 | 0.05 | -0.02 | 1.822 | 0.267 | 26.24 | 9.3 |
| 9.8 | 3.32 | 3.37 | 3.11 | 0.02 | 0.00 | 0.23 | 0.89 | 0.94 | 1.19 | -0.03 | 0.13 | 0.11 | 1.828 | 0.275 | 27.34 | 9.4 |
| 9.9 | 3.33 | 3.41 | 3.28 | 0.07 | -0.06 | 0.11 | 0.84 | 1.03 | 1.17 | 0.00 | 0.09 | 0.18 | 1.848 | 0.274 | 27.47 | 9.7 |
| 10.0 | 3.60 | 3.48 | 3.27 | 0.01 | -0.07 | -0.02 | 0.95 | 0.94 | 1.11 | 0.03 | 0.02 | 0.16 | 1.877 | 0.267 | 27.08 | 10.1 |
| 10.1 | 3.54 | 3.48 | 3.21 | -0.01 | -0.05 | 0.00 | 1.13 | 1.04 | 1.10 | 0.01 | 0.04 | 0.08 | 1.870 | 0.291 | 29.78 | 10.1 |
| 10.2 | 3.47 | 3.55 | 3.42 | 0.02 | -0.05 | -0.06 | 1.31 | 1.10 | 1.28 | -0.12 | 0.00 | 0.09 | 1.893 | 0.325 | 33.56 | 10.7 |
| 10.3 | 3.35 | 3.57 | 3.06 | 0.11 | 0.00 | 0.01 | 1.22 | 1.13 | 1.49 | -0.04 | 0.03 | -0.08 | 1.857 | 0.345 | 35.98 | 10.4 |
| 10.4 | 3.42 | 3.70 | 3.06 | 0.14 | -0.05 | 0.05 | 1.32 | 1.26 | 1.21 | 0.02 | 0.04 | 0.03 | 1.872 | 0.338 | 35.58 | 10.5 |
| 10.5 | 3.58 | 3.57 | 3.25 | -0.03 | -0.06 | 0.09 | 1.17 | 1.39 | 1.16 | 0.06 | 0.03 | 0.08 | 1.890 | 0.328 | 34.88 | 10.6 |
| 10.6 | 3.59 | 3.55 | 3.30 | 0.03 | -0.06 | 0.02 | 1.44 | 1.20 | 1.11 | -0.07 | -0.05 | -0.01 | 1.895 | 0.330 | 35.42 | 10.7 |
| 10.7 | 3.57 | 3.72 | 3.41 | 0.09 | 0.13 | 0.04 | 1.51 | 1.26 | 1.29 | -0.05 | -0.06 | 0.04 | 1.921 | 0.352 | 38.23 | 11.3 |
| 10.8 | 3.64 | 3.88 | 3.47 | 0.19 | 0.11 | 0.05 | 1.66 | 1.35 | 1.59 | -0.03 | 0.20 | 0.03 | 1.954 | 0.392 | 42.94 | 12.0 |
| 10.9 | 3.65 | 4.13 | 3.38 | 0.15 | 0.01 | 0.00 | 1.58 | 1.48 | 1.49 | 0.15 | 0.25 | 0.10 | 1.967 | 0.385 | 42.57 | 12.1 |
| 11.0 | 3.62 | 4.17 | 3.43 | -0.01 | -0.16 | 0.00 | 1.69 | 1.96 | 1.54 | 0.06 | 0.20 | 0.02 | 1.982 | 0.437 | 48.67 | 12.7 |
| 11.1 | 3.46 | 4.20 | 3.47 | 0.02 | -0.26 | 0.00 | 1.65 | 1.59 | 1.58 | 0.04 | 0.02 | 0.02 | 1.969 | 0.408 | 45.87 | 12.3 |
| 11.2 | 3.62 | 4.50 | 3.37 | -0.04 | -0.20 | -0.08 | 1.88 | 2.58 | 1.87 | 0.18 | 0.04 | 0.27 | 2.025 | 0.521 | 59.09 | 14.0 |
| 11.3 | 3.89 | 4.64 | 3.28 | -0.59 | -0.27 | -0.43 | 1.89 | 2.17 | 1.91 | 0.15 | -0.11 | -0.04 | 2.043 | 0.486 | 55.71 | 14.0 |
| 11.4 | 4.40 | 3.63 | 3.73 | 0.45 | -0.07 | -0.35 | 2.44 | 4.68 | 2.43 | -0.88 | -0.35 | -0.30 | 2.117 | 0.752 | 86.84 | 18.0 |
| 11.5 | 3.98 | 3.48 | 3.70 | 0.56 | 0.10 | -0.22 | 3.98 | 2.88 | 1.91 | 0.47 | 0.11 | -0.07 | 2.056 | 0.711 | 82.88 | 16.4 |
| 11.6 | 3.75 | 5.09 | 3.99 | -0.08 | -0.04 | -0.29 | 2.69 | 3.68 | 2.09 | -0.16 | 0.02 | 0.06 | 2.167 | 0.650 | 76.43 | 17.0 |
| 11.7 | 3.81 | 1.52 | 4.69 | 1.70 | 0.00 | -0.91 | 7.30 | 4.14 | 2.79 | 1.78 | 1.37 | 0.37 | 2.138 | 1.110 | 131.58 | 24.3 |
| 11.8 | 1.37 | 2.55 | 3.28 | -0.24 | -0.57 | -0.26 | 2.71 | 3.86 | 3.66 | 0.60 | -0.31 | -1.38 | 1.813 | 0.940 | 112.47 | 17.6 |
| 11.9 | 1.92 | 1.61 | 2.17 | -0.34 | -0.04 | 0.75 | 2.29 | 3.34 | 2.62 | 0.15 | -0.11 | -0.24 | 1.619 | 0.849 | 102.44 | 15.3 |
| 12.0 | 2.14 | 1.25 | 2.22 | -0.28 | 0.09 | 0.82 | 2.17 | 2.43 | 2.42 | 0.08 | -0.17 | 0.11 | 1.559 | 0.750 | 91.22 | 13.5 |
| 12.1 | 2.46 | 1.58 | 2.40 | -0.19 | 0.04 | 0.38 | 2.29 | 2.38 | 2.47 | 0.03 | -0.06 | 0.21 | 1.636 | 0.728 | 89.25 | 12.8 |
| 12.2 | 2.32 | 1.72 | 2.13 | -0.26 | 0.05 | 0.34 | 2.55 | 2.26 | 2.34 | 0.06 | 0.08 | 0.11 | 1.613 | 0.739 | 91.36 | 12.7 |
| 12.3 | 2.16 | 1.91 | 2.24 | -0.07 | -0.06 | 0.26 | 2.71 | 2.35 | 2.49 | -0.08 | 0.13 | 0.12 | 1.641 | 0.767 | 95.64 | 13.2 |
| 12.4 | 1.86 | 1.70 | 2.04 | -0.21 | -0.11 | 0.11 | 2.32 | 2.27 | 2.21 | 0.06 | -0.04 | 0.20 | 1.550 | 0.732 | 91.94 | 12.0 |
| 12.5 | 1.78 | 1.77 | 2.10 | -0.30 | -0.13 | 0.20 | 2.44 | 2.36 | 2.47 | -0.02 | 0.10 | 0.18 | 1.574 | 0.770 | 97.50 | 12.9 |
| 12.6 | 1.78 | 1.87 | 1.99 | -0.17 | -0.21 | 0.20 | 2.38 | 2.48 | 2.61 | -0.07 | -0.04 | 0.22 | 1.582 | 0.787 | 100.54 | 13.2 |
| 12.7 | 1.99 | 1.97 | 2.07 | -0.24 | -0.14 | 0.11 | 2.42 | 2.45 | 2.50 | -0.09 | -0.11 | 0.29 | 1.610 | 0.763 | 98.17 | 12.9 |
| 12.8 | 1.83 | 1.74 | 1.94 | -0.15 | -0.10 | 0.00 | 2.22 | 2.59 | 2.33 | -0.30 | -0.10 | 0.23 | 1.556 | 0.765 | 99.20 | 12.5 |
| 12.9 | 2.09 | 1.89 | 2.15 | 0.08 | 0.01 | -0.02 | 2.22 | 2.37 | 2.25 | -0.20 | -0.10 | 0.22 | 1.597 | 0.713 | 93.29 | 12.0 |
| 13.0 | 2.07 | 1.91 | 2.05 | 0.15 | -0.11 | -0.16 | 2.38 | 2.42 | 2.32 | -0.19 | 0.02 | 0.22 | 1.600 | 0.741 | 97.69 | 12.6 |
| 13.1 | 1.73 | 1.83 | 2.06 | -0.01 | -0.18 | -0.24 | 2.15 | 2.41 | 2.35 | -0.08 | -0.14 | 0.08 | 1.556 | 0.740 | 98.23 | 12.2 |
| 13.2 | 2.07 | 1.77 | 2.14 | 0.05 | -0.13 | 0.02 | 2.16 | 2.29 | 2.27 | -0.13 | -0.08 | 0.11 | 1.581 | 0.709 | 94.88 | 11.8 |
| 13.3 | 2.04 | 1.57 | 1.98 | 0.01 | -0.08 | -0.08 | 2.23 | 2.30 | 2.27 | -0.10 | -0.14 | 0.09 | 1.550 | 0.731 | 98.56 | 12.0 |
| 13.4 | 2.15 | 1.80 | 2.14 | 0.03 | -0.11 | 0.00 | 2.37 | 2.33 | 2.29 | -0.06 | -0.07 | 0.06 | 1.600 | 0.728 | 98.89 | 12.2 |
| 13.5 | 2.49 | 1.78 | 2.57 | -0.12 | -0.54 | 0.17 | 2.33 | 2.23 | 2.25 | -0.12 | -0.04 | 0.19 | 1.659 | 0.685 | 93.71 | 12.2 |
| 13.6 | 1.89 | 1.78 | 1.88 | 0.24 | 0.10 | -0.23 | 2.42 | 2.16 | 2.19 | -0.07 | -0.03 | 0.12 | 1.544 | 0.732 | 100.85 | 12.0 |
| 13.7 | 2.17 | 2.01 | 2.36 | 0.17 | -0.07 | -0.16 | 2.34 | 2.30 | 2.22 | 0.11 | -0.09 | 0.04 | 1.633 | 0.700 | 97.19 | 12.0 |
| 13.8 | 3.56 | 2.26 | 2.39 | 0.78 | -0.48 | -0.59 | 4.03 | 2.72 | 2.21 | 0.82 | -0.62 | -0.23 | 1.843 | 0.811 | 113.40 | 15.2 |
| 13.9 | 1.43 | 2.04 | 3.01 | -0.26 | 0.26 | -0.23 | 2.30 | 2.28 | 2.29 | -0.09 | -0.20 | 0.06 | 1.630 | 0.704 | 99.14 | 12.7 |
| 14.0 | 2.47 | 2.12 | 2.83 | -0.49 | 1.24 | 1.73 | 2.36 | 2.81 | 2.63 | -0.23 | -0.19 | -0.10 | 1.740 | 0.746 | 105.86 | 17.5 |
| 14.1 | 1.18 | 1.05 | 0.37 | 0.09 | -0.55 | -0.03 | 2.20 | 2.18 | 2.24 | -0.03 | -0.07 | 0.05 | 1.272 | 0.867 | 123.92 | 15.0 |
| 14.2 | 1.48 | 1.45 | 1.40 | 0.03 | -0.25 | 0.00 | 2.21 | 2.33 | 2.26 | -0.06 | -0.10 | 0.18 | 1.437 | 0.788 | 113.46 | 12.4 |
| 14.3 | 1.63 | 1.07 | 1.44 | 0.00 | -0.33 | -0.16 | 2.57 | 2.13 | 3.10 | 0.00 | -0.62 | 0.10 | 1.470 | 0.884 | 128.14 | 14.5 |
| 14.4 | 1.24 | 1.23 | 0.99 | -0.03 | 0.09 | -0.05 | 2.26 | 2.46 | 2.50 | -0.09 | -0.11 | 0.23 | 1.383 | 0.869 | 126.87 | 14.0 |
| 14.5 | 1.71 | 1.13 | 1.04 | 0.05 | 0.18 | -0.26 | 2.20 | 2.23 | 2.39 | -0.08 | -0.15 | -0.03 | 1.399 | 0.813 | 119.47 | 13.1 |
| 14.6 | 1.37 | 1.35 | 1.23 | 0.08 | 0.08 | -0.09 | 2.87 | 2.08 | 2.34 | -0.10 | 0.09 | -0.07 | 1.429 | 0.850 | 125.75 | 13.6 |
| 14.7 | 1.64 | 1.57 | 1.22 | 0.08 | 0.12 | -0.06 | 2.39 | 2.19 | 2.42 | -0.05 | -0.01 | -0.05 | 1.456 | 0.801 | 119.39 | 12.8 |
| 14.8 | 1.16 | 1.44 | 1.15 | 0.09 | -0.05 | -0.11 | 2.70 | 2.48 | 2.48 | -0.04 | 0.00 | -0.01 | 1.431 | 0.892 | 133.75 | 14.7 |
| 15.0 | 1.20 | 0.77 | 0.86 | 0.23 | 0.09 | -0.41 | 2.15 | 2.65 | 2.30 | -0.11 | -0.07 | 0.23 | 1.322 | 0.896 | 136.25 | 15.0 |
| 15.5 | 1.25 | 1.35 | 1.18 | 0.08 | -0.02 | -0.11 | 2.28 | 2.39 | 2.14 | 0.12 | -0.08 | -0.01 | 1.388 | 0.818 | 128.46 | 12.9 |
| 16.0 | 1.19 | 1.12 | 1.31 | 0.04 | 0.01 | -0.14 | 2.22 | 2.13 | 2.11 | 0.15 | -0.03 | -0.15 | 1.356 | 0.795 | 128.85 | 12.3 |
| 16.5 | 1.03 | 0.90 | 1.12 | -0.04 | 0.01 | -0.02 | 2.04 | 2.04 | 2.05 | 0.19 | -0.06 | -0.13 | 1.285 | 0.797 | 133.22 | 12.2 |
| 17.0 | 0.98 | 0.93 | 1.03 | -0.18 | 0.11 | 0.09 | 2.22 | 2.12 | 2.06 | 0.22 | -0.09 | -0.18 | 1.289 | 0.826 | 142.34 | 13.0 |
| 17.5 | 0.76 | 0.64 | 0.90 | -0.17 | 0.09 | 0.00 | 2.31 | 2.21 | 2.23 | -0.03 | 0.00 | -0.06 | 1.254 | 0.898 | 159.28 | 14.9 |
| 18.0 | 0.59 | 0.65 | 0.80 | -0.01 | -0.05 | 0.06 | 2.23 | 2.20 | 2.21 | -0.03 | -0.01 | -0.10 | 1.224 | 0.903 | 164.80 | 15.1 |
| 18.5 | 0.43 | 0.47 | 0.72 | -0.08 | 0.03 | 0.20 | 1.88 | 1.97 | 2.10 | -0.07 | -0.01 | -0.11 | 1.139 | 0.871 | 163.28 | 14.7 |
| 19.0 | 0.29 | 0.43 | 0.44 | -0.07 | 0.08 | 0.07 | 1.87 | 2.02 | 2.11 | -0.04 | -0.02 | 0.05 | 1.100 | 0.908 | 174.78 | 16.0 |
| 19.5 | 0.24 | 0.17 | 0.16 | 0.04 | 0.06 | 0.08 | 1.84 | 1.94 | 2.01 | 0.06 | -0.02 | 0.09 | 1.032 | 0.935 | 184.74 | 17.5 |
| 20.0 | 0.05 | 0.10 | -0.09 | 0.01 | -0.02 | 0.03 | 1.68 | 1.72 | 1.75 | 0.00 | 0.06 | 0.07 | 0.932 | 0.921 | 186.78 | 18.6 |
| 20.5 | 0.02 | 0.02 | -0.09 | -0.05 | 0.08 | -0.02 | 1.51 | 1.50 | 1.51 | 0.00 | 0.03 | 0.05 | 0.863 | 0.874 | 181.63 | 18.5 |
| 21.0 | -0.09 | -0.09 | -0.09 | 0.02 | 0.00 | -0.01 | 1.28 | 1.29 | 1.32 | -0.03 | 0.02 | 0.05 | 0.777 | 0.835 | 177.64 | 19.4 |
| 21.5 | 0.04 | 0.01 | -0.10 | 0.05 | 0.01 | -0.02 | 1.18 | 1.12 | 1.15 | 0.01 | 0.03 | 0.01 | 0.753 | 0.765 | 166.65 | 17.7 |
| 22.0 | 0.03 | 0.04 | -0.06 | 0.00 | -0.02 | 0.01 | 1.16 | 1.09 | 1.09 | 0.04 | 0.07 | -0.01 | 0.748 | 0.746 | 166.27 | 17.2 |
| 22.5 | 0.02 | 0.06 | -0.06 | -0.08 | -0.02 | 0.00 | 1.07 | 1.06 | 1.04 | 0.03 | 0.07 | -0.02 | 0.730 | 0.724 | 165.10 | 17.0 |
| 23.0 | 0.01 | 0.03 | -0.02 | -0.06 | -0.05 | 0.05 | 0.94 | 0.96 | 0.88 | -0.01 | 0.00 | 0.00 | 0.683 | 0.678 | 158.10 | 17.1 |
| 23.5 | 0.06 | 0.06 | 0.06 | -0.05 | -0.04 | 0.02 | 0.81 | 0.90 | 0.78 | -0.01 | -0.01 | 0.00 | 0.668 | 0.620 | 147.71 | 15.7 |
| 24.0 | 0.10 | 0.11 | 0.11 | -0.02 | 0.00 | 0.00 | 0.83 | 0.77 | 0.75 | 0.01 | 0.00 | 0.04 | 0.668 | 0.586 | 142.57 | 14.5 |
| 24.5 | 0.10 | 0.15 | 0.12 | -0.05 | 0.01 | 0.01 | 0.75 | 0.76 | 0.73 | -0.02 | -0.02 | 0.03 | 0.665 | 0.562 | 139.51 | 13.9 |
| 25.0 | 0.12 | 0.09 | 0.13 | -0.02 | 0.02 | 0.01 | 0.70 | 0.71 | 0.66 | -0.04 | 0.00 | 0.02 | 0.638 | 0.541 | 137.14 | 14.3 |

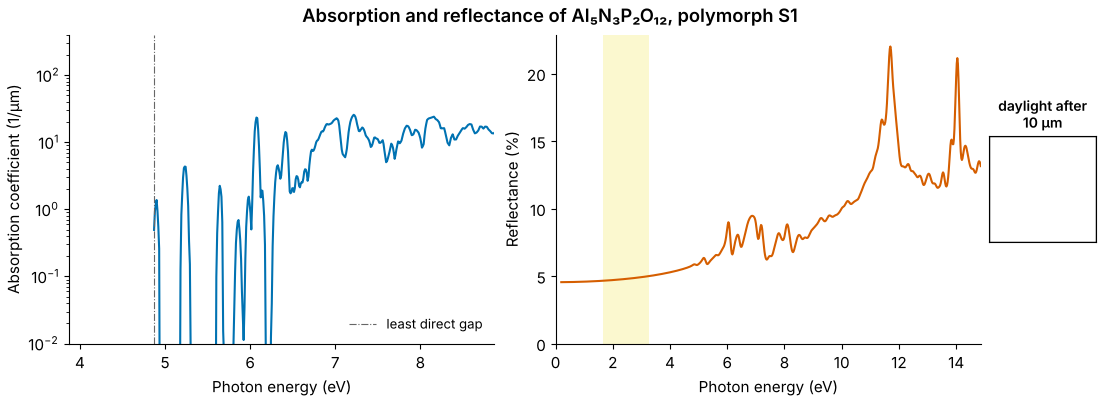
The absorption coefficient of the mean permittivity (left), and the reflectance face on as a mean over polarisations, smoothed by 0.05 eV (middle), moved up by 1.29 eV to HSE06's gap. Yellow marks the visible range. The square is the colour of daylight after 10 µm of the crystal, with no loss to reflection.

Daylight that has passed 10 µm of the crystal has the CIELAB coordinates L* 100, a* 0, b* 0, which is colourless. With no shift it has L* 100, a* 0, b* 0, which is colourless. Daylight and the eye are the CIE's standards, D65 and the observer of 1931.

These are the most prominent peaks of the mean ε₂ between bands below 15 eV, after smoothing by 0.1 eV. The shares are those of the transitions within 0.25 eV of each, by the shells on which they start and end.

| Energy (eV) | ε₂ | Largest shares |
| --- | --- | --- |
| 6.08 | 0.30 | O p → N p 80% |
| 6.96 | 0.83 | O p → N p 34%, O p → O p 12% and O p → O s 11% |
| 8.14 | 0.78 | O p → N p 36%, O p → O p 14% and O p → O s 10% |
| 11.70 | 3.70 | O p → O p 19%, O p → N p 17% and N p → N p 17% |
| 14.00 | 3.04 | O p → O p 26%, O p → Al p 10% and N s → N p 10% |

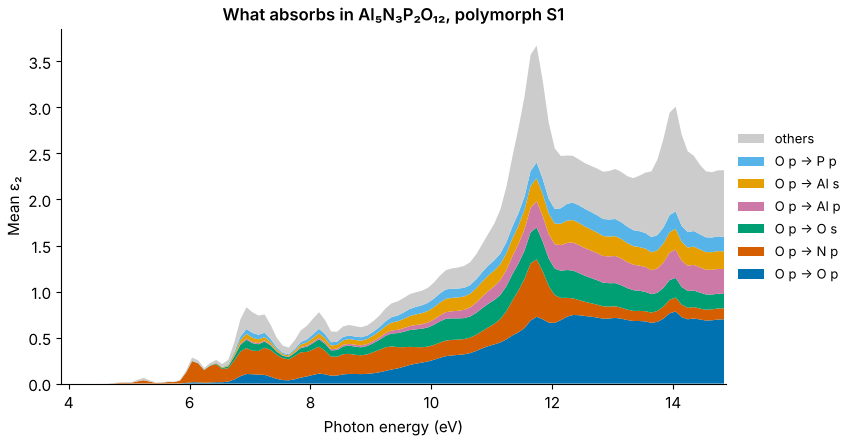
The mean ε₂, moved up by 1.29 eV to HSE06's gap, smoothed by 0.1 eV and split by the shells on which its transitions start and end. The shares are those at the coarser mesh's points, by the states' weights in the atoms' spheres.

#### Energy loss and films

A fast electron loses energy in proportion to −Im(1/ε), which peaks at a plasmon, where ε₁ passes through zero. A peak at which ε₁ stays far from zero comes from transitions between bands, and the main plasmon can lie above the range shown. Local fields, which are left out, move such peaks, and transitions above 30 eV count here only by their static part. The curve is highest near the end of its range, and isn't reliable there, since local fields can damp such a rise strongly and the calculated bands are running out.

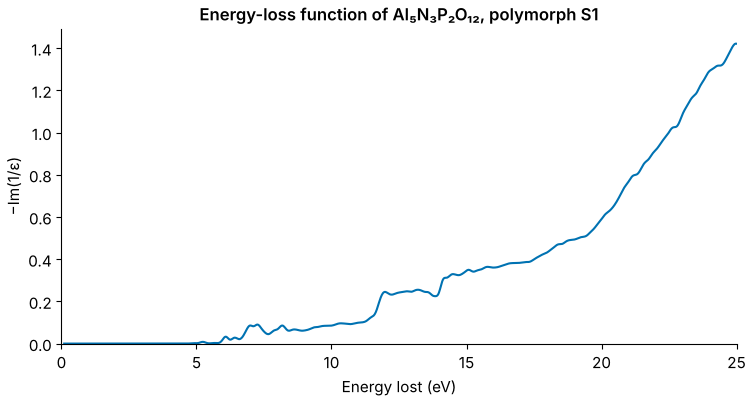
The loss function of the mean permittivity, as fast electrons would see it at small angles, moved up by 1.29 eV to HSE06's gap, smoothed by 0.1 eV.

A free-standing film of thickness d passes the share |(1 − r²) e^(iδ) / (1 − r² e^(2iδ))|² of the light, with r = (√ε − 1)/(√ε + 1) and δ = 2π √ε d/λ. The table gives it in %, for the mean permittivity.

| Wavelength (nm) | 50 nm | 200 nm | 1000 nm |
| --- | --- | --- | --- |
| 193 | 46.6 | 5.3 | 0.0 |
| 248 | 83.1 | 82.4 | 89.2 |
| 355 | 82.1 | 91.7 | 98.3 |
| 405 | 83.9 | 82.5 | 90.7 |
| 486 | 86.8 | 88.5 | 83.2 |
| 589 | 89.8 | 99.4 | 89.0 |
| 656 | 91.4 | 99.4 | 89.8 |
| 1064 | 96.2 | 84.1 | 98.3 |
| 1550 | 98.1 | 84.7 | 100.0 |
| 2500 | 99.3 | 91.1 | 91.7 |

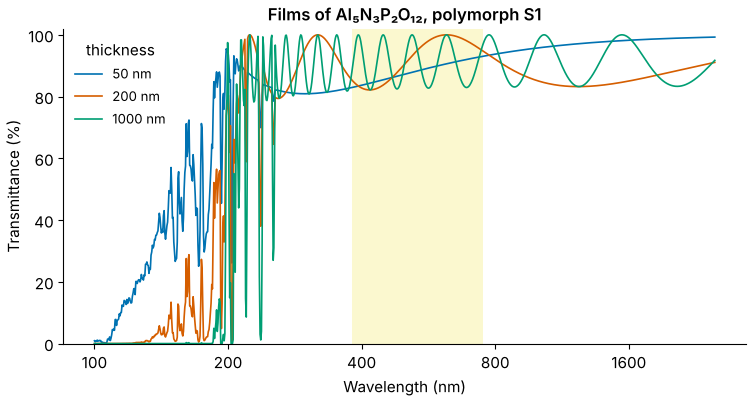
The transmittance of free-standing films of fine grains, with their interference fringes, moved up by 1.29 eV to HSE06's gap. Yellow marks the visible range.

#### Refractive index

Under the gap the principal indices are the roots of the tensor's eigenvalues, and the birefringence is the greatest less the least. The lattice's part, which lowers the index in the infrared, is left out.

| Wavelength (nm) | Least | Middle | Greatest | Mean | Birefringence |
| --- | --- | --- | --- | --- | --- |
| 355 | 1.560 | 1.580 | 1.604 | 1.581 | 0.044 |
| 405 | 1.552 | 1.570 | 1.592 | 1.571 | 0.041 |
| 486 | 1.543 | 1.560 | 1.582 | 1.562 | 0.038 |
| 589 | 1.538 | 1.554 | 1.574 | 1.555 | 0.037 |
| 656 | 1.535 | 1.551 | 1.571 | 1.552 | 0.036 |
| 1064 | 1.529 | 1.545 | 1.564 | 1.546 | 0.034 |
| 1550 | 1.527 | 1.543 | 1.561 | 1.544 | 0.034 |
| 2500 | 1.526 | 1.541 | 1.560 | 1.543 | 0.034 |
| 5000 | 1.526 | 1.541 | 1.560 | 1.542 | 0.034 |

The Abbe number is (n₅₈₉ − 1)/(n₄₈₆ − n₆₅₆) = 0.5551/0.00918 = 60. Infrared phonons and excitons, which are missing, would both lower it.

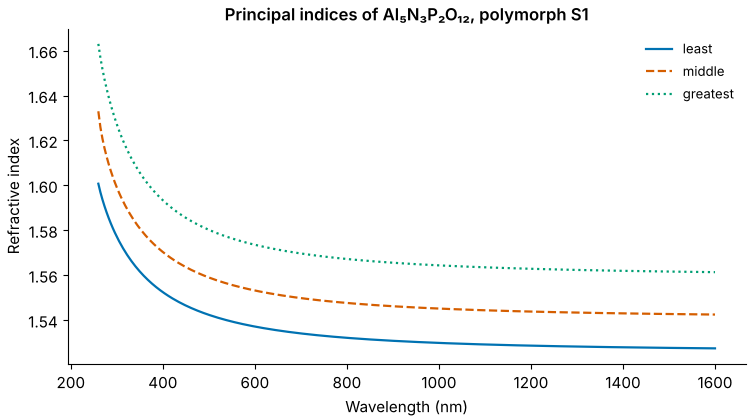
The three principal refractive indices where the crystal doesn't absorb by direct transitions, moved up by 1.29 eV to HSE06's gap. The lattice's part is left out.

Up to 3.65 eV the mean permittivity fits Sellmeier's form n² = 1.6305 + 0.7475 λ²/(λ² − 0.01780), with λ in µm, and misses by 4.8e-05 as a root mean square. From it come the group index, n − λ dn/dλ, and the dispersion of the group velocity, λ³/(2πc²) d²n/dλ². The lattice's part, which turns the dispersion negative in the infrared, is left out.

| Wavelength (nm) | Index | Group index | Dispersion (fs²/mm) |
| --- | --- | --- | --- |
| 355 | 1.581 | 1.672 | 205 |
| 405 | 1.571 | 1.636 | 161 |
| 486 | 1.562 | 1.604 | 120 |
| 589 | 1.555 | 1.583 | 91 |
| 656 | 1.553 | 1.574 | 80 |
| 1064 | 1.546 | 1.554 | 45 |
| 1550 | 1.544 | 1.548 | 30 |
| 2500 | 1.543 | 1.544 | 19 |

#### Excitons

The gap is indirect, so this is the exciton between the two band edges, and not the one that light makes directly. The band structure's run gave the edges' curvatures along x, y and z, as inverse masses in units of the free electron's: 0.100, 0.031, 0.058 for holes and 0.073, 0.005, 0.121 for electrons. Their means are 0.063 and 0.066, so the reduced mass is μ = 1/(0.063 + 0.066) = 7.732. With the electronic permittivity ε = 2.38, the hydrogen model binds an exciton by 13.606 eV × μ/ε² = 18603 meV, at a radius of 0.529 Å × ε/μ = 0.2 Å. That radius is under 8 Å, the least at which the model is trusted here, so the number only says that the exciton is tightly bound.

#### Error bars

Each value was found again from the coarser mesh's spectrum, and with the gap raised by its own error bar. Its error bar is the root of the sum of the two changes' squares. That covers the sampling of the Brillouin zone alone. The last column has each value with r²SCAN+rVV10's own gap, and so shows how much it hangs on the functional. Neither covers excitons, local fields or the lattice's motion.

|  | Finer mesh | Coarser mesh | Gap raised by its error bar | ± | With no shift |
| --- | --- | --- | --- | --- | --- |
| Mean electronic permittivity after the shift | 2.378 | 2.376 | 2.377 | 0.002 | 2.527 |
| Least principal permittivity | 2.328 | 2.326 | 2.328 | 0.002 | 2.467 |
| Greatest principal permittivity | 2.432 | 2.429 | 2.431 | 0.003 | 2.593 |
| Mean index at 589 nm | 1.5551 | 1.5544 | 1.5548 | 0.0008 | 1.6094 |
| Birefringence at 589 nm without local fields | 0.0365 | 0.0363 | 0.0365 | 0.0003 | 0.0456 |
| Abbe number | 60.4 | 60.6 | 60.6 | 0.2 | 42.1 |
| Energy at which absorption first reaches 1 per µm (eV) | 4.884 | 4.881 | 4.890 | 0.007 | 3.596 |
| Absorption 0.5 eV above the least direct gap (1/µm) | 0.00 | 0.00 | 0.00 | 0.00 | 0.00 |
| Absorption 1 eV above the least direct gap (1/µm) | 0.57 | 0.57 | 0.62 | 0.06 | 0.50 |
| Reflectance at 589 nm (%) | 4.72 | 4.71 | 4.72 | 0.01 | 5.46 |

The error bar of HSE06's gaps is the 0.0074 eV between its two meshes, and covers the mesh alone.

#### Limits

The shift rests on HSE06. Another hybrid can give another gap, which the error bars don't cover.

The exciton's radius is too small for the hydrogen model, so its binding is only a rough size.

Local fields differ between the axes, so they can change the birefringence by far more than its error bar here. A self-consistent response to a field includes them, and this spectrum doesn't.



Further known sources of error: the limited number of empty bands.

## Molecular dynamics of Al5N3P2O12, polymorph S1

Classical molecular dynamics in a learned interatomic potential, by velocity Verlet with stochastic rescaling of the velocities and of the cell, which sample the constant-temperature, constant-pressure ensemble. It asks whether the structure survives heat, where it melts, and how its atoms move. The nuclei are classical, which overstates the heat capacity and the expansion of light or stiffly bound atoms near room temperature, and understates their motion. The potential has no explicit electrons. The runs last tens of picoseconds in small boxes, so surviving them shows that nothing happens quickly, and says nothing of slow decomposition.

### The box

Relaxed again in the learned potential, the cell has 44 atoms, with a = 7.411, b = 8.957 and c = 9.245 Å, α = 80.6°, β = 72.1° and γ = 71.9°. Its volume is 12.579 Å³ per atom, 0.4% more than in r²SCAN+rVV10. This is the smallest cell with its shortest edges, and all directions below refer to it.

| Atom | Element | x | y | z |
| --- | --- | --- | --- | --- |
| 1 | N | 0.8361 | 0.3049 | 0.5511 |
| 2 | N | 0.4667 | 0.5122 | 0.7236 |
| 3 | N | 0.2633 | 0.7784 | 0.0093 |
| 4 | N | 0.1665 | 0.8993 | 0.0174 |
| 5 | N | 0.5648 | 0.5619 | 0.7568 |
| 6 | N | 0.7927 | 0.2252 | 0.6496 |
| 7 | O | 0.4024 | 0.8622 | 0.6586 |
| 8 | O | 0.1301 | 0.3145 | 0.3006 |
| 9 | O | 0.6720 | 0.5066 | 0.3611 |
| 10 | O | 0.7059 | 0.5084 | 0.0857 |
| 11 | O | 0.6281 | 0.0855 | 0.4879 |
| 12 | O | 0.7386 | 0.9270 | 0.2676 |
| 13 | O | 0.8933 | 0.3021 | 0.8750 |
| 14 | O | 0.0189 | 0.5394 | 0.8079 |
| 15 | O | 0.3738 | 0.0517 | 0.1453 |
| 16 | O | 0.3762 | 0.5227 | 0.2688 |
| 17 | O | 0.5351 | 0.0526 | 0.8111 |
| 18 | O | 0.7022 | 0.2194 | 0.2274 |
| 19 | O | 0.7964 | 0.8316 | 0.6830 |
| 20 | O | 0.2330 | 0.0199 | 0.4749 |
| 21 | O | 0.0279 | 0.5610 | 0.1500 |
| 22 | O | 0.7915 | 0.7966 | 0.9828 |
| 23 | O | 0.7006 | 0.0822 | 0.9884 |
| 24 | O | 0.1933 | 0.2887 | 0.9380 |
| 25 | O | 0.9750 | 0.0414 | 0.3218 |
| 26 | O | 0.4589 | 0.3458 | 0.0274 |
| 27 | O | 0.1942 | 0.7458 | 0.5696 |
| 28 | O | 0.0385 | 0.9659 | 0.7428 |
| 29 | O | 0.9560 | 0.5756 | 0.4900 |
| 30 | O | 0.5135 | 0.7524 | 0.2277 |
| 31 | Al | 0.1774 | 0.1078 | 0.3070 |
| 32 | Al | 0.7097 | 0.2700 | 0.0340 |
| 33 | Al | 0.9174 | 0.4870 | 0.3585 |
| 34 | Al | 0.4260 | 0.1721 | 0.9675 |
| 35 | Al | 0.9909 | 0.6634 | 0.6237 |
| 36 | Al | 0.6179 | 0.9135 | 0.1360 |
| 37 | Al | 0.7944 | 0.9505 | 0.8317 |
| 38 | Al | 0.9076 | 0.5964 | 0.0018 |
| 39 | Al | 0.2641 | 0.4416 | 0.1704 |
| 40 | Al | 0.5756 | 0.9569 | 0.6496 |
| 41 | P | 0.0995 | 0.3324 | 0.7991 |
| 42 | P | 0.7612 | 0.0678 | 0.3255 |
| 43 | P | 0.2132 | 0.8977 | 0.6101 |
| 44 | P | 0.5606 | 0.5753 | 0.2403 |

It was repeated 2×2×2 times, which gives 352 atoms and a box 13.6 Å wide at its narrowest. The time step was 2 fs, set by the lightest atom.

### Heating until it flows

Three independent runs began at 100 K and were heated at 20 K/ps at zero pressure, with the cell free to change size and shape. The first run's table has every element. Each row is a mean over 2 ps. An element's order is the projection of its 20 strongest Bragg amplitudes on those of the crystal at rest, Re Σ F(hkl) F₀(hkl)* / Σ |F₀(hkl)|². Vibration lowers it gently, and melting takes it to 0. Its move is the mean squared shift, in Å², of its atoms' mean positions since two rows before. The order counts as lost from where its mean over the atoms stays under 0.25, which sliding layers or turning groups can bring about too. The box flows from where every element's move stays over 1.5 Å².

| T (K) | Enthalpy (meV/atom) | V (Å³/atom) | N order | O order | Al order | P order | Mean order | N move | O move | Al move | P move |
| --- | --- | --- | --- | --- | --- | --- | --- | --- | --- | --- | --- |
| 120 | 0.0 | 12.611 | 0.97 | 0.99 | 0.99 | 1.00 | 0.99 | 0.00 | 0.00 | 0.00 | 0.00 |
| 160 | 10.1 | 12.649 | 0.94 | 0.99 | 0.99 | 0.99 | 0.98 | 0.05 | 0.00 | 0.00 | 0.00 |
| 200 | 21.6 | 12.672 | 0.88 | 0.98 | 0.99 | 0.99 | 0.97 | 0.13 | 0.00 | 0.00 | 0.00 |
| 240 | 31.6 | 12.695 | 0.87 | 0.97 | 0.99 | 0.99 | 0.97 | 0.16 | 0.00 | 0.00 | 0.00 |
| 280 | 43.3 | 12.713 | 0.78 | 0.97 | 0.98 | 0.99 | 0.95 | 0.13 | 0.00 | 0.00 | 0.00 |
| 320 | 53.5 | 12.687 | 0.79 | 0.97 | 0.98 | 0.99 | 0.95 | 0.10 | 0.00 | 0.00 | 0.00 |
| 360 | 64.8 | 12.709 | 0.82 | 0.97 | 0.98 | 0.99 | 0.95 | 0.12 | 0.00 | 0.00 | 0.00 |
| 400 | 74.3 | 12.710 | 0.81 | 0.96 | 0.98 | 0.98 | 0.95 | 0.20 | 0.00 | 0.00 | 0.00 |
| 440 | 81.5 | 12.761 | 0.80 | 0.96 | 0.98 | 0.98 | 0.94 | 0.12 | 0.00 | 0.00 | 0.00 |
| 480 | 94.7 | 12.764 | 0.79 | 0.95 | 0.98 | 0.98 | 0.94 | 0.11 | 0.00 | 0.00 | 0.00 |
| 520 | 106.5 | 12.759 | 0.80 | 0.95 | 0.97 | 0.98 | 0.94 | 0.22 | 0.00 | 0.00 | 0.00 |
| 560 | 116.0 | 12.735 | 0.75 | 0.95 | 0.97 | 0.98 | 0.93 | 0.22 | 0.00 | 0.00 | 0.00 |
| 600 | 128.4 | 12.798 | 0.73 | 0.94 | 0.97 | 0.97 | 0.92 | 0.32 | 0.00 | 0.00 | 0.00 |
| 640 | 136.5 | 12.775 | 0.75 | 0.94 | 0.97 | 0.97 | 0.92 | 0.35 | 0.00 | 0.00 | 0.00 |
| 680 | 148.5 | 12.811 | 0.71 | 0.93 | 0.96 | 0.97 | 0.91 | 0.24 | 0.00 | 0.00 | 0.00 |
| 720 | 160.8 | 12.869 | 0.75 | 0.93 | 0.97 | 0.97 | 0.92 | 0.25 | 0.00 | 0.00 | 0.00 |
| 760 | 168.1 | 12.754 | 0.73 | 0.93 | 0.97 | 0.97 | 0.91 | 0.34 | 0.00 | 0.00 | 0.00 |
| 800 | 176.8 | 12.807 | 0.70 | 0.91 | 0.96 | 0.96 | 0.90 | 0.20 | 0.00 | 0.00 | 0.00 |
| 840 | 187.4 | 12.878 | 0.69 | 0.91 | 0.96 | 0.96 | 0.90 | 0.26 | 0.00 | 0.00 | 0.00 |
| 880 | 205.9 | 12.919 | 0.71 | 0.90 | 0.95 | 0.95 | 0.89 | 0.34 | 0.00 | 0.00 | 0.00 |
| 920 | 204.2 | 12.911 | 0.73 | 0.91 | 0.96 | 0.96 | 0.90 | 0.25 | 0.00 | 0.00 | 0.00 |
| 960 | 229.2 | 12.947 | 0.70 | 0.89 | 0.95 | 0.95 | 0.89 | 0.38 | 0.00 | 0.00 | 0.00 |
| 1000 | 235.5 | 12.959 | 0.67 | 0.89 | 0.95 | 0.95 | 0.88 | 0.33 | 0.00 | 0.00 | 0.00 |
| 1040 | 250.8 | 12.854 | 0.68 | 0.90 | 0.95 | 0.96 | 0.89 | 0.19 | 0.00 | 0.00 | 0.00 |
| 1080 | 273.3 | 13.049 | 0.70 | 0.88 | 0.94 | 0.95 | 0.87 | 0.23 | 0.00 | 0.00 | 0.00 |
| 1120 | 269.5 | 12.999 | 0.72 | 0.88 | 0.94 | 0.95 | 0.88 | 0.23 | 0.00 | 0.00 | 0.00 |
| 1160 | 282.6 | 13.066 | 0.67 | 0.88 | 0.95 | 0.95 | 0.87 | 0.33 | 0.00 | 0.00 | 0.00 |
| 1200 | 276.6 | 13.038 | 0.69 | 0.88 | 0.94 | 0.94 | 0.87 | 1.07 | 0.00 | 0.00 | 0.00 |
| 1240 | 302.5 | 12.895 | 0.60 | 0.87 | 0.94 | 0.94 | 0.86 | 1.01 | 0.00 | 0.00 | 0.00 |
| 1280 | 305.6 | 12.938 | 0.65 | 0.87 | 0.94 | 0.93 | 0.86 | 0.95 | 0.00 | 0.00 | 0.00 |
| 1320 | 328.1 | 13.052 | 0.60 | 0.85 | 0.93 | 0.93 | 0.84 | 1.18 | 0.01 | 0.00 | 0.01 |
| 1360 | 332.3 | 13.039 | 0.59 | 0.84 | 0.93 | 0.92 | 0.83 | 2.09 | 0.01 | 0.01 | 0.01 |
| 1400 | 356.5 | 13.133 | 0.54 | 0.83 | 0.92 | 0.91 | 0.82 | 3.61 | 0.01 | 0.01 | 0.01 |
| 1440 | 344.9 | 13.009 | 0.62 | 0.83 | 0.92 | 0.91 | 0.83 | 1.50 | 0.01 | 0.00 | 0.00 |
| 1480 | 368.6 | 13.082 | 0.63 | 0.83 | 0.91 | 0.92 | 0.83 | 1.27 | 0.01 | 0.01 | 0.01 |
| 1520 | 386.2 | 13.220 | 0.61 | 0.81 | 0.91 | 0.91 | 0.81 | 2.29 | 0.02 | 0.01 | 0.01 |
| 1560 | 388.0 | 13.186 | 0.60 | 0.83 | 0.92 | 0.91 | 0.82 | 1.85 | 0.01 | 0.01 | 0.01 |
| 1600 | 409.0 | 13.137 | 0.60 | 0.81 | 0.90 | 0.90 | 0.81 | 1.58 | 0.01 | 0.01 | 0.01 |
| 1640 | 409.5 | 13.194 | 0.53 | 0.80 | 0.90 | 0.89 | 0.79 | 2.75 | 0.02 | 0.01 | 0.02 |
| 1680 | 429.1 | 13.097 | 0.53 | 0.80 | 0.91 | 0.88 | 0.79 | 1.93 | 0.01 | 0.01 | 0.01 |
| 1720 | 437.1 | 13.305 | 0.56 | 0.79 | 0.89 | 0.89 | 0.79 | 2.50 | 0.02 | 0.02 | 0.02 |
| 1760 | 445.9 | 13.176 | 0.60 | 0.79 | 0.89 | 0.89 | 0.80 | 3.66 | 0.02 | 0.02 | 0.02 |
| 1800 | 456.9 | 13.064 | 0.53 | 0.80 | 0.90 | 0.89 | 0.79 | 3.40 | 0.02 | 0.02 | 0.01 |
| 1840 | 467.5 | 13.248 | 0.55 | 0.78 | 0.89 | 0.87 | 0.78 | 2.06 | 0.01 | 0.01 | 0.01 |
| 1880 | 476.6 | 13.209 | 0.52 | 0.78 | 0.89 | 0.88 | 0.78 | 3.39 | 0.01 | 0.01 | 0.01 |
| 1920 | 485.3 | 13.229 | 0.50 | 0.79 | 0.90 | 0.88 | 0.78 | 2.94 | 0.01 | 0.01 | 0.01 |
| 1960 | 504.3 | 13.319 | 0.54 | 0.75 | 0.88 | 0.87 | 0.76 | 2.16 | 0.02 | 0.02 | 0.02 |
| 2000 | 523.9 | 13.301 | 0.57 | 0.74 | 0.85 | 0.86 | 0.75 | 3.70 | 0.02 | 0.02 | 0.02 |
| 2040 | 524.7 | 13.370 | 0.51 | 0.75 | 0.86 | 0.86 | 0.75 | 4.41 | 0.03 | 0.03 | 0.03 |
| 2080 | 535.5 | 13.319 | 0.50 | 0.76 | 0.87 | 0.86 | 0.76 | 3.32 | 0.02 | 0.02 | 0.02 |
| 2120 | 532.9 | 13.360 | 0.49 | 0.74 | 0.86 | 0.84 | 0.74 | 3.08 | 0.03 | 0.03 | 0.03 |
| 2160 | 550.8 | 13.375 | 0.50 | 0.77 | 0.86 | 0.88 | 0.76 | 2.52 | 0.01 | 0.01 | 0.01 |
| 2200 | 578.5 | 13.418 | 0.50 | 0.72 | 0.85 | 0.83 | 0.73 | 1.95 | 0.03 | 0.02 | 0.03 |
| 2240 | 590.1 | 13.460 | 0.44 | 0.70 | 0.83 | 0.81 | 0.71 | 3.32 | 0.03 | 0.03 | 0.03 |
| 2280 | 601.4 | 13.852 | 0.47 | 0.61 | 0.75 | 0.75 | 0.64 | 2.83 | 0.13 | 0.12 | 0.10 |
| 2320 | 637.5 | 13.805 | 0.43 | 0.58 | 0.67 | 0.69 | 0.59 | 2.03 | 0.37 | 0.27 | 0.32 |
| 2360 | 640.9 | 13.988 | 0.34 | 0.40 | 0.49 | 0.57 | 0.43 | 3.67 | 0.68 | 0.70 | 0.50 |
| 2400 | 672.2 | 14.187 | 0.29 | 0.38 | 0.48 | 0.53 | 0.40 | 5.44 | 0.50 | 0.47 | 0.38 |
| 2440 | 677.6 | 14.098 | 0.37 | 0.33 | 0.46 | 0.49 | 0.38 | 3.83 | 0.50 | 0.45 | 0.69 |
| 2480 | 715.6 | 14.763 | 0.26 | 0.21 | 0.29 | 0.37 | 0.25 | 3.61 | 0.81 | 0.86 | 0.68 |
| 2520 | 712.5 | 15.205 | 0.21 | 0.19 | 0.27 | 0.35 | 0.22 | 7.05 | 0.74 | 0.86 | 0.62 |
| 2560 | 734.2 | 15.251 | 0.23 | 0.13 | 0.24 | 0.31 | 0.18 | 3.84 | 0.80 | 0.57 | 0.47 |
| 2600 | 780.8 | 15.550 | 0.17 | 0.07 | 0.15 | 0.23 | 0.11 | 11.09 | 1.33 | 0.93 | 1.04 |
| 2640 | 784.5 | 15.896 | 0.12 | 0.07 | 0.09 | 0.11 | 0.08 | 16.99 | 2.07 | 1.17 | 1.95 |
| 2680 | 804.3 | 15.916 | 0.12 | 0.02 | 0.06 | 0.10 | 0.05 | 20.63 | 2.20 | 1.79 | 1.40 |
| 2720 | 865.9 | 16.747 | 0.08 | 0.04 | 0.04 | 0.07 | 0.05 | 20.56 | 3.12 | 2.66 | 2.51 |
| 2760 | 851.0 | 17.030 | 0.07 | 0.06 | 0.08 | 0.04 | 0.06 | 32.00 | 3.25 | 2.97 | 2.83 |
| 2800 | 851.2 | 17.351 | 0.07 | 0.03 | 0.05 | 0.01 | 0.04 | 26.61 | 2.86 | 2.18 | 2.61 |
| 2840 | 874.8 | 17.324 | 0.01 | 0.00 | 0.01 | 0.00 | 0.00 | 33.68 | 3.31 | 2.86 | 3.10 |
| 2880 | 852.6 | 17.403 | 0.04 | 0.00 | 0.02 | 0.02 | 0.01 | 44.77 | 3.83 | 3.21 | 3.59 |

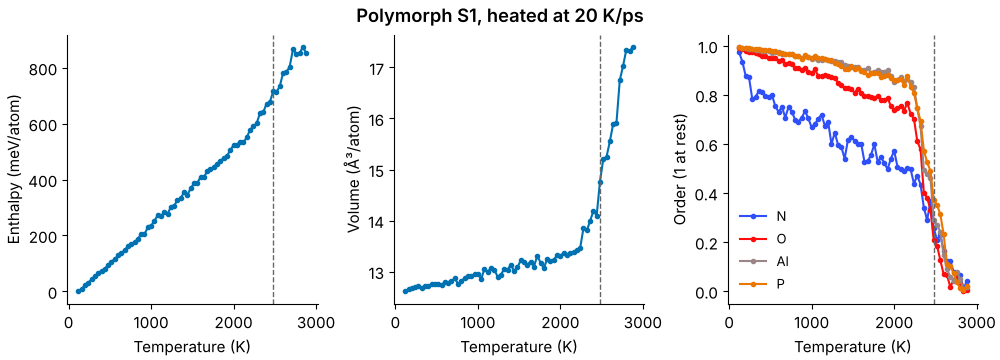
The enthalpy (from the first point), volume and each element's order as polymorph S1 is heated at 20 K/ps in the learned potential. The dashed line, at 2480 K, is where the order's mean over the atoms falls under 0.25 for good.

Heated at 20 K/ps, the crystal lost its order at about 2480 K, and all its atoms flowed from about 2720 K. A perfect crystal with no surface superheats at this rate, so it would melt below where it flowed.

Another run, with the order's mean over the atoms, and the least move among the elements:

| T (K) | Enthalpy (meV/atom) | V (Å³/atom) | Mean order | Move |
| --- | --- | --- | --- | --- |
| 120 | 0.0 | 12.633 | 0.98 | 0.00 |
| 160 | 9.2 | 12.645 | 0.98 | 0.00 |
| 200 | 20.0 | 12.665 | 0.98 | 0.00 |
| 240 | 29.8 | 12.675 | 0.96 | 0.00 |
| 280 | 40.8 | 12.710 | 0.96 | 0.00 |
| 320 | 47.8 | 12.677 | 0.95 | 0.00 |
| 360 | 63.1 | 12.691 | 0.95 | 0.00 |
| 400 | 72.7 | 12.711 | 0.94 | 0.00 |
| 440 | 82.7 | 12.742 | 0.94 | 0.00 |
| 480 | 93.7 | 12.716 | 0.94 | 0.00 |
| 520 | 105.1 | 12.777 | 0.93 | 0.00 |
| 560 | 118.9 | 12.792 | 0.93 | 0.00 |
| 600 | 127.2 | 12.819 | 0.92 | 0.00 |
| 640 | 136.9 | 12.848 | 0.91 | 0.00 |
| 680 | 147.0 | 12.847 | 0.91 | 0.00 |
| 720 | 155.4 | 12.805 | 0.91 | 0.00 |
| 760 | 168.8 | 12.902 | 0.91 | 0.00 |
| 800 | 178.5 | 12.861 | 0.91 | 0.00 |
| 840 | 186.4 | 12.888 | 0.90 | 0.00 |
| 880 | 203.6 | 12.847 | 0.89 | 0.00 |
| 920 | 219.8 | 12.919 | 0.89 | 0.00 |
| 960 | 219.3 | 12.947 | 0.89 | 0.00 |
| 1000 | 231.2 | 12.919 | 0.89 | 0.00 |
| 1040 | 246.0 | 12.934 | 0.88 | 0.00 |
| 1080 | 249.3 | 12.978 | 0.87 | 0.00 |
| 1120 | 260.6 | 12.972 | 0.86 | 0.00 |
| 1160 | 277.1 | 12.991 | 0.87 | 0.00 |
| 1200 | 297.0 | 13.002 | 0.85 | 0.00 |
| 1240 | 306.9 | 13.001 | 0.85 | 0.00 |
| 1280 | 313.4 | 12.987 | 0.85 | 0.00 |
| 1320 | 322.7 | 13.008 | 0.86 | 0.00 |
| 1360 | 340.1 | 13.032 | 0.83 | 0.01 |
| 1400 | 339.4 | 12.959 | 0.84 | 0.00 |
| 1440 | 350.2 | 12.953 | 0.81 | 0.01 |
| 1480 | 381.3 | 13.097 | 0.80 | 0.01 |
| 1520 | 373.7 | 13.195 | 0.81 | 0.01 |
| 1560 | 390.7 | 13.122 | 0.79 | 0.00 |
| 1600 | 408.5 | 13.175 | 0.79 | 0.01 |
| 1640 | 417.3 | 13.245 | 0.78 | 0.01 |
| 1680 | 413.3 | 13.055 | 0.82 | 0.01 |
| 1720 | 443.5 | 13.241 | 0.79 | 0.02 |
| 1760 | 444.5 | 13.207 | 0.77 | 0.01 |
| 1800 | 453.3 | 13.189 | 0.78 | 0.02 |
| 1840 | 473.3 | 13.302 | 0.77 | 0.01 |
| 1880 | 502.2 | 13.312 | 0.77 | 0.02 |
| 1920 | 508.2 | 13.358 | 0.76 | 0.03 |
| 1960 | 516.6 | 13.285 | 0.74 | 0.03 |
| 2000 | 511.9 | 13.211 | 0.77 | 0.03 |
| 2040 | 535.2 | 13.266 | 0.78 | 0.02 |
| 2080 | 511.0 | 13.230 | 0.76 | 0.02 |
| 2120 | 537.0 | 13.395 | 0.75 | 0.01 |
| 2160 | 571.0 | 13.614 | 0.71 | 0.03 |
| 2200 | 602.0 | 13.708 | 0.63 | 0.13 |
| 2240 | 609.8 | 14.057 | 0.56 | 0.16 |
| 2280 | 625.9 | 13.850 | 0.59 | 0.24 |
| 2320 | 629.9 | 13.937 | 0.52 | 0.47 |
| 2360 | 661.1 | 14.086 | 0.51 | 0.18 |
| 2400 | 715.1 | 14.799 | 0.39 | 0.57 |
| 2440 | 698.6 | 15.180 | 0.27 | 1.37 |
| 2480 | 735.3 | 15.332 | 0.20 | 1.31 |
| 2520 | 717.9 | 15.563 | 0.16 | 1.21 |
| 2560 | 767.5 | 15.886 | 0.11 | 1.36 |
| 2600 | 777.8 | 16.026 | 0.09 | 1.62 |
| 2640 | 783.7 | 15.817 | 0.05 | 1.81 |
| 2680 | 794.0 | 15.775 | 0.04 | 1.80 |
| 2720 | 815.7 | 15.691 | 0.02 | 1.33 |
| 2760 | 808.8 | 16.160 | 0.01 | 1.47 |
| 2800 | 834.8 | 16.497 | -0.01 | 3.27 |
| 2840 | 866.1 | 16.607 | -0.02 | 3.59 |
| 2880 | 853.6 | 16.776 | -0.01 | 3.18 |
| 2920 | 880.2 | 18.186 | 0.00 | 3.71 |
| 2960 | 926.2 | 18.069 | 0.01 | 3.76 |

Another run, with the order's mean over the atoms, and the least move among the elements:

| T (K) | Enthalpy (meV/atom) | V (Å³/atom) | Mean order | Move |
| --- | --- | --- | --- | --- |
| 120 | 0.0 | 12.624 | 0.98 | 0.00 |
| 160 | 9.5 | 12.657 | 0.98 | 0.00 |
| 200 | 21.3 | 12.672 | 0.97 | 0.00 |
| 240 | 31.2 | 12.708 | 0.96 | 0.00 |
| 280 | 40.5 | 12.678 | 0.96 | 0.00 |
| 320 | 51.6 | 12.681 | 0.95 | 0.00 |
| 360 | 59.7 | 12.745 | 0.95 | 0.00 |
| 400 | 70.6 | 12.750 | 0.94 | 0.00 |
| 440 | 85.7 | 12.761 | 0.94 | 0.00 |
| 480 | 91.9 | 12.807 | 0.94 | 0.00 |
| 520 | 105.5 | 12.750 | 0.93 | 0.00 |
| 560 | 116.7 | 12.800 | 0.92 | 0.00 |
| 600 | 128.2 | 12.793 | 0.92 | 0.00 |
| 640 | 131.9 | 12.769 | 0.92 | 0.00 |
| 680 | 144.5 | 12.827 | 0.92 | 0.00 |
| 720 | 155.6 | 12.813 | 0.92 | 0.00 |
| 760 | 178.2 | 12.879 | 0.91 | 0.00 |
| 800 | 183.7 | 12.848 | 0.91 | 0.00 |
| 840 | 194.6 | 12.963 | 0.89 | 0.00 |
| 880 | 202.4 | 12.887 | 0.90 | 0.00 |
| 920 | 214.6 | 12.938 | 0.90 | 0.00 |
| 960 | 219.8 | 12.959 | 0.89 | 0.00 |
| 1000 | 231.5 | 12.876 | 0.89 | 0.00 |
| 1040 | 246.7 | 13.033 | 0.86 | 0.01 |
| 1080 | 255.1 | 12.958 | 0.86 | 0.00 |
| 1120 | 266.3 | 13.067 | 0.86 | 0.00 |
| 1160 | 283.8 | 12.964 | 0.86 | 0.00 |
| 1200 | 281.1 | 12.953 | 0.88 | 0.00 |
| 1240 | 298.9 | 13.019 | 0.85 | 0.00 |
| 1280 | 303.0 | 13.104 | 0.86 | 0.00 |
| 1320 | 319.8 | 13.100 | 0.86 | 0.00 |
| 1360 | 348.4 | 13.101 | 0.84 | 0.00 |
| 1400 | 339.7 | 13.096 | 0.83 | 0.00 |
| 1440 | 363.5 | 13.084 | 0.84 | 0.00 |
| 1480 | 365.7 | 13.091 | 0.82 | 0.00 |
| 1520 | 374.6 | 13.169 | 0.83 | 0.00 |
| 1560 | 385.7 | 13.180 | 0.80 | 0.01 |
| 1600 | 401.9 | 13.156 | 0.79 | 0.01 |
| 1640 | 417.2 | 13.193 | 0.80 | 0.01 |
| 1680 | 403.7 | 13.159 | 0.80 | 0.00 |
| 1720 | 436.0 | 13.111 | 0.77 | 0.02 |
| 1760 | 447.6 | 13.185 | 0.79 | 0.01 |
| 1800 | 460.1 | 13.225 | 0.76 | 0.02 |
| 1840 | 474.5 | 13.359 | 0.75 | 0.02 |
| 1880 | 484.9 | 13.358 | 0.76 | 0.02 |
| 1920 | 506.4 | 13.451 | 0.75 | 0.03 |
| 1960 | 529.5 | 13.538 | 0.72 | 0.04 |
| 2000 | 531.4 | 13.497 | 0.73 | 0.05 |
| 2040 | 533.6 | 13.450 | 0.73 | 0.03 |
| 2080 | 527.8 | 13.419 | 0.75 | 0.03 |
| 2120 | 528.2 | 13.362 | 0.75 | 0.01 |
| 2160 | 562.0 | 13.532 | 0.67 | 0.07 |
| 2200 | 572.5 | 13.550 | 0.67 | 0.07 |
| 2240 | 566.5 | 13.494 | 0.68 | 0.06 |
| 2280 | 613.7 | 13.747 | 0.62 | 0.11 |
| 2320 | 639.6 | 14.078 | 0.59 | 0.13 |
| 2360 | 647.6 | 14.290 | 0.52 | 0.15 |
| 2400 | 647.9 | 14.497 | 0.49 | 0.21 |
| 2440 | 700.8 | 14.675 | 0.40 | 0.20 |
| 2480 | 722.3 | 14.970 | 0.30 | 0.55 |
| 2520 | 715.0 | 15.055 | 0.27 | 0.44 |
| 2560 | 737.0 | 15.020 | 0.23 | 0.32 |
| 2600 | 767.5 | 15.602 | 0.16 | 0.93 |
| 2640 | 779.3 | 15.925 | 0.09 | 1.80 |
| 2680 | 798.2 | 16.351 | 0.08 | 2.74 |
| 2720 | 826.5 | 16.600 | 0.08 | 2.31 |
| 2760 | 818.2 | 17.188 | 0.07 | 1.67 |
| 2800 | 821.2 | 17.332 | 0.05 | 2.33 |

Read in the same way, the runs give:

| Run | Order lost (K) | Flows (K) |
| --- | --- | --- |
| 1 | 2480 | 2720 |
| 2 | 2480 | 2800 |
| 3 | 2560 | 2640 |

Over 3 independent heating runs the order was lost at 2507 ± 27 K. That error is the runs' scatter, and leaves out the potential's own. It is the standard error of the mean, or half the step between rows if that is larger.

### The crystal beside its own melt

A second copy of the box was melted, and cooled to 1800 K. That melt and the crystal were each followed there for 8 ps at zero pressure. The enthalpy is from the crystal at rest. Errors are from five blocks, and are doubled, since blocks so short are correlated.

|  | Enthalpy (meV/atom) | V (Å³/atom) |
| --- | --- | --- |
| Crystal | 492.9 ± 7.5 | 13.272 ± 0.068 |
| Melt | 556.2 ± 8.1 | 16.040 ± 0.056 |

So the heat of melting at that temperature is 556.2 − 492.9 = 63 ± 11 meV per atom, and the volume changes by 16.040/13.272 − 1 = 21%. A melt that is thick at that temperature may not have had time to settle, which those errors leave out.

A surface takes away the barrier to melting, so such a melt was stacked on a slab of the crystal 35.7 Å thick, cut across the c axis where that leaves the least dipole. That gave 1056 atoms, 59.0 Å long, with two interfaces of 258 Å². Copies settled for 4 ps at each temperature and then ran for 40 ps at zero pressure. Melting takes up heat and freezing gives it out, so the enthalpy shows which side grows. The table has it in meV per atom, from the mean of each run's first three values.

| Time (ps) | 1460 K | 1640 K | 1820 K | 2000 K | 2180 K | 2370 K |
| --- | --- | --- | --- | --- | --- | --- |
| 1 | 1.6 | 0.0 | 0.7 | 4.3 | 0.0 | 6.8 |
| 3 | -1.5 | 6.5 | -2.1 | 1.3 | 3.3 | 2.7 |
| 5 | -0.1 | -6.5 | 1.4 | -5.5 | -3.3 | -9.5 |
| 7 | 2.1 | 5.7 | -1.6 | -4.9 | 6.1 | -8.6 |
| 9 | -4.4 | -0.2 | 0.4 | -3.9 | -13.5 | -10.2 |
| 11 | -2.8 | -4.1 | 1.1 | -7.5 | -13.5 | -9.4 |
| 13 | -2.2 | -0.6 | -3.6 | -20.4 | -17.3 | -10.4 |
| 15 | -8.6 | 4.8 | 1.1 | -14.5 | -14.7 | 14.0 |
| 17 | -3.6 | -2.3 | 3.1 | -11.6 | -13.8 | 4.4 |
| 19 | -7.3 | -3.9 | -6.2 | -4.8 | -11.6 | 14.0 |
| 21 | -11.5 | -3.9 | -20.6 | -10.1 | -19.1 | 20.7 |
| 23 | -8.7 | -5.4 | -22.5 | -23.6 | -18.0 | 7.5 |
| 25 | -15.6 | -6.9 | -17.8 | -24.6 | -19.4 | 17.4 |
| 27 | -8.8 | -2.6 | -13.2 | -17.2 | -9.4 | 15.6 |
| 29 | -11.1 | -2.5 | -27.5 | -14.7 | -16.3 | 9.9 |
| 31 | -14.4 | -5.9 | -25.8 | -13.8 | -1.6 | 17.2 |
| 33 | -21.7 | 2.5 | -15.0 | -17.9 | -14.9 | 6.4 |
| 35 | -17.8 | -1.2 | -27.4 | -4.2 | -14.0 | 16.5 |
| 37 | -14.7 | -8.6 | -26.9 | -12.4 | -14.8 | 9.3 |
| 39 | -15.5 | -12.1 | -18.1 | -19.7 | -6.6 | 7.3 |

The mean of the last three values, over the heat of melting of 63 meV per atom, is the run's rise, which is about the share of the box that melted between those times. It misses what melted sooner, so it can be small in a hot run whose slab has gone. Its error is from the scatter between successive values, taken 1.6 times since they are correlated. The table also gives the share of each element's atoms in the slab that ended within 1.5 Å of where they began, and the share of the melt's atoms within 0.7 Å of the crystal's lattice, carried on beyond its faces, at the start and at the end. A run melts if its rise is over 6% and over twice its error. If instead no element kept 30% of its places, its slab counts as gone, by melting while it settled, provided that a colder run melted. Otherwise it has only left its places, as sliding would do too. It grows if half the melt ends on the lattice, or if the enthalpy fell by 6% and the share on the lattice rose by 10 points, since a cold melt also gives out heat by relaxing.

| T (K) | Rise (%) | N kept (%) | O kept (%) | Al kept (%) | P kept (%) | Melt on the lattice (%) | Verdict |
| --- | --- | --- | --- | --- | --- | --- | --- |
| 1460 | -25 ± 6 | 41 | 93 | 89 | 95 | 6 to 6 | steady |
| 1640 | -12 ± 9 | 44 | 93 | 91 | 95 | 5 to 7 | steady |
| 1820 | -38 ± 10 | 42 | 91 | 90 | 97 | 3 to 5 | steady |
| 2000 | -19 ± 10 | 17 | 85 | 85 | 94 | 5 to 5 | steady |
| 2180 | -19 ± 12 | 16 | 59 | 65 | 67 | 2 to 3 | steady |
| 2370 | 17 ± 14 | 0 | 14 | 20 | 22 | 7 to 3 | left its places |

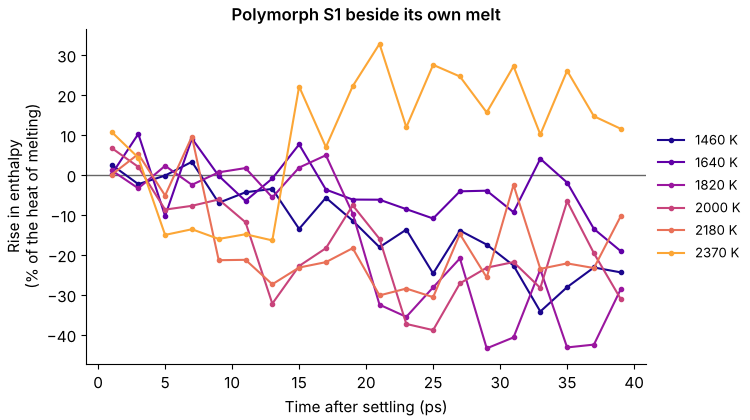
The enthalpy of a box of polymorph S1 and its melt against time, at 6 temperatures, from each run's start and as a share of the heat of melting. A rising line is melting, and a falling one is growth or a relaxing melt. A level line is a slab that neither melts nor grows, or one that has already gone.

Beside its own melt the slab's atoms left their places from 2370 K, but with no clear rise in the enthalpy. That may be melting, sliding or a change of structure, so the test gave no firm bound. A complex crystal grows far more slowly than it melts, and a slab this thin can melt a little below the bulk. This is melting to a liquid of the same composition, and a real sample may first split into other compounds, which takes longer than any of these runs.

### Runs at fixed temperatures

Independent runs began from the crystal at rest. Each settled for 10 ps and was measured for 20 ps at zero pressure, and then ran for 20 ps in its mean cell with a weak thermostat, so that the vibrations are undisturbed. The temperatures were chosen from the runs above. The enthalpy is measured from the crystal at rest, and errors are from five blocks.

| T set (K) | T found (K) | Enthalpy (meV/atom) | V (Å³/atom) | a (Å) | b (Å) | c (Å) | α (°) | β (°) | γ (°) |
| --- | --- | --- | --- | --- | --- | --- | --- | --- | --- |
| 300 | 303 | 79.8 ± 0.9 | 12.709 ± 0.006 | 7.400 ± 0.002 | 9.040 ± 0.005 | 9.280 ± 0.006 | 80.54 ± 0.02 | 71.95 ± 0.06 | 71.82 ± 0.05 |
| 775 | 774 | 205.6 ± 1.0 | 12.884 ± 0.006 | 7.417 ± 0.010 | 9.105 ± 0.007 | 9.303 ± 0.014 | 80.68 ± 0.06 | 71.93 ± 0.08 | 72.14 ± 0.10 |
| 1250 | 1258 | 336.9 ± 1.4 | 12.993 ± 0.018 | 7.426 ± 0.006 | 9.117 ± 0.022 | 9.361 ± 0.008 | 80.88 ± 0.12 | 72.11 ± 0.09 | 71.88 ± 0.09 |
| 1700 | 1663 | 451.9 ± 3.9 | 13.236 ± 0.007 | 7.431 ± 0.010 | 9.206 ± 0.020 | 9.341 ± 0.018 | 81.52 ± 0.17 | 72.94 ± 0.28 | 72.91 ± 0.20 |
| 2175 | 2145 | 617.4 ± 4.9 | 14.180 ± 0.171 | 7.533 ± 0.018 | 9.521 ± 0.055 | 9.474 ± 0.045 | 84.78 ± 1.03 | 71.30 ± 0.56 | 76.11 ± 0.79 |

A run that is still changing shows a drift. These are successive tenths of each measured stretch, as the enthalpy in meV per atom and V in Å³ per atom.

| Tenth | 300 K | 775 K | 1250 K | 1700 K | 2175 K |
| --- | --- | --- | --- | --- | --- |
| 1 | 80.1, 12.705 | 205.5, 12.834 | 336.3, 13.005 | 462.0, 13.204 | 615.7, 13.560 |
| 2 | 78.7, 12.735 | 208.4, 12.914 | 330.3, 12.886 | 440.5, 13.226 | 614.2, 13.648 |
| 3 | 76.8, 12.724 | 207.5, 12.918 | 335.7, 12.986 | 425.8, 13.245 | 600.8, 13.841 |
| 4 | 78.0, 12.716 | 209.1, 12.889 | 339.7, 12.938 | 455.5, 13.266 | 606.4, 14.150 |
| 5 | 82.4, 12.705 | 201.8, 12.895 | 339.0, 12.966 | 465.9, 13.354 | 606.3, 14.282 |
| 6 | 83.6, 12.705 | 203.9, 12.869 | 341.8, 13.039 | 445.2, 13.146 | 620.9, 14.511 |
| 7 | 79.6, 12.675 | 207.3, 12.917 | 342.8, 13.047 | 448.1, 13.242 | 614.9, 14.356 |
| 8 | 78.7, 12.705 | 201.6, 12.867 | 335.5, 13.053 | 447.6, 13.213 | 627.7, 14.327 |
| 9 | 78.2, 12.727 | 206.4, 12.860 | 333.5, 13.082 | 461.0, 13.239 | 641.1, 14.586 |
| 10 | 81.4, 12.691 | 204.2, 12.880 | 334.1, 12.933 | 467.6, 13.225 | 626.1, 14.543 |

Straight lines were put through the runs at 300, 775 and 1250 K. They take the two coldest runs, and further ones for as long as the framework stands, no element diffuses and the relaxed frame stays within 3 meV per atom of the coldest's (below). A line's slope is Σ (T − T̄) y / Σ (T − T̄)², where T is the temperature found and Σ (T − T̄)² = 456041 K². With y = ln V, the volume's expansion is 10.564/456041 = 23 ± 3 × 10⁻⁶/K. The same for a, b and c gives 4 ± 1, 9 ± 4 and 9 ± 2 × 10⁻⁶/K. With y the enthalpy in meV, the heat capacity is 122779/456041 = 0.2692 meV/K per atom, or 3.12 ± 0.02 k. The errors are from the blocks' errors, or from the points' scatter about the line where that is larger. These are means over that range with classical nuclei, and a classical harmonic crystal has exactly 3 k.

### Whether it survives

The last frame of each run was relaxed at 0 K, cell and all. A crystal that only vibrated returns to its starting energy, one that gathered defects ends above it, and an end below it is a lower structure or distortion that this box can hold. The framework counts as standing if the order's mean over the atoms is over 0.2 and some element's is over 0.3.

| T (K) | N order | O order | Al order | P order | Mean order | Relaxed energy (meV/atom) | Relaxed V (Å³/atom) | Atoms off their sites |
| --- | --- | --- | --- | --- | --- | --- | --- | --- |
| 300 | 0.83 | 0.97 | 0.98 | 0.99 | 0.96 | 0.4 | 12.613 | 12 N |
| 775 | 0.73 | 0.92 | 0.96 | 0.97 | 0.91 | 0.4 | 12.613 | 10 N |
| 1250 | 0.63 | 0.86 | 0.93 | 0.93 | 0.85 | 2.9 | 12.643 | 18 N |
| 1700 | 0.56 | 0.80 | 0.90 | 0.89 | 0.80 | 9.6 | 12.623 | 13 N, 3 O, 1 Al, 1 P |
| 2175 | 0.34 | 0.36 | 0.42 | 0.52 | 0.39 | 37.3 | 13.419 | 30 N, 75 O, 32 Al, 11 P |

The framework stood for 50 ps at 300, 775, 1250, 1700 and 2175 K. That from 2175 K ended 37.3 meV per atom above the starting structure, with 148 atoms more than 0.7 Å from any starting site of their element, and 1250 and 1700 K gave a higher state too. That from 775 K ended level with the starting structure, with 10 atoms more than 0.7 Å from any starting site of their element, and 300 K gave such a state too. N diffused through the standing framework at 2175 K, with D = 2.1 × 10⁻⁵ cm²/s at 2175 K. N changed place at 1250 K without travelling far, whether by hops, by groups that turn or by a part that slid. Most N atoms were at some time over 1 Å from their first site at 300, 775 and 1700 K, though no D was resolved. Wide swings, groups that turn or tilt, and a few hops can each do that. O changed place at 2175 K without travelling far, whether by hops, by groups that turn or by a part that slid. Most Al atoms were at some time over 1 Å from their first site at 2175 K, though no D was resolved. Wide swings, groups that turn or tilt, and a few hops can each do that.

### Thermal motion

The atoms' paths were followed over the last 40 ps of each run.

The mean squared displacement of N, in Å²:

| Time (ps) | 300 K | 775 K | 1250 K | 1700 K | 2175 K |
| --- | --- | --- | --- | --- | --- |
| 0.05 | 0.094 | 0.241 | 0.390 | 0.516 | 0.678 |
| 0.10 | 0.238 | 0.617 | 0.992 | 1.308 | 1.806 |
| 0.15 | 0.312 | 0.829 | 1.332 | 1.749 | 2.576 |
| 0.25 | 0.358 | 1.019 | 1.614 | 2.121 | 3.283 |
| 0.45 | 0.413 | 1.148 | 1.928 | 2.609 | 3.978 |
| 0.75 | 0.476 | 1.184 | 2.167 | 3.008 | 4.772 |
| 1.35 | 0.405 | 1.243 | 2.440 | 3.539 | 6.077 |
| 2.30 | 0.434 | 1.318 | 2.632 | 4.056 | 7.870 |
| 4.00 | 0.445 | 1.375 | 2.823 | 4.534 | 10.151 |
| 6.00 | 0.453 | 1.431 | 3.014 | 4.803 | 12.842 |
| 8.00 | 0.478 | 1.477 | 3.159 | 5.073 | 15.615 |
| 10.00 | 0.469 | 1.468 | 3.422 | 5.518 | 17.389 |
| 12.00 | 0.479 | 1.536 | 3.599 | 5.789 | 20.036 |
| 14.00 | 0.523 | 1.591 | 3.705 | 5.926 | 22.846 |
| 16.00 | 0.527 | 1.625 | 3.576 | 6.402 | 24.991 |

The mean squared displacement of O, in Å²:

| Time (ps) | 300 K | 775 K | 1250 K | 1700 K | 2175 K |
| --- | --- | --- | --- | --- | --- |
| 0.05 | 0.036 | 0.092 | 0.151 | 0.210 | 0.286 |
| 0.10 | 0.057 | 0.143 | 0.236 | 0.334 | 0.484 |
| 0.15 | 0.060 | 0.152 | 0.257 | 0.372 | 0.578 |
| 0.25 | 0.054 | 0.137 | 0.238 | 0.355 | 0.618 |
| 0.45 | 0.046 | 0.119 | 0.211 | 0.314 | 0.598 |
| 0.75 | 0.050 | 0.127 | 0.221 | 0.332 | 0.638 |
| 1.35 | 0.050 | 0.125 | 0.218 | 0.334 | 0.691 |
| 2.30 | 0.049 | 0.125 | 0.220 | 0.336 | 0.756 |
| 4.00 | 0.049 | 0.127 | 0.218 | 0.340 | 0.843 |
| 6.00 | 0.048 | 0.125 | 0.219 | 0.348 | 0.897 |
| 8.00 | 0.053 | 0.126 | 0.216 | 0.348 | 1.011 |
| 10.00 | 0.048 | 0.125 | 0.224 | 0.344 | 1.067 |
| 12.00 | 0.051 | 0.123 | 0.217 | 0.370 | 1.064 |
| 14.00 | 0.048 | 0.125 | 0.215 | 0.342 | 1.160 |
| 16.00 | 0.050 | 0.127 | 0.222 | 0.347 | 1.231 |

The mean squared displacement of Al, in Å²:

| Time (ps) | 300 K | 775 K | 1250 K | 1700 K | 2175 K |
| --- | --- | --- | --- | --- | --- |
| 0.05 | 0.021 | 0.054 | 0.092 | 0.130 | 0.182 |
| 0.10 | 0.030 | 0.076 | 0.130 | 0.190 | 0.293 |
| 0.15 | 0.034 | 0.086 | 0.149 | 0.220 | 0.362 |
| 0.25 | 0.033 | 0.084 | 0.149 | 0.230 | 0.420 |
| 0.45 | 0.026 | 0.067 | 0.123 | 0.194 | 0.405 |
| 0.75 | 0.029 | 0.074 | 0.131 | 0.209 | 0.442 |
| 1.35 | 0.029 | 0.072 | 0.130 | 0.208 | 0.491 |
| 2.30 | 0.028 | 0.073 | 0.130 | 0.208 | 0.550 |
| 4.00 | 0.028 | 0.074 | 0.132 | 0.209 | 0.627 |
| 6.00 | 0.027 | 0.072 | 0.132 | 0.217 | 0.685 |
| 8.00 | 0.030 | 0.074 | 0.127 | 0.218 | 0.762 |
| 10.00 | 0.027 | 0.070 | 0.133 | 0.217 | 0.781 |
| 12.00 | 0.028 | 0.071 | 0.133 | 0.230 | 0.774 |
| 14.00 | 0.029 | 0.073 | 0.127 | 0.218 | 0.786 |
| 16.00 | 0.028 | 0.075 | 0.132 | 0.214 | 0.840 |

The mean squared displacement of P, in Å²:

| Time (ps) | 300 K | 775 K | 1250 K | 1700 K | 2175 K |
| --- | --- | --- | --- | --- | --- |
| 0.05 | 0.017 | 0.044 | 0.072 | 0.101 | 0.137 |
| 0.10 | 0.034 | 0.087 | 0.143 | 0.209 | 0.300 |
| 0.15 | 0.038 | 0.097 | 0.163 | 0.253 | 0.396 |
| 0.25 | 0.033 | 0.085 | 0.146 | 0.236 | 0.448 |
| 0.45 | 0.027 | 0.070 | 0.124 | 0.200 | 0.429 |
| 0.75 | 0.030 | 0.076 | 0.132 | 0.217 | 0.461 |
| 1.35 | 0.030 | 0.074 | 0.130 | 0.217 | 0.507 |
| 2.30 | 0.029 | 0.075 | 0.133 | 0.219 | 0.545 |
| 4.00 | 0.030 | 0.077 | 0.133 | 0.221 | 0.633 |
| 6.00 | 0.029 | 0.076 | 0.129 | 0.225 | 0.667 |
| 8.00 | 0.032 | 0.075 | 0.131 | 0.221 | 0.777 |
| 10.00 | 0.028 | 0.074 | 0.138 | 0.225 | 0.752 |
| 12.00 | 0.031 | 0.077 | 0.132 | 0.235 | 0.761 |
| 14.00 | 0.029 | 0.076 | 0.128 | 0.219 | 0.890 |
| 16.00 | 0.030 | 0.076 | 0.128 | 0.223 | 0.943 |

U is the variance of an atom's position along one direction, for the atoms that kept to one site, with their mean position over each picosecond within 1 Å of it, and B = 8π²U is the thermal factor that diffraction would measure. Their errors are from the scatter among copies of one site, and from how far the run was off its temperature, and are doubled, since the copies don't move independently. The counts and the furthest move compare an atom's mean position in the last picosecond with that in the first, so they leave out vibration and fast turning. D is a sixth of the slope of the mean squared displacement, between a tenth and four tenths of the run. It is resolved if it's over three times its error, from resampling the atoms, and ten atoms went beyond 2 Å, or if it's over twice its error and five went beyond 6 Å. The element then diffuses if two went beyond 6 Å, and otherwise D is an upper limit. Short of that, it changes place if any atom went beyond 2 Å, and strays if over a quarter of its atoms didn't keep to one site. Otherwise it vibrates, off its site if half its atoms ended over 0.5 Å from any.

| T (K) | Element | Atoms | Kept one site | Median from a site (Å) | U (Å²) | B (Å²) | Over 2 Å | Over 6 Å | Furthest (Å) | D (cm²/s) | Verdict |
| --- | --- | --- | --- | --- | --- | --- | --- | --- | --- | --- | --- |
| 300 | N | 48 | 23 | 0.32 | 0.0482 ± 0.0028 | 3.80 ± 0.22 | 0 | 0 | 1.4 | not resolved | strays |
| 300 | O | 192 | 192 | 0.04 | 0.0082 ± 0.0002 | 0.65 ± 0.01 | 0 | 0 | 0.1 | not resolved | vibrates |
| 300 | Al | 80 | 80 | 0.03 | 0.0047 ± 0.0001 | 0.37 ± 0.01 | 0 | 0 | 0.1 | not resolved | vibrates |
| 300 | P | 32 | 32 | 0.02 | 0.0049 ± 0.0001 | 0.38 ± 0.01 | 0 | 0 | 0.0 | not resolved | vibrates |
| 775 | N | 48 | 0 | 0.42 | none | none | 4 | 0 | 3.7 | not resolved | changes place |
| 775 | O | 192 | 192 | 0.06 | 0.0208 ± 0.0001 | 1.64 ± 0.01 | 0 | 0 | 0.2 | not resolved | vibrates |
| 775 | Al | 80 | 80 | 0.06 | 0.0120 ± 0.0001 | 0.95 ± 0.01 | 0 | 0 | 0.1 | not resolved | vibrates |
| 775 | P | 32 | 32 | 0.04 | 0.0126 ± 0.0002 | 0.99 ± 0.01 | 0 | 0 | 0.1 | not resolved | vibrates |
| 1250 | N | 48 | 0 | 0.58 | none | none | 16 | 0 | 3.8 | at most 1.21e-6 ± 3.99e-7 | changes place |
| 1250 | O | 192 | 192 | 0.10 | 0.0367 ± 0.0006 | 2.89 ± 0.04 | 0 | 0 | 0.4 | not resolved | vibrates |
| 1250 | Al | 80 | 80 | 0.07 | 0.0218 ± 0.0004 | 1.72 ± 0.03 | 0 | 0 | 0.2 | not resolved | vibrates |
| 1250 | P | 32 | 32 | 0.09 | 0.0221 ± 0.0005 | 1.74 ± 0.04 | 0 | 0 | 0.2 | not resolved | vibrates |
| 1700 | N | 48 | 0 | 0.63 | none | none | 12 | 2 | 7.2 | not resolved | changes place |
| 1700 | O | 192 | 188 | 0.14 | 0.0548 ± 0.0025 | 4.32 ± 0.19 | 0 | 0 | 0.7 | not resolved | vibrates |
| 1700 | Al | 80 | 80 | 0.10 | 0.0346 ± 0.0017 | 2.74 ± 0.13 | 0 | 0 | 0.5 | not resolved | vibrates |
| 1700 | P | 32 | 32 | 0.12 | 0.0366 ± 0.0020 | 2.89 ± 0.16 | 0 | 0 | 0.4 | not resolved | vibrates |
| 2175 | N | 48 | 0 | 0.98 | none | none | 36 | 19 | 12.9 | 2.05e-5 ± 3.49e-6 | diffuses |
| 2175 | O | 192 | 74 | 0.63 | 0.1107 ± 0.0046 | 8.74 ± 0.37 | 19 | 0 | 3.3 | at most 5.18e-7 ± 7.06e-8 | changes place |
| 2175 | Al | 80 | 31 | 0.70 | 0.0793 ± 0.0049 | 6.26 ± 0.39 | 3 | 0 | 2.7 | not resolved | changes place |
| 2175 | P | 32 | 17 | 0.62 | 0.0759 ± 0.0063 | 5.99 ± 0.50 | 1 | 0 | 2.2 | not resolved | changes place |

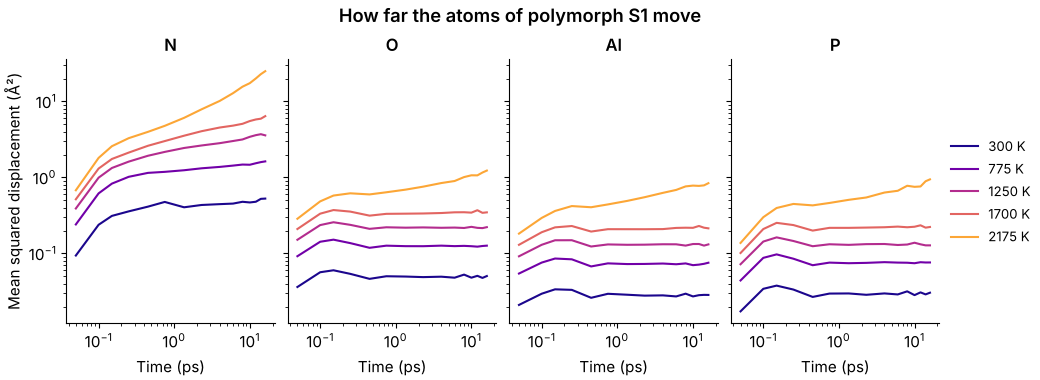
Each element's mean squared displacement against time in polymorph S1, with no defects put in. A level line is bounded motion, such as vibration or a group's turning, and one that keeps rising is hopping, diffusion or the sliding of layers or chains.

### Radial distributions

g(r) is the density of one element's atoms at a distance r from another's, over their mean density. It was gathered in the mean cell in steps of 0.05 Å, and is printed in steps of 0.1 Å from the first that isn't empty.

At 300 K:

| r (Å) | N–N | N–O | N–Al | N–P | O–O | O–Al | O–P | Al–Al | Al–P | P–P |
| --- | --- | --- | --- | --- | --- | --- | --- | --- | --- | --- |
| 1.05 | 37.43 | 0 | 0 | 0 | 0 | 0 | 0 | 0 | 0 | 0 |
| 1.15 | 24.41 | 0 | 0 | 0 | 0 | 0 | 0 | 0 | 0 | 0 |
| 1.25 | 0 | 0 | 0 | 0 | 0 | 0 | 0 | 0 | 0 | 0 |
| 1.35 | 0 | 0 | 0 | 0 | 0 | 0 | 0 | 0 | 0 | 0 |
| 1.45 | 0 | 0 | 0 | 0 | 0 | 0 | 3.62 | 0 | 0 | 0 |
| 1.55 | 0 | 0 | 0 | 0 | 0 | 0 | 22.75 | 0 | 0 | 0 |
| 1.65 | 0 | 0 | 0 | 0 | 0 | 1.87 | 1.28 | 0 | 0 | 0 |
| 1.75 | 0 | 0 | 0 | 0 | 0 | 12.60 | 0.93 | 0 | 0 | 0 |
| 1.85 | 0 | 0 | 0 | 0 | 0 | 7.89 | 0.41 | 0 | 0 | 0 |
| 1.95 | 0 | 0 | 0 | 0 | 0 | 1.80 | 0.02 | 0 | 0 | 0 |
| 2.05 | 0 | 0 | 0 | 0 | 0 | 0.43 | 0 | 0 | 0 | 0 |
| 2.15 | 0 | 0 | 0.04 | 0 | 0 | 0.11 | 0 | 0 | 0 | 0 |
| 2.25 | 0 | 0 | 0.15 | 0 | 0.01 | 0.10 | 0 | 0 | 0 | 0 |
| 2.35 | 0 | 0 | 0.17 | 0 | 0.60 | 0.10 | 0 | 0 | 0 | 0 |
| 2.45 | 0.07 | 0.06 | 0.21 | 0 | 3.46 | 0.07 | 0 | 0.11 | 0 | 0 |
| 2.55 | 0.38 | 0.32 | 0.17 | 0 | 2.95 | 0.03 | 0 | 1.02 | 0 | 0 |
| 2.65 | 0.99 | 0.80 | 0.20 | 0 | 1.34 | 0.02 | 0 | 1.69 | 0 | 0 |
| 2.75 | 1.66 | 1.32 | 0.18 | 0 | 1.99 | 0.03 | 0 | 2.09 | 0.17 | 0 |
| 2.85 | 1.95 | 1.60 | 0.24 | 0 | 2.66 | 0.09 | 0.02 | 1.60 | 1.09 | 0 |
| 2.95 | 1.97 | 1.75 | 0.39 | 0.02 | 2.47 | 0.18 | 0.08 | 0.83 | 3.51 | 0 |
| 3.05 | 1.78 | 1.90 | 0.59 | 0.07 | 1.57 | 0.29 | 0.20 | 1.27 | 7.35 | 0 |
| 3.15 | 1.80 | 1.81 | 0.93 | 0.34 | 0.91 | 0.44 | 0.57 | 2.85 | 5.40 | 0 |
| 3.25 | 1.41 | 1.69 | 1.39 | 0.84 | 0.65 | 0.84 | 1.01 | 3.46 | 1.60 | 0 |
| 3.35 | 1.13 | 1.49 | 1.88 | 1.69 | 0.56 | 1.20 | 0.83 | 3.52 | 0.42 | 0 |
| 3.45 | 1.14 | 1.37 | 2.20 | 2.38 | 0.45 | 1.18 | 0.88 | 2.09 | 0.27 | 0 |
| 3.55 | 0.92 | 1.24 | 2.37 | 2.59 | 0.37 | 0.99 | 0.85 | 0.78 | 0.10 | 0 |
| 3.65 | 0.69 | 1.13 | 2.18 | 2.84 | 0.43 | 1.01 | 0.78 | 0.27 | 0.02 | 0 |
| 3.75 | 0.57 | 1.05 | 2.15 | 2.98 | 0.48 | 1.19 | 0.88 | 0.19 | 0 | 0 |
| 3.85 | 0.52 | 0.97 | 2.15 | 2.64 | 0.49 | 1.25 | 1.05 | 0.07 | 0 | 0 |
| 3.95 | 0.63 | 0.90 | 2.08 | 2.48 | 0.53 | 1.38 | 1.25 | 0.01 | 0.08 | 0.01 |
| 4.05 | 0.39 | 0.94 | 1.76 | 2.14 | 0.57 | 1.86 | 1.58 | 0.01 | 0.26 | 0.11 |
| 4.15 | 0.26 | 0.98 | 1.50 | 1.61 | 0.58 | 2.09 | 1.98 | 0.05 | 0.38 | 0.60 |
| 4.25 | 0.19 | 0.97 | 1.21 | 1.41 | 0.59 | 1.48 | 2.27 | 0.21 | 0.55 | 1.78 |
| 4.35 | 0.11 | 0.95 | 1.09 | 1.14 | 0.68 | 1.04 | 2.31 | 0.36 | 1.11 | 2.43 |
| 4.45 | 0.08 | 0.98 | 1.00 | 1.03 | 0.92 | 1.05 | 1.82 | 0.63 | 1.71 | 2.55 |
| 4.55 | 0.07 | 1.04 | 0.86 | 0.94 | 1.06 | 1.14 | 1.25 | 0.96 | 1.82 | 3.09 |
| 4.65 | 0.06 | 1.11 | 0.79 | 0.96 | 1.18 | 0.94 | 0.83 | 0.97 | 1.39 | 2.38 |
| 4.75 | 0.04 | 1.20 | 0.74 | 0.95 | 1.42 | 0.73 | 0.61 | 0.89 | 1.27 | 0.82 |
| 4.85 | 0.07 | 1.33 | 0.71 | 0.85 | 1.45 | 0.65 | 0.45 | 1.00 | 1.47 | 0.47 |
| 4.95 | 0.11 | 1.40 | 0.71 | 0.70 | 1.29 | 0.64 | 0.52 | 1.11 | 0.83 | 1.04 |
| 5.05 | 0.10 | 1.41 | 0.74 | 0.55 | 1.32 | 0.53 | 0.52 | 0.92 | 0.52 | 0.81 |
| 5.15 | 0.09 | 1.34 | 0.84 | 0.50 | 1.43 | 0.48 | 0.48 | 0.73 | 0.86 | 0.30 |
| 5.25 | 0.13 | 1.31 | 0.94 | 0.49 | 1.38 | 0.52 | 0.60 | 0.65 | 1.69 | 1.57 |
| 5.35 | 0.21 | 1.22 | 1.05 | 0.46 | 1.28 | 0.56 | 0.68 | 0.73 | 1.77 | 2.63 |
| 5.45 | 0.28 | 1.13 | 1.05 | 0.59 | 1.19 | 0.56 | 0.69 | 0.63 | 1.81 | 1.39 |
| 5.55 | 0.37 | 1.04 | 1.11 | 0.72 | 1.01 | 0.60 | 0.80 | 0.69 | 1.73 | 0.68 |
| 5.65 | 0.39 | 0.98 | 1.08 | 0.84 | 0.87 | 0.75 | 0.92 | 0.81 | 1.27 | 0.97 |
| 5.75 | 0.49 | 0.92 | 1.07 | 0.93 | 0.82 | 0.99 | 1.03 | 1.18 | 1.33 | 1.01 |
| 5.85 | 0.55 | 0.87 | 1.11 | 0.92 | 0.81 | 1.19 | 1.06 | 1.15 | 1.40 | 0.61 |
| 5.95 | 0.59 | 0.85 | 1.08 | 0.97 | 0.82 | 1.23 | 1.33 | 0.89 | 1.22 | 0.31 |

At 775 K:

| r (Å) | N–N | N–O | N–Al | N–P | O–O | O–Al | O–P | Al–Al | Al–P | P–P |
| --- | --- | --- | --- | --- | --- | --- | --- | --- | --- | --- |
| 1.05 | 35.84 | 0 | 0 | 0 | 0 | 0 | 0 | 0 | 0 | 0 |
| 1.15 | 26.68 | 0 | 0 | 0 | 0 | 0 | 0 | 0 | 0 | 0 |
| 1.25 | 0 | 0 | 0 | 0 | 0 | 0 | 0 | 0 | 0 | 0 |
| 1.35 | 0 | 0 | 0 | 0 | 0 | 0 | 0 | 0 | 0 | 0 |
| 1.45 | 0 | 0 | 0 | 0 | 0 | 0 | 5.81 | 0 | 0 | 0 |
| 1.55 | 0 | 0 | 0 | 0 | 0 | 0.05 | 19.34 | 0 | 0 | 0 |
| 1.65 | 0 | 0 | 0 | 0 | 0 | 2.96 | 2.80 | 0 | 0 | 0 |
| 1.75 | 0 | 0 | 0 | 0 | 0 | 10.62 | 0.71 | 0 | 0 | 0 |
| 1.85 | 0 | 0 | 0 | 0 | 0 | 7.58 | 0.37 | 0 | 0 | 0 |
| 1.95 | 0 | 0 | 0 | 0 | 0 | 2.59 | 0.15 | 0 | 0 | 0 |
| 2.05 | 0 | 0 | 0.03 | 0 | 0 | 0.71 | 0.05 | 0 | 0 | 0 |
| 2.15 | 0 | 0 | 0.06 | 0 | 0 | 0.25 | 0.02 | 0 | 0 | 0 |
| 2.25 | 0.03 | 0.01 | 0.09 | 0 | 0.09 | 0.11 | 0 | 0 | 0 | 0 |
| 2.35 | 0.14 | 0.05 | 0.10 | 0 | 0.98 | 0.08 | 0 | 0 | 0 | 0 |
| 2.45 | 0.28 | 0.21 | 0.13 | 0 | 2.88 | 0.05 | 0 | 0.23 | 0 | 0 |
| 2.55 | 0.63 | 0.51 | 0.12 | 0 | 2.79 | 0.06 | 0 | 0.92 | 0 | 0 |
| 2.65 | 1.18 | 0.90 | 0.19 | 0.01 | 1.83 | 0.05 | 0 | 1.61 | 0.01 | 0 |
| 2.75 | 1.44 | 1.19 | 0.24 | 0.03 | 1.90 | 0.06 | 0.01 | 1.83 | 0.27 | 0 |
| 2.85 | 1.54 | 1.50 | 0.38 | 0.07 | 2.39 | 0.10 | 0.03 | 1.60 | 1.37 | 0 |
| 2.95 | 1.79 | 1.65 | 0.51 | 0.14 | 2.22 | 0.18 | 0.10 | 1.14 | 3.48 | 0 |
| 3.05 | 1.79 | 1.58 | 0.75 | 0.35 | 1.67 | 0.32 | 0.24 | 1.58 | 5.89 | 0 |
| 3.15 | 1.55 | 1.59 | 1.03 | 0.74 | 1.09 | 0.52 | 0.56 | 2.49 | 5.43 | 0 |
| 3.25 | 1.46 | 1.51 | 1.39 | 1.24 | 0.76 | 0.80 | 0.85 | 3.22 | 2.31 | 0 |
| 3.35 | 1.33 | 1.49 | 1.67 | 1.50 | 0.56 | 1.04 | 0.86 | 3.23 | 0.67 | 0 |
| 3.45 | 1.03 | 1.35 | 1.95 | 2.08 | 0.47 | 1.05 | 0.78 | 2.25 | 0.29 | 0 |
| 3.55 | 0.99 | 1.26 | 2.06 | 2.36 | 0.43 | 1.07 | 0.83 | 1.03 | 0.19 | 0 |
| 3.65 | 0.80 | 1.21 | 2.21 | 2.41 | 0.46 | 1.02 | 0.78 | 0.40 | 0.09 | 0 |
| 3.75 | 0.74 | 1.19 | 2.16 | 2.40 | 0.50 | 1.15 | 0.94 | 0.20 | 0.03 | 0.02 |
| 3.85 | 0.63 | 1.07 | 2.07 | 2.43 | 0.50 | 1.25 | 1.13 | 0.11 | 0.05 | 0.03 |
| 3.95 | 0.44 | 1.05 | 1.94 | 2.25 | 0.52 | 1.49 | 1.33 | 0.09 | 0.09 | 0.08 |
| 4.05 | 0.29 | 1.02 | 1.69 | 1.96 | 0.55 | 1.72 | 1.61 | 0.05 | 0.24 | 0.36 |
| 4.15 | 0.32 | 1.02 | 1.59 | 1.79 | 0.56 | 1.85 | 1.93 | 0.10 | 0.40 | 0.74 |
| 4.25 | 0.18 | 0.96 | 1.37 | 1.55 | 0.62 | 1.59 | 2.03 | 0.19 | 0.66 | 1.31 |
| 4.35 | 0.14 | 0.98 | 1.19 | 1.34 | 0.74 | 1.20 | 2.12 | 0.36 | 1.14 | 1.93 |
| 4.45 | 0.13 | 1.03 | 1.04 | 1.19 | 0.87 | 1.10 | 1.78 | 0.60 | 1.44 | 2.40 |
| 4.55 | 0.08 | 1.06 | 0.92 | 1.11 | 1.02 | 1.09 | 1.38 | 0.83 | 1.53 | 2.77 |
| 4.65 | 0.07 | 1.11 | 0.85 | 1.12 | 1.15 | 0.94 | 0.92 | 0.90 | 1.38 | 2.32 |
| 4.75 | 0.07 | 1.19 | 0.83 | 0.91 | 1.31 | 0.77 | 0.68 | 0.94 | 1.46 | 1.52 |
| 4.85 | 0.07 | 1.24 | 0.80 | 0.81 | 1.39 | 0.67 | 0.58 | 0.94 | 1.32 | 0.83 |
| 4.95 | 0.07 | 1.33 | 0.75 | 0.80 | 1.37 | 0.62 | 0.53 | 1.01 | 0.95 | 0.95 |
| 5.05 | 0.13 | 1.31 | 0.82 | 0.63 | 1.33 | 0.56 | 0.53 | 0.95 | 0.83 | 0.85 |
| 5.15 | 0.14 | 1.31 | 0.88 | 0.57 | 1.37 | 0.52 | 0.53 | 0.80 | 0.95 | 0.81 |
| 5.25 | 0.18 | 1.25 | 0.89 | 0.56 | 1.34 | 0.50 | 0.62 | 0.70 | 1.29 | 1.27 |
| 5.35 | 0.25 | 1.20 | 0.97 | 0.56 | 1.27 | 0.53 | 0.63 | 0.70 | 1.67 | 1.74 |
| 5.45 | 0.24 | 1.10 | 1.05 | 0.71 | 1.15 | 0.55 | 0.72 | 0.69 | 1.71 | 1.58 |
| 5.55 | 0.30 | 1.07 | 1.04 | 0.68 | 1.06 | 0.64 | 0.79 | 0.75 | 1.70 | 1.08 |
| 5.65 | 0.47 | 1.04 | 1.09 | 0.70 | 0.95 | 0.75 | 0.88 | 0.87 | 1.55 | 0.91 |
| 5.75 | 0.46 | 0.97 | 1.10 | 0.77 | 0.87 | 0.91 | 1.00 | 1.08 | 1.45 | 0.80 |
| 5.85 | 0.57 | 0.97 | 1.13 | 0.85 | 0.83 | 1.10 | 1.06 | 1.05 | 1.28 | 0.62 |
| 5.95 | 0.61 | 0.90 | 1.16 | 0.94 | 0.78 | 1.18 | 1.21 | 0.98 | 1.11 | 0.58 |

At 1250 K:

| r (Å) | N–N | N–O | N–Al | N–P | O–O | O–Al | O–P | Al–Al | Al–P | P–P |
| --- | --- | --- | --- | --- | --- | --- | --- | --- | --- | --- |
| 0.95 | 0.20 | 0 | 0 | 0 | 0 | 0 | 0 | 0 | 0 | 0 |
| 1.05 | 32.59 | 0 | 0 | 0 | 0 | 0 | 0 | 0 | 0 | 0 |
| 1.15 | 29.42 | 0 | 0 | 0 | 0 | 0 | 0 | 0 | 0 | 0 |
| 1.25 | 0.51 | 0 | 0 | 0 | 0 | 0 | 0 | 0 | 0 | 0 |
| 1.35 | 0 | 0 | 0 | 0 | 0 | 0 | 0.04 | 0 | 0 | 0 |
| 1.45 | 0 | 0 | 0 | 0 | 0 | 0 | 6.63 | 0 | 0 | 0 |
| 1.55 | 0 | 0 | 0 | 0 | 0 | 0.19 | 17.06 | 0 | 0 | 0 |
| 1.65 | 0 | 0 | 0 | 0 | 0 | 3.50 | 4.10 | 0 | 0 | 0 |
| 1.75 | 0 | 0 | 0 | 0 | 0 | 9.29 | 0.87 | 0 | 0 | 0 |
| 1.85 | 0 | 0 | 0 | 0 | 0 | 7.16 | 0.36 | 0 | 0 | 0 |
| 1.95 | 0 | 0 | 0.01 | 0 | 0 | 2.99 | 0.14 | 0 | 0 | 0 |
| 2.05 | 0 | 0 | 0.03 | 0 | 0 | 1.07 | 0.07 | 0 | 0 | 0 |
| 2.15 | 0.05 | 0.02 | 0.04 | 0 | 0.01 | 0.40 | 0.02 | 0 | 0 | 0 |
| 2.25 | 0.14 | 0.04 | 0.05 | 0 | 0.25 | 0.18 | 0.02 | 0 | 0 | 0 |
| 2.35 | 0.25 | 0.14 | 0.08 | 0 | 1.14 | 0.10 | 0 | 0.06 | 0 | 0 |
| 2.45 | 0.46 | 0.32 | 0.12 | 0.01 | 2.46 | 0.08 | 0 | 0.22 | 0 | 0 |
| 2.55 | 0.89 | 0.67 | 0.17 | 0.04 | 2.75 | 0.07 | 0 | 0.91 | 0.01 | 0 |
| 2.65 | 1.16 | 0.84 | 0.18 | 0.07 | 2.07 | 0.07 | 0.01 | 1.44 | 0.10 | 0 |
| 2.75 | 1.31 | 1.22 | 0.28 | 0.18 | 1.95 | 0.10 | 0.02 | 1.71 | 0.44 | 0 |
| 2.85 | 1.43 | 1.35 | 0.40 | 0.32 | 2.11 | 0.14 | 0.03 | 1.47 | 1.57 | 0 |
| 2.95 | 1.43 | 1.45 | 0.58 | 0.41 | 2.03 | 0.21 | 0.11 | 1.48 | 3.42 | 0 |
| 3.05 | 1.53 | 1.54 | 0.81 | 0.74 | 1.69 | 0.36 | 0.27 | 1.72 | 5.03 | 0 |
| 3.15 | 1.40 | 1.48 | 1.04 | 0.90 | 1.16 | 0.54 | 0.50 | 2.34 | 4.76 | 0 |
| 3.25 | 1.28 | 1.40 | 1.43 | 1.39 | 0.86 | 0.75 | 0.78 | 3.00 | 3.00 | 0 |
| 3.35 | 1.24 | 1.44 | 1.58 | 1.58 | 0.64 | 0.92 | 0.86 | 2.95 | 1.02 | 0 |
| 3.45 | 0.94 | 1.34 | 1.82 | 2.15 | 0.54 | 1.06 | 0.88 | 2.26 | 0.36 | 0 |
| 3.55 | 0.88 | 1.33 | 1.88 | 1.99 | 0.48 | 1.05 | 0.82 | 1.24 | 0.20 | 0.01 |
| 3.65 | 0.90 | 1.23 | 1.94 | 2.04 | 0.48 | 1.07 | 0.88 | 0.53 | 0.12 | 0.01 |
| 3.75 | 0.79 | 1.17 | 2.00 | 2.15 | 0.50 | 1.13 | 0.94 | 0.30 | 0.10 | 0.02 |
| 3.85 | 0.69 | 1.15 | 1.80 | 2.08 | 0.49 | 1.23 | 1.08 | 0.14 | 0.11 | 0.09 |
| 3.95 | 0.50 | 1.11 | 1.81 | 1.98 | 0.52 | 1.44 | 1.37 | 0.11 | 0.14 | 0.18 |
| 4.05 | 0.45 | 1.05 | 1.71 | 2.00 | 0.55 | 1.68 | 1.63 | 0.12 | 0.26 | 0.48 |
| 4.15 | 0.32 | 1.00 | 1.58 | 1.71 | 0.60 | 1.74 | 1.84 | 0.18 | 0.41 | 0.79 |
| 4.25 | 0.26 | 1.01 | 1.48 | 1.55 | 0.64 | 1.59 | 2.06 | 0.28 | 0.72 | 1.41 |
| 4.35 | 0.19 | 0.98 | 1.25 | 1.42 | 0.74 | 1.32 | 1.90 | 0.38 | 0.99 | 1.97 |
| 4.45 | 0.20 | 1.08 | 1.24 | 1.27 | 0.85 | 1.14 | 1.71 | 0.56 | 1.29 | 2.24 |
| 4.55 | 0.18 | 1.08 | 1.06 | 1.07 | 0.99 | 1.06 | 1.32 | 0.73 | 1.42 | 2.17 |
| 4.65 | 0.15 | 1.13 | 0.98 | 1.03 | 1.12 | 0.96 | 1.02 | 0.85 | 1.48 | 2.05 |
| 4.75 | 0.18 | 1.18 | 0.90 | 0.94 | 1.27 | 0.81 | 0.75 | 0.84 | 1.34 | 1.67 |
| 4.85 | 0.15 | 1.18 | 0.82 | 0.86 | 1.31 | 0.72 | 0.65 | 0.97 | 1.32 | 1.36 |
| 4.95 | 0.18 | 1.24 | 0.86 | 0.80 | 1.37 | 0.59 | 0.56 | 0.91 | 1.08 | 1.12 |
| 5.05 | 0.17 | 1.26 | 0.90 | 0.70 | 1.33 | 0.59 | 0.55 | 0.85 | 1.01 | 0.78 |
| 5.15 | 0.21 | 1.23 | 0.89 | 0.69 | 1.34 | 0.55 | 0.57 | 0.81 | 1.03 | 0.98 |
| 5.25 | 0.25 | 1.27 | 0.93 | 0.76 | 1.33 | 0.51 | 0.59 | 0.77 | 1.22 | 1.17 |
| 5.35 | 0.31 | 1.17 | 0.95 | 0.65 | 1.24 | 0.54 | 0.66 | 0.75 | 1.42 | 1.33 |
| 5.45 | 0.35 | 1.11 | 0.99 | 0.65 | 1.18 | 0.58 | 0.72 | 0.78 | 1.54 | 1.27 |
| 5.55 | 0.40 | 1.09 | 1.06 | 0.66 | 1.07 | 0.66 | 0.82 | 0.81 | 1.65 | 1.13 |
| 5.65 | 0.49 | 1.07 | 1.01 | 0.72 | 0.96 | 0.76 | 0.89 | 0.91 | 1.60 | 0.94 |
| 5.75 | 0.62 | 1.04 | 1.09 | 0.83 | 0.90 | 0.90 | 0.99 | 1.04 | 1.51 | 0.84 |
| 5.85 | 0.63 | 0.99 | 1.10 | 0.86 | 0.85 | 1.05 | 1.06 | 1.00 | 1.32 | 0.65 |
| 5.95 | 0.72 | 0.97 | 1.15 | 0.93 | 0.81 | 1.14 | 1.16 | 1.01 | 1.18 | 0.66 |

At 1700 K:

| r (Å) | N–N | N–O | N–Al | N–P | O–O | O–Al | O–P | Al–Al | Al–P | P–P |
| --- | --- | --- | --- | --- | --- | --- | --- | --- | --- | --- |
| 1.05 | 32.64 | 0 | 0 | 0 | 0 | 0 | 0 | 0 | 0 | 0 |
| 1.15 | 30.96 | 0 | 0 | 0 | 0 | 0 | 0 | 0 | 0 | 0 |
| 1.25 | 0.17 | 0 | 0 | 0 | 0 | 0 | 0 | 0 | 0 | 0 |
| 1.35 | 0 | 0 | 0 | 0 | 0 | 0 | 0.15 | 0 | 0 | 0 |
| 1.45 | 0 | 0 | 0 | 0 | 0 | 0 | 7.00 | 0 | 0 | 0 |
| 1.55 | 0 | 0 | 0 | 0 | 0 | 0.37 | 15.53 | 0 | 0 | 0 |
| 1.65 | 0 | 0 | 0 | 0 | 0 | 3.94 | 5.26 | 0 | 0 | 0 |
| 1.75 | 0 | 0 | 0 | 0 | 0 | 8.14 | 0.85 | 0 | 0 | 0 |
| 1.85 | 0 | 0 | 0.01 | 0 | 0 | 6.95 | 0.31 | 0 | 0 | 0 |
| 1.95 | 0 | 0 | 0 | 0 | 0 | 3.31 | 0.16 | 0 | 0 | 0 |
| 2.05 | 0 | 0 | 0.01 | 0 | 0 | 1.32 | 0.13 | 0 | 0 | 0 |
| 2.15 | 0.06 | 0.02 | 0.05 | 0 | 0.05 | 0.51 | 0.07 | 0 | 0 | 0 |
| 2.25 | 0.11 | 0.09 | 0.06 | 0 | 0.36 | 0.27 | 0.05 | 0.01 | 0 | 0 |
| 2.35 | 0.36 | 0.22 | 0.08 | 0.02 | 1.24 | 0.15 | 0.03 | 0.07 | 0 | 0 |
| 2.45 | 0.51 | 0.41 | 0.12 | 0.02 | 2.26 | 0.10 | 0.01 | 0.27 | 0 | 0 |
| 2.55 | 0.73 | 0.66 | 0.16 | 0.10 | 2.49 | 0.08 | 0.02 | 0.78 | 0.05 | 0 |
| 2.65 | 0.89 | 0.92 | 0.27 | 0.19 | 2.22 | 0.10 | 0.01 | 1.39 | 0.19 | 0 |
| 2.75 | 1.24 | 1.08 | 0.30 | 0.29 | 2.00 | 0.11 | 0.03 | 1.47 | 0.59 | 0 |
| 2.85 | 1.07 | 1.30 | 0.44 | 0.45 | 1.99 | 0.16 | 0.07 | 1.52 | 1.51 | 0 |
| 2.95 | 1.44 | 1.37 | 0.63 | 0.61 | 1.88 | 0.25 | 0.12 | 1.51 | 3.44 | 0 |
| 3.05 | 1.15 | 1.39 | 0.79 | 0.94 | 1.67 | 0.36 | 0.27 | 1.84 | 4.45 | 0 |
| 3.15 | 1.25 | 1.41 | 1.07 | 1.19 | 1.31 | 0.54 | 0.52 | 2.30 | 4.53 | 0 |
| 3.25 | 1.19 | 1.39 | 1.24 | 1.48 | 0.94 | 0.77 | 0.70 | 2.91 | 2.92 | 0.01 |
| 3.35 | 1.11 | 1.32 | 1.34 | 1.71 | 0.71 | 0.88 | 0.87 | 2.79 | 1.39 | 0.01 |
| 3.45 | 1.18 | 1.32 | 1.59 | 1.72 | 0.56 | 1.00 | 0.85 | 2.17 | 0.56 | 0.01 |
| 3.55 | 1.00 | 1.33 | 1.74 | 1.98 | 0.54 | 1.01 | 0.82 | 1.34 | 0.29 | 0.02 |
| 3.65 | 0.91 | 1.25 | 1.86 | 2.07 | 0.52 | 1.07 | 0.93 | 0.74 | 0.20 | 0.04 |
| 3.75 | 0.82 | 1.18 | 1.87 | 1.95 | 0.53 | 1.12 | 1.03 | 0.41 | 0.15 | 0.05 |
| 3.85 | 0.88 | 1.19 | 1.80 | 1.92 | 0.53 | 1.23 | 1.18 | 0.22 | 0.16 | 0.15 |
| 3.95 | 0.69 | 1.15 | 1.78 | 1.70 | 0.56 | 1.36 | 1.39 | 0.19 | 0.19 | 0.39 |
| 4.05 | 0.53 | 1.05 | 1.66 | 1.69 | 0.56 | 1.62 | 1.62 | 0.17 | 0.27 | 0.52 |
| 4.15 | 0.50 | 1.05 | 1.63 | 1.60 | 0.61 | 1.74 | 1.71 | 0.21 | 0.51 | 0.74 |
| 4.25 | 0.39 | 1.03 | 1.53 | 1.52 | 0.66 | 1.59 | 1.82 | 0.29 | 0.68 | 1.19 |
| 4.35 | 0.34 | 1.04 | 1.39 | 1.40 | 0.72 | 1.39 | 1.70 | 0.41 | 0.95 | 1.52 |
| 4.45 | 0.31 | 1.09 | 1.22 | 1.21 | 0.82 | 1.20 | 1.61 | 0.55 | 1.24 | 1.75 |
| 4.55 | 0.24 | 1.07 | 1.16 | 1.24 | 0.94 | 1.07 | 1.36 | 0.67 | 1.33 | 2.37 |
| 4.65 | 0.23 | 1.12 | 1.05 | 1.02 | 1.07 | 0.95 | 1.06 | 0.76 | 1.39 | 2.03 |
| 4.75 | 0.23 | 1.15 | 1.02 | 1.03 | 1.17 | 0.85 | 0.84 | 0.77 | 1.29 | 1.79 |
| 4.85 | 0.25 | 1.19 | 0.98 | 0.94 | 1.26 | 0.73 | 0.75 | 0.82 | 1.25 | 1.47 |
| 4.95 | 0.24 | 1.19 | 0.95 | 0.84 | 1.32 | 0.62 | 0.63 | 0.93 | 1.18 | 1.30 |
| 5.05 | 0.23 | 1.24 | 0.94 | 0.78 | 1.30 | 0.57 | 0.63 | 0.87 | 1.13 | 1.18 |
| 5.15 | 0.29 | 1.20 | 0.95 | 0.77 | 1.34 | 0.54 | 0.62 | 0.81 | 1.05 | 1.02 |
| 5.25 | 0.27 | 1.18 | 0.90 | 0.74 | 1.32 | 0.53 | 0.65 | 0.83 | 1.15 | 1.05 |
| 5.35 | 0.34 | 1.17 | 0.92 | 0.72 | 1.24 | 0.56 | 0.68 | 0.78 | 1.32 | 1.06 |
| 5.45 | 0.39 | 1.16 | 0.98 | 0.71 | 1.17 | 0.59 | 0.71 | 0.83 | 1.50 | 1.04 |
| 5.55 | 0.43 | 1.12 | 0.92 | 0.77 | 1.09 | 0.65 | 0.80 | 0.86 | 1.59 | 0.99 |
| 5.65 | 0.53 | 1.06 | 1.02 | 0.72 | 0.98 | 0.76 | 0.88 | 0.94 | 1.61 | 0.80 |
| 5.75 | 0.50 | 1.04 | 1.02 | 0.85 | 0.95 | 0.86 | 0.98 | 1.03 | 1.50 | 0.64 |
| 5.85 | 0.65 | 1.04 | 1.07 | 0.92 | 0.88 | 0.97 | 1.01 | 1.01 | 1.34 | 0.74 |
| 5.95 | 0.69 | 0.99 | 1.11 | 0.89 | 0.84 | 1.09 | 1.11 | 0.95 | 1.17 | 0.65 |

At 2175 K:

| r (Å) | N–N | N–O | N–Al | N–P | O–O | O–Al | O–P | Al–Al | Al–P | P–P |
| --- | --- | --- | --- | --- | --- | --- | --- | --- | --- | --- |
| 0.95 | 0.29 | 0 | 0 | 0 | 0 | 0 | 0 | 0 | 0 | 0 |
| 1.05 | 33.86 | 0 | 0 | 0 | 0 | 0 | 0 | 0 | 0 | 0 |
| 1.15 | 32.87 | 0 | 0 | 0 | 0 | 0 | 0 | 0 | 0 | 0 |
| 1.25 | 1.01 | 0 | 0 | 0 | 0 | 0 | 0 | 0 | 0 | 0 |
| 1.35 | 0 | 0 | 0 | 0 | 0 | 0 | 0.44 | 0 | 0 | 0 |
| 1.45 | 0 | 0 | 0 | 0 | 0 | 0.02 | 8.08 | 0 | 0 | 0 |
| 1.55 | 0 | 0 | 0 | 0 | 0 | 0.89 | 15.04 | 0 | 0 | 0 |
| 1.65 | 0 | 0 | 0 | 0 | 0 | 4.95 | 5.86 | 0 | 0 | 0 |
| 1.75 | 0 | 0 | 0 | 0 | 0 | 8.13 | 1.32 | 0 | 0 | 0 |
| 1.85 | 0 | 0 | 0 | 0 | 0 | 6.25 | 0.34 | 0 | 0 | 0 |
| 1.95 | 0 | 0 | 0.01 | 0 | 0 | 3.13 | 0.14 | 0 | 0 | 0 |
| 2.05 | 0 | 0 | 0.03 | 0 | 0.02 | 1.43 | 0.07 | 0 | 0 | 0 |
| 2.15 | 0.04 | 0.03 | 0.03 | 0 | 0.11 | 0.66 | 0.03 | 0 | 0 | 0 |
| 2.25 | 0.19 | 0.10 | 0.06 | 0 | 0.47 | 0.32 | 0.03 | 0.03 | 0.01 | 0 |
| 2.35 | 0.31 | 0.19 | 0.07 | 0.01 | 1.28 | 0.20 | 0.04 | 0.10 | 0.03 | 0 |
| 2.45 | 0.55 | 0.34 | 0.15 | 0.04 | 2.18 | 0.17 | 0.02 | 0.37 | 0.15 | 0 |
| 2.55 | 0.56 | 0.46 | 0.16 | 0.05 | 2.49 | 0.13 | 0.06 | 0.79 | 0.25 | 0 |
| 2.65 | 0.87 | 0.69 | 0.21 | 0.16 | 2.34 | 0.14 | 0.06 | 1.27 | 0.56 | 0 |
| 2.75 | 0.96 | 0.85 | 0.32 | 0.38 | 2.13 | 0.19 | 0.08 | 1.51 | 1.08 | 0 |
| 2.85 | 1.34 | 1.00 | 0.41 | 0.42 | 1.98 | 0.22 | 0.18 | 1.70 | 1.93 | 0 |
| 2.95 | 1.30 | 1.03 | 0.54 | 0.58 | 1.83 | 0.30 | 0.24 | 1.80 | 3.17 | 0 |
| 3.05 | 1.29 | 1.08 | 0.64 | 0.66 | 1.63 | 0.42 | 0.38 | 2.08 | 4.05 | 0.02 |
| 3.15 | 1.24 | 1.15 | 0.79 | 0.86 | 1.27 | 0.51 | 0.50 | 2.33 | 3.86 | 0.03 |
| 3.25 | 1.20 | 1.23 | 1.06 | 1.19 | 1.02 | 0.68 | 0.62 | 2.30 | 2.99 | 0.06 |
| 3.35 | 1.34 | 1.24 | 1.16 | 1.34 | 0.80 | 0.81 | 0.80 | 2.22 | 1.74 | 0.04 |
| 3.45 | 1.27 | 1.27 | 1.27 | 1.31 | 0.65 | 0.93 | 0.90 | 1.85 | 0.80 | 0.10 |
| 3.55 | 1.07 | 1.22 | 1.42 | 1.48 | 0.58 | 1.04 | 1.03 | 1.21 | 0.38 | 0.18 |
| 3.65 | 1.06 | 1.19 | 1.40 | 1.44 | 0.55 | 1.10 | 1.13 | 0.75 | 0.38 | 0.23 |
| 3.75 | 0.98 | 1.18 | 1.48 | 1.61 | 0.55 | 1.21 | 1.26 | 0.49 | 0.31 | 0.36 |
| 3.85 | 1.01 | 1.21 | 1.51 | 1.70 | 0.55 | 1.31 | 1.39 | 0.37 | 0.36 | 0.51 |
| 3.95 | 0.84 | 1.13 | 1.52 | 1.53 | 0.59 | 1.47 | 1.52 | 0.33 | 0.37 | 0.65 |
| 4.05 | 0.83 | 1.14 | 1.59 | 1.60 | 0.59 | 1.58 | 1.60 | 0.32 | 0.50 | 0.79 |
| 4.15 | 0.71 | 1.07 | 1.50 | 1.58 | 0.63 | 1.66 | 1.66 | 0.36 | 0.65 | 1.01 |
| 4.25 | 0.62 | 1.11 | 1.53 | 1.44 | 0.70 | 1.56 | 1.59 | 0.42 | 0.73 | 0.99 |
| 4.35 | 0.62 | 1.09 | 1.47 | 1.35 | 0.77 | 1.40 | 1.51 | 0.55 | 0.83 | 1.34 |
| 4.45 | 0.60 | 1.10 | 1.45 | 1.29 | 0.84 | 1.22 | 1.32 | 0.59 | 0.93 | 1.63 |
| 4.55 | 0.55 | 1.10 | 1.35 | 1.21 | 0.98 | 1.08 | 1.11 | 0.67 | 1.02 | 1.68 |
| 4.65 | 0.46 | 1.15 | 1.23 | 1.20 | 1.04 | 0.95 | 0.92 | 0.74 | 1.02 | 1.64 |
| 4.75 | 0.45 | 1.16 | 1.19 | 1.12 | 1.13 | 0.83 | 0.78 | 0.76 | 1.12 | 1.73 |
| 4.85 | 0.48 | 1.14 | 1.18 | 1.13 | 1.22 | 0.74 | 0.73 | 0.83 | 1.23 | 1.76 |
| 4.95 | 0.53 | 1.15 | 1.12 | 1.06 | 1.24 | 0.64 | 0.66 | 0.84 | 1.19 | 1.32 |
| 5.05 | 0.40 | 1.20 | 1.11 | 0.95 | 1.25 | 0.59 | 0.68 | 0.87 | 1.20 | 1.22 |
| 5.15 | 0.39 | 1.18 | 1.03 | 1.02 | 1.29 | 0.57 | 0.70 | 0.95 | 1.24 | 1.21 |
| 5.25 | 0.36 | 1.18 | 1.06 | 0.97 | 1.22 | 0.57 | 0.72 | 0.96 | 1.22 | 1.11 |
| 5.35 | 0.50 | 1.18 | 1.05 | 0.92 | 1.19 | 0.60 | 0.73 | 0.98 | 1.24 | 1.02 |
| 5.45 | 0.38 | 1.15 | 0.97 | 0.95 | 1.15 | 0.65 | 0.82 | 1.03 | 1.33 | 0.97 |
| 5.55 | 0.44 | 1.17 | 1.00 | 0.94 | 1.05 | 0.70 | 0.86 | 0.97 | 1.28 | 0.79 |
| 5.65 | 0.51 | 1.11 | 1.00 | 0.90 | 0.96 | 0.78 | 0.93 | 1.03 | 1.35 | 0.69 |
| 5.75 | 0.49 | 1.11 | 0.96 | 0.90 | 0.91 | 0.82 | 0.97 | 1.00 | 1.22 | 0.70 |
| 5.85 | 0.61 | 1.09 | 0.98 | 0.93 | 0.88 | 0.91 | 0.99 | 1.00 | 1.21 | 0.51 |
| 5.95 | 0.58 | 1.09 | 1.04 | 0.96 | 0.83 | 0.99 | 1.11 | 0.95 | 1.10 | 0.43 |

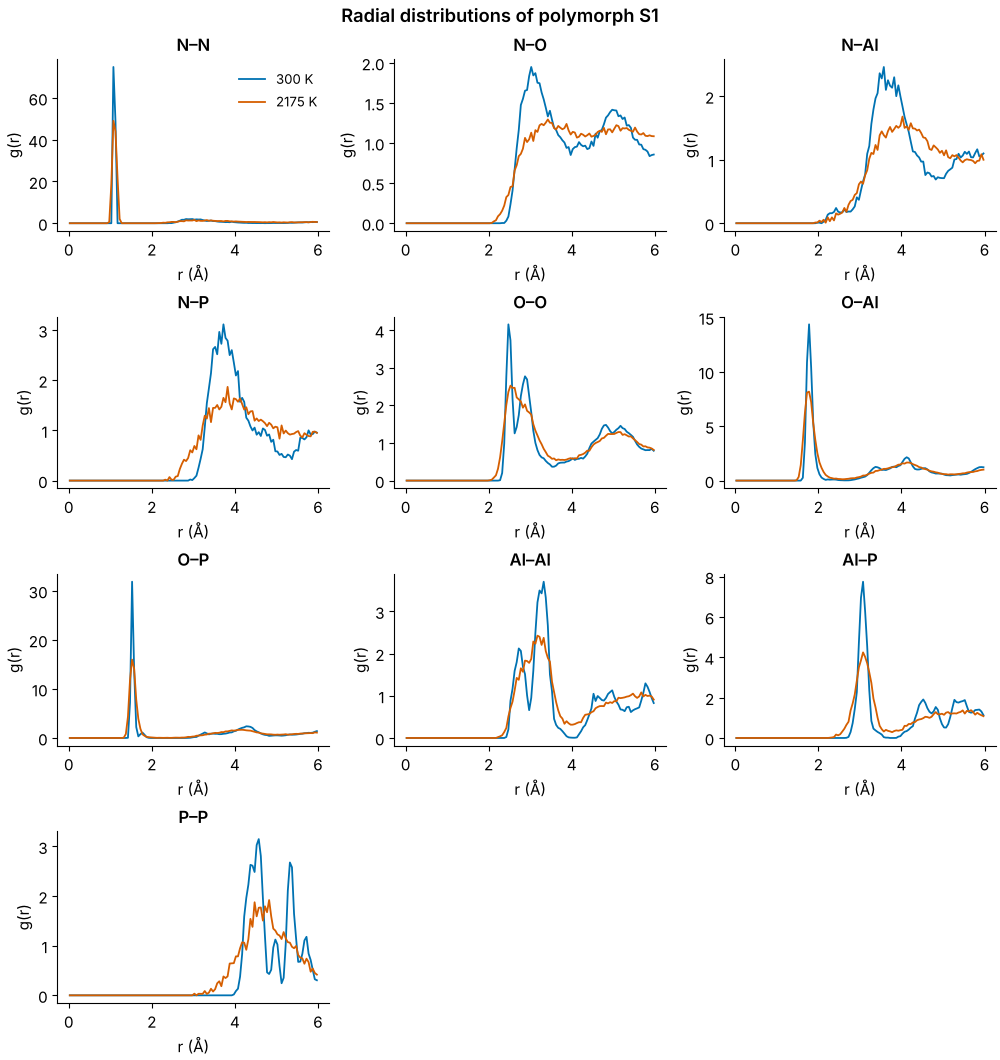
The radial distribution of each pair of elements in polymorph S1, at 300 and 2175 K.

The number of neighbours is the integral of 4πr²ρ g(r) out to the minimum after the first peak, on the finer steps. A peak under 0.8 doesn't count, and a pair is left out unless g(r), smoothed, then falls to under 1 and under 0.6 of the peak within the range gathered.

| T (K) | Pair | Peak (Å) | Height | Minimum (Å) | Of the second round the first | Of the first round the second |
| --- | --- | --- | --- | --- | --- | --- |
| 300 | N–N | 1.07 | 74.9 | 1.30 | 1.00 | 1.00 |
| 775 | N–N | 1.07 | 71.6 | 1.30 | 1.00 | 1.00 |
| 1250 | N–N | 1.07 | 57.8 | 1.40 | 1.00 | 1.00 |
| 1700 | N–N | 1.07 | 59.2 | 1.40 | 1.00 | 1.00 |
| 2175 | N–N | 1.07 | 49.1 | 1.40 | 1.00 | 1.00 |
| 300 | N–O | 3.03 | 1.9 | 4.00 | 11.15 | 2.79 |
| 300 | N–Al | 3.58 | 2.5 | 4.95 | 9.81 | 5.89 |
| 775 | N–Al | 3.68 | 2.3 | 4.95 | 9.76 | 5.86 |
| 1250 | N–Al | 3.78 | 2.0 | 4.90 | 9.50 | 5.70 |
| 1700 | N–Al | 3.73 | 2.0 | 5.30 | 11.46 | 6.88 |
| 300 | N–P | 3.73 | 3.1 | 5.30 | 4.68 | 7.02 |
| 775 | N–P | 3.68 | 2.7 | 5.30 | 4.68 | 7.02 |
| 1250 | N–P | 3.78 | 2.2 | 5.45 | 4.91 | 7.37 |
| 1700 | N–P | 3.62 | 2.2 | 5.35 | 4.67 | 7.01 |
| 2175 | N–P | 3.83 | 1.9 | 5.75 | 5.19 | 7.79 |
| 1250 | O–O | 2.53 | 2.9 | 3.65 | 8.62 | 8.62 |
| 1700 | O–O | 2.53 | 2.5 | 3.70 | 8.72 | 8.72 |
| 2175 | O–O | 2.53 | 2.5 | 3.75 | 8.58 | 8.58 |
| 300 | O–Al | 1.78 | 14.4 | 2.70 | 1.83 | 4.40 |
| 775 | O–Al | 1.78 | 11.8 | 2.50 | 1.82 | 4.36 |
| 1250 | O–Al | 1.78 | 9.7 | 2.60 | 1.83 | 4.38 |
| 1700 | O–Al | 1.78 | 8.6 | 2.55 | 1.81 | 4.34 |
| 2175 | O–Al | 1.78 | 8.2 | 2.60 | 1.76 | 4.22 |
| 300 | O–P | 1.53 | 31.8 | 2.10 | 0.63 | 3.75 |
| 775 | O–P | 1.53 | 23.8 | 2.35 | 0.63 | 3.75 |
| 1250 | O–P | 1.53 | 19.3 | 2.55 | 0.62 | 3.75 |
| 1700 | O–P | 1.53 | 16.7 | 2.65 | 0.62 | 3.75 |
| 2175 | O–P | 1.53 | 16.0 | 2.45 | 0.62 | 3.69 |
| 300 | Al–Al | 2.73 | 2.1 | 3.00 | 1.24 | 1.24 |
| 1250 | Al–Al | 3.28 | 3.1 | 4.00 | 4.78 | 4.78 |
| 1700 | Al–Al | 3.28 | 3.1 | 4.05 | 4.78 | 4.78 |
| 2175 | Al–Al | 3.18 | 2.4 | 4.05 | 4.37 | 4.37 |
| 300 | Al–P | 3.08 | 7.7 | 3.80 | 1.70 | 4.25 |
| 775 | Al–P | 3.12 | 6.2 | 3.80 | 1.70 | 4.25 |
| 1250 | Al–P | 3.12 | 5.3 | 3.80 | 1.70 | 4.25 |
| 1700 | Al–P | 3.12 | 4.9 | 3.80 | 1.69 | 4.23 |
| 2175 | Al–P | 3.08 | 4.2 | 3.80 | 1.68 | 4.20 |
| 300 | P–P | 4.58 | 3.1 | 4.85 | 2.52 | 2.52 |
| 775 | P–P | 4.53 | 3.0 | 5.10 | 2.97 | 2.97 |
| 1250 | P–P | 4.42 | 2.3 | 5.10 | 2.98 | 2.98 |

### Vibrational spectra

Each element's spectrum is the power of the Fourier transform of its velocities, in overlapping windows of 4 ps, with the frequencies corrected for the time step. For comparison the 1056 harmonic modes of the same box were found at 0 K by finite displacements, up to 72.7 THz, and none is imaginary beyond 0.3i THz. The difference between the two is from expansion and anharmonic motion.

The spectrum of N in 1/THz, smoothed by a Gaussian of σ = 0.90 THz, up to 83.2 THz and without the empty rows:

| THz | Harmonic | 300 K | 775 K | 1250 K | 1700 K | 2175 K |
| --- | --- | --- | --- | --- | --- | --- |
| 0.75 | 0.029 | 0.038 | 0.049 | 0.044 | 0.046 | 0.055 |
| 2.25 | 0.099 | 0.116 | 0.127 | 0.108 | 0.113 | 0.124 |
| 3.75 | 0.157 | 0.154 | 0.152 | 0.140 | 0.151 | 0.137 |
| 5.25 | 0.137 | 0.134 | 0.130 | 0.116 | 0.125 | 0.100 |
| 6.75 | 0.071 | 0.071 | 0.071 | 0.064 | 0.070 | 0.054 |
| 8.25 | 0.039 | 0.028 | 0.030 | 0.030 | 0.032 | 0.026 |
| 9.75 | 0.017 | 0.011 | 0.013 | 0.014 | 0.016 | 0.012 |
| 11.25 | 0.003 | 0.004 | 0.006 | 0.007 | 0.008 | 0.007 |
| 12.75 | 0.001 | 0.002 | 0.003 | 0.004 | 0.005 | 0.004 |
| 14.25 | 0.001 | 0.001 | 0.002 | 0.002 | 0.003 | 0.002 |
| 15.75 | 0.000 | 0.001 | 0.001 | 0.001 | 0.002 | 0.001 |
| 17.25 | 0.000 | 0.000 | 0.001 | 0.001 | 0.001 | 0.001 |
| 18.75 | 0.000 | 0.000 | 0.000 | 0.000 | 0.001 | 0.001 |
| 60.75 | 0.000 | 0.000 | 0.000 | 0.000 | 0.000 | 0.001 |
| 62.25 | 0.000 | 0.000 | 0.000 | 0.001 | 0.001 | 0.003 |
| 63.75 | 0.000 | 0.000 | 0.000 | 0.002 | 0.002 | 0.006 |
| 65.25 | 0.000 | 0.001 | 0.001 | 0.005 | 0.005 | 0.011 |
| 66.75 | 0.000 | 0.001 | 0.003 | 0.010 | 0.008 | 0.016 |
| 68.25 | 0.001 | 0.003 | 0.006 | 0.020 | 0.013 | 0.022 |
| 69.75 | 0.022 | 0.023 | 0.019 | 0.034 | 0.020 | 0.026 |
| 71.25 | 0.051 | 0.052 | 0.029 | 0.031 | 0.019 | 0.023 |
| 72.75 | 0.030 | 0.017 | 0.011 | 0.014 | 0.011 | 0.016 |
| 74.25 | 0.006 | 0.003 | 0.003 | 0.006 | 0.006 | 0.007 |
| 75.75 | 0.000 | 0.001 | 0.001 | 0.002 | 0.002 | 0.002 |
| 77.25 | 0.000 | 0.000 | 0.000 | 0.001 | 0.000 | 0.000 |

The spectrum of O in 1/THz, smoothed by a Gaussian of σ = 0.90 THz, up to 83.2 THz and without the empty rows:

| THz | Harmonic | 300 K | 775 K | 1250 K | 1700 K | 2175 K |
| --- | --- | --- | --- | --- | --- | --- |
| 0.75 | 0.005 | 0.004 | 0.004 | 0.005 | 0.006 | 0.009 |
| 2.25 | 0.022 | 0.022 | 0.023 | 0.024 | 0.025 | 0.030 |
| 3.75 | 0.038 | 0.040 | 0.040 | 0.040 | 0.040 | 0.045 |
| 5.25 | 0.043 | 0.045 | 0.046 | 0.045 | 0.046 | 0.048 |
| 6.75 | 0.047 | 0.046 | 0.049 | 0.048 | 0.047 | 0.047 |
| 8.25 | 0.046 | 0.045 | 0.046 | 0.046 | 0.045 | 0.044 |
| 9.75 | 0.036 | 0.038 | 0.039 | 0.040 | 0.041 | 0.042 |
| 11.25 | 0.039 | 0.042 | 0.041 | 0.042 | 0.043 | 0.043 |
| 12.75 | 0.043 | 0.043 | 0.043 | 0.043 | 0.044 | 0.041 |
| 14.25 | 0.039 | 0.041 | 0.040 | 0.040 | 0.040 | 0.036 |
| 15.75 | 0.035 | 0.036 | 0.035 | 0.035 | 0.035 | 0.031 |
| 17.25 | 0.029 | 0.030 | 0.030 | 0.030 | 0.030 | 0.029 |
| 18.75 | 0.026 | 0.026 | 0.026 | 0.028 | 0.029 | 0.027 |
| 20.25 | 0.027 | 0.026 | 0.026 | 0.027 | 0.027 | 0.023 |
| 21.75 | 0.027 | 0.024 | 0.022 | 0.021 | 0.021 | 0.019 |
| 23.25 | 0.016 | 0.016 | 0.016 | 0.016 | 0.016 | 0.016 |
| 24.75 | 0.011 | 0.015 | 0.016 | 0.015 | 0.014 | 0.014 |
| 26.25 | 0.019 | 0.017 | 0.015 | 0.013 | 0.012 | 0.013 |
| 27.75 | 0.014 | 0.013 | 0.012 | 0.011 | 0.011 | 0.014 |
| 29.25 | 0.012 | 0.011 | 0.011 | 0.012 | 0.014 | 0.017 |
| 30.75 | 0.008 | 0.011 | 0.014 | 0.018 | 0.021 | 0.021 |
| 32.25 | 0.020 | 0.022 | 0.025 | 0.024 | 0.023 | 0.020 |
| 33.75 | 0.031 | 0.027 | 0.024 | 0.020 | 0.017 | 0.014 |
| 35.25 | 0.021 | 0.018 | 0.014 | 0.011 | 0.009 | 0.008 |
| 36.75 | 0.009 | 0.007 | 0.005 | 0.004 | 0.004 | 0.004 |
| 38.25 | 0.001 | 0.002 | 0.002 | 0.002 | 0.002 | 0.002 |
| 39.75 | 0.000 | 0.000 | 0.001 | 0.001 | 0.001 | 0.001 |
| 41.25 | 0.000 | 0.000 | 0.001 | 0.001 | 0.001 | 0.001 |
| 42.75 | 0.000 | 0.000 | 0.000 | 0.001 | 0.001 | 0.001 |
| 44.25 | 0.000 | 0.000 | 0.000 | 0.000 | 0.001 | 0.001 |
| 45.75 | 0.000 | 0.000 | 0.000 | 0.000 | 0.000 | 0.001 |

The spectrum of Al in 1/THz, smoothed by a Gaussian of σ = 0.90 THz, up to 83.2 THz and without the empty rows:

| THz | Harmonic | 300 K | 775 K | 1250 K | 1700 K | 2175 K |
| --- | --- | --- | --- | --- | --- | --- |
| 0.75 | 0.006 | 0.004 | 0.005 | 0.006 | 0.006 | 0.011 |
| 2.25 | 0.020 | 0.020 | 0.020 | 0.023 | 0.024 | 0.031 |
| 3.75 | 0.029 | 0.031 | 0.031 | 0.033 | 0.034 | 0.041 |
| 5.25 | 0.036 | 0.037 | 0.039 | 0.040 | 0.043 | 0.046 |
| 6.75 | 0.043 | 0.043 | 0.048 | 0.050 | 0.050 | 0.052 |
| 8.25 | 0.054 | 0.053 | 0.057 | 0.057 | 0.055 | 0.053 |
| 9.75 | 0.051 | 0.052 | 0.053 | 0.054 | 0.054 | 0.053 |
| 11.25 | 0.049 | 0.052 | 0.050 | 0.052 | 0.052 | 0.052 |
| 12.75 | 0.044 | 0.047 | 0.047 | 0.048 | 0.049 | 0.047 |
| 14.25 | 0.042 | 0.045 | 0.046 | 0.047 | 0.047 | 0.042 |
| 15.75 | 0.044 | 0.046 | 0.046 | 0.046 | 0.046 | 0.038 |
| 17.25 | 0.046 | 0.047 | 0.046 | 0.044 | 0.043 | 0.037 |
| 18.75 | 0.046 | 0.045 | 0.044 | 0.042 | 0.042 | 0.037 |
| 20.25 | 0.051 | 0.047 | 0.044 | 0.041 | 0.037 | 0.033 |
| 21.75 | 0.042 | 0.038 | 0.033 | 0.028 | 0.025 | 0.025 |
| 23.25 | 0.020 | 0.019 | 0.016 | 0.015 | 0.015 | 0.016 |
| 24.75 | 0.008 | 0.010 | 0.011 | 0.010 | 0.010 | 0.011 |
| 26.25 | 0.011 | 0.010 | 0.009 | 0.008 | 0.007 | 0.008 |
| 27.75 | 0.006 | 0.006 | 0.005 | 0.005 | 0.005 | 0.007 |
| 29.25 | 0.003 | 0.003 | 0.003 | 0.004 | 0.005 | 0.006 |
| 30.75 | 0.003 | 0.004 | 0.004 | 0.004 | 0.004 | 0.005 |
| 32.25 | 0.004 | 0.003 | 0.003 | 0.003 | 0.003 | 0.004 |
| 33.75 | 0.003 | 0.002 | 0.002 | 0.002 | 0.002 | 0.003 |
| 35.25 | 0.001 | 0.001 | 0.001 | 0.002 | 0.002 | 0.002 |
| 36.75 | 0.001 | 0.001 | 0.001 | 0.001 | 0.001 | 0.001 |
| 38.25 | 0.000 | 0.000 | 0.000 | 0.001 | 0.001 | 0.001 |
| 39.75 | 0.000 | 0.000 | 0.000 | 0.000 | 0.001 | 0.001 |
| 41.25 | 0.000 | 0.000 | 0.000 | 0.000 | 0.000 | 0.001 |

The spectrum of P in 1/THz, smoothed by a Gaussian of σ = 0.90 THz, up to 83.2 THz and without the empty rows:

| THz | Harmonic | 300 K | 775 K | 1250 K | 1700 K | 2175 K |
| --- | --- | --- | --- | --- | --- | --- |
| 0.75 | 0.007 | 0.006 | 0.006 | 0.007 | 0.008 | 0.015 |
| 2.25 | 0.029 | 0.030 | 0.031 | 0.033 | 0.037 | 0.043 |
| 3.75 | 0.048 | 0.052 | 0.053 | 0.054 | 0.053 | 0.053 |
| 5.25 | 0.050 | 0.052 | 0.052 | 0.051 | 0.047 | 0.044 |
| 6.75 | 0.038 | 0.037 | 0.038 | 0.036 | 0.034 | 0.034 |
| 8.25 | 0.026 | 0.025 | 0.026 | 0.025 | 0.024 | 0.025 |
| 9.75 | 0.017 | 0.018 | 0.018 | 0.019 | 0.019 | 0.020 |
| 11.25 | 0.016 | 0.018 | 0.018 | 0.018 | 0.018 | 0.018 |
| 12.75 | 0.018 | 0.020 | 0.019 | 0.019 | 0.019 | 0.018 |
| 14.25 | 0.022 | 0.024 | 0.024 | 0.023 | 0.022 | 0.020 |
| 15.75 | 0.027 | 0.028 | 0.026 | 0.026 | 0.026 | 0.026 |
| 17.25 | 0.025 | 0.025 | 0.026 | 0.028 | 0.032 | 0.036 |
| 18.75 | 0.026 | 0.029 | 0.034 | 0.039 | 0.042 | 0.040 |
| 20.25 | 0.047 | 0.047 | 0.045 | 0.044 | 0.041 | 0.034 |
| 21.75 | 0.043 | 0.040 | 0.034 | 0.028 | 0.025 | 0.022 |
| 23.25 | 0.021 | 0.019 | 0.015 | 0.012 | 0.012 | 0.014 |
| 24.75 | 0.004 | 0.004 | 0.005 | 0.007 | 0.008 | 0.011 |
| 26.25 | 0.002 | 0.003 | 0.005 | 0.007 | 0.009 | 0.012 |
| 27.75 | 0.008 | 0.007 | 0.009 | 0.011 | 0.012 | 0.016 |
| 29.25 | 0.016 | 0.015 | 0.015 | 0.016 | 0.021 | 0.025 |
| 30.75 | 0.008 | 0.012 | 0.020 | 0.029 | 0.038 | 0.036 |
| 32.25 | 0.024 | 0.032 | 0.044 | 0.048 | 0.047 | 0.038 |
| 33.75 | 0.057 | 0.055 | 0.051 | 0.043 | 0.036 | 0.029 |
| 35.25 | 0.054 | 0.045 | 0.032 | 0.025 | 0.019 | 0.016 |
| 36.75 | 0.026 | 0.018 | 0.011 | 0.008 | 0.006 | 0.007 |
| 38.25 | 0.004 | 0.003 | 0.002 | 0.002 | 0.003 | 0.003 |
| 39.75 | 0.000 | 0.001 | 0.001 | 0.001 | 0.001 | 0.002 |
| 41.25 | 0.000 | 0.000 | 0.001 | 0.001 | 0.001 | 0.001 |
| 42.75 | 0.000 | 0.000 | 0.000 | 0.001 | 0.001 | 0.001 |
| 44.25 | 0.000 | 0.000 | 0.000 | 0.000 | 0.001 | 0.001 |
| 45.75 | 0.000 | 0.000 | 0.000 | 0.000 | 0.000 | 0.001 |

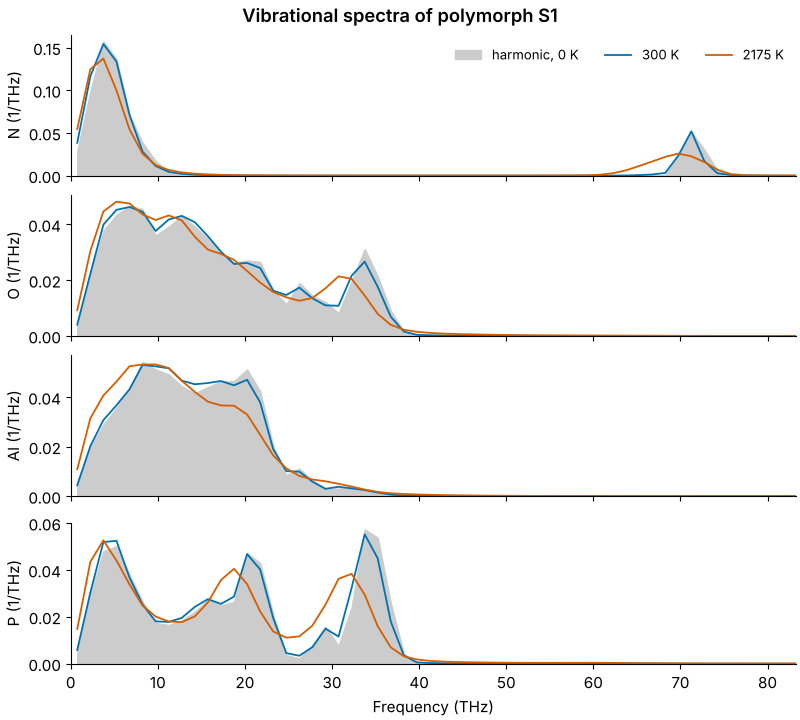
Each element's vibrational spectrum in polymorph S1, from its velocities at 300 and 2175 K, over the harmonic spectrum of the same box at 0 K (grey). Each curve has an area of 1.

Each element's mean frequency is the first moment of its spectrum before smoothing, from 0.2 THz to a quarter above the highest harmonic mode. Broad tails count in it, so it can rise while the peaks fall. The table has it in THz, with the error from the scatter between parts of the run, and its change from the harmonic one.

| Element | Harmonic | 300 K | 775 K | 1250 K | 1700 K | 2175 K |
| --- | --- | --- | --- | --- | --- | --- |
| N | 15.80 | 14.52 ± 0.08 (−8.1%) | 11.93 ± 0.14 (−24.5%) | 17.10 ± 0.46 (+8.2%) | 13.26 ± 0.16 (−16.1%) | 17.36 ± 0.09 (+9.9%) |
| O | 16.02 | 15.78 ± 0.09 (−1.5%) | 15.61 ± 0.14 (−2.5%) | 15.47 ± 0.03 (−3.4%) | 15.44 ± 0.06 (−3.6%) | 15.11 ± 0.04 (−5.6%) |
| Al | 13.86 | 13.76 ± 0.03 (−0.7%) | 13.51 ± 0.08 (−2.5%) | 13.28 ± 0.03 (−4.2%) | 13.20 ± 0.01 (−4.8%) | 12.92 ± 0.05 (−6.8%) |
| P | 18.59 | 18.29 ± 0.17 (−1.6%) | 18.09 ± 0.19 (−2.7%) | 17.98 ± 0.12 (−3.3%) | 17.96 ± 0.12 (−3.4%) | 17.54 ± 0.05 (−5.7%) |

## Field gradients at the nuclei of Al5N3P2O12, polymorph S1

A nucleus with a spin above 1/2 isn't spherical, so its energy depends on its direction in the gradient of the electric field at its site. That gradient is a traceless tensor, zero at a cubic site, and comes mostly from the atom's own p and d electrons close to the nucleus. It is therefore a sensitive mark of how a site is bonded. Its principal values are ordered so that |Vxx| ≤ |Vyy| ≤ |Vzz|, and it is described by Vzz and the asymmetry η = |Vxx − Vyy|/|Vzz|. The sign of Vzz means little where η is near 1.

VASP finds the tensor from the all-electron density that the PAW method rebuilds inside each atom. The structures are held as they were relaxed in r²SCAN+rVV10, and the dispersion term, which hardly touches the density, is left out here. Each run is made in r²SCAN and again in LAK, a meta-GGA of another design, and the difference is the error bar. Each functional has its own zero of total energy, so the two energies can't be compared. The bar shows how far a value hangs on the functional, and leaves out the error of the structure, vibrations and spin–orbit coupling. Like atoms' values are averaged. A gradient under 0.005×10²¹ V/m² is within the numerical noise, and gets no η or coupling.

The coupling C_Q = eQVzz/h sets the levels of H = h C_Q [3Iz² − I(I + 1) + η(Ix² − Iy²)]/(4I(2I − 1)), whose transitions in no magnetic field are the lines of quadrupole resonance. Nuclear constants, which are inputs: ¹⁴N, spin 1, Q = 20.44 mb; ¹⁷O, spin 5/2, Q = -25.6 mb; ²⁷Al, spin 5/2, Q = 146.6 mb. The usual NMR nuclei of P have no quadrupole moment, so their gradients split no NMR line.

Polymorph S1 has the space group P1 and 44 atoms in its cell.

For reference, AlPO4, Al2O3, N2 and P3N5 are relaxed in the same way and put through the same calculation. They made up the lowest mixture of competing phases at 0 K in the learned potential of the structure search. DFT may favour another mixture, so a sample that split could hold other phases, with other spectra.

### Al5N3P2O12, polymorph S1

Within 0.02 Å its space group is P1, and its cell of 44 atoms has these vectors in Å, which fix x, y and z: a₁ = (7.4170, -0.0040, 0.0069); a₂ = (2.7817, 8.4855, 0.0045); a₃ = (2.8499, 0.6658, 8.7644). Each atom's number in VASP's tables for this cell (a supercell has its own), its site and its fractional coordinates are:

```
  1 N1    0.83829 0.30327 0.54885
  2 N2    0.46962 0.50905 0.72326
  3 N3    0.26194 0.77632 0.01191
  4 N4    0.16671 0.89822 0.01863
  5 N5    0.56725 0.56038 0.75514
  6 N6    0.79906 0.22225 0.64816
  7 O1    0.40598 0.85924 0.65882
  8 O2    0.12876 0.31357 0.30044
  9 O3    0.66837 0.50550 0.36296
 10 O4    0.70347 0.50721 0.08531
 11 O5    0.62403 0.08876 0.48720
 12 O6    0.73845 0.92608 0.26776
 13 O7    0.89295 0.30329 0.87133
 14 O8    0.01951 0.54142 0.80719
 15 O9    0.37320 0.05161 0.14466
 16 O10   0.37238 0.52301 0.27112
 17 O11   0.53445 0.05512 0.81049
 18 O12   0.70935 0.21980 0.22583
 19 O13   0.79820 0.83444 0.68069
 20 O14   0.23762 0.02006 0.47495
 21 O15   0.02333 0.56191 0.15141
 22 O16   0.78954 0.79759 0.98153
 23 O17   0.70047 0.08446 0.98829
 24 O18   0.19086 0.28871 0.93916
 25 O19   0.97578 0.03656 0.32640
 26 O20   0.45704 0.34838 0.02773
 27 O21   0.19725 0.74452 0.56761
 28 O22   0.04189 0.96489 0.74383
 29 O23   0.95394 0.57474 0.49120
 30 O24   0.51180 0.75301 0.22833
 31 Al1   0.17750 0.10619 0.30768
 32 Al2   0.70893 0.27429 0.03370
 33 Al3   0.91417 0.48414 0.36092
 34 Al4   0.42555 0.17391 0.96778
 35 Al5   0.99147 0.66402 0.62327
 36 Al6   0.61748 0.91441 0.13538
 37 Al7   0.79479 0.95320 0.83048
 38 Al8   0.90591 0.59678 0.00173
 39 Al9   0.26026 0.44360 0.17096
 40 Al10  0.57565 0.95852 0.64913
 41 P1    0.10094 0.33221 0.79771
 42 P2    0.76206 0.06726 0.32572
 43 P3    0.21657 0.89635 0.60993
 44 P4    0.55780 0.57512 0.24149
```

(This table is printed above, under “NMR shieldings of Al5N3P2O12, polymorph S1”.)

The main run is in r²SCAN, on a 4×3×3 mesh of k-points. Its settings, its last cycles and its gradients are:

```
ENCUT = 600
LASPH = True
EDIFF = 8.8e-06
ISMEAR = 0
SIGMA = 0.03
METAGGA = R2SCAN
LEFG = True

       N       E                     dE             d eps       ncg     rms          rms(c)
DAV:   7    -0.412802769140E+03    0.48440E-05   -0.34873E-04  9104   0.995E-02    0.465E-02
DAV:   8    -0.412802755073E+03    0.14067E-04   -0.72211E-05  8528   0.819E-02    0.197E-02
DAV:   9    -0.412802750559E+03    0.45136E-05   -0.39722E-05  6624   0.404E-02
   1 F= -.41280275E+03 E0= -.41280275E+03  d E =-.903680E-11

Electric field gradients (V/A^2)
---------------------------------------------------------------------
 ion       V_xx      V_yy      V_zz      V_xy      V_xz      V_yz
---------------------------------------------------------------------
   1      38.349     3.189   -41.538   -19.864    21.092    64.736
   2     -70.532    24.586    45.946   -60.306   -38.332   -16.206
   3      38.512   -90.728    52.216    48.571     0.589    -8.944
   4      41.159   -97.328    56.169    51.179     4.124    -7.812
   5     -71.830    27.056    44.774   -62.572   -37.677   -16.950
   6      46.523     2.080   -48.603   -19.746    27.628    74.227
   7      95.027   -42.833   -52.194     0.767    28.533    -1.678
   8      -2.202    38.732   -36.530     7.122   -33.461     3.284
   9      55.290   -53.243    -2.047   -34.644    55.460   -30.362
  10     -19.492   -14.711    34.203    13.843   -56.628    58.597
  11     -44.406   -37.645    82.051    -6.909   -52.621    -3.729
  12       3.189    31.141   -34.330    51.493    45.909    36.124
  13      49.405   -53.300     3.895     8.453   -65.139   -13.453
  14     -86.967    63.868    23.099    -8.875    16.044     7.863
  15     -13.583   -13.473    27.056   -38.155   -10.454    -2.378
  16      92.559   -48.759   -43.800    48.508     3.407     0.554
  17      -3.697    -4.264     7.961   -12.754     4.594    26.828
  18     -51.890    23.782    28.108   -18.665    12.512   -71.592
  19      -0.244    19.401   -19.156   -20.931    25.516    16.676
  20     -55.318     3.207    52.111     3.923    -3.745   -74.846
  21      20.992   -63.841    42.849   -25.854    10.730    -2.101
  22     -28.130    21.901     6.229   -32.485   -12.954    -6.433
  23     -12.566    16.025    -3.460    14.533    -3.824     3.571
  24       1.253   -27.549    26.296   -34.155    59.775   -20.071
  25     102.984   -44.181   -58.803    -2.362   -10.916     0.916
  26      17.547    -6.100   -11.447    -3.678   -13.489    31.681
  27      -0.737    50.343   -49.606    72.031     6.655    18.761
  28       2.709   -33.679    30.970   -31.704   -65.984    39.495
  29      -1.473   -17.422    18.895    20.950    35.137    20.171
  30     -43.161    93.438   -50.278    26.358   -15.007   -17.919
  31       6.157     1.558    -7.715    -3.136    11.687     4.349
  32      -6.304    23.856   -17.552     2.547    15.469     7.548
  33     -22.736    17.527     5.209     2.156   -21.174   -32.601
  34      10.902    -7.213    -3.689     7.609   -11.454   -14.353
  35      -1.750    -4.643     6.393   -13.995   -16.082   -25.159
  36      -3.012    -1.427     4.439     4.192     0.313    -6.962
  37      -0.681     7.632    -6.951     1.198     2.823   -14.914
  38      13.530    -3.475   -10.055     5.547   -11.557     4.060
  39     -21.574    12.685     8.889    10.105    15.282   -14.512
  40     -11.771    12.881    -1.110   -10.066    -6.633     2.541
  41      34.592   108.946  -143.537    19.463    44.288   -54.210
  42      -2.799     9.141    -6.343   -11.024     0.744     2.085
  43      -7.134     3.387     3.747    -8.318     4.192     0.452
  44     -16.835   -13.123    29.958    -9.015   -14.737    12.785
```

For an error bar it is repeated in LAK, on a 4×3×3 mesh of k-points. Its settings, its last cycles and its gradients are:

```
ENCUT = 600
LASPH = True
EDIFF = 8.8e-06
ISMEAR = 0
SIGMA = 0.03
METAGGA = LAK
LEFG = True

       N       E                     dE             d eps       ncg     rms          rms(c)
DAV:   6    -0.318271844756E+03    0.13373E-03   -0.13209E-03  8824   0.233E-01    0.113E-01
DAV:   7    -0.318271926043E+03   -0.81286E-04   -0.22188E-04  7648   0.734E-02    0.244E-02
DAV:   8    -0.318271926140E+03   -0.96938E-07   -0.35530E-05  6440   0.429E-02
   1 F= -.31827193E+03 E0= -.31827193E+03  d E =-.364897E-23

Electric field gradients (V/A^2)
---------------------------------------------------------------------
 ion       V_xx      V_yy      V_zz      V_xy      V_xz      V_yz
---------------------------------------------------------------------
   1      37.672     3.220   -40.892   -19.663    20.833    63.627
   2     -68.705    23.782    44.924   -58.793   -37.396   -15.694
   3      37.549   -88.427    50.878    47.315     0.366    -8.731
   4      40.031   -94.845    54.814    49.868     4.205    -7.614
   5     -70.031    26.451    43.580   -60.943   -36.678   -16.443
   6      45.678     1.828   -47.506   -19.279    27.034    72.820
   7      94.647   -43.195   -51.452    -0.386    28.857    -1.686
   8      -1.527    37.727   -36.200     6.926   -31.887     2.759
   9      53.376   -52.856    -0.520   -34.454    56.047   -30.634
  10     -20.364   -15.722    36.086    12.305   -56.148    58.926
  11     -44.189   -37.735    81.924    -7.278   -52.927    -2.359
  12       2.342    32.735   -35.077    51.862    44.964    36.277
  13      50.344   -53.870     3.526     8.069   -65.890   -13.853
  14     -85.999    64.946    21.053    -8.518    15.828     8.592
  15     -12.950   -13.647    26.597   -37.280   -10.203    -2.431
  16      92.724   -48.902   -43.822    48.163     2.207    -0.292
  17      -3.528    -3.991     7.518   -12.374     4.640    26.170
  18     -51.705    24.669    27.036   -18.912    11.755   -71.890
  19      -0.343    18.984   -18.640   -20.266    24.802    16.269
  20     -55.379     3.718    51.661     4.528    -4.425   -74.879
  21      20.170   -62.309    42.139   -25.171    10.598    -1.994
  22     -26.708    21.336     5.372   -31.849   -12.428    -6.055
  23     -11.839    15.607    -3.768    14.137    -3.941     3.705
  24       0.546   -29.144    28.598   -33.187    60.402   -20.950
  25     102.590   -44.001   -58.590    -3.480   -10.758     0.667
  26      17.102    -5.767   -11.335    -4.017   -13.387    30.988
  27      -2.396    51.639   -49.243    71.557     7.379    19.666
  28       1.442   -33.314    31.871   -31.831   -65.574    40.520
  29      -0.760   -17.107    17.867    20.077    34.593    19.275
  30     -43.797    94.192   -50.395    25.499   -13.868   -17.079
  31       6.326     1.278    -7.605    -2.791    11.663     4.029
  32      -6.695    23.542   -16.848     2.933    15.133     7.595
  33     -22.257    16.945     5.311     2.060   -21.350   -32.599
  34      10.962    -7.077    -3.886     7.109   -11.227   -14.072
  35      -1.626    -4.665     6.291   -13.713   -15.868   -25.031
  36      -2.943    -1.443     4.385     4.397     0.265    -7.262
  37      -0.524     7.338    -6.814     1.193     2.587   -14.787
  38      13.224    -3.540    -9.684     5.559   -11.557     4.156
  39     -21.058    12.321     8.737    10.256    15.213   -14.049
  40     -11.553    12.675    -1.123    -9.533    -6.499     2.143
  41      32.954   109.312  -142.266    19.396    43.346   -53.319
  42      -2.981     9.798    -6.817   -11.480     0.676     2.217
  43      -7.790     3.765     4.025    -8.688     4.377     0.633
  44     -17.868   -13.367    31.235    -9.557   -15.112    13.257
```

At Al3, atom 33 of the table, the tensor's principal values are -9.26, -38.70 and 47.96 V/Å². As 1 V/Å² is 10²⁰ V/m², Vzz = 4.796×10²¹ V/m², and η = |-0.926 − (-3.870)|/4.796 = 0.61. Its coupling is C_Q = eQVzz/h = 0.02418 × (146.6) × (4.796) = 16.999 MHz.

| Site | Atoms | Vzz (10²¹ V/m²) | η |
| --- | --- | --- | --- |
| N1 | 1 | -9.390 ± 0.153 | 0.10 ± <0.01 |
| N2 | 1 | -11.080 ± 0.281 | 0.05 ± <0.01 |
| N3 | 1 | -10.742 ± 0.275 | 0.05 ± <0.01 |
| N4 | 1 | -11.463 ± 0.291 | 0.03 ± <0.01 |
| N5 | 1 | -11.295 ± 0.292 | 0.03 ± <0.01 |
| N6 | 1 | -10.911 ± 0.216 | 0.01 ± <0.01 |
| O1 | 1 | +10.036 ± 0.022 | 0.15 ± 0.01 |
| O2 | 1 | -5.742 ± 0.188 | 0.39 ± 0.01 |
| O3 | 1 | +10.233 ± 0.032 | 0.33 ± <0.01 |
| O4 | 1 | +8.944 ± 0.140 | 0.93 ± 0.05 |
| O5 | 1 | +10.109 ± 0.010 | 0.30 ± <0.01 |
| O6 | 1 | +9.549 ± 0.032 | 0.37 ± 0.01 |
| O7 | 1 | +9.708 ± 0.118 | 0.18 ± 0.01 |
| O8 | 1 | -8.990 ± 0.100 | 0.46 ± 0.04 |
| O9 | 1 | -5.272 ± 0.112 | 0.22 ± <0.01 |
| O10 | 1 | +10.768 ± 0.011 | 0.19 ± <0.01 |
| O11 | 1 | -3.163 ± 0.077 | 0.90 ± 0.01 |
| O12 | 1 | +10.074 ± 0.009 | 0.13 ± <0.01 |
| O13 | 1 | -4.696 ± 0.129 | 0.39 ± <0.01 |
| O14 | 1 | +10.657 ± 0.002 | 0.05 ± <0.01 |
| O15 | 1 | -7.111 ± 0.171 | 0.37 ± 0.01 |
| O16 | 1 | -4.797 ± 0.170 | 0.58 ± 0.03 |
| O17 | 1 | +2.225 ± 0.052 | 0.81 ± 0.02 |
| O18 | 1 | +8.702 ± 0.136 | 0.32 ± 0.03 |
| O19 | 1 | +10.376 ± 0.037 | 0.15 ± <0.01 |
| O20 | 1 | -4.154 ± 0.095 | 0.58 ± 0.02 |
| O21 | 1 | +10.363 ± 0.020 | 0.10 ± 0.01 |
| O22 | 1 | +10.308 ± 0.032 | 0.02 ± <0.01 |
| O23 | 1 | +5.649 ± 0.157 | 0.15 ± 0.01 |
| O24 | 1 | +10.110 ± 0.011 | 0.23 ± 0.02 |
| Al1 | 1 | -1.599 ± 0.036 | 0.61 ± 0.05 |
| Al2 | 1 | -2.882 ± 0.069 | 0.82 ± 0.04 |
| Al3 | 1 | +4.796 ± 0.021 | 0.61 ± 0.01 |
| Al4 | 1 | +2.365 ± 0.061 | 0.70 ± 0.03 |
| Al5 | 1 | -3.733 ± 0.039 | 0.46 ± 0.01 |
| Al6 | 1 | +0.943 ± 0.030 | 0.82 ± 0.01 |
| Al7 | 1 | +1.695 ± 0.029 | 0.99 ± 0.01 |
| Al8 | 1 | +1.886 ± 0.022 | 0.84 ± 0.01 |
| Al9 | 1 | -3.299 ± 0.040 | 0.55 ± 0.03 |
| Al10 | 1 | +1.766 ± 0.068 | 0.95 ± 0.03 |
| P1 | 1 | -16.587 ± 0.184 | 0.46 ± 0.02 |
| P2 | 1 | +1.580 ± 0.085 | 0.28 ± 0.02 |
| P3 | 1 | -1.265 ± 0.080 | 0.36 ± 0.03 |
| P4 | 1 | +3.848 ± 0.149 | 0.27 ± 0.02 |

| Site | Nucleus | C_Q (MHz) | Lines with no applied or hyperfine field (MHz) |
| --- | --- | --- | --- |
| N1 | ¹⁴N | -4.64 ± 0.08 | 3.37, 3.59 |
| N2 | ¹⁴N | -5.48 ± 0.14 | 4.04, 4.17 |
| N3 | ¹⁴N | -5.31 ± 0.14 | 3.92, 4.04 |
| N4 | ¹⁴N | -5.67 ± 0.14 | 4.21, 4.29 |
| N5 | ¹⁴N | -5.58 ± 0.14 | 4.15, 4.22 |
| N6 | ¹⁴N | -5.39 ± 0.11 | 4.03, 4.06 |
| O1 | ¹⁷O | -6.21 ± 0.01 | 0.95, 1.86 |
| O2 | ¹⁷O | +3.55 ± 0.12 | 0.62, 1.04 |
| O3 | ¹⁷O | -6.33 ± 0.02 | 1.06, 1.86 |
| O4 | ¹⁷O | -5.54 ± 0.09 | 1.39, 1.48 |
| O5 | ¹⁷O | -6.26 ± 0.01 | 1.03, 1.85 |
| O6 | ¹⁷O | -5.91 ± 0.02 | 1.01, 1.73 |
| O7 | ¹⁷O | -6.01 ± 0.07 | 0.93, 1.79 |
| O8 | ¹⁷O | +5.56 ± 0.06 | 1.01, 1.61 |
| O9 | ¹⁷O | +3.26 ± 0.07 | 0.52, 0.97 |
| O10 | ¹⁷O | -6.67 ± 0.01 | 1.04, 1.99 |
| O11 | ¹⁷O | +1.96 ± 0.05 | 0.48, 0.53 |
| O12 | ¹⁷O | -6.24 ± 0.01 | 0.95, 1.86 |
| O13 | ¹⁷O | +2.91 ± 0.08 | 0.50, 0.85 |
| O14 | ¹⁷O | -6.60 ± <0.01 | 0.99, 1.98 |
| O15 | ¹⁷O | +4.40 ± 0.11 | 0.75, 1.29 |
| O16 | ¹⁷O | +2.97 ± 0.10 | 0.59, 0.84 |
| O17 | ¹⁷O | -1.38 ± 0.03 | 0.32, 0.38 |
| O18 | ¹⁷O | -5.39 ± 0.08 | 0.89, 1.59 |
| O19 | ¹⁷O | -6.42 ± 0.02 | 0.99, 1.92 |
| O20 | ¹⁷O | +2.57 ± 0.06 | 0.51, 0.73 |
| O21 | ¹⁷O | -6.41 ± 0.01 | 0.97, 1.92 |
| O22 | ¹⁷O | -6.38 ± 0.02 | 0.96, 1.91 |
| O23 | ¹⁷O | -3.50 ± 0.10 | 0.54, 1.04 |
| O24 | ¹⁷O | -6.26 ± 0.01 | 0.99, 1.86 |
| Al1 | ²⁷Al | -5.67 ± 0.13 | 1.14, 1.60 |
| Al2 | ²⁷Al | -10.22 ± 0.25 | 2.38, 2.79 |
| Al3 | ²⁷Al | +17.00 ± 0.08 | 3.43, 4.79 |
| Al4 | ²⁷Al | +8.38 ± 0.22 | 1.80, 2.33 |
| Al5 | ²⁷Al | -13.23 ± 0.14 | 2.40, 3.82 |
| Al6 | ²⁷Al | +3.34 ± 0.11 | 0.78, 0.91 |
| Al7 | ²⁷Al | +6.01 ± 0.10 | 1.57, 1.59 |
| Al8 | ²⁷Al | +6.68 ± 0.08 | 1.58, 1.82 |
| Al9 | ²⁷Al | -11.69 ± 0.14 | 2.26, 3.33 |
| Al10 | ²⁷Al | +6.26 ± 0.24 | 1.60, 1.67 |

### AlPO4, a competing phase

Within 0.02 Å its space group is P3221, and its cell of 18 atoms has these vectors in Å, which fix x, y and z: a₁ = (4.8926, 0.0000, 0.0000); a₂ = (-2.4463, 4.2371, 0.0000); a₃ = (0.0000, 0.0000, 10.8879). Each atom's number in VASP's tables for this cell (a supercell has its own), its site and its fractional coordinates are:

```
  1 O1    0.14421 0.73350 0.21315
  2 O1    0.26650 0.41071 0.87981
  3 O1    0.58930 0.85580 0.54648
  4 O1    0.41070 0.26650 0.12019
  5 O1    0.85580 0.58930 0.45352
  6 O1    0.73350 0.14420 0.78685
  7 O2    0.69822 0.11223 0.27231
  8 O2    0.88777 0.58598 0.93897
  9 O2    0.41402 0.30179 0.60564
 10 O2    0.58598 0.88777 0.06103
 11 O2    0.30179 0.41402 0.39436
 12 O2    0.11223 0.69822 0.72769
 13 Al1   0.46118 0.00000 0.66667
 14 Al1   0.00000 0.46118 0.33333
 15 Al1   0.53882 0.53882 0.00000
 16 P1    0.46044 0.00000 0.16667
 17 P1    0.00000 0.46045 0.83333
 18 P1    0.53956 0.53956 0.50000
```

(This table is printed above, under “NMR shieldings of Al5N3P2O12, polymorph S1”.)

The main run is in r²SCAN, on a 6×6×2 mesh of k-points. Its settings, its last cycles and its gradients are:

```
ENCUT = 600
LASPH = True
EDIFF = 3.6e-06
ISMEAR = 0
SIGMA = 0.03
METAGGA = R2SCAN
LEFG = True

       N       E                     dE             d eps       ncg     rms          rms(c)
DAV:   8    -0.171003021885E+03   -0.28898E-04   -0.16546E-05  2032   0.307E-02    0.237E-02
DAV:   9    -0.171003014936E+03    0.69490E-05   -0.46373E-06  1472   0.165E-02    0.500E-03
DAV:  10    -0.171003016099E+03   -0.11631E-05   -0.14852E-06  1384   0.159E-02
   1 F= -.17100302E+03 E0= -.17100302E+03  d E =-.334214E-13

Electric field gradients (V/A^2)
---------------------------------------------------------------------
 ion       V_xx      V_yy      V_zz      V_xy      V_xz      V_yz
---------------------------------------------------------------------
   1     -11.703    30.934   -19.232    58.254   -28.697   -55.076
   2      70.739   -51.508   -19.231   -10.674    62.042     2.684
   3     -30.174    49.408   -19.235   -47.605   -33.350    52.386
   4     -11.702    30.933   -19.231   -58.272    28.694   -55.077
   5      70.740   -51.506   -19.234    10.657   -62.045     2.684
   6     -30.174    49.406   -19.232    47.589    33.347    52.386
   7      -8.654   -13.489    22.143    36.735    67.303    44.232
   8      19.547   -41.688    22.141   -20.468   -71.962    36.167
   9     -44.093    21.949    22.144   -16.290     4.654   -80.407
  10      -8.653   -13.488    22.141   -36.750   -67.306    44.232
  11      19.546   -41.690    22.143    20.453    71.959    36.168
  12     -44.093    21.950    22.143    16.274    -4.658   -80.407
  13      10.824    -6.360    -4.463     0.000     0.000     2.740
  14      -2.066     6.527    -4.461    -7.443    -2.372    -1.370
  15      -2.065     6.527    -4.462     7.443     2.373    -1.370
  16       4.573    -4.128    -0.445     0.003    -0.000     1.866
  17      -1.953     2.402    -0.449    -3.762    -1.616    -0.932
  18      -1.956     2.401    -0.445     3.769     1.616    -0.933
```

For an error bar it is repeated in LAK, on a 6×6×2 mesh of k-points. Its settings, its last cycles and its gradients are:

```
ENCUT = 600
LASPH = True
EDIFF = 3.6e-06
ISMEAR = 0
SIGMA = 0.03
METAGGA = LAK
LEFG = True

       N       E                     dE             d eps       ncg     rms          rms(c)
DAV:   6    -0.128875254451E+03   -0.15411E-04   -0.25795E-04  2800   0.125E-01    0.546E-02
DAV:   7    -0.128875272060E+03   -0.17609E-04   -0.44726E-05  2536   0.455E-02    0.228E-02
DAV:   8    -0.128875273327E+03   -0.12666E-05   -0.62134E-06  1600   0.233E-02
   1 F= -.12887527E+03 E0= -.12887527E+03  d E =-.141221E-19

Electric field gradients (V/A^2)
---------------------------------------------------------------------
 ion       V_xx      V_yy      V_zz      V_xy      V_xz      V_yz
---------------------------------------------------------------------
   1     -10.776    30.741   -19.965    58.672   -28.993   -54.194
   2      71.185   -51.221   -19.965   -11.366    61.427     1.986
   3     -30.449    50.416   -19.967   -47.326   -32.437    52.202
   4     -10.776    30.740   -19.965   -58.687    28.991   -54.194
   5      71.186   -51.219   -19.967    11.352   -61.429     1.986
   6     -30.449    50.415   -19.965    47.313    32.435    52.202
   7      -7.905   -14.794    22.699    36.271    67.663    43.743
   8      18.351   -41.049    22.697   -21.125   -71.718    36.724
   9     -44.483    21.783    22.700   -15.166     4.051   -80.473
  10      -7.904   -14.793    22.697   -36.284   -67.665    43.743
  11      18.351   -41.050    22.699    21.111    71.715    36.724
  12     -44.483    21.784    22.699    15.152    -4.054   -80.473
  13      10.743    -6.420    -4.323     0.000     0.000     2.638
  14      -2.131     6.452    -4.321    -7.434    -2.284    -1.319
  15      -2.129     6.452    -4.322     7.433     2.285    -1.319
  16       4.994    -4.540    -0.454     0.003    -0.000     2.031
  17      -2.157     2.615    -0.457    -4.123    -1.758    -1.015
  18      -2.160     2.614    -0.454     4.130     1.759    -1.015
```

At Al1, atom 13 of the table, the tensor's principal values are -2.51, -8.31 and 10.82 V/Å². As 1 V/Å² is 10²⁰ V/m², Vzz = 1.082×10²¹ V/m², and η = |-0.251 − (-0.831)|/1.082 = 0.54. Its coupling is C_Q = eQVzz/h = 0.02418 × (146.6) × (1.082) = 3.837 MHz.

| Site | Atoms | Vzz (10²¹ V/m²) | η |
| --- | --- | --- | --- |
| O1 | 6 | +10.283 ± 0.018 | 0.14 ± 0.01 |
| O2 | 6 | +10.394 ± 0.002 | 0.20 ± 0.01 |
| Al1 | 3 | +1.082 ± 0.008 | 0.54 ± 0.01 |
| P1 | 3 | -0.491 ± 0.047 | 0.86 ± 0.01 |

| Site | Nucleus | C_Q (MHz) | Lines with no applied or hyperfine field (MHz) |
| --- | --- | --- | --- |
| O1 | ¹⁷O | -6.37 ± 0.01 | 0.98, 1.90 |
| O2 | ¹⁷O | -6.43 ± <0.01 | 1.01, 1.91 |
| Al1 | ²⁷Al | +3.84 ± 0.03 | 0.73, 1.10 |

### Al2O3, a competing phase

Within 0.02 Å its space group is R-3c, and its cell of 10 atoms has these vectors in Å, which fix x, y and z: a₁ = (-4.7497, 0.0000, 0.0000); a₂ = (2.3749, -4.1134, 0.0000); a₃ = (2.3749, 1.3711, 4.3212). Each atom's number in VASP's tables for this cell (a supercell has its own), its site and its fractional coordinates are:

(This output is printed above, under “NMR shieldings of Al5N3P2O12, polymorph S1”.)

| Site | Atoms in the cell | Neighbours (within 1.2 times either atom's nearest, as they are or scaled by covalent radii, with no atom but hydrogen between; a cation among anions lists only those) |
| --- | --- | --- |
| O1 | 6 | 4 Al at 1.85–1.96 Å |
| Al1 | 4 | 6 O at 1.85–1.96 Å |

The main run is in r²SCAN, on a 7×6×5 mesh of k-points. Its settings, its last cycles and its gradients are:

```
ENCUT = 600
LASPH = True
EDIFF = 2e-06
ISMEAR = 0
SIGMA = 0.03
METAGGA = R2SCAN
LEFG = True

       N       E                     dE             d eps       ncg     rms          rms(c)
DAV:   6    -0.963275778144E+02   -0.10292E-05   -0.88992E-05 10832   0.949E-02    0.152E-02
DAV:   7    -0.963275929292E+02   -0.15115E-04   -0.21154E-06  6344   0.243E-02    0.558E-03
DAV:   8    -0.963275923616E+02    0.56767E-06   -0.29632E-06  6352   0.147E-02
   1 F= -.96327592E+02 E0= -.96327592E+02  d E =-.141519E-23

Electric field gradients (V/A^2)
---------------------------------------------------------------------
 ion       V_xx      V_yy      V_zz      V_xy      V_xz      V_yz
---------------------------------------------------------------------
   1       9.663    -6.150    -3.513    -0.016    -0.001   -33.743
   2      -2.171     5.689    -3.518     6.822   -29.232    16.866
   3      -2.171     5.689    -3.518     6.822   -29.232    16.866
   4      -2.166     5.689    -3.523    -6.844    29.231    16.879
   5      -2.167     5.689    -3.522    -6.844    29.231    16.879
   6       9.663    -6.150    -3.513    -0.016    -0.001   -33.743
   7      -3.014    -3.015     6.029     0.001     0.000    -0.000
   8      -3.014    -3.013     6.027    -0.001     0.000    -0.000
   9      -3.014    -3.013     6.027    -0.001     0.000    -0.000
  10      -3.014    -3.014     6.028     0.001     0.000    -0.000
```

For an error bar it is repeated in LAK, on a 7×6×5 mesh of k-points. Its settings, its last cycles and its gradients are:

```
ENCUT = 600
LASPH = True
EDIFF = 2e-06
ISMEAR = 0
SIGMA = 0.03
METAGGA = LAK
LEFG = True

       N       E                     dE             d eps       ncg     rms          rms(c)
DAV:   6    -0.727217884281E+02    0.13795E-04   -0.73733E-04 11448   0.284E-01    0.614E-02
DAV:   7    -0.727218104377E+02   -0.22010E-04   -0.57038E-05 11439   0.945E-02    0.620E-03
DAV:   8    -0.727218113367E+02   -0.89903E-06   -0.20207E-06  6352   0.196E-02
   1 F= -.72721811E+02 E0= -.72721811E+02  d E =-.680444E-17

Electric field gradients (V/A^2)
---------------------------------------------------------------------
 ion       V_xx      V_yy      V_zz      V_xy      V_xz      V_yz
---------------------------------------------------------------------
   1       9.611    -6.009    -3.602    -0.013    -0.002   -33.576
   2      -2.081     5.686    -3.605     6.740   -29.085    16.784
   3      -2.081     5.686    -3.605     6.741   -29.085    16.784
   4      -2.078     5.688    -3.610    -6.760    29.084    16.794
   5      -2.078     5.688    -3.610    -6.760    29.084    16.794
   6       9.611    -6.009    -3.602    -0.013    -0.002   -33.576
   7      -2.891    -2.892     5.784     0.001     0.000    -0.000
   8      -2.891    -2.891     5.782    -0.001     0.000    -0.000
   9      -2.892    -2.890     5.782    -0.001     0.000    -0.000
  10      -2.891    -2.892     5.783     0.001     0.000    -0.000
```

At Al1, atom 7 of the table, the tensor's principal values are -3.01, -3.01 and 6.03 V/Å². As 1 V/Å² is 10²⁰ V/m², Vzz = 0.603×10²¹ V/m², and η = |-0.301 − (-0.301)|/0.603 = 0.00. Its coupling is C_Q = eQVzz/h = 0.02418 × (146.6) × (0.603) = 2.137 MHz.

| Site | Atoms | Vzz (10²¹ V/m²) | η |
| --- | --- | --- | --- |
| O1 | 6 | -3.860 ± 0.020 | 0.50 ± <0.01 |
| Al1 | 4 | +0.603 ± 0.024 | 0.00 ± <0.01 |

| Site | Nucleus | C_Q (MHz) | Lines with no applied or hyperfine field (MHz) |
| --- | --- | --- | --- |
| O1 | ¹⁷O | +2.39 ± 0.01 | 0.44, 0.69 |
| Al1 | ²⁷Al | +2.14 ± 0.09 | 0.32, 0.64 |

### N2, a competing phase

Within 0.02 Å its space group is Pa-3, and its cell of 8 atoms has these vectors in Å, which fix x, y and z: a₁ = (5.4708, 0.0000, 0.0000); a₂ = (0.0000, 5.4708, 0.0000); a₃ = (0.0000, 0.0000, 5.4708). Each atom's number in VASP's tables for this cell (a supercell has its own), its site and its fractional coordinates are:

```
  1 N1    0.05787 0.05787 0.05787
  2 N1    0.44213 0.94213 0.55787
  3 N1    0.55787 0.44213 0.94213
  4 N1    0.94213 0.55787 0.44213
  5 N1    0.94213 0.94213 0.94213
  6 N1    0.55787 0.05787 0.44213
  7 N1    0.44213 0.55787 0.05787
  8 N1    0.05787 0.44213 0.55787
```

| Site | Atoms in the cell | Neighbours (within 1.2 times either atom's nearest, as they are or scaled by covalent radii, with no atom but hydrogen between; a cation among anions lists only those) |
| --- | --- | --- |
| N1 | 8 | 1 N at 1.10 Å |

The main run is in r²SCAN, on a 4×4×4 mesh of k-points. Its settings, its last cycles and its gradients are:

```
ENCUT = 600
LASPH = True
EDIFF = 1.6e-06
ISMEAR = 0
SIGMA = 0.03
METAGGA = R2SCAN
LEFG = True

       N       E                     dE             d eps       ncg     rms          rms(c)
DAV:   5    -0.736810919228E+02   -0.20008E-04   -0.38896E-05   904   0.498E-02    0.588E-03
DAV:   6    -0.736810971543E+02   -0.52315E-05   -0.61979E-06   760   0.259E-02    0.274E-03
DAV:   7    -0.736810974168E+02   -0.26252E-06   -0.27004E-07   360   0.896E-03
   1 F= -.73681097E+02 E0= -.73681097E+02  d E =-.103601E-10

Electric field gradients (V/A^2)
---------------------------------------------------------------------
 ion       V_xx      V_yy      V_zz      V_xy      V_xz      V_yz
---------------------------------------------------------------------
   1       0.000    -0.000    -0.000   -56.909   -56.909   -56.909
   2       0.000    -0.000    -0.000   -56.909    56.909    56.909
   3       0.000    -0.000    -0.000    56.909    56.909   -56.909
   4      -0.000    -0.000     0.000    56.909   -56.909    56.909
   5       0.000    -0.000    -0.000   -56.909   -56.909   -56.909
   6       0.000     0.000    -0.000   -56.909    56.909    56.909
   7      -0.000    -0.000    -0.000    56.909    56.909   -56.909
   8       0.000    -0.000    -0.000    56.909   -56.909    56.909
```

For an error bar it is repeated in LAK, on a 4×4×4 mesh of k-points. Its settings, its last cycles and its gradients are:

```
ENCUT = 600
LASPH = True
EDIFF = 1.6e-06
ISMEAR = 0
SIGMA = 0.03
METAGGA = LAK
LEFG = True

       N       E                     dE             d eps       ncg     rms          rms(c)
DAV:   5    -0.672381759746E+02   -0.70166E-04   -0.59973E-04   780   0.241E-01    0.997E-03
DAV:   6    -0.672381745393E+02    0.14353E-05   -0.19722E-05   880   0.466E-02    0.619E-03
DAV:   7    -0.672381746472E+02   -0.10790E-06   -0.33695E-06   620   0.185E-02
   1 F= -.67238175E+02 E0= -.67238175E+02  d E =-.361738E-11

Electric field gradients (V/A^2)
---------------------------------------------------------------------
 ion       V_xx      V_yy      V_zz      V_xy      V_xz      V_yz
---------------------------------------------------------------------
   1       0.000     0.000    -0.000   -55.361   -55.361   -55.361
   2       0.000     0.000    -0.000   -55.361    55.361    55.361
   3       0.000    -0.000    -0.000    55.361    55.361   -55.361
   4      -0.000    -0.000     0.000    55.361   -55.361    55.361
   5       0.000    -0.000    -0.000   -55.361   -55.361   -55.361
   6       0.000     0.000    -0.000   -55.361    55.361    55.361
   7       0.000     0.000    -0.000    55.361    55.361   -55.361
   8       0.000    -0.000    -0.000    55.361   -55.361    55.361
```

At N1, atom 1 of the table, the tensor's principal values are 56.91, 56.91 and -113.82 V/Å². As 1 V/Å² is 10²⁰ V/m², Vzz = -11.382×10²¹ V/m², and η = |5.691 − (5.691)|/11.382 = 0.00. Its coupling is C_Q = eQVzz/h = 0.02418 × (20.44) × (-11.382) = -5.625 MHz.

| Site | Atoms | Vzz (10²¹ V/m²) | η |
| --- | --- | --- | --- |
| N1 | 8 | -11.382 ± 0.310 | 0.00 ± <0.01 |

| Site | Nucleus | C_Q (MHz) | Lines with no applied or hyperfine field (MHz) |
| --- | --- | --- | --- |
| N1 | ¹⁴N | -5.63 ± 0.15 | 4.22, 4.22 |

### P3N5, a competing phase

Within 0.02 Å its space group is C2/c, and its cell of 16 atoms has these vectors in Å, which fix x, y and z: a₁ = (4.0570, -2.9216, 0.0011); a₂ = (4.0570, 2.9216, 0.0011); a₃ = (0.0595, 2.9216, 8.2447). Each atom's number in VASP's tables for this cell (a supercell has its own), its site and its fractional coordinates are:

(This output is printed above, under “NMR shieldings of Al5N3P2O12, polymorph S1”.)

(This table is printed above, under “NMR shieldings of Al5N3P2O12, polymorph S1”.)

The main run is in r²SCAN, on a 5×5×3 mesh of k-points. Its settings, its last cycles and its gradients are:

```
ENCUT = 600
LASPH = True
EDIFF = 3.2e-06
ISMEAR = 0
SIGMA = 0.03
METAGGA = R2SCAN
LEFG = True

       N       E                     dE             d eps       ncg     rms          rms(c)
DAV:   8    -0.152531306987E+03    0.47928E-05   -0.57675E-05  6856   0.543E-02    0.198E-02
DAV:   9    -0.152531301596E+03    0.53909E-05   -0.50183E-06  3704   0.210E-02    0.370E-03
DAV:  10    -0.152531302753E+03   -0.11569E-05   -0.29829E-06  3120   0.138E-02
   1 F= -.15253130E+03 E0= -.15253130E+03  d E =-.127147E-14

Electric field gradients (V/A^2)
---------------------------------------------------------------------
 ion       V_xx      V_yy      V_zz      V_xy      V_xz      V_yz
---------------------------------------------------------------------
   1      42.562   -42.205    -0.357     0.608    -0.736   -57.082
   2       5.899    -8.863     2.964    34.044   -29.348   -29.308
   3      42.562   -42.205    -0.357     0.608    -0.736   -57.082
   4      42.561   -42.204    -0.357    -0.608    -0.736    57.079
   5       5.899    -8.863     2.964   -34.044   -29.346    29.307
   6       5.899    -8.863     2.964    34.044   -29.348   -29.308
   7      -2.074    33.665   -31.590    45.263    29.969    15.690
   8      42.561   -42.204    -0.357    -0.608    -0.736    57.079
   9       5.899    -8.863     2.964   -34.044   -29.346    29.307
  10      -2.074    33.665   -31.590   -45.263    29.968   -15.699
  11     -35.134    12.932    22.202     0.000    37.966    -0.001
  12       0.975   -13.300    12.325    -8.006    13.725   -43.012
  13       0.975   -13.300    12.325     8.006    13.725    43.009
  14       0.975   -13.300    12.325    -8.006    13.725   -43.012
  15       0.975   -13.300    12.325     8.006    13.725    43.009
  16     -35.134    12.932    22.202     0.000    37.966    -0.001
```

For an error bar it is repeated in LAK, on a 5×5×3 mesh of k-points. Its settings, its last cycles and its gradients are:

```
ENCUT = 600
LASPH = True
EDIFF = 3.2e-06
ISMEAR = 0
SIGMA = 0.03
METAGGA = LAK
LEFG = True

       N       E                     dE             d eps       ncg     rms          rms(c)
DAV:   7    -0.112911663299E+03   -0.85459E-05   -0.17218E-04  6712   0.137E-01    0.154E-02
DAV:   8    -0.112911663720E+03   -0.42078E-06   -0.59641E-05  6624   0.531E-02    0.463E-03
DAV:   9    -0.112911663470E+03    0.24903E-06   -0.32719E-06  3544   0.150E-02
   1 F= -.11291166E+03 E0= -.11291166E+03  d E =-.261448E-14

Electric field gradients (V/A^2)
---------------------------------------------------------------------
 ion       V_xx      V_yy      V_zz      V_xy      V_xz      V_yz
---------------------------------------------------------------------
   1      42.778   -42.817     0.039     0.088    -0.371   -58.624
   2       6.173    -9.055     2.882    34.599   -29.810   -29.863
   3      42.778   -42.817     0.039     0.088    -0.371   -58.624
   4      42.776   -42.816     0.040    -0.087    -0.370    58.621
   5       6.173    -9.055     2.882   -34.599   -29.808    29.863
   6       6.173    -9.055     2.882    34.599   -29.810   -29.863
   7      -1.832    34.007   -32.175    45.953    29.598    16.432
   8      42.776   -42.816     0.040    -0.087    -0.370    58.621
   9       6.173    -9.055     2.882   -34.599   -29.808    29.863
  10      -1.832    34.007   -32.175   -45.953    29.597   -16.442
  11     -35.117    13.210    21.906     0.000    38.819    -0.001
  12       0.272   -13.176    12.904    -7.607    14.303   -43.631
  13       0.272   -13.176    12.904     7.607    14.303    43.628
  14       0.272   -13.176    12.904    -7.607    14.303   -43.631
  15       0.272   -13.176    12.904     7.607    14.303    43.628
  16     -35.117    13.210    21.906     0.000    38.819    -0.001
```

At N1, atom 1 of the table, the tensor's principal values are 39.24, 42.83 and -82.08 V/Å². As 1 V/Å² is 10²⁰ V/m², Vzz = -8.208×10²¹ V/m², and η = |3.924 − (4.283)|/8.208 = 0.04. Its coupling is C_Q = eQVzz/h = 0.02418 × (20.44) × (-8.208) = -4.056 MHz.

| Site | Atoms | Vzz (10²¹ V/m²) | η |
| --- | --- | --- | --- |
| N1 | 4 | -8.208 ± 0.173 | 0.04 ± 0.02 |
| N2 | 4 | +6.217 ± 0.106 | 0.21 ± <0.01 |
| N3 | 2 | +7.315 ± 0.105 | 0.43 ± 0.02 |
| P1 | 2 | -5.404 ± 0.073 | 0.52 ± <0.01 |
| P2 | 4 | +4.953 ± 0.098 | 0.83 ± 0.02 |

| Site | Nucleus | C_Q (MHz) | Lines with no applied or hyperfine field (MHz) |
| --- | --- | --- | --- |
| N1 | ¹⁴N | -4.06 ± 0.09 | 3.00, 3.09 |
| N2 | ¹⁴N | +3.07 ± 0.05 | 2.15, 2.46 |
| N3 | ¹⁴N | +3.62 ± 0.05 | 2.32, 3.10 |

### Pictures

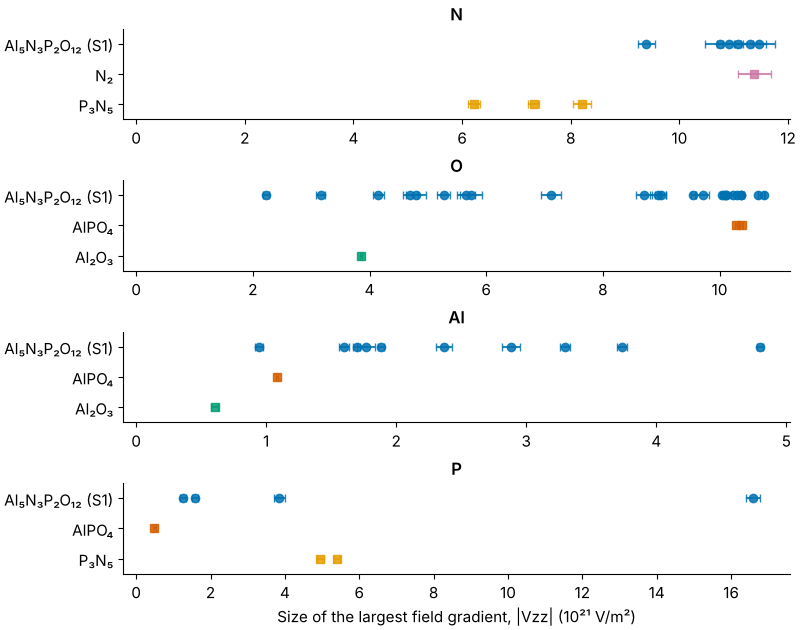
The size of the largest principal field gradient, |Vzz|, at each site of Al5N3P2O12 (S1), as circles, and of its competing phases, as squares, in VASP's r²SCAN. A bar is the change to LAK. Each element has its own scale.

### Wall times

Each is the whole time from the start to the converged result. Like runs can differ several times over from one machine to another.

```
VASP, r²SCAN, field gradients, Al5N3P2O12 (S1), 44 atoms, 600 eV, 4×3×3 k-points: 10.7 min on 16 virtual CPU cores (AMD EPYC)
VASP, LAK, field gradients, Al5N3P2O12 (S1), 44 atoms, 600 eV, 4×3×3 k-points: 11.3 min on 16 virtual CPU cores (AMD EPYC)
VASP, r²SCAN, field gradients, AlPO4, 18 atoms, 600 eV, 6×6×2 k-points: 1.9 min on 16 virtual CPU cores (Intel(R) Xeon(R) Processor @ 2.80GHz)
VASP, LAK, field gradients, AlPO4, 18 atoms, 600 eV, 6×6×2 k-points: 1.6 min on 16 virtual CPU cores (AMD EPYC)
VASP, r²SCAN, field gradients, Al2O3, 10 atoms, 600 eV, 7×6×5 k-points: 1.1 min on 16 virtual CPU cores (AMD EPYC)
VASP, LAK, field gradients, Al2O3, 10 atoms, 600 eV, 7×6×5 k-points: 1.3 min on 16 virtual CPU cores (AMD EPYC)
VASP, r²SCAN, field gradients, N2, 8 atoms, 600 eV, 4×4×4 k-points: 0.28 min on 16 virtual CPU cores (AMD EPYC)
VASP, LAK, field gradients, N2, 8 atoms, 600 eV, 4×4×4 k-points: 0.38 min on 16 virtual CPU cores (AMD EPYC)
VASP, r²SCAN, field gradients, P3N5, 16 atoms, 600 eV, 5×5×3 k-points: 1.2 min on 16 virtual CPU cores (AMD EPYC)
VASP, LAK, field gradients, P3N5, 16 atoms, 600 eV, 5×5×3 k-points: 1.5 min on 16 virtual CPU cores (AMD EPYC)
```

Further known sources of error: the PAW files or their frozen cores.

## Core-level photoemission of Al5N3P2O12, polymorph S1

A core electron's binding energy is the cost of taking it out, and has two parts. The first is the depth of its level in the ground state, which follows the electrostatic potential at the atom. The second is the energy that the other electrons gain as they screen the hole. The second's change between crystals can outweigh the first's, so both are calculated. What the hole adds to the depth is E(hole) − E(ground) + the level in that supercell + the images' correction, or in a metal less the Fermi level in place of that correction. Softer PAW files move the zero of all levels, so a supercell's level differs from that in the crystal's own cell.

The depths come from the crystal's own cell, in r²SCAN at a cutoff of 500 eV, on the structure that r²SCAN+rVV10 relaxed. They are repeated in LAK, a meta-GGA of another design, for an error bar. A level includes exchange and correlation, and feels the potential over its own shell, so its shifts differ from shell to shell, and from those of the electrostatic potential at the core. The holes are made one at a time in supercells, in the same functional at 450 eV with the atoms held, and with softer PAW files for the atoms that only screen. They are made on sites that are picked to differ in depth and in neighbours, and each other site takes the screening of the one that is most like it in both.

Every energy with a hole holds a constant of that atom's PAW file, so the sums below aren't binding energies, and only their differences between crystals or sites have meaning. Each crystal's energies are counted from its own valence top, or from its Fermi level if it has no gap. A spectrometer counts from the Fermi level, whose place in a gap depends on the sample, so a measurement would shift all of one insulator's lines together, and their spacings are the safer test. Spin–orbit partners, multiplets and satellites aren't calculated.

Polymorph S1 has the space group P1 and 44 atoms in its cell.

For reference, AlPO4, Al2O3, N2 and P3N5 are relaxed in the same way and put through the same calculation. They made up the lowest mixture of competing phases at 0 K in the learned potential of the structure search. DFT may favour another mixture, so a sample that split could hold other phases, with other spectra.

### Al5N3P2O12, polymorph S1

Within 0.02 Å its space group is P1, and its cell of 44 atoms has these vectors in Å, which fix x, y and z: a₁ = (7.4170, -0.0040, 0.0069); a₂ = (2.7817, 8.4855, 0.0045); a₃ = (2.8499, 0.6658, 8.7644). Each atom's number in VASP's tables for this cell (a supercell has its own), its site and its fractional coordinates are:

(This output is printed above, under “Field gradients at the nuclei of Al5N3P2O12, polymorph S1”.)

(This table is printed above, under “NMR shieldings of Al5N3P2O12, polymorph S1”.)

The ground state in r²SCAN, on a 4×3×3 mesh, where the highest filled level is at 2.3577 and the lowest empty one at 5.9023 eV. Its core levels, by atom, are:

```
       N       E                     dE             d eps       ncg     rms          rms(c)
DAV:   9    -0.412173901268E+03    0.56550E-05   -0.48272E-05  7600   0.365E-02
   1 F= -.41217390E+03 E0= -.41217390E+03  d E =-.473140E-17

the core state eigenenergies are
   1-  1s   -387.0171
   2-  1s   -385.9770
   3-  1s   -386.2339
   4-  1s   -386.2742
   5-  1s   -386.0266
   6-  1s   -387.0548
   7-  1s   -515.5367
   8-  1s   -515.4026
   9-  1s   -515.7156
  10-  1s   -516.2829
  11-  1s   -515.5806
  12-  1s   -515.5107
  13-  1s   -515.1395
  14-  1s   -516.1805
  15-  1s   -515.2475
  16-  1s   -515.8633
  17-  1s   -514.8876
  18-  1s   -515.6193
  19-  1s   -514.8723
  20-  1s   -515.4969
  21-  1s   -515.4914
  22-  1s   -515.0784
  23-  1s   -514.8024
  24-  1s   -515.3238
  25-  1s   -515.6407
  26-  1s   -515.3291
  27-  1s   -515.4319
  28-  1s   -515.4026
  29-  1s   -513.9638
  30-  1s   -515.4196
  31-  1s  -1526.5564  2s   -106.2710  2p    -67.2276
  32-  1s  -1526.8191  2s   -106.4185  2p    -67.3776
  33-  1s  -1526.9390  2s   -106.5281  2p    -67.4866
  34-  1s  -1526.6150  2s   -106.2247  2p    -67.1836
  35-  1s  -1526.3603  2s   -106.0131  2p    -66.9701
  36-  1s  -1526.7671  2s   -106.3398  2p    -67.2998
  37-  1s  -1526.6833  2s   -106.2536  2p    -67.2136
  38-  1s  -1527.1461  2s   -106.7952  2p    -67.7520
  39-  1s  -1526.9031  2s   -106.6144  2p    -67.5701
  40-  1s  -1526.2632  2s   -106.0377  2p    -66.9927
  41-  1s  -2105.4705  2s   -174.5465  2p   -124.7879
  42-  1s  -2107.1675  2s   -175.9436  2p   -126.2062
  43-  1s  -2107.1189  2s   -175.8703  2p   -126.1344
  44-  1s  -2107.3949  2s   -176.1681  2p   -126.4307
```

The ground state in LAK, on a 4×3×3 mesh, where the highest filled level is at 2.3867 and the lowest empty one at 6.0306 eV. Its core levels, by atom, are:

```
       N       E                     dE             d eps       ncg     rms          rms(c)
DAV:   9    -0.317677301895E+03    0.82196E-05   -0.45528E-05  6992   0.370E-02
   1 F= -.31767730E+03 E0= -.31767730E+03  d E =-.117735E-28

the core state eigenenergies are
   1-  1s   -387.5113
   2-  1s   -386.4943
   3-  1s   -386.7571
   4-  1s   -386.7976
   5-  1s   -386.5436
   6-  1s   -387.5454
   7-  1s   -516.2393
   8-  1s   -516.0782
   9-  1s   -516.4168
  10-  1s   -516.9659
  11-  1s   -516.2844
  12-  1s   -516.2188
  13-  1s   -515.8497
  14-  1s   -516.8823
  15-  1s   -515.9191
  16-  1s   -516.5613
  17-  1s   -515.5514
  18-  1s   -516.3291
  19-  1s   -515.5361
  20-  1s   -516.2016
  21-  1s   -516.1668
  22-  1s   -515.7497
  23-  1s   -515.4349
  24-  1s   -516.0225
  25-  1s   -516.3552
  26-  1s   -516.0024
  27-  1s   -516.1369
  28-  1s   -516.0974
  29-  1s   -514.6586
  30-  1s   -516.1116
  31-  1s  -1528.8707  2s   -108.1350  2p    -68.6928
  32-  1s  -1529.1776  2s   -108.3356  2p    -68.8939
  33-  1s  -1529.2848  2s   -108.4365  2p    -68.9937
  34-  1s  -1528.9707  2s   -108.1383  2p    -68.6969
  35-  1s  -1528.6674  2s   -107.8783  2p    -68.4349
  36-  1s  -1529.1298  2s   -108.2614  2p    -68.8208
  37-  1s  -1529.0452  2s   -108.1762  2p    -68.7354
  38-  1s  -1529.4709  2s   -108.6838  2p    -69.2401
  39-  1s  -1529.2182  2s   -108.4873  2p    -69.0436
  40-  1s  -1528.5657  2s   -107.8868  2p    -68.4438
  41-  1s  -2109.0727  2s   -176.9265  2p   -126.8565
  42-  1s  -2110.8218  2s   -178.3662  2p   -128.3210
  43-  1s  -2110.7659  2s   -178.2867  2p   -128.2427
  44-  1s  -2111.0374  2s   -178.5818  2p   -128.5361
```

A level's depth is the highest filled level less its own energy:

| Site | Shell | Depth in r²SCAN (eV) | Depth in LAK (eV) |
| --- | --- | --- | --- |
| N1 | 1s | 389.375 | 389.898 |
| N2 | 1s | 388.335 | 388.881 |
| N3 | 1s | 388.592 | 389.144 |
| N4 | 1s | 388.632 | 389.184 |
| N5 | 1s | 388.384 | 388.930 |
| N6 | 1s | 389.413 | 389.932 |
| O1 | 1s | 517.894 | 518.626 |
| O2 | 1s | 517.760 | 518.465 |
| O3 | 1s | 518.073 | 518.803 |
| O4 | 1s | 518.641 | 519.353 |
| O5 | 1s | 517.938 | 518.671 |
| O6 | 1s | 517.868 | 518.606 |
| O7 | 1s | 517.497 | 518.236 |
| O8 | 1s | 518.538 | 519.269 |
| O9 | 1s | 517.605 | 518.306 |
| O10 | 1s | 518.221 | 518.948 |
| O11 | 1s | 517.245 | 517.938 |
| O12 | 1s | 517.977 | 518.716 |
| O13 | 1s | 517.230 | 517.923 |
| O14 | 1s | 517.855 | 518.588 |
| O15 | 1s | 517.849 | 518.553 |
| O16 | 1s | 517.436 | 518.136 |
| O17 | 1s | 517.160 | 517.822 |
| O18 | 1s | 517.682 | 518.409 |
| O19 | 1s | 517.998 | 518.742 |
| O20 | 1s | 517.687 | 518.389 |
| O21 | 1s | 517.790 | 518.524 |
| O22 | 1s | 517.760 | 518.484 |
| O23 | 1s | 516.322 | 517.045 |
| O24 | 1s | 517.777 | 518.498 |
| Al1 | 2p | 69.585 | 71.080 |
| Al2 | 2p | 69.735 | 71.281 |
| Al3 | 2p | 69.844 | 71.380 |
| Al4 | 2p | 69.541 | 71.084 |
| Al5 | 2p | 69.328 | 70.822 |
| Al6 | 2p | 69.657 | 71.208 |
| Al7 | 2p | 69.571 | 71.122 |
| Al8 | 2p | 70.110 | 71.627 |
| Al9 | 2p | 69.928 | 71.430 |
| Al10 | 2p | 69.350 | 70.831 |
| P1 | 2p | 127.146 | 129.243 |
| P2 | 2p | 128.564 | 130.708 |
| P3 | 2p | 128.492 | 130.629 |
| P4 | 2p | 128.788 | 130.923 |

Its holes are made in a supercell of 88 atoms, in which a hole's images lie at least 9.7 Å away. The electron leaves the cell, whose charge a uniform background cancels.

The charge's images are screened by the electrons' permittivity, which r²SCAN gives, for independent particles and at zero frequency, as:

```
  frequency dependent      REAL DIELECTRIC FUNCTION (independent particle, no local field effects) density-density
     E(ev)        X           Y           Z
  ------------------------------------------------
    0.000000    2.574535    2.622100    2.550312
```

Only the diagonal is shown and used.

With it, Ewald's sum for a point charge in this supercell gives 0.756 eV, which the images have taken off the hole's energy and is added back.

A hole in N2's 1s shell, on a 2×2×2 mesh. The hole pulls an empty level down to the valence top or below it, and the gap, which is negative if an empty level of one spin lies under a filled one of the other, goes from 3.56 to 0.05 eV. Electrons flow into that level, and the charge may spread. The settings with the hole are below, and then the last cycles without it and with it.

```
ENCUT = 450
LREAL = Auto
NBANDS = 238
ISMEAR = 0
SIGMA = 0.03
METAGGA = R2SCAN
ICORELEVEL = 2
CLNT = 1
CLN = 1
CLL = 0
CLZ = 1
NELECT = 448.0

       N       E                     dE             d eps       ncg     rms          rms(c)
DAV:   6    -0.824293037082E+03    0.21645E-03   -0.15021E-03  4256   0.118E-01    0.237E-01
DAV:   7    -0.824292976191E+03    0.60891E-04   -0.81671E-04  3976   0.711E-02
   1 F= -.82429298E+03 E0= -.82429298E+03  d E =-.536106E-26
the core state eigenenergies are
   1-  1s   -386.2219

       N       E                     dE             d eps       ncg     rms          rms(c)
DAV:  18    -0.906657715592E+03   -0.18120E-02   -0.12775E-03  3760   0.103E-01    0.801E-01
DAV:  19    -0.906657736426E+03   -0.20834E-04   -0.32597E-04  2960   0.612E-02
   1 F= -.90665774E+03 E0= -.90665117E+03  d E =-.131344E-01
```

VASP's list of core levels for the supercell without the hole has it at -386.2219 eV. So the hole adds (-906.651) − (-824.293) + (-386.222) + 0.756 = -467.824 eV to the level's depth.

A hole in N4's 1s shell, on a 2×2×2 mesh. The hole pulls an empty level down to the valence top or below it, and the gap, which is negative if an empty level of one spin lies under a filled one of the other, goes from 3.56 to 0.07 eV. Electrons flow into that level, and the charge may spread. The settings with the hole are below, and then the last cycles without it and with it.

```
ENCUT = 450
LREAL = Auto
NBANDS = 238
ISMEAR = 0
SIGMA = 0.03
METAGGA = R2SCAN
ICORELEVEL = 2
CLNT = 1
CLN = 1
CLL = 0
CLZ = 1
NELECT = 448.0

       N       E                     dE             d eps       ncg     rms          rms(c)
DAV:   7    -0.824293461653E+03    0.50600E-04   -0.88003E-04  3992   0.736E-02    0.512E-02
DAV:   8    -0.824293418313E+03    0.43339E-04   -0.15785E-04  2320   0.495E-02
   1 F= -.82429342E+03 E0= -.82429342E+03  d E =-.805882E-26
the core state eigenenergies are
   1-  1s   -386.5215

       N       E                     dE             d eps       ncg     rms          rms(c)
DAV:  46    -0.906462566906E+03    0.63172E-03   -0.19129E-05  2012   0.144E-02    0.187E+00
DAV:  47    -0.906462584551E+03   -0.17646E-04   -0.12108E-05  1982   0.128E-02
   1 F= -.90646258E+03 E0= -.90645959E+03  d E =-.599775E-02
```

VASP's list of core levels for the supercell without the hole has it at -386.5215 eV. So the hole adds (-906.460) − (-824.293) + (-386.522) + 0.756 = -467.931 eV to the level's depth.

A hole in N6's 1s shell, on a 2×2×2 mesh. The hole pulls an empty level down to the valence top or below it, and the gap, which is negative if an empty level of one spin lies under a filled one of the other, goes from 3.56 to 0.07 eV. Electrons flow into that level, and the charge may spread. The settings with the hole are below, and then the last cycles without it and with it.

```
ENCUT = 450
LREAL = Auto
NBANDS = 238
ISMEAR = 0
SIGMA = 0.03
METAGGA = R2SCAN
ICORELEVEL = 2
CLNT = 1
CLN = 1
CLL = 0
CLZ = 1
NELECT = 448.0

       N       E                     dE             d eps       ncg     rms          rms(c)
DAV:   7    -0.824294384869E+03    0.61120E-04   -0.89843E-04  4034   0.728E-02    0.521E-02
DAV:   8    -0.824294346577E+03    0.38292E-04   -0.16486E-04  2264   0.497E-02
   1 F= -.82429435E+03 E0= -.82429435E+03  d E =-.457301E-25
the core state eigenenergies are
   1-  1s   -387.3041

       N       E                     dE             d eps       ncg     rms          rms(c)
DAV:  19    -0.906306795407E+03    0.19798E-03   -0.37199E-04  3360   0.557E-02    0.748E-01
DAV:  20    -0.906306834479E+03   -0.39072E-04   -0.13817E-05  2080   0.124E-02
   1 F= -.90630683E+03 E0= -.90630361E+03  d E =-.644703E-02
```

VASP's list of core levels for the supercell without the hole has it at -387.3041 eV. So the hole adds (-906.304) − (-824.294) + (-387.304) + 0.756 = -468.557 eV to the level's depth.

A hole in O4's 1s shell, on a 2×2×2 mesh. The settings with the hole are below, and then the last cycles without it and with it.

```
ENCUT = 450
LREAL = Auto
NBANDS = 238
ISMEAR = 0
SIGMA = 0.03
METAGGA = R2SCAN
ICORELEVEL = 2
CLNT = 2
CLN = 1
CLL = 0
CLZ = 1
NELECT = 448.0

       N       E                     dE             d eps       ncg     rms          rms(c)
DAV:   7    -0.824211937828E+03    0.92077E-04   -0.78303E-04  4040   0.689E-02    0.504E-02
DAV:   8    -0.824211900250E+03    0.37578E-04   -0.15955E-04  2328   0.479E-02
   1 F= -.82421190E+03 E0= -.82421190E+03  d E =-.657603E-26
the core state eigenenergies are
  13-  1s   -516.6360

       N       E                     dE             d eps       ncg     rms          rms(c)
DAV:  24    -0.951910020854E+03   -0.77484E-04   -0.19776E-03  3984   0.111E-01    0.237E-01
DAV:  25    -0.951910049464E+03   -0.28610E-04   -0.28834E-04  3040   0.574E-02
   1 F= -.95191005E+03 E0= -.95191005E+03  d E =-.296221E-28
```

VASP's list of core levels for the supercell without the hole has it at -516.6360 eV. So the hole adds (-951.910) − (-824.212) + (-516.636) + 0.756 = -643.578 eV to the level's depth.

A hole in O6's 1s shell, on a 2×2×2 mesh. The settings with the hole are below, and then the last cycles without it and with it.

```
ENCUT = 450
LREAL = Auto
NBANDS = 238
ISMEAR = 0
SIGMA = 0.03
METAGGA = R2SCAN
ICORELEVEL = 2
CLNT = 2
CLN = 1
CLL = 0
CLZ = 1
NELECT = 448.0

       N       E                     dE             d eps       ncg     rms          rms(c)
DAV:   7    -0.824225072008E+03    0.10867E-03   -0.88026E-04  3992   0.707E-02    0.454E-02
DAV:   8    -0.824225027980E+03    0.44027E-04   -0.15856E-04  2272   0.485E-02
   1 F= -.82422503E+03 E0= -.82422503E+03  d E =-.390482E-26
the core state eigenenergies are
  13-  1s   -515.8524

       N       E                     dE             d eps       ncg     rms          rms(c)
DAV:  14    -0.952467421032E+03    0.17496E-03   -0.87547E-04  4176   0.946E-02    0.579E-02
DAV:  15    -0.952467407969E+03    0.13063E-04   -0.42250E-04  3712   0.793E-02
   1 F= -.95246741E+03 E0= -.95246741E+03  d E =-.795330E-21
```

VASP's list of core levels for the supercell without the hole has it at -515.8524 eV. So the hole adds (-952.467) − (-824.225) + (-515.852) + 0.756 = -643.338 eV to the level's depth.

A hole in O7's 1s shell, on a 2×2×2 mesh. The settings with the hole are below, and then the last cycles without it and with it.

```
ENCUT = 450
LREAL = Auto
NBANDS = 238
ISMEAR = 0
SIGMA = 0.03
METAGGA = R2SCAN
ICORELEVEL = 2
CLNT = 2
CLN = 1
CLL = 0
CLZ = 1
NELECT = 448.0

       N       E                     dE             d eps       ncg     rms          rms(c)
DAV:   7    -0.824206282643E+03    0.10525E-03   -0.88769E-04  4056   0.697E-02    0.452E-02
DAV:   8    -0.824206241669E+03    0.40975E-04   -0.16419E-04  2312   0.516E-02
   1 F= -.82420624E+03 E0= -.82420624E+03  d E =-.713918E-26
the core state eigenenergies are
  13-  1s   -515.4638

       N       E                     dE             d eps       ncg     rms          rms(c)
DAV:  13    -0.953203664732E+03    0.47159E-04   -0.38060E-03  4248   0.195E-01    0.129E-01
DAV:  14    -0.953203592768E+03    0.71964E-04   -0.33047E-04  3200   0.582E-02
   1 F= -.95320359E+03 E0= -.95320359E+03  d E =-.149130E-25
```

VASP's list of core levels for the supercell without the hole has it at -515.4638 eV. So the hole adds (-953.204) − (-824.206) + (-515.464) + 0.756 = -643.705 eV to the level's depth.

A hole in O8's 1s shell, on a 2×2×2 mesh. The settings with the hole are below, and then the last cycles without it and with it.

```
ENCUT = 450
LREAL = Auto
NBANDS = 238
ISMEAR = 0
SIGMA = 0.03
METAGGA = R2SCAN
ICORELEVEL = 2
CLNT = 2
CLN = 1
CLL = 0
CLZ = 1
NELECT = 448.0

       N       E                     dE             d eps       ncg     rms          rms(c)
DAV:   7    -0.824191936554E+03    0.74103E-04   -0.89602E-04  4048   0.724E-02    0.510E-02
DAV:   8    -0.824191896433E+03    0.40121E-04   -0.14103E-04  2248   0.460E-02
   1 F= -.82419190E+03 E0= -.82419190E+03  d E =-.525031E-26
the core state eigenenergies are
  13-  1s   -516.5259

       N       E                     dE             d eps       ncg     rms          rms(c)
DAV:  15    -0.952405613914E+03    0.11355E-03   -0.95012E-04  4008   0.940E-02    0.501E-02
DAV:  16    -0.952405605299E+03    0.86150E-05   -0.14918E-04  2572   0.489E-02
   1 F= -.95240561E+03 E0= -.95240561E+03  d E =-.105333E-29
```

VASP's list of core levels for the supercell without the hole has it at -516.5259 eV. So the hole adds (-952.406) − (-824.192) + (-516.526) + 0.756 = -643.983 eV to the level's depth.

A hole in O15's 1s shell, on a 2×2×2 mesh. The settings with the hole are below, and then the last cycles without it and with it.

```
ENCUT = 450
LREAL = Auto
NBANDS = 238
ISMEAR = 0
SIGMA = 0.03
METAGGA = R2SCAN
ICORELEVEL = 2
CLNT = 2
CLN = 1
CLL = 0
CLZ = 1
NELECT = 448.0

       N       E                     dE             d eps       ncg     rms          rms(c)
DAV:   7    -0.824194596522E+03    0.79382E-04   -0.99222E-04  4336   0.771E-02    0.505E-02
DAV:   8    -0.824194549006E+03    0.47516E-04   -0.14735E-04  2240   0.518E-02
   1 F= -.82419455E+03 E0= -.82419455E+03  d E =-.855731E-26
the core state eigenenergies are
  13-  1s   -515.8289

       N       E                     dE             d eps       ncg     rms          rms(c)
DAV:  14    -0.952823858050E+03    0.17973E-03   -0.38558E-04  3416   0.995E-02    0.863E-02
DAV:  15    -0.952823780236E+03    0.77814E-04   -0.78724E-04  3912   0.108E-01
   1 F= -.95282378E+03 E0= -.95282378E+03  d E =-.165305E-22
```

VASP's list of core levels for the supercell without the hole has it at -515.8289 eV. So the hole adds (-952.824) − (-824.195) + (-515.829) + 0.756 = -643.702 eV to the level's depth.

A hole in O16's 1s shell, on a 2×2×2 mesh. The settings with the hole are below, and then the last cycles without it and with it.

```
ENCUT = 450
LREAL = Auto
NBANDS = 238
ISMEAR = 0
SIGMA = 0.03
METAGGA = R2SCAN
ICORELEVEL = 2
CLNT = 2
CLN = 1
CLL = 0
CLZ = 1
NELECT = 448.0

       N       E                     dE             d eps       ncg     rms          rms(c)
DAV:   7    -0.824190672446E+03    0.10262E-03   -0.95544E-04  4080   0.750E-02    0.517E-02
DAV:   8    -0.824190627728E+03    0.44718E-04   -0.16620E-04  2344   0.492E-02
   1 F= -.82419063E+03 E0= -.82419063E+03  d E =-.329928E-26
the core state eigenenergies are
  13-  1s   -515.4129

       N       E                     dE             d eps       ncg     rms          rms(c)
DAV:  14    -0.953006213397E+03    0.21361E-03   -0.11198E-03  4264   0.103E-01    0.801E-02
DAV:  15    -0.953006153196E+03    0.60201E-04   -0.18595E-04  2552   0.580E-02
   1 F= -.95300615E+03 E0= -.95300615E+03  d E =-.179464E-22
```

VASP's list of core levels for the supercell without the hole has it at -515.4129 eV. So the hole adds (-953.006) − (-824.191) + (-515.413) + 0.756 = -643.472 eV to the level's depth.

A hole in O17's 1s shell, on a 2×2×2 mesh. The settings with the hole are below, and then the last cycles without it and with it.

```
ENCUT = 450
LREAL = Auto
NBANDS = 238
ISMEAR = 0
SIGMA = 0.03
METAGGA = R2SCAN
ICORELEVEL = 2
CLNT = 2
CLN = 1
CLL = 0
CLZ = 1
NELECT = 448.0

       N       E                     dE             d eps       ncg     rms          rms(c)
DAV:   7    -0.824191761682E+03    0.95250E-04   -0.73457E-04  3968   0.647E-02    0.483E-02
DAV:   8    -0.824191729084E+03    0.32599E-04   -0.13783E-04  2216   0.466E-02
   1 F= -.82419173E+03 E0= -.82419173E+03  d E =-.453626E-26
the core state eigenenergies are
  13-  1s   -515.1322

       N       E                     dE             d eps       ncg     rms          rms(c)
DAV:  16    -0.953431266420E+03    0.11211E-04   -0.14250E-03  4408   0.974E-02    0.412E-02
DAV:  17    -0.953431248388E+03    0.18032E-04   -0.16395E-04  2496   0.438E-02
   1 F= -.95343125E+03 E0= -.95343125E+03  d E =-.182992E-19
```

VASP's list of core levels for the supercell without the hole has it at -515.1322 eV. So the hole adds (-953.431) − (-824.192) + (-515.132) + 0.756 = -643.615 eV to the level's depth.

A hole in O23's 1s shell, on a 2×2×2 mesh. The settings with the hole are below, and then the last cycles without it and with it.

```
ENCUT = 450
LREAL = Auto
NBANDS = 238
ISMEAR = 0
SIGMA = 0.03
METAGGA = R2SCAN
ICORELEVEL = 2
CLNT = 2
CLN = 1
CLL = 0
CLZ = 1
NELECT = 448.0

       N       E                     dE             d eps       ncg     rms          rms(c)
DAV:   7    -0.824192182840E+03    0.74336E-04   -0.92129E-04  4032   0.749E-02    0.506E-02
DAV:   8    -0.824192138752E+03    0.44088E-04   -0.16160E-04  2312   0.504E-02
   1 F= -.82419214E+03 E0= -.82419214E+03  d E =-.414144E-26
the core state eigenenergies are
  13-  1s   -514.2834

       N       E                     dE             d eps       ncg     rms          rms(c)
DAV:  17    -0.954415821769E+03   -0.92940E-04   -0.46920E-04  3592   0.613E-02    0.394E-02
DAV:  18    -0.954415790331E+03    0.31438E-04   -0.13459E-04  2408   0.458E-02
   1 F= -.95441579E+03 E0= -.95441579E+03  d E =-.642766E-17
```

VASP's list of core levels for the supercell without the hole has it at -514.2834 eV. So the hole adds (-954.416) − (-824.192) + (-514.283) + 0.756 = -643.751 eV to the level's depth.

A hole in Al2's 2p shell, on a 2×2×2 mesh. The settings with the hole are below, and then the last cycles without it and with it.

```
ENCUT = 450
LREAL = Auto
NBANDS = 238
ISMEAR = 0
SIGMA = 0.03
METAGGA = R2SCAN
ICORELEVEL = 2
CLNT = 3
CLN = 2
CLL = 1
CLZ = 1
NELECT = 448.0

       N       E                     dE             d eps       ncg     rms          rms(c)
DAV:   7    -0.824190569841E+03    0.85484E-04   -0.88909E-04  3946   0.740E-02    0.535E-02
DAV:   8    -0.824190529524E+03    0.40317E-04   -0.16918E-04  2208   0.478E-02
   1 F= -.82419053E+03 E0= -.82419053E+03  d E =-.162161E-24
the core state eigenenergies are
  61-  1s  -1527.0461  2s   -106.6460  2p    -67.6051

       N       E                     dE             d eps       ncg     rms          rms(c)
DAV:  17    -0.828135871356E+03    0.64111E-04   -0.12009E-03  4584   0.108E-01    0.537E-02
DAV:  18    -0.828135860594E+03    0.10762E-04   -0.19357E-04  2544   0.485E-02
   1 F= -.82813586E+03 E0= -.82813586E+03  d E =-.686741E-12
```

VASP's list of core levels for the supercell without the hole has it at -67.6051 eV. So the hole adds (-828.136) − (-824.191) + (-67.605) + 0.756 = -70.794 eV to the level's depth.

A hole in Al4's 2p shell, on a 2×2×2 mesh. The settings with the hole are below, and then the last cycles without it and with it.

```
ENCUT = 450
LREAL = Auto
NBANDS = 238
ISMEAR = 0
SIGMA = 0.03
METAGGA = R2SCAN
ICORELEVEL = 2
CLNT = 3
CLN = 2
CLL = 1
CLZ = 1
NELECT = 448.0

       N       E                     dE             d eps       ncg     rms          rms(c)
DAV:   7    -0.824188237856E+03    0.86314E-04   -0.91330E-04  3978   0.750E-02    0.531E-02
DAV:   8    -0.824188196225E+03    0.41631E-04   -0.17034E-04  2216   0.480E-02
   1 F= -.82418820E+03 E0= -.82418820E+03  d E =-.670811E-26
the core state eigenenergies are
  61-  1s  -1526.8414  2s   -106.4530  2p    -67.4118

       N       E                     dE             d eps       ncg     rms          rms(c)
DAV:  16    -0.828328885004E+03    0.46607E-03   -0.15685E-03  4048   0.133E-01    0.597E-02
DAV:  17    -0.828328839894E+03    0.45109E-04   -0.65273E-04  3904   0.829E-02
   1 F= -.82832884E+03 E0= -.82832884E+03  d E =-.391147E-19
```

VASP's list of core levels for the supercell without the hole has it at -67.4118 eV. So the hole adds (-828.329) − (-824.188) + (-67.412) + 0.756 = -70.796 eV to the level's depth.

A hole in Al5's 2p shell, on a 2×2×2 mesh. The settings with the hole are below, and then the last cycles without it and with it.

```
ENCUT = 450
LREAL = Auto
NBANDS = 238
ISMEAR = 0
SIGMA = 0.03
METAGGA = R2SCAN
ICORELEVEL = 2
CLNT = 3
CLN = 2
CLL = 1
CLZ = 1
NELECT = 448.0

       N       E                     dE             d eps       ncg     rms          rms(c)
DAV:   7    -0.824191912442E+03    0.91561E-04   -0.86408E-04  3954   0.726E-02    0.533E-02
DAV:   8    -0.824191872173E+03    0.40269E-04   -0.16966E-04  2200   0.475E-02
   1 F= -.82419187E+03 E0= -.82419187E+03  d E =-.174860E-25
the core state eigenenergies are
  61-  1s  -1526.5854  2s   -106.2401  2p    -67.1970

       N       E                     dE             d eps       ncg     rms          rms(c)
DAV:  15    -0.828429929295E+03    0.17400E-03   -0.72188E-04  4040   0.103E-01    0.449E-02
DAV:  16    -0.828429906537E+03    0.22758E-04   -0.22731E-04  2784   0.494E-02
   1 F= -.82842991E+03 E0= -.82842991E+03  d E =-.214511E-21
```

VASP's list of core levels for the supercell without the hole has it at -67.1970 eV. So the hole adds (-828.430) − (-824.192) + (-67.197) + 0.756 = -70.679 eV to the level's depth.

A hole in Al8's 2p shell, on a 2×2×2 mesh. The settings with the hole are below, and then the last cycles without it and with it.

```
ENCUT = 450
LREAL = Auto
NBANDS = 238
ISMEAR = 0
SIGMA = 0.03
METAGGA = R2SCAN
ICORELEVEL = 2
CLNT = 3
CLN = 2
CLL = 1
CLZ = 1
NELECT = 448.0

       N       E                     dE             d eps       ncg     rms          rms(c)
DAV:   6    -0.824191421698E+03    0.24127E-03   -0.15702E-03  4048   0.105E-01    0.239E-01
DAV:   7    -0.824191334867E+03    0.86831E-04   -0.87991E-04  3914   0.738E-02
   1 F= -.82419133E+03 E0= -.82419133E+03  d E =-.275591E-25
the core state eigenenergies are
  61-  1s  -1527.3847  2s   -107.0351  2p    -67.9919

       N       E                     dE             d eps       ncg     rms          rms(c)
DAV:  15    -0.827728315173E+03    0.30157E-03   -0.97024E-04  4040   0.134E-01    0.825E-02
DAV:  16    -0.827728291836E+03    0.23337E-04   -0.43035E-04  3544   0.604E-02
   1 F= -.82772829E+03 E0= -.82772829E+03  d E =-.150437E-25
```

VASP's list of core levels for the supercell without the hole has it at -67.9919 eV. So the hole adds (-827.728) − (-824.191) + (-67.992) + 0.756 = -70.772 eV to the level's depth.

A hole in P1's 2p shell, on a 2×2×2 mesh. The settings with the hole are below, and then the last cycles without it and with it.

```
ENCUT = 450
LREAL = Auto
NBANDS = 238
ISMEAR = 0
SIGMA = 0.03
METAGGA = R2SCAN
ICORELEVEL = 2
CLNT = 4
CLN = 2
CLL = 1
CLZ = 1
NELECT = 448.0

       N       E                     dE             d eps       ncg     rms          rms(c)
DAV:   7    -0.824081454564E+03    0.40645E-04   -0.93893E-04  4064   0.768E-02    0.502E-02
DAV:   8    -0.824081411663E+03    0.42901E-04   -0.15512E-04  2336   0.511E-02
   1 F= -.82408141E+03 E0= -.82408141E+03  d E =-.698351E-24
the core state eigenenergies are
  81-  1s  -2105.7029  2s   -174.7831  2p   -125.0241

       N       E                     dE             d eps       ncg     rms          rms(c)
DAV:  12    -0.861021735831E+03    0.25111E-04   -0.17834E-03  4288   0.117E-01    0.888E-02
DAV:  13    -0.861021655229E+03    0.80602E-04   -0.11010E-04  2304   0.432E-02
   1 F= -.86102166E+03 E0= -.86102166E+03  d E =-.131703E-20
```

VASP's list of core levels for the supercell without the hole has it at -125.0241 eV. So the hole adds (-861.022) − (-824.081) + (-125.024) + 0.756 = -161.208 eV to the level's depth.

A hole in P3's 2p shell, on a 2×2×2 mesh. The settings with the hole are below, and then the last cycles without it and with it.

```
ENCUT = 450
LREAL = Auto
NBANDS = 238
ISMEAR = 0
SIGMA = 0.03
METAGGA = R2SCAN
ICORELEVEL = 2
CLNT = 4
CLN = 2
CLL = 1
CLZ = 1
NELECT = 448.0

       N       E                     dE             d eps       ncg     rms          rms(c)
DAV:   7    -0.823952921843E+03    0.43763E-04   -0.96366E-04  4048   0.781E-02    0.504E-02
DAV:   8    -0.823952878614E+03    0.43228E-04   -0.16917E-04  2384   0.531E-02
   1 F= -.82395288E+03 E0= -.82395288E+03  d E =-.350525E-26
the core state eigenenergies are
  81-  1s  -2107.3779  2s   -176.1370  2p   -126.4007

       N       E                     dE             d eps       ncg     rms          rms(c)
DAV:  14    -0.859290950508E+03    0.63046E-05   -0.89006E-04  4096   0.874E-02    0.661E-02
DAV:  15    -0.859290932289E+03    0.18219E-04   -0.30337E-04  3064   0.812E-02
   1 F= -.85929093E+03 E0= -.85929093E+03  d E =-.135219E-23
```

VASP's list of core levels for the supercell without the hole has it at -126.4007 eV. So the hole adds (-859.291) − (-823.953) + (-126.401) + 0.756 = -160.982 eV to the level's depth.

A hole in P4's 2p shell, on a 2×2×2 mesh. The settings with the hole are below, and then the last cycles without it and with it.

```
ENCUT = 450
LREAL = Auto
NBANDS = 238
ISMEAR = 0
SIGMA = 0.03
METAGGA = R2SCAN
ICORELEVEL = 2
CLNT = 4
CLN = 2
CLL = 1
CLZ = 1
NELECT = 448.0

       N       E                     dE             d eps       ncg     rms          rms(c)
DAV:   7    -0.823959150614E+03    0.42424E-04   -0.96164E-04  4048   0.784E-02    0.490E-02
DAV:   8    -0.823959104203E+03    0.46411E-04   -0.15619E-04  2376   0.517E-02
   1 F= -.82395910E+03 E0= -.82395910E+03  d E =-.267065E-26
the core state eigenenergies are
  81-  1s  -2107.6519  2s   -176.4327  2p   -126.6947

       N       E                     dE             d eps       ncg     rms          rms(c)
DAV:  14    -0.859059217689E+03    0.41512E-04   -0.10403E-03  4618   0.112E-01    0.727E-02
DAV:  15    -0.859059198832E+03    0.18858E-04   -0.59749E-04  3808   0.657E-02
   1 F= -.85905920E+03 E0= -.85905920E+03  d E =-.140262E-21
```

VASP's list of core levels for the supercell without the hole has it at -126.6947 eV. So the hole adds (-859.059) − (-823.959) + (-126.695) + 0.756 = -161.038 eV to the level's depth.

| Site | Depth (eV) | Hole taken from | What it adds (eV) | Sum (eV) |
| --- | --- | --- | --- | --- |
| N1 | 389.375 | N6 | -468.557 | -79.182 |
| N2 | 388.335 | N2 | -467.824 | -79.489 |
| N3 | 388.592 | N4 | -467.931 | -79.340 |
| N4 | 388.632 | N4 | -467.931 | -79.299 |
| N5 | 388.384 | N2 | -467.824 | -79.439 |
| N6 | 389.413 | N6 | -468.557 | -79.144 |
| O1 | 517.894 | O6 | -643.338 | -125.444 |
| O2 | 517.760 | O15 | -643.702 | -125.941 |
| O3 | 518.073 | O6 | -643.338 | -125.265 |
| O4 | 518.641 | O4 | -643.578 | -124.937 |
| O5 | 517.938 | O6 | -643.338 | -125.400 |
| O6 | 517.868 | O6 | -643.338 | -125.470 |
| O7 | 517.497 | O7 | -643.705 | -126.207 |
| O8 | 518.538 | O8 | -643.983 | -125.445 |
| O9 | 517.605 | O16 | -643.472 | -125.867 |
| O10 | 518.221 | O6 | -643.338 | -125.117 |
| O11 | 517.245 | O16 | -643.472 | -126.227 |
| O12 | 517.977 | O6 | -643.338 | -125.361 |
| O13 | 517.230 | O16 | -643.472 | -126.242 |
| O14 | 517.855 | O6 | -643.338 | -125.484 |
| O15 | 517.849 | O15 | -643.702 | -125.853 |
| O16 | 517.436 | O16 | -643.472 | -126.036 |
| O17 | 517.160 | O17 | -643.615 | -126.455 |
| O18 | 517.682 | O7 | -643.705 | -126.023 |
| O19 | 517.998 | O6 | -643.338 | -125.340 |
| O20 | 517.687 | O15 | -643.702 | -126.015 |
| O21 | 517.790 | O6 | -643.338 | -125.549 |
| O22 | 517.760 | O6 | -643.338 | -125.578 |
| O23 | 516.322 | O23 | -643.751 | -127.429 |
| O24 | 517.777 | O6 | -643.338 | -125.561 |
| Al1 | 69.585 | Al2 | -70.794 | -1.209 |
| Al2 | 69.735 | Al2 | -70.794 | -1.059 |
| Al3 | 69.844 | Al2 | -70.794 | -0.950 |
| Al4 | 69.541 | Al4 | -70.796 | -1.255 |
| Al5 | 69.328 | Al5 | -70.679 | -1.351 |
| Al6 | 69.657 | Al4 | -70.796 | -1.138 |
| Al7 | 69.571 | Al4 | -70.796 | -1.225 |
| Al8 | 70.110 | Al8 | -70.772 | -0.663 |
| Al9 | 69.928 | Al8 | -70.772 | -0.845 |
| Al10 | 69.350 | Al5 | -70.679 | -1.328 |
| P1 | 127.146 | P1 | -161.208 | -34.062 |
| P2 | 128.564 | P3 | -160.982 | -32.418 |
| P3 | 128.492 | P3 | -160.982 | -32.490 |
| P4 | 128.788 | P4 | -161.038 | -32.250 |

### AlPO4, a competing phase

Within 0.02 Å its space group is P3221, and its cell of 18 atoms has these vectors in Å, which fix x, y and z: a₁ = (4.8926, 0.0000, 0.0000); a₂ = (-2.4463, 4.2371, 0.0000); a₃ = (0.0000, 0.0000, 10.8879). Each atom's number in VASP's tables for this cell (a supercell has its own), its site and its fractional coordinates are:

(This output is printed above, under “Field gradients at the nuclei of Al5N3P2O12, polymorph S1”.)

(This table is printed above, under “NMR shieldings of Al5N3P2O12, polymorph S1”.)

The ground state in r²SCAN, on a 6×6×2 mesh, where the highest filled level is at 0.8064 and the lowest empty one at 7.4294 eV. Its core levels, by atom, are:

```
       N       E                     dE             d eps       ncg     rms          rms(c)
DAV:   7    -0.170599837046E+03   -0.33380E-05   -0.21801E-06  1680   0.969E-03
   1 F= -.17059984E+03 E0= -.17059984E+03  d E =-.134191E-18

the core state eigenenergies are
   1-  1s   -515.6534
   2-  1s   -515.6534
   3-  1s   -515.6534
   4-  1s   -515.6534
   5-  1s   -515.6534
   6-  1s   -515.6534
   7-  1s   -515.6283
   8-  1s   -515.6283
   9-  1s   -515.6283
  10-  1s   -515.6283
  11-  1s   -515.6283
  12-  1s   -515.6283
  13-  1s  -1526.7171  2s   -106.4109  2p    -67.3683
  14-  1s  -1526.7171  2s   -106.4110  2p    -67.3683
  15-  1s  -1526.7171  2s   -106.4110  2p    -67.3683
  16-  1s  -2107.3096  2s   -176.0540  2p   -126.3186
  17-  1s  -2107.3096  2s   -176.0539  2p   -126.3186
  18-  1s  -2107.3096  2s   -176.0539  2p   -126.3186
```

The ground state in LAK, on a 6×6×2 mesh, where the highest filled level is at 0.8313 and the lowest empty one at 7.3354 eV. Its core levels, by atom, are:

```
       N       E                     dE             d eps       ncg     rms          rms(c)
DAV:   9    -0.128396216806E+03   -0.12874E-05   -0.15758E-06  1496   0.118E-02
   1 F= -.12839622E+03 E0= -.12839622E+03  d E =-.171905E-17

the core state eigenenergies are
   1-  1s   -516.3795
   2-  1s   -516.3796
   3-  1s   -516.3796
   4-  1s   -516.3796
   5-  1s   -516.3796
   6-  1s   -516.3795
   7-  1s   -516.3560
   8-  1s   -516.3560
   9-  1s   -516.3560
  10-  1s   -516.3560
  11-  1s   -516.3560
  12-  1s   -516.3560
  13-  1s  -1529.0418  2s   -108.2844  2p    -68.8429
  14-  1s  -1529.0418  2s   -108.2844  2p    -68.8429
  15-  1s  -1529.0418  2s   -108.2844  2p    -68.8429
  16-  1s  -2110.9836  2s   -178.4974  2p   -128.4537
  17-  1s  -2110.9836  2s   -178.4974  2p   -128.4537
  18-  1s  -2110.9836  2s   -178.4974  2p   -128.4537
```

A level's depth is the highest filled level less its own energy:

| Site | Shell | Depth in r²SCAN (eV) | Depth in LAK (eV) |
| --- | --- | --- | --- |
| O1 | 1s | 516.460 | 517.211 |
| O2 | 1s | 516.435 | 517.187 |
| Al1 | 2p | 68.175 | 69.674 |
| P1 | 2p | 127.125 | 129.285 |

Its holes are made in a supercell of 54 atoms, in which a hole's images lie at least 8.5 Å away. The electron leaves the cell, whose charge a uniform background cancels.

The charge's images are screened by the electrons' permittivity, which r²SCAN gives, for independent particles and at zero frequency, as:

```
  frequency dependent      REAL DIELECTRIC FUNCTION (independent particle, no local field effects) density-density
     E(ev)        X           Y           Z
  ------------------------------------------------
    0.000000    2.403980    2.403980    2.416894
```

Only the diagonal is shown and used.

With it, Ewald's sum for a point charge in this supercell gives 0.939 eV, which the images have taken off the hole's energy and is added back.

A hole in O2's 1s shell, on a 3×3×2 mesh. The settings with the hole are below, and then the last cycles without it and with it.

```
ENCUT = 450
LREAL = Auto
NBANDS = 153
ISMEAR = 0
SIGMA = 0.03
METAGGA = R2SCAN
ICORELEVEL = 2
CLNT = 1
CLN = 1
CLL = 0
CLZ = 1
NELECT = 288.0

       N       E                     dE             d eps       ncg     rms          rms(c)
DAV:   6    -0.513045245394E+03    0.72209E-03   -0.34008E-03  4016   0.175E-01    0.620E-02
DAV:   7    -0.513045274171E+03   -0.28777E-04   -0.25580E-04  2560   0.642E-02
   1 F= -.51304527E+03 E0= -.51304527E+03  d E =-.739703E-16
the core state eigenenergies are
   1-  1s   -515.9835

       N       E                     dE             d eps       ncg     rms          rms(c)
DAV:  14    -0.641213625186E+03    0.17016E-03   -0.61846E-04  3288   0.105E-01    0.623E-02
DAV:  15    -0.641213625821E+03   -0.63508E-06   -0.10831E-04  1848   0.408E-02
   1 F= -.64121363E+03 E0= -.64121363E+03  d E =-.799548E-18
```

VASP's list of core levels for the supercell without the hole has it at -515.9835 eV. So the hole adds (-641.214) − (-513.045) + (-515.984) + 0.939 = -643.213 eV to the level's depth.

A hole in Al1's 2p shell, on a 3×3×2 mesh. The settings with the hole are below, and then the last cycles without it and with it.

```
ENCUT = 450
LREAL = Auto
NBANDS = 153
ISMEAR = 0
SIGMA = 0.03
METAGGA = R2SCAN
ICORELEVEL = 2
CLNT = 2
CLN = 2
CLL = 1
CLZ = 1
NELECT = 288.0

       N       E                     dE             d eps       ncg     rms          rms(c)
DAV:   6    -0.513020864013E+03    0.60625E-03   -0.16698E-03  3280   0.104E-01    0.138E-01
DAV:   7    -0.513020821177E+03    0.42836E-04   -0.52194E-04  3128   0.562E-02
   1 F= -.51302082E+03 E0= -.51302082E+03  d E =-.150461E-11
the core state eigenenergies are
  37-  1s  -1526.9683  2s   -106.6622  2p    -67.6196

       N       E                     dE             d eps       ncg     rms          rms(c)
DAV:  19    -0.516858890424E+03    0.10423E-03   -0.58214E-04  3120   0.831E-02    0.755E-02
DAV:  20    -0.516858903866E+03   -0.13442E-04   -0.83611E-05  2144   0.293E-02
   1 F= -.51685890E+03 E0= -.51685890E+03  d E =-.296042E-17
```

VASP's list of core levels for the supercell without the hole has it at -67.6196 eV. So the hole adds (-516.859) − (-513.021) + (-67.620) + 0.939 = -70.519 eV to the level's depth.

A hole in P1's 2p shell, on a 3×3×2 mesh. The settings with the hole are below, and then the last cycles without it and with it.

```
ENCUT = 450
LREAL = Auto
NBANDS = 153
ISMEAR = 0
SIGMA = 0.03
METAGGA = R2SCAN
ICORELEVEL = 2
CLNT = 3
CLN = 2
CLL = 1
CLZ = 1
NELECT = 288.0

       N       E                     dE             d eps       ncg     rms          rms(c)
DAV:   7    -0.512779347226E+03   -0.10154E-03   -0.27479E-04  2552   0.623E-02    0.809E-02
DAV:   8    -0.512779342981E+03    0.42446E-05   -0.57760E-05  1840   0.347E-02
   1 F= -.51277934E+03 E0= -.51277934E+03  d E =-.763022E-13
the core state eigenenergies are
  46-  1s  -2107.5788  2s   -176.3304  2p   -126.5946

       N       E                     dE             d eps       ncg     rms          rms(c)
DAV:  14    -0.547997383139E+03    0.34096E-04   -0.59156E-04  3128   0.943E-02    0.413E-02
DAV:  15    -0.547997387071E+03   -0.39324E-05   -0.12173E-04  2040   0.520E-02
   1 F= -.54799739E+03 E0= -.54799739E+03  d E =-.496659E-23
```

VASP's list of core levels for the supercell without the hole has it at -126.5946 eV. So the hole adds (-547.997) − (-512.779) + (-126.595) + 0.939 = -160.873 eV to the level's depth.

| Site | Depth (eV) | Hole taken from | What it adds (eV) | Sum (eV) |
| --- | --- | --- | --- | --- |
| O1 | 516.460 | O2 | -643.213 | -126.753 |
| O2 | 516.435 | O2 | -643.213 | -126.778 |
| Al1 | 68.175 | Al1 | -70.519 | -2.344 |
| P1 | 127.125 | P1 | -160.873 | -33.748 |

### Al2O3, a competing phase

Within 0.02 Å its space group is R-3c, and its cell of 10 atoms has these vectors in Å, which fix x, y and z: a₁ = (-4.7497, 0.0000, 0.0000); a₂ = (2.3749, -4.1134, 0.0000); a₃ = (2.3749, 1.3711, 4.3212). Each atom's number in VASP's tables for this cell (a supercell has its own), its site and its fractional coordinates are:

(This output is printed above, under “NMR shieldings of Al5N3P2O12, polymorph S1”.)

| Site | Atoms in the cell | Neighbours (within 1.2 times either atom's nearest, as they are or scaled by covalent radii, with no atom but hydrogen between; a cation among anions lists only those) |
| --- | --- | --- |
| O1 | 6 | 4 Al at 1.85–1.96 Å |
| Al1 | 4 | 6 O at 1.85–1.96 Å |

The ground state in r²SCAN, on a 7×6×5 mesh, where the highest filled level is at 5.6360 and the lowest empty one at 12.8446 eV. Its core levels, by atom, are:

```
       N       E                     dE             d eps       ncg     rms          rms(c)
DAV:   8    -0.962481457379E+02    0.95036E-06   -0.74704E-07  6360   0.797E-03
   1 F= -.96248146E+02 E0= -.96248146E+02  d E =-.582950E-17

the core state eigenenergies are
   1-  1s   -510.5597
   2-  1s   -510.5598
   3-  1s   -510.5597
   4-  1s   -510.5597
   5-  1s   -510.5598
   6-  1s   -510.5598
   7-  1s  -1522.3146  2s   -101.8193  2p    -62.7806
   8-  1s  -1522.3145  2s   -101.8192  2p    -62.7805
   9-  1s  -1522.3146  2s   -101.8193  2p    -62.7806
  10-  1s  -1522.3146  2s   -101.8192  2p    -62.7805
```

The ground state in LAK, on a 7×6×5 mesh, where the highest filled level is at 5.7284 and the lowest empty one at 13.2709 eV. Its core levels, by atom, are:

```
       N       E                     dE             d eps       ncg     rms          rms(c)
DAV:   9    -0.726753589680E+02    0.19990E-06   -0.11575E-06  6360   0.148E-02
   1 F= -.72675359E+02 E0= -.72675359E+02  d E =-.182849E-11

the core state eigenenergies are
   1-  1s   -511.1118
   2-  1s   -511.1119
   3-  1s   -511.1118
   4-  1s   -511.1124
   5-  1s   -511.1125
   6-  1s   -511.1119
   7-  1s  -1524.6295  2s   -103.6992  2p    -64.2591
   8-  1s  -1524.6294  2s   -103.6991  2p    -64.2590
   9-  1s  -1524.6295  2s   -103.6992  2p    -64.2591
  10-  1s  -1524.6295  2s   -103.6992  2p    -64.2591
```

A level's depth is the highest filled level less its own energy:

| Site | Shell | Depth in r²SCAN (eV) | Depth in LAK (eV) |
| --- | --- | --- | --- |
| O1 | 1s | 516.196 | 516.840 |
| Al1 | 2p | 68.417 | 69.987 |

Its holes are made in a supercell of 60 atoms, in which a hole's images lie at least 8.4 Å away. The electron leaves the cell, whose charge a uniform background cancels.

The charge's images are screened by the electrons' permittivity, which r²SCAN gives, for independent particles and at zero frequency, as:

```
  frequency dependent      REAL DIELECTRIC FUNCTION (independent particle, no local field effects) density-density
     E(ev)        X           Y           Z          XY          YZ          ZX
  --------------------------------------------------------------------------------------------------------------
    0.000000    3.012151    3.012151    2.974222    0.000000    0.000000   -0.000000
```

With it, Ewald's sum for a point charge in this supercell gives 0.866 eV, which the images have taken off the hole's energy and is added back.

A hole in O1's 1s shell, on a 2×3×2 mesh. The settings with the hole are below, and then the last cycles without it and with it.

```
ENCUT = 450
LREAL = Auto
NBANDS = 153
ISMEAR = 0
SIGMA = 0.03
METAGGA = R2SCAN
ICORELEVEL = 2
CLNT = 1
CLN = 1
CLL = 0
CLZ = 1
NELECT = 288.0

       N       E                     dE             d eps       ncg     rms          rms(c)
DAV:   5    -0.577835244459E+03    0.28232E-04   -0.13483E-02  2656   0.391E-01    0.488E-02
DAV:   6    -0.577835188021E+03    0.56438E-04   -0.42212E-04  2464   0.715E-02
   1 F= -.57783519E+03 E0= -.57783519E+03  d E =-.156447E-20
the core state eigenenergies are
   1-  1s   -510.4891

       N       E                     dE             d eps       ncg     rms          rms(c)
DAV:  12    -0.711968552947E+03    0.80429E-04   -0.20149E-03  3360   0.208E-01    0.685E-02
DAV:  13    -0.711968579101E+03   -0.26155E-04   -0.45753E-04  2216   0.766E-02
   1 F= -.71196858E+03 E0= -.71196858E+03  d E =-.152831E-21
```

VASP's list of core levels for the supercell without the hole has it at -510.4891 eV. So the hole adds (-711.969) − (-577.835) + (-510.489) + 0.866 = -643.757 eV to the level's depth.

A hole in Al1's 2p shell, on a 2×3×2 mesh. The settings with the hole are below, and then the last cycles without it and with it.

```
ENCUT = 450
LREAL = Auto
NBANDS = 153
ISMEAR = 0
SIGMA = 0.03
METAGGA = R2SCAN
ICORELEVEL = 2
CLNT = 2
CLN = 2
CLL = 1
CLZ = 1
NELECT = 288.0

       N       E                     dE             d eps       ncg     rms          rms(c)
DAV:   5    -0.577829377030E+03    0.38271E-03   -0.11139E-02  2616   0.285E-01    0.643E-02
DAV:   6    -0.577829340749E+03    0.36281E-04   -0.31273E-04  2400   0.517E-02
   1 F= -.57782934E+03 E0= -.57782934E+03  d E =-.133151E-20
the core state eigenenergies are
  37-  1s  -1522.1825  2s   -101.6877  2p    -62.6490

       N       E                     dE             d eps       ncg     rms          rms(c)
DAV:  13    -0.587084489322E+03    0.25581E-03   -0.36349E-03  3504   0.328E-01    0.613E-02
DAV:  14    -0.587084443511E+03    0.45811E-04   -0.56485E-04  2504   0.941E-02
   1 F= -.58708444E+03 E0= -.58708444E+03  d E =-.158074E-17
```

VASP's list of core levels for the supercell without the hole has it at -62.6490 eV. So the hole adds (-587.084) − (-577.829) + (-62.649) + 0.866 = -71.039 eV to the level's depth.

| Site | Depth (eV) | Hole taken from | What it adds (eV) | Sum (eV) |
| --- | --- | --- | --- | --- |
| O1 | 516.196 | O1 | -643.757 | -127.561 |
| Al1 | 68.417 | Al1 | -71.039 | -2.622 |

### N2, a competing phase

Within 0.02 Å its space group is Pa-3, and its cell of 8 atoms has these vectors in Å, which fix x, y and z: a₁ = (5.4708, 0.0000, 0.0000); a₂ = (0.0000, 5.4708, 0.0000); a₃ = (0.0000, 0.0000, 5.4708). Each atom's number in VASP's tables for this cell (a supercell has its own), its site and its fractional coordinates are:

```
  1 N1    0.05787 0.05787 0.05787
  2 N1    0.44213 0.94213 0.55787
  3 N1    0.55787 0.44213 0.94213
  4 N1    0.94213 0.55787 0.44213
  5 N1    0.94213 0.94213 0.94213
  6 N1    0.55787 0.05787 0.44213
  7 N1    0.44213 0.55787 0.05787
  8 N1    0.05787 0.44213 0.55787
```

| Site | Atoms in the cell | Neighbours (within 1.2 times either atom's nearest, as they are or scaled by covalent radii, with no atom but hydrogen between; a cation among anions lists only those) |
| --- | --- | --- |
| N1 | 8 | 1 N at 1.10 Å |

The ground state in r²SCAN, on a 4×4×4 mesh, where the highest filled level is at -6.0204 and the lowest empty one at 1.9497 eV. Its core levels, by atom, are:

```
       N       E                     dE             d eps       ncg     rms          rms(c)
DAV:  10    -0.736212476672E+02   -0.24890E-06   -0.12369E-08   472   0.166E-03
   1 F= -.73621248E+02 E0= -.73621248E+02  d E =-.103936E-13

the core state eigenenergies are
   1-  1s   -390.4296
   2-  1s   -390.4296
   3-  1s   -390.4296
   4-  1s   -390.4296
   5-  1s   -390.4296
   6-  1s   -390.4296
   7-  1s   -390.4296
   8-  1s   -390.4296
```

The ground state in LAK, on a 4×4×4 mesh, where the highest filled level is at -6.1082 and the lowest empty one at 1.9002 eV. Its core levels, by atom, are:

```
       N       E                     dE             d eps       ncg     rms          rms(c)
DAV:  13    -0.671888883465E+02   -0.65750E-06   -0.83224E-10   448   0.411E-04
   1 F= -.67188888E+02 E0= -.67188888E+02  d E =-.196181E-20

the core state eigenenergies are
   1-  1s   -391.0188
   2-  1s   -391.0188
   3-  1s   -391.0188
   4-  1s   -391.0188
   5-  1s   -391.0188
   6-  1s   -391.0188
   7-  1s   -391.0188
   8-  1s   -391.0188
```

A level's depth is the highest filled level less its own energy:

| Site | Shell | Depth in r²SCAN (eV) | Depth in LAK (eV) |
| --- | --- | --- | --- |
| N1 | 1s | 384.409 | 384.911 |

Its holes are made in a supercell of 32 atoms, in which a hole's images lie at least 9.5 Å away. The electron leaves the cell, whose charge a uniform background cancels.

The charge's images are screened by the electrons' permittivity, which r²SCAN gives, for independent particles and at zero frequency, as:

```
  frequency dependent      REAL DIELECTRIC FUNCTION (independent particle, no local field effects) density-density
     E(ev)        X           Y           Z          XY          YZ          ZX
  --------------------------------------------------------------------------------------------------------------
    0.000000    1.917688    1.917688    1.917688   -0.000000    0.000000   -0.000000
```

With it, Ewald's sum for a point charge in this supercell gives 1.249 eV, which the images have taken off the hole's energy and is added back.

A hole in N1's 1s shell, on a 2×2×2 mesh. The settings with the hole are below, and then the last cycles without it and with it.

```
ENCUT = 450
LREAL = Auto
NBANDS = 88
ISMEAR = 0
SIGMA = 0.03
METAGGA = R2SCAN
ICORELEVEL = 2
CLNT = 1
CLN = 1
CLL = 0
CLZ = 1
NELECT = 160.0

       N       E                     dE             d eps       ncg     rms          rms(c)
DAV:   7    -0.291364126399E+03    0.37781E-04   -0.64062E-06   448   0.167E-02    0.217E-03
DAV:   8    -0.291364125367E+03    0.10323E-05   -0.18400E-06   432   0.835E-03
   1 F= -.29136413E+03 E0= -.29136413E+03  d E =-.278641E-24
the core state eigenenergies are
   1-  1s   -391.1409

       N       E                     dE             d eps       ncg     rms          rms(c)
DAV:  16    -0.367966747531E+03   -0.50203E-04   -0.35009E-05   480   0.328E-02    0.169E-02
DAV:  17    -0.367966765441E+03   -0.17910E-04   -0.94125E-06   448   0.181E-02
   1 F= -.36796677E+03 E0= -.36796677E+03  d E =-.211575E-18
```

VASP's list of core levels for the supercell without the hole has it at -391.1409 eV. So the hole adds (-367.967) − (-291.364) + (-391.141) + 1.249 = -466.495 eV to the level's depth.

| Site | Depth (eV) | Hole taken from | What it adds (eV) | Sum (eV) |
| --- | --- | --- | --- | --- |
| N1 | 384.409 | N1 | -466.495 | -82.086 |

### P3N5, a competing phase

Within 0.02 Å its space group is C2/c, and its cell of 16 atoms has these vectors in Å, which fix x, y and z: a₁ = (4.0570, -2.9216, 0.0011); a₂ = (4.0570, 2.9216, 0.0011); a₃ = (0.0595, 2.9216, 8.2447). Each atom's number in VASP's tables for this cell (a supercell has its own), its site and its fractional coordinates are:

(This output is printed above, under “NMR shieldings of Al5N3P2O12, polymorph S1”.)

(This table is printed above, under “NMR shieldings of Al5N3P2O12, polymorph S1”.)

The ground state in r²SCAN, on a 5×5×3 mesh, where the highest filled level is at 4.4417 and the lowest empty one at 8.7022 eV. Its core levels, by atom, are:

```
       N       E                     dE             d eps       ncg     rms          rms(c)
DAV:   8    -0.152219683041E+03   -0.48519E-06   -0.18374E-05  5728   0.439E-02
   1 F= -.15221968E+03 E0= -.15221968E+03  d E =-.181984E-15

the core state eigenenergies are
   1-  1s   -382.7956
   2-  1s   -381.4227
   3-  1s   -382.7956
   4-  1s   -382.7961
   5-  1s   -381.4229
   6-  1s   -381.4227
   7-  1s   -381.5527
   8-  1s   -382.7961
   9-  1s   -381.4229
  10-  1s   -381.5525
  11-  1s  -2105.2931  2s   -174.2025  2p   -124.4545
  12-  1s  -2105.5102  2s   -174.3952  2p   -124.6485
  13-  1s  -2105.5103  2s   -174.3953  2p   -124.6485
  14-  1s  -2105.5102  2s   -174.3952  2p   -124.6485
  15-  1s  -2105.5103  2s   -174.3953  2p   -124.6485
  16-  1s  -2105.2931  2s   -174.2025  2p   -124.4545
```

The ground state in LAK, on a 5×5×3 mesh, where the highest filled level is at 4.4973 and the lowest empty one at 8.9362 eV. Its core levels, by atom, are:

```
       N       E                     dE             d eps       ncg     rms          rms(c)
DAV:   9    -0.112315513022E+03   -0.16717E-05   -0.43674E-06  3720   0.173E-02
   1 F= -.11231551E+03 E0= -.11231551E+03  d E =-.164846E-13

the core state eigenenergies are
   1-  1s   -383.3048
   2-  1s   -381.8793
   3-  1s   -383.3048
   4-  1s   -383.3109
   5-  1s   -381.8918
   6-  1s   -381.8793
   7-  1s   -382.0620
   8-  1s   -383.3109
   9-  1s   -381.8918
  10-  1s   -382.0620
  11-  1s  -2108.9126  2s   -176.5824  2p   -126.5272
  12-  1s  -2109.1327  2s   -176.7787  2p   -126.7244
  13-  1s  -2109.1323  2s   -176.7783  2p   -126.7240
  14-  1s  -2109.1319  2s   -176.7779  2p   -126.7237
  15-  1s  -2109.1314  2s   -176.7775  2p   -126.7232
  16-  1s  -2108.9126  2s   -176.5824  2p   -126.5272
```

A level's depth is the highest filled level less its own energy:

| Site | Shell | Depth in r²SCAN (eV) | Depth in LAK (eV) |
| --- | --- | --- | --- |
| N1 | 1s | 387.238 | 387.805 |
| N2 | 1s | 385.865 | 386.383 |
| N3 | 1s | 385.994 | 386.559 |
| P1 | 2p | 128.896 | 131.024 |
| P2 | 2p | 129.090 | 131.221 |

Its holes are made in a supercell of 64 atoms, in which a hole's images lie at least 9.2 Å away. The electron leaves the cell, whose charge a uniform background cancels.

The charge's images are screened by the electrons' permittivity, which r²SCAN gives, for independent particles and at zero frequency, as:

```
  frequency dependent      REAL DIELECTRIC FUNCTION (independent particle, no local field effects) density-density
     E(ev)        X           Y           Z          XY          YZ          ZX
  --------------------------------------------------------------------------------------------------------------
    0.000000    3.945031    3.779285    3.736476    0.000000   -0.000000   -0.144903
```

With it, Ewald's sum for a point charge in this supercell gives 0.588 eV, which the images have taken off the hole's energy and is added back.

A hole in N1's 1s shell, on a 2×2×2 mesh. The settings with the hole are below, and then the last cycles without it and with it.

```
ENCUT = 450
LREAL = Auto
NBANDS = 170
ISMEAR = 0
SIGMA = 0.03
METAGGA = R2SCAN
ICORELEVEL = 2
CLNT = 1
CLN = 1
CLL = 0
CLZ = 1
NELECT = 320.0

       N       E                     dE             d eps       ncg     rms          rms(c)
DAV:   7    -0.612231887971E+03   -0.10622E-03   -0.19279E-04  1704   0.465E-02    0.301E-02
DAV:   8    -0.612231890844E+03   -0.28733E-05   -0.56597E-05  1600   0.353E-02
   1 F= -.61223189E+03 E0= -.61223189E+03  d E =-.113588E-11
the core state eigenenergies are
   1-  1s   -383.2775

       N       E                     dE             d eps       ncg     rms          rms(c)
DAV:  14    -0.699021365357E+03   -0.78676E-04   -0.31518E-04  2608   0.539E-02    0.880E-02
DAV:  15    -0.699021355841E+03    0.95165E-05   -0.24066E-04  2352   0.696E-02
   1 F= -.69902136E+03 E0= -.69902136E+03  d E =-.151758E-14
```

VASP's list of core levels for the supercell without the hole has it at -383.2775 eV. So the hole adds (-699.021) − (-612.232) + (-383.277) + 0.588 = -469.479 eV to the level's depth.

A hole in N2's 1s shell, on a 2×2×2 mesh. The settings with the hole are below, and then the last cycles without it and with it.

```
ENCUT = 450
LREAL = Auto
NBANDS = 170
ISMEAR = 0
SIGMA = 0.03
METAGGA = R2SCAN
ICORELEVEL = 2
CLNT = 1
CLN = 1
CLL = 0
CLZ = 1
NELECT = 320.0

       N       E                     dE             d eps       ncg     rms          rms(c)
DAV:   7    -0.612234500782E+03   -0.11568E-03   -0.20057E-04  1736   0.471E-02    0.336E-02
DAV:   8    -0.612234504474E+03   -0.36927E-05   -0.62970E-05  1600   0.371E-02
   1 F= -.61223450E+03 E0= -.61223450E+03  d E =-.155347E-23
the core state eigenenergies are
   1-  1s   -381.8670

       N       E                     dE             d eps       ncg     rms          rms(c)
DAV:  14    -0.700381539406E+03   -0.11912E-03   -0.21280E-04  2256   0.504E-02    0.102E-01
DAV:  15    -0.700381504827E+03    0.34579E-04   -0.22524E-04  2552   0.616E-02
   1 F= -.70038150E+03 E0= -.70038150E+03  d E =-.312074E-20
```

VASP's list of core levels for the supercell without the hole has it at -381.8670 eV. So the hole adds (-700.382) − (-612.235) + (-381.867) + 0.588 = -469.426 eV to the level's depth.

A hole in P1's 2p shell, on a 2×2×2 mesh. The settings with the hole are below, and then the last cycles without it and with it.

```
ENCUT = 450
LREAL = Auto
NBANDS = 170
ISMEAR = 0
SIGMA = 0.03
METAGGA = R2SCAN
ICORELEVEL = 2
CLNT = 2
CLN = 2
CLL = 1
CLZ = 1
NELECT = 320.0

       N       E                     dE             d eps       ncg     rms          rms(c)
DAV:   7    -0.612083910353E+03   -0.11013E-03   -0.19757E-04  1696   0.489E-02    0.284E-02
DAV:   8    -0.612083912660E+03   -0.23078E-05   -0.60320E-05  1600   0.401E-02
   1 F= -.61208391E+03 E0= -.61208391E+03  d E =-.664829E-23
the core state eigenenergies are
  41-  1s  -2105.7713  2s   -174.6829  2p   -124.9346

       N       E                     dE             d eps       ncg     rms          rms(c)
DAV:  14    -0.649677178592E+03    0.16043E-03   -0.97459E-04  2728   0.106E-01    0.337E-02
DAV:  15    -0.649677215695E+03   -0.37103E-04   -0.37775E-04  2712   0.615E-02
   1 F= -.64967722E+03 E0= -.64967722E+03  d E =-.206685E-24
```

VASP's list of core levels for the supercell without the hole has it at -124.9346 eV. So the hole adds (-649.677) − (-612.084) + (-124.935) + 0.588 = -161.940 eV to the level's depth.

A hole in P2's 2p shell, on a 2×2×2 mesh. The settings with the hole are below, and then the last cycles without it and with it.

```
ENCUT = 450
LREAL = Auto
NBANDS = 170
ISMEAR = 0
SIGMA = 0.03
METAGGA = R2SCAN
ICORELEVEL = 2
CLNT = 2
CLN = 2
CLL = 1
CLZ = 1
NELECT = 320.0

       N       E                     dE             d eps       ncg     rms          rms(c)
DAV:   7    -0.612085888297E+03   -0.11081E-03   -0.18178E-04  1632   0.471E-02    0.320E-02
DAV:   8    -0.612085892571E+03   -0.42737E-05   -0.60870E-05  1600   0.376E-02
   1 F= -.61208589E+03 E0= -.61208589E+03  d E =-.122552E-11
the core state eigenenergies are
  41-  1s  -2105.9851  2s   -174.8727  2p   -125.1258

       N       E                     dE             d eps       ncg     rms          rms(c)
DAV:  12    -0.649547680072E+03    0.86930E-04   -0.81005E-04  2888   0.898E-02    0.715E-02
DAV:  13    -0.649547712016E+03   -0.31944E-04   -0.10448E-04  1656   0.392E-02
   1 F= -.64954771E+03 E0= -.64954771E+03  d E =-.463275E-15
```

VASP's list of core levels for the supercell without the hole has it at -125.1258 eV. So the hole adds (-649.548) − (-612.086) + (-125.126) + 0.588 = -161.999 eV to the level's depth.

| Site | Depth (eV) | Hole taken from | What it adds (eV) | Sum (eV) |
| --- | --- | --- | --- | --- |
| N1 | 387.238 | N1 | -469.479 | -82.241 |
| N2 | 385.865 | N2 | -469.426 | -83.561 |
| N3 | 385.994 | N2 | -469.426 | -83.432 |
| P1 | 128.896 | P1 | -161.940 | -33.044 |
| P2 | 129.090 | P2 | -161.999 | -32.909 |

### Shifts

The mean of N's sums in N2, weighted by atoms, is -82.086 eV. So N1's line lies at -79.182 − (-82.086) = +2.90 eV from it. The column without the hole is the same difference of the depths alone, and the error bar is how much that changes in LAK.

| Element | Reference | Mean of its sums (eV) |
| --- | --- | --- |
| N | N2 | -82.086 |
| O | AlPO4 | -126.765 |
| Al | AlPO4 | -2.344 |
| P | AlPO4 | -33.748 |

| Line | Phase | Site | Atoms | Reference | Shift (eV) | That shell's level, without the hole (eV) | Own hole |
| --- | --- | --- | --- | --- | --- | --- | --- |
| N 1s | S1 | N1 | 1 | N2 | +2.90 ± 0.78 | +4.97 | no |
| N 1s | S1 | N2 | 1 | N2 | +2.60 ± 0.80 | +3.93 | yes |
| N 1s | S1 | N3 | 1 | N2 | +2.75 ± 0.81 | +4.18 | no |
| N 1s | S1 | N4 | 1 | N2 | +2.79 ± 0.81 | +4.22 | yes |
| N 1s | S1 | N5 | 1 | N2 | +2.65 ± 0.80 | +3.98 | no |
| N 1s | S1 | N6 | 1 | N2 | +2.94 ± 0.77 | +5.00 | yes |
| N 1s | P3N5 | N1 | 4 | N2 | -0.16 ± 0.07 | +2.83 | yes |
| N 1s | P3N5 | N2 | 4 | N2 | -1.48 ± 0.02 | +1.46 | yes |
| N 1s | P3N5 | N3 | 2 | N2 | -1.35 ± 0.06 | +1.59 | no |
| O 1s | S1 | O1 | 1 | AlPO4 | +1.32 ± 0.02 | +1.45 | no |
| O 1s | S1 | O2 | 1 | AlPO4 | +0.82 ± 0.05 | +1.31 | no |
| O 1s | S1 | O3 | 1 | AlPO4 | +1.50 ± 0.02 | +1.63 | no |
| O 1s | S1 | O4 | 1 | AlPO4 | +1.83 ± 0.04 | +2.19 | yes |
| O 1s | S1 | O5 | 1 | AlPO4 | +1.37 ± 0.02 | +1.49 | no |
| O 1s | S1 | O6 | 1 | AlPO4 | +1.30 ± 0.01 | +1.42 | yes |
| O 1s | S1 | O7 | 1 | AlPO4 | +0.56 ± 0.01 | +1.05 | yes |
| O 1s | S1 | O8 | 1 | AlPO4 | +1.32 ± 0.02 | +2.09 | yes |
| O 1s | S1 | O9 | 1 | AlPO4 | +0.90 ± 0.05 | +1.16 | no |
| O 1s | S1 | O10 | 1 | AlPO4 | +1.65 ± 0.02 | +1.77 | no |
| O 1s | S1 | O11 | 1 | AlPO4 | +0.54 ± 0.06 | +0.80 | no |
| O 1s | S1 | O12 | 1 | AlPO4 | +1.40 ± 0.01 | +1.53 | no |
| O 1s | S1 | O13 | 1 | AlPO4 | +0.52 ± 0.06 | +0.78 | no |
| O 1s | S1 | O14 | 1 | AlPO4 | +1.28 ± 0.02 | +1.41 | no |
| O 1s | S1 | O15 | 1 | AlPO4 | +0.91 ± 0.05 | +1.40 | yes |
| O 1s | S1 | O16 | 1 | AlPO4 | +0.73 ± 0.05 | +0.99 | yes |
| O 1s | S1 | O17 | 1 | AlPO4 | +0.31 ± 0.09 | +0.71 | yes |
| O 1s | S1 | O18 | 1 | AlPO4 | +0.74 ± 0.02 | +1.23 | no |
| O 1s | S1 | O19 | 1 | AlPO4 | +1.43 ± 0.01 | +1.55 | no |
| O 1s | S1 | O20 | 1 | AlPO4 | +0.75 ± 0.05 | +1.24 | no |
| O 1s | S1 | O21 | 1 | AlPO4 | +1.22 ± 0.02 | +1.34 | no |
| O 1s | S1 | O22 | 1 | AlPO4 | +1.19 ± 0.03 | +1.31 | no |
| O 1s | S1 | O23 | 1 | AlPO4 | -0.66 ± 0.03 | -0.13 | yes |
| O 1s | S1 | O24 | 1 | AlPO4 | +1.20 ± 0.03 | +1.33 | no |
| O 1s | AlPO4 | O1 | 6 | AlPO4 | +0.01 ± <0.01 | +0.01 | no |
| O 1s | AlPO4 | O2 | 6 | AlPO4 | -0.01 ± <0.01 | -0.01 | yes |
| O 1s | Al2O3 | O1 | 6 | AlPO4 | -0.80 ± 0.11 | -0.25 | yes |
| Al 2p | S1 | Al1 | 1 | AlPO4 | +1.14 ± 0.01 | +1.41 | no |
| Al 2p | S1 | Al2 | 1 | AlPO4 | +1.29 ± 0.05 | +1.56 | yes |
| Al 2p | S1 | Al3 | 1 | AlPO4 | +1.39 ± 0.04 | +1.67 | no |
| Al 2p | S1 | Al4 | 1 | AlPO4 | +1.09 ± 0.04 | +1.37 | yes |
| Al 2p | S1 | Al5 | 1 | AlPO4 | +0.99 ± 0.01 | +1.15 | yes |
| Al 2p | S1 | Al6 | 1 | AlPO4 | +1.21 ± 0.05 | +1.48 | no |
| Al 2p | S1 | Al7 | 1 | AlPO4 | +1.12 ± 0.05 | +1.40 | no |
| Al 2p | S1 | Al8 | 1 | AlPO4 | +1.68 ± 0.02 | +1.93 | yes |
| Al 2p | S1 | Al9 | 1 | AlPO4 | +1.50 ± <0.01 | +1.75 | no |
| Al 2p | S1 | Al10 | 1 | AlPO4 | +1.02 ± 0.02 | +1.18 | no |
| Al 2p | Al2O3 | Al1 | 4 | AlPO4 | -0.28 ± 0.07 | +0.24 | yes |
| P 2p | S1 | P1 | 1 | AlPO4 | -0.31 ± 0.06 | +0.02 | yes |
| P 2p | S1 | P2 | 1 | AlPO4 | +1.33 ± 0.02 | +1.44 | no |
| P 2p | S1 | P3 | 1 | AlPO4 | +1.26 ± 0.02 | +1.37 | yes |
| P 2p | S1 | P4 | 1 | AlPO4 | +1.50 ± 0.03 | +1.66 | yes |
| P 2p | P3N5 | P1 | 2 | AlPO4 | +0.70 ± 0.03 | +1.77 | yes |
| P 2p | P3N5 | P2 | 4 | AlPO4 | +0.84 ± 0.03 | +1.97 | yes |

Where a hole closes the gap in one of two crystals that are compared, that crystal's correction for images is added to the ± of that line's shifts and spacings, and where it does in both, the difference between their corrections is.

The spacing of two elements' lines needs no valence top, and no correction for images while both holes stay compact, so its change from a competing phase is the surer mark. Its error bar is how much the same change, taken from the depths alone, differs in LAK.

| Lines | Phase | Competing phase | Difference of the mean sums (eV) | The same in the competing phase (eV) | Change (eV) |
| --- | --- | --- | --- | --- | --- |
| P 2p − N 1s | S1 | P3N5 | 46.510 | 50.053 | -3.54 ± 0.76 |
| Al 2p − O 1s | S1 | AlPO4 | 124.658 | 124.422 | +0.24 ± 0.05 |
| Al 2p − O 1s | S1 | Al2O3 | 124.658 | 124.939 | -0.28 ± 0.12 |
| P 2p − O 1s | S1 | AlPO4 | 92.955 | 93.017 | -0.06 ± <0.01 |
| P 2p − Al 2p | S1 | AlPO4 | -31.703 | -31.405 | -0.30 ± 0.05 |

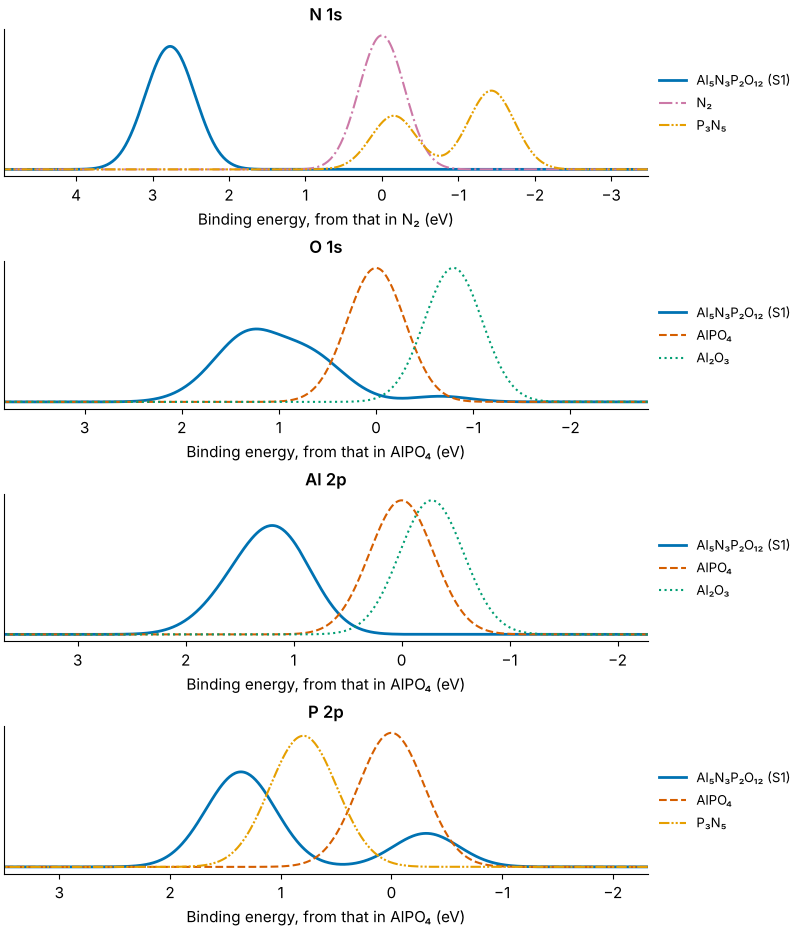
The core-level photoemission lines of Al5N3P2O12 (S1) and of its competing phases, with a core hole, in r²SCAN. Each crystal's energies are counted from its own valence top, or Fermi level if it has no gap, so unless both are metals, an offset between two crystals' lines includes the difference between those zeros. Each panel's zero is the mean line of the phase that its axis names. Lines are drawn 0.7 eV wide, without spin–orbit partners or satellites.

### Wall times

Each is the whole time from the start to the converged result. Like runs can differ several times over from one machine to another.

```
VASP, r²SCAN, core levels, Al5N3P2O12 (S1), 44 atoms, 500 eV, 4×3×3 k-points: 9.0 min on 16 virtual CPU cores (AMD EPYC)
VASP, LAK, core levels, Al5N3P2O12 (S1), 44 atoms, 500 eV, 4×3×3 k-points: 9.1 min on 16 virtual CPU cores (AMD EPYC)
VASP, r²SCAN, permittivity, Al5N3P2O12 (S1), 44 atoms, 450 eV, 3×3×3 k-points: 9.1 min on 16 virtual CPU cores (AMD EPYC)
VASP, r²SCAN, ground state, a hole in N2's 1s and its K edge, Al5N3P2O12 (S1), 88 atoms, 450 eV, 2×2×2 k-points, then 848 bands on 3×3×2: 26.5 min on 16 virtual CPU cores (Intel(R) Xeon(R) Processor @ 2.80GHz)
VASP, r²SCAN, ground state, a hole in N4's 1s and its K edge, Al5N3P2O12 (S1), 88 atoms, 450 eV, 2×2×2 k-points, then 848 bands on 3×3×2: 27.8 min on 16 virtual CPU cores (AMD EPYC)
VASP, r²SCAN, ground state, a hole in N6's 1s and its K edge, Al5N3P2O12 (S1), 88 atoms, 450 eV, 2×2×2 k-points, then 848 bands on 3×3×2: 21.8 min on 16 virtual CPU cores (AMD EPYC)
VASP, r²SCAN, ground state, a hole in O4's 1s and its K edge, Al5N3P2O12 (S1), 88 atoms, 450 eV, 2×2×2 k-points, then 848 bands on 3×3×2: 11.1 min on 16 virtual CPU cores (AMD EPYC)
VASP, r²SCAN, ground state, a hole in O6's 1s and its K edge, Al5N3P2O12 (S1), 88 atoms, 450 eV, 2×2×2 k-points, then 848 bands on 3×3×2: 22.6 min on 16 virtual CPU cores (AMD EPYC)
VASP, r²SCAN, ground state, a hole in O7's 1s and its K edge, Al5N3P2O12 (S1), 88 atoms, 450 eV, 2×2×2 k-points, then 848 bands on 3×3×2: 26.9 min on 16 virtual CPU cores (AMD EPYC)
VASP, r²SCAN, ground state, a hole in O8's 1s and its K edge, Al5N3P2O12 (S1), 88 atoms, 450 eV, 2×2×2 k-points, then 848 bands on 3×3×2: 48.1 min on 16 virtual CPU cores (Intel(R) Xeon(R) Processor)
VASP, r²SCAN, ground state, a hole in O15's 1s and its K edge, Al5N3P2O12 (S1), 88 atoms, 450 eV, 2×2×2 k-points, then 848 bands on 3×3×2: 18.3 min on 16 virtual CPU cores (Intel(R) Xeon(R) Processor)
VASP, r²SCAN, ground state, a hole in O16's 1s and its K edge, Al5N3P2O12 (S1), 88 atoms, 450 eV, 2×2×2 k-points, then 848 bands on 3×3×2: 18.6 min on 16 virtual CPU cores (Intel(R) Xeon(R) Processor)
VASP, r²SCAN, ground state, a hole in O17's 1s and its K edge, Al5N3P2O12 (S1), 88 atoms, 450 eV, 2×2×2 k-points, then 848 bands on 3×3×2: 26.1 min on 16 virtual CPU cores (Intel(R) Xeon(R) Processor @ 2.80GHz)
VASP, r²SCAN, ground state, a hole in O23's 1s and its K edge, Al5N3P2O12 (S1), 88 atoms, 450 eV, 2×2×2 k-points, then 848 bands on 3×3×2: 21.1 min on 16 virtual CPU cores (Intel(R) Xeon(R) Processor)
VASP, r²SCAN, ground state and a hole in Al2's 2p, Al5N3P2O12 (S1), 88 atoms, 450 eV, 2×2×2 k-points: 8.8 min on 16 virtual CPU cores (AMD EPYC)
VASP, r²SCAN, ground state and a hole in Al4's 2p, Al5N3P2O12 (S1), 88 atoms, 450 eV, 2×2×2 k-points: 8.3 min on 16 virtual CPU cores (Intel(R) Xeon(R) Processor)
VASP, r²SCAN, ground state and a hole in Al5's 2p, Al5N3P2O12 (S1), 88 atoms, 450 eV, 2×2×2 k-points: 9.0 min on 16 virtual CPU cores (AMD EPYC)
VASP, r²SCAN, ground state and a hole in Al8's 2p, Al5N3P2O12 (S1), 88 atoms, 450 eV, 2×2×2 k-points: 8.4 min on 16 virtual CPU cores (Intel(R) Xeon(R) Processor)
VASP, r²SCAN, ground state and a hole in P1's 2p, Al5N3P2O12 (S1), 88 atoms, 450 eV, 2×2×2 k-points: 9.0 min on 16 virtual CPU cores (Intel(R) Xeon(R) Processor)
VASP, r²SCAN, ground state and a hole in P3's 2p, Al5N3P2O12 (S1), 88 atoms, 450 eV, 2×2×2 k-points: 11.6 min on 16 virtual CPU cores (AMD EPYC)
VASP, r²SCAN, ground state and a hole in P4's 2p, Al5N3P2O12 (S1), 88 atoms, 450 eV, 2×2×2 k-points: 9.8 min on 16 virtual CPU cores (Intel(R) Xeon(R) Processor)
VASP, r²SCAN, core levels, AlPO4, 18 atoms, 500 eV, 6×6×2 k-points: 1.0 min on 16 virtual CPU cores (Intel(R) Xeon(R) Processor)
VASP, LAK, core levels, AlPO4, 18 atoms, 500 eV, 6×6×2 k-points: 0.98 min on 16 virtual CPU cores (AMD EPYC)
VASP, r²SCAN, permittivity, AlPO4, 18 atoms, 450 eV, 5×5×2 k-points: 1.3 min on 16 virtual CPU cores (AMD EPYC)
VASP, r²SCAN, ground state, a hole in O2's 1s and its K edge, AlPO4, 54 atoms, 450 eV, 3×3×2 k-points, then 528 bands on 4×4×3: 12.6 min on 16 virtual CPU cores (Intel(R) Xeon(R) Processor)
VASP, r²SCAN, ground state and a hole in Al1's 2p, AlPO4, 54 atoms, 450 eV, 3×3×2 k-points: 7.6 min on 16 virtual CPU cores (AMD EPYC)
VASP, r²SCAN, ground state and a hole in P1's 2p, AlPO4, 54 atoms, 450 eV, 3×3×2 k-points: 7.1 min on 16 virtual CPU cores (Intel(R) Xeon(R) Processor @ 2.80GHz)
VASP, r²SCAN, core levels, Al2O3, 10 atoms, 500 eV, 7×6×5 k-points: 0.97 min on 16 virtual CPU cores (AMD EPYC)
VASP, LAK, core levels, Al2O3, 10 atoms, 500 eV, 7×6×5 k-points: 1.1 min on 16 virtual CPU cores (AMD EPYC)
VASP, r²SCAN, permittivity, Al2O3, 10 atoms, 450 eV, 6×6×5 k-points: 1.1 min on 16 virtual CPU cores (Intel(R) Xeon(R) Processor)
VASP, r²SCAN, ground state, a hole in O1's 1s and its K edge, Al2O3, 60 atoms, 450 eV, 2×3×2 k-points, then 432 bands on 3×4×4: 9.7 min on 16 virtual CPU cores (AMD EPYC)
VASP, r²SCAN, ground state and a hole in Al1's 2p, Al2O3, 60 atoms, 450 eV, 2×3×2 k-points: 3.2 min on 16 virtual CPU cores (AMD EPYC)
VASP, r²SCAN, core levels, N2, 8 atoms, 500 eV, 4×4×4 k-points: 0.27 min on 16 virtual CPU cores (AMD EPYC)
VASP, LAK, core levels, N2, 8 atoms, 500 eV, 4×4×4 k-points: 0.43 min on 16 virtual CPU cores (AMD EPYC)
VASP, r²SCAN, permittivity, N2, 8 atoms, 450 eV, 4×4×4 k-points: 0.38 min on 16 virtual CPU cores (Intel(R) Xeon(R) Processor)
VASP, r²SCAN, ground state, a hole in N1's 1s and its K edge, N2, 32 atoms, 450 eV, 2×2×2 k-points, then 464 bands on 4×4×4: 6.2 min on 16 virtual CPU cores (AMD EPYC)
VASP, r²SCAN, core levels, P3N5, 16 atoms, 500 eV, 5×5×3 k-points: 1.4 min on 16 virtual CPU cores (AMD EPYC)
VASP, LAK, core levels, P3N5, 16 atoms, 500 eV, 5×5×3 k-points: 1.6 min on 16 virtual CPU cores (AMD EPYC)
VASP, r²SCAN, permittivity, P3N5, 16 atoms, 450 eV, 5×5×3 k-points: 2.0 min on 16 virtual CPU cores (AMD EPYC)
VASP, r²SCAN, ground state, a hole in N1's 1s and its K edge, P3N5, 64 atoms, 450 eV, 2×2×2 k-points, then 608 bands on 3×3×3: 13.4 min on 16 virtual CPU cores (Intel(R) Xeon(R) Processor)
VASP, r²SCAN, ground state, a hole in N2's 1s and its K edge, P3N5, 64 atoms, 450 eV, 2×2×2 k-points, then 608 bands on 3×3×3: 11.3 min on 16 virtual CPU cores (AMD EPYC)
VASP, r²SCAN, ground state and a hole in P1's 2p, P3N5, 64 atoms, 450 eV, 2×2×2 k-points: 5.8 min on 16 virtual CPU cores (AMD EPYC)
VASP, r²SCAN, ground state and a hole in P2's 2p, P3N5, 64 atoms, 450 eV, 2×2×2 k-points: 4.0 min on 16 virtual CPU cores (Intel(R) Xeon(R) Processor)
```

Further known sources of error: the form of the fit or interpolation.

## Valence photoemission of Al5N3P2O12, polymorph S1

An X-ray ejects a valence electron from close to a nucleus, where its orbital is much as in the free atom. So the spectrum is the density of filled states, with each element's s, p, d and f parts weighted by that atomic shell's cross-section: I(E) = Σ (σ/s) × D(E), with s the share that is explained below. The weights fall at different rates as the photons harden, so two photon energies tell the orbitals apart.

The states are from r²SCAN, at a cutoff of 500 eV, on the structure that r²SCAN+rVV10 relaxed, and are repeated in LAK, a meta-GGA of another design, for an error bar. Their energies are Kohn–Sham levels, which put localised bands at too small a binding energy. Spin–orbit splitting, satellites, lifetimes and the angle of emission are left out. Spectra are broadened to 0.6 eV at half height.

A cross-section is for a whole electron, while D(E) counts only the part of each state that lies inside the atoms' spheres. So each cross-section is divided by the share of the free atom's orbital that lies inside the same sphere. That is rough where the share is small, as for a cation's empty outer shells.

Nothing bound by more than 34 eV is shown.

Polymorph S1 has the space group P1 and 44 atoms in its cell.

For reference, AlPO4, Al2O3, N2 and P3N5 are relaxed in the same way and put through the same calculation. They made up the lowest mixture of competing phases at 0 K in the learned potential of the structure search. DFT may favour another mixture, so a sample that split could hold other phases, with other spectra.

The cross-sections are calculated for free atoms in their ground configurations, in the Hartree–Fock–Slater model, without relativity. For each electron of a shell l they are σ = (4π²αω/3)[l R(l − 1)² + (l + 1) R(l + 1)²]/(2l + 1), with R the radial dipole integral to the continuum. Each orbital is given the cross-section of the element's outermost shell of that kind. Where the filled s or p shell beneath is in the valence too, states within 6 eV of that deep band's peak are given the deep shell's cross-section instead. A d or f part with no such shell in the valence is mostly the neighbours' tails, and gets no weight.

| Shell | Level in the free atom (eV) | Barns per electron at 1.5 keV | Barns per electron at 6 keV | Radius set for the sphere (Å) | Share inside it |
| --- | --- | --- | --- | --- | --- |
| N 2s | -23.1 | 576 | 10.3 | 0.85 | 0.757 |
| N 2p | -11.5 | 28.1 | 0.124 | 0.85 | 0.681 |
| O 2s | -29.2 | 934 | 18.3 | 0.85 | 0.85 |
| O 2p | -14.2 | 63.5 | 0.31 | 0.85 | 0.778 |
| Al 3s | -10.1 | 357 | 10.2 | 1.21 | 0.498 |
| Al 3p | -4.9 | 43.9 | 0.338 | 1.21 | 0.254 |
| P 3s | -17.1 | 743 | 24.1 | 1.1 | 0.687 |
| P 3p | -8.4 | 162 | 1.45 | 1.1 | 0.496 |

### Al5N3P2O12, polymorph S1

In r²SCAN, on a 4×3×3 mesh, the highest filled level is at 2.8570 eV. The settings and the last cycles are below, and then, as a sample of VASP's projections, those of the highest filled band at the first k-point. The atoms are 6 N, 24 O, 10 Al, 4 P, in that order.

```
ENCUT = 500
ISMEAR = 0
SIGMA = 0.03
METAGGA = R2SCAN
LORBIT = 1
RWIGS = 0.85 0.85 1.21 1.1

       N       E                     dE             d eps       ncg     rms          rms(c)
DAV:   6    -0.412717716534E+03    0.11697E-03   -0.51443E-04  8712   0.172E-01    0.125E-01
DAV:   7    -0.412717714895E+03    0.16392E-05   -0.21669E-04  6824   0.800E-02
   1 F= -.41271771E+03 E0= -.41271771E+03  d E =-.180810E-16

band   112 # energy    2.79441691 # occ.  2.00000000
ion      s     py     pz     px    dxy    dyz    dz2    dxz  x2-y2    tot
    1  0.000  0.000  0.000  0.000  0.000  0.000  0.000  0.000  0.000  0.000
    2  0.000  0.000  0.000  0.001  0.000  0.000  0.000  0.000  0.000  0.001
    3  0.000  0.000  0.000  0.000  0.000  0.000  0.000  0.000  0.000  0.000
    4  0.000  0.000  0.000  0.000  0.000  0.000  0.000  0.000  0.000  0.000
    5  0.000  0.000  0.000  0.001  0.000  0.000  0.000  0.000  0.000  0.001
    6  0.000  0.000  0.000  0.000  0.000  0.000  0.000  0.000  0.000  0.001
    7  0.000  0.000  0.000  0.000  0.000  0.000  0.000  0.000  0.000  0.000
    8  0.000  0.000  0.002  0.000  0.000  0.000  0.000  0.000  0.000  0.002
    9  0.000  0.000  0.000  0.000  0.000  0.000  0.000  0.000  0.000  0.001
   10  0.001  0.004  0.001  0.000  0.000  0.000  0.000  0.000  0.000  0.006
   11  0.000  0.000  0.000  0.000  0.000  0.000  0.000  0.000  0.000  0.001
   12  0.000  0.000  0.000  0.000  0.000  0.000  0.000  0.000  0.000  0.000
   13  0.006  0.021  0.054  0.006  0.000  0.000  0.000  0.000  0.000  0.089
   14  0.006  0.055  0.009  0.001  0.000  0.000  0.000  0.000  0.000  0.071
   15  0.000  0.000  0.000  0.000  0.000  0.000  0.000  0.000  0.000  0.001
   16  0.000  0.000  0.000  0.000  0.000  0.000  0.000  0.000  0.000  0.000
   17  0.000  0.000  0.001  0.000  0.000  0.000  0.000  0.000  0.000  0.001
   18  0.000  0.000  0.001  0.000  0.000  0.000  0.000  0.000  0.000  0.001
   19  0.000  0.001  0.000  0.000  0.000  0.000  0.000  0.000  0.000  0.001
   20  0.000  0.001  0.000  0.000  0.000  0.000  0.000  0.000  0.000  0.001
   21  0.000  0.002  0.001  0.000  0.000  0.000  0.000  0.000  0.000  0.003
   22  0.000  0.002  0.002  0.000  0.000  0.000  0.000  0.000  0.000  0.005
   23  0.000  0.000  0.000  0.000  0.000  0.000  0.000  0.000  0.000  0.001
   24  0.001  0.013  0.102  0.000  0.000  0.000  0.000  0.000  0.000  0.115
   25  0.000  0.000  0.000  0.000  0.000  0.000  0.000  0.000  0.000  0.000
   26  0.000  0.000  0.000  0.000  0.000  0.000  0.000  0.000  0.000  0.001
   27  0.000  0.000  0.000  0.000  0.000  0.000  0.000  0.000  0.000  0.000
   28  0.000  0.000  0.000  0.000  0.000  0.000  0.000  0.000  0.000  0.000
   29  0.000  0.015  0.001  0.006  0.000  0.000  0.000  0.000  0.000  0.022
   30  0.000  0.000  0.001  0.000  0.000  0.000  0.000  0.000  0.000  0.002
   31  0.000  0.000  0.000  0.000  0.000  0.000  0.000  0.000  0.000  0.000
   32  0.007  0.001  0.004  0.002  0.000  0.000  0.000  0.001  0.000  0.015
   33  0.000  0.000  0.000  0.000  0.000  0.000  0.000  0.000  0.000  0.001
   34  0.000  0.000  0.000  0.000  0.000  0.001  0.000  0.001  0.000  0.002
   35  0.000  0.000  0.000  0.000  0.000  0.000  0.000  0.000  0.000  0.001
   36  0.001  0.000  0.000  0.000  0.000  0.000  0.000  0.000  0.000  0.001
   37  0.000  0.000  0.000  0.000  0.000  0.000  0.000  0.000  0.000  0.000
   38  0.003  0.000  0.003  0.000  0.000  0.000  0.001  0.000  0.000  0.008
   39  0.000  0.000  0.000  0.000  0.000  0.000  0.000  0.000  0.000  0.000
   40  0.000  0.000  0.000  0.000  0.000  0.000  0.000  0.000  0.000  0.000
   41  0.103  0.011  0.138  0.004  0.000  0.003  0.006  0.002  0.001  0.267
   42  0.000  0.000  0.000  0.000  0.000  0.000  0.000  0.000  0.000  0.000
   43  0.000  0.000  0.000  0.000  0.000  0.000  0.000  0.000  0.000  0.000
   44  0.000  0.000  0.000  0.000  0.000  0.000  0.000  0.000  0.000  0.001
tot    0.132  0.128  0.323  0.022  0.001  0.005  0.009  0.005  0.002  0.626
```

In LAK, on a 4×3×3 mesh, the highest filled level is at 2.8948 eV. The settings and the last cycles are below, and then, as a sample of VASP's projections, those of the highest filled band at the first k-point. The atoms are 6 N, 24 O, 10 Al, 4 P, in that order.

```
ENCUT = 500
ISMEAR = 0
SIGMA = 0.03
METAGGA = LAK
LORBIT = 1
RWIGS = 0.85 0.85 1.21 1.1

       N       E                     dE             d eps       ncg     rms          rms(c)
DAV:   7    -0.318301361743E+03   -0.79698E-04   -0.20115E-04  6656   0.704E-02    0.205E-02
DAV:   8    -0.318301400338E+03   -0.38595E-04   -0.33622E-05  5016   0.366E-02
   1 F= -.31830140E+03 E0= -.31830140E+03  d E =-.253503E-27

band   112 # energy    2.83177635 # occ.  2.00000000
ion      s     py     pz     px    dxy    dyz    dz2    dxz  x2-y2    tot
    1  0.000  0.000  0.000  0.000  0.000  0.000  0.000  0.000  0.000  0.000
    2  0.000  0.000  0.000  0.001  0.000  0.000  0.000  0.000  0.000  0.001
    3  0.000  0.000  0.000  0.000  0.000  0.000  0.000  0.000  0.000  0.000
    4  0.000  0.000  0.000  0.000  0.000  0.000  0.000  0.000  0.000  0.000
    5  0.000  0.000  0.000  0.001  0.000  0.000  0.000  0.000  0.000  0.001
    6  0.000  0.000  0.000  0.000  0.000  0.000  0.000  0.000  0.000  0.001
    7  0.000  0.000  0.000  0.000  0.000  0.000  0.000  0.000  0.000  0.000
    8  0.000  0.000  0.002  0.000  0.000  0.000  0.000  0.000  0.000  0.002
    9  0.000  0.000  0.000  0.000  0.000  0.000  0.000  0.000  0.000  0.001
   10  0.001  0.003  0.001  0.000  0.000  0.000  0.000  0.000  0.000  0.006
   11  0.000  0.001  0.000  0.000  0.000  0.000  0.000  0.000  0.000  0.001
   12  0.000  0.000  0.000  0.000  0.000  0.000  0.000  0.000  0.000  0.000
   13  0.006  0.021  0.054  0.006  0.000  0.000  0.000  0.000  0.000  0.088
   14  0.006  0.054  0.009  0.001  0.000  0.000  0.000  0.000  0.000  0.070
   15  0.000  0.000  0.000  0.000  0.000  0.000  0.000  0.000  0.000  0.001
   16  0.000  0.000  0.000  0.000  0.000  0.000  0.000  0.000  0.000  0.000
   17  0.000  0.000  0.001  0.000  0.000  0.000  0.000  0.000  0.000  0.001
   18  0.000  0.000  0.001  0.000  0.000  0.000  0.000  0.000  0.000  0.001
   19  0.000  0.001  0.000  0.000  0.000  0.000  0.000  0.000  0.000  0.001
   20  0.000  0.001  0.000  0.000  0.000  0.000  0.000  0.000  0.000  0.001
   21  0.000  0.002  0.001  0.000  0.000  0.000  0.000  0.000  0.000  0.003
   22  0.000  0.002  0.002  0.000  0.000  0.000  0.000  0.000  0.000  0.004
   23  0.000  0.000  0.000  0.000  0.000  0.000  0.000  0.000  0.000  0.001
   24  0.001  0.013  0.100  0.000  0.000  0.000  0.000  0.000  0.000  0.114
   25  0.000  0.000  0.000  0.000  0.000  0.000  0.000  0.000  0.000  0.000
   26  0.000  0.000  0.000  0.000  0.000  0.000  0.000  0.000  0.000  0.001
   27  0.000  0.000  0.000  0.000  0.000  0.000  0.000  0.000  0.000  0.000
   28  0.000  0.000  0.000  0.000  0.000  0.000  0.000  0.000  0.000  0.000
   29  0.000  0.016  0.001  0.006  0.000  0.000  0.000  0.000  0.000  0.023
   30  0.000  0.000  0.001  0.000  0.000  0.000  0.000  0.000  0.000  0.002
   31  0.000  0.000  0.000  0.000  0.000  0.000  0.000  0.000  0.000  0.000
   32  0.007  0.001  0.004  0.002  0.000  0.000  0.000  0.001  0.000  0.015
   33  0.000  0.000  0.000  0.000  0.000  0.000  0.000  0.000  0.000  0.001
   34  0.000  0.000  0.000  0.000  0.000  0.001  0.000  0.001  0.000  0.002
   35  0.000  0.000  0.000  0.000  0.000  0.000  0.000  0.000  0.000  0.001
   36  0.000  0.000  0.000  0.000  0.000  0.000  0.000  0.000  0.000  0.001
   37  0.000  0.000  0.000  0.000  0.000  0.000  0.000  0.000  0.000  0.000
   38  0.003  0.000  0.003  0.000  0.000  0.000  0.001  0.000  0.000  0.008
   39  0.000  0.000  0.000  0.000  0.000  0.000  0.000  0.000  0.000  0.000
   40  0.000  0.000  0.000  0.000  0.000  0.000  0.000  0.000  0.000  0.000
   41  0.100  0.011  0.138  0.004  0.000  0.003  0.006  0.002  0.001  0.265
   42  0.000  0.000  0.000  0.000  0.000  0.000  0.000  0.000  0.000  0.000
   43  0.000  0.000  0.000  0.000  0.000  0.000  0.000  0.000  0.000  0.000
   44  0.000  0.000  0.000  0.000  0.000  0.000  0.000  0.000  0.000  0.001
tot    0.128  0.128  0.320  0.023  0.001  0.005  0.009  0.005  0.002  0.621
```

The filled states of r²SCAN, per eV and atom, summed from VASP's projections with a Gaussian of standard deviation 0.15 eV, and the two spectra in barns per eV and atom, are below. Rows with next to no filled states are left out.

| Binding energy (eV) | N s | N p | N d | O s | O p | Al s | Al p | Al d | P s | P p | P d | At 1.5 keV | At 6 keV |
| --- | --- | --- | --- | --- | --- | --- | --- | --- | --- | --- | --- | --- | --- |
| -0.4 | 0.000 | 0.000 | 0.000 | 0.000 | 0.001 | 0.000 | 0.000 | 0.000 | 0.000 | 0.000 | 0.000 | 3.79 | 0.0836 |
| -0.2 | 0.000 | 0.000 | 0.000 | 0.001 | 0.013 | 0.000 | 0.001 | 0.000 | 0.004 | 0.006 | 0.000 | 10.2 | 0.226 |
| 0.0 | 0.000 | 0.000 | 0.000 | 0.002 | 0.037 | 0.001 | 0.001 | 0.001 | 0.012 | 0.019 | 0.001 | 14.9 | 0.329 |
| 0.2 | 0.000 | 0.000 | 0.000 | 0.001 | 0.019 | 0.000 | 0.001 | 0.000 | 0.006 | 0.009 | 0.001 | 11.8 | 0.259 |
| 0.4 | 0.000 | 0.000 | 0.000 | 0.000 | 0.002 | 0.000 | 0.000 | 0.000 | 0.001 | 0.001 | 0.000 | 5.13 | 0.111 |
| 0.8 | 0.000 | 0.000 | 0.000 | 0.000 | 0.011 | 0.000 | 0.000 | 0.000 | 0.000 | 0.000 | 0.000 | 3.72 | 0.0261 |
| 1.0 | 0.000 | 0.001 | 0.000 | 0.000 | 0.090 | 0.000 | 0.001 | 0.004 | 0.000 | 0.000 | 0.000 | 9.31 | 0.0591 |
| 1.2 | 0.001 | 0.002 | 0.000 | 0.001 | 0.179 | 0.000 | 0.003 | 0.006 | 0.000 | 0.001 | 0.001 | 17.6 | 0.11 |
| 1.4 | 0.000 | 0.002 | 0.000 | 0.001 | 0.282 | 0.001 | 0.003 | 0.006 | 0.000 | 0.001 | 0.002 | 28.5 | 0.177 |
| 1.6 | 0.001 | 0.003 | 0.000 | 0.002 | 0.497 | 0.001 | 0.006 | 0.011 | 0.000 | 0.001 | 0.003 | 39.9 | 0.254 |
| 1.8 | 0.001 | 0.003 | 0.000 | 0.002 | 0.548 | 0.002 | 0.007 | 0.014 | 0.000 | 0.002 | 0.004 | 45.6 | 0.3 |
| 2.0 | 0.001 | 0.003 | 0.000 | 0.002 | 0.462 | 0.002 | 0.008 | 0.015 | 0.000 | 0.002 | 0.004 | 43.5 | 0.298 |
| 2.2 | 0.001 | 0.004 | 0.000 | 0.002 | 0.379 | 0.002 | 0.008 | 0.014 | 0.000 | 0.002 | 0.003 | 38.1 | 0.272 |
| 2.4 | 0.001 | 0.005 | 0.000 | 0.002 | 0.314 | 0.001 | 0.007 | 0.013 | 0.000 | 0.001 | 0.004 | 33.7 | 0.251 |
| 2.6 | 0.001 | 0.005 | 0.000 | 0.002 | 0.284 | 0.002 | 0.009 | 0.013 | 0.001 | 0.002 | 0.006 | 32.7 | 0.255 |
| 2.8 | 0.001 | 0.007 | 0.000 | 0.002 | 0.305 | 0.002 | 0.011 | 0.015 | 0.001 | 0.002 | 0.010 | 36.5 | 0.29 |
| 3.0 | 0.002 | 0.014 | 0.000 | 0.003 | 0.414 | 0.003 | 0.016 | 0.020 | 0.000 | 0.002 | 0.017 | 43.9 | 0.353 |
| 3.2 | 0.003 | 0.024 | 0.000 | 0.003 | 0.479 | 0.004 | 0.019 | 0.020 | 0.000 | 0.003 | 0.026 | 50.5 | 0.415 |
| 3.4 | 0.004 | 0.030 | 0.001 | 0.004 | 0.488 | 0.004 | 0.023 | 0.019 | 0.000 | 0.003 | 0.028 | 51.8 | 0.44 |
| 3.6 | 0.003 | 0.023 | 0.000 | 0.004 | 0.388 | 0.004 | 0.022 | 0.015 | 0.001 | 0.003 | 0.022 | 47.4 | 0.426 |
| 3.8 | 0.002 | 0.017 | 0.000 | 0.003 | 0.287 | 0.004 | 0.020 | 0.012 | 0.001 | 0.003 | 0.015 | 42.7 | 0.415 |
| 4.0 | 0.002 | 0.020 | 0.000 | 0.004 | 0.275 | 0.005 | 0.024 | 0.012 | 0.001 | 0.004 | 0.013 | 42.5 | 0.449 |
| 4.2 | 0.004 | 0.035 | 0.001 | 0.005 | 0.292 | 0.007 | 0.030 | 0.013 | 0.001 | 0.005 | 0.013 | 46.2 | 0.519 |
| 4.4 | 0.005 | 0.054 | 0.001 | 0.006 | 0.293 | 0.009 | 0.034 | 0.013 | 0.001 | 0.005 | 0.012 | 49.3 | 0.584 |
| 4.6 | 0.006 | 0.065 | 0.002 | 0.006 | 0.264 | 0.011 | 0.031 | 0.012 | 0.001 | 0.005 | 0.010 | 48.6 | 0.605 |
| 4.8 | 0.005 | 0.065 | 0.002 | 0.006 | 0.212 | 0.010 | 0.024 | 0.010 | 0.001 | 0.006 | 0.007 | 43.6 | 0.566 |
| 5.0 | 0.003 | 0.045 | 0.001 | 0.005 | 0.159 | 0.009 | 0.019 | 0.008 | 0.001 | 0.005 | 0.005 | 37 | 0.494 |
| 5.2 | 0.002 | 0.047 | 0.002 | 0.004 | 0.130 | 0.008 | 0.017 | 0.006 | 0.001 | 0.005 | 0.004 | 32.8 | 0.441 |
| 5.4 | 0.002 | 0.096 | 0.003 | 0.004 | 0.122 | 0.009 | 0.017 | 0.006 | 0.000 | 0.005 | 0.004 | 33.6 | 0.441 |
| 5.6 | 0.002 | 0.156 | 0.006 | 0.005 | 0.146 | 0.010 | 0.021 | 0.008 | 0.001 | 0.008 | 0.004 | 37.7 | 0.487 |
| 5.8 | 0.001 | 0.177 | 0.007 | 0.006 | 0.149 | 0.011 | 0.022 | 0.008 | 0.001 | 0.011 | 0.003 | 41.8 | 0.549 |
| 6.0 | 0.002 | 0.092 | 0.003 | 0.007 | 0.153 | 0.012 | 0.022 | 0.008 | 0.001 | 0.016 | 0.003 | 45.1 | 0.611 |
| 6.2 | 0.003 | 0.058 | 0.002 | 0.008 | 0.173 | 0.013 | 0.026 | 0.009 | 0.001 | 0.023 | 0.003 | 48.1 | 0.663 |
| 6.4 | 0.003 | 0.059 | 0.002 | 0.007 | 0.167 | 0.013 | 0.024 | 0.008 | 0.001 | 0.026 | 0.003 | 51.8 | 0.714 |
| 6.6 | 0.003 | 0.069 | 0.002 | 0.008 | 0.192 | 0.016 | 0.023 | 0.007 | 0.001 | 0.040 | 0.004 | 56.7 | 0.783 |
| 6.8 | 0.003 | 0.077 | 0.003 | 0.009 | 0.206 | 0.018 | 0.022 | 0.007 | 0.001 | 0.046 | 0.004 | 59.2 | 0.831 |
| 7.0 | 0.003 | 0.068 | 0.002 | 0.007 | 0.165 | 0.016 | 0.016 | 0.005 | 0.001 | 0.039 | 0.003 | 57.4 | 0.838 |
| 7.2 | 0.004 | 0.028 | 0.001 | 0.006 | 0.149 | 0.020 | 0.012 | 0.004 | 0.001 | 0.037 | 0.003 | 56.2 | 0.873 |
| 7.4 | 0.004 | 0.013 | 0.000 | 0.006 | 0.158 | 0.027 | 0.011 | 0.004 | 0.001 | 0.040 | 0.003 | 58.9 | 0.971 |
| 7.6 | 0.009 | 0.011 | 0.000 | 0.005 | 0.150 | 0.029 | 0.009 | 0.003 | 0.001 | 0.038 | 0.003 | 65.6 | 1.13 |
| 7.8 | 0.041 | 0.017 | 0.000 | 0.004 | 0.122 | 0.027 | 0.006 | 0.002 | 0.001 | 0.031 | 0.002 | 74.2 | 1.31 |
| 8.0 | 0.071 | 0.025 | 0.001 | 0.003 | 0.089 | 0.021 | 0.004 | 0.002 | 0.001 | 0.022 | 0.002 | 74.9 | 1.33 |
| 8.2 | 0.068 | 0.023 | 0.001 | 0.001 | 0.038 | 0.009 | 0.002 | 0.001 | 0.000 | 0.009 | 0.001 | 58.3 | 1.04 |
| 8.4 | 0.027 | 0.009 | 0.000 | 0.000 | 0.005 | 0.001 | 0.000 | 0.000 | 0.000 | 0.001 | 0.000 | 31.4 | 0.558 |
| 8.6 | 0.002 | 0.001 | 0.000 | 0.000 | 0.000 | 0.000 | 0.000 | 0.000 | 0.000 | 0.000 | 0.000 | 11 | 0.198 |
| 9.0 | 0.001 | 0.000 | 0.000 | 0.001 | 0.002 | 0.000 | 0.000 | 0.000 | 0.001 | 0.000 | 0.000 | 14.8 | 0.363 |
| 9.2 | 0.007 | 0.002 | 0.000 | 0.006 | 0.022 | 0.002 | 0.002 | 0.001 | 0.013 | 0.001 | 0.000 | 42.8 | 1.06 |
| 9.4 | 0.020 | 0.007 | 0.000 | 0.020 | 0.073 | 0.007 | 0.008 | 0.003 | 0.042 | 0.002 | 0.000 | 78.1 | 1.93 |
| 9.6 | 0.020 | 0.007 | 0.000 | 0.025 | 0.092 | 0.011 | 0.010 | 0.004 | 0.051 | 0.002 | 0.000 | 95.4 | 2.37 |
| 9.8 | 0.010 | 0.004 | 0.000 | 0.019 | 0.071 | 0.011 | 0.007 | 0.003 | 0.037 | 0.001 | 0.000 | 89.7 | 2.23 |
| 10.0 | 0.018 | 0.008 | 0.000 | 0.017 | 0.066 | 0.011 | 0.006 | 0.002 | 0.034 | 0.001 | 0.000 | 72.8 | 1.79 |
| 10.2 | 0.017 | 0.007 | 0.000 | 0.009 | 0.034 | 0.006 | 0.004 | 0.001 | 0.017 | 0.000 | 0.000 | 47.2 | 1.14 |
| 10.4 | 0.003 | 0.001 | 0.000 | 0.001 | 0.005 | 0.001 | 0.001 | 0.000 | 0.003 | 0.000 | 0.000 | 20.6 | 0.491 |
| 17.2 | 0.000 | 0.000 | 0.000 | 0.002 | 0.000 | 0.000 | 0.000 | 0.000 | 0.000 | 0.000 | 0.000 | 15.1 | 0.296 |
| 17.4 | 0.000 | 0.000 | 0.000 | 0.030 | 0.000 | 0.001 | 0.002 | 0.001 | 0.000 | 0.000 | 0.000 | 40.5 | 0.795 |
| 17.6 | 0.000 | 0.000 | 0.000 | 0.087 | 0.000 | 0.004 | 0.006 | 0.003 | 0.000 | 0.000 | 0.000 | 59.4 | 1.17 |
| 17.8 | 0.000 | 0.000 | 0.000 | 0.043 | 0.000 | 0.002 | 0.003 | 0.002 | 0.000 | 0.000 | 0.000 | 52.3 | 1.03 |
| 18.0 | 0.000 | 0.000 | 0.000 | 0.011 | 0.000 | 0.000 | 0.001 | 0.001 | 0.000 | 0.000 | 0.000 | 44.9 | 0.879 |
| 18.2 | 0.000 | 0.000 | 0.000 | 0.060 | 0.000 | 0.001 | 0.002 | 0.003 | 0.000 | 0.000 | 0.000 | 61.9 | 1.21 |
| 18.4 | 0.000 | 0.000 | 0.000 | 0.087 | 0.000 | 0.001 | 0.003 | 0.004 | 0.000 | 0.000 | 0.000 | 87.6 | 1.71 |
| 18.6 | 0.000 | 0.000 | 0.000 | 0.078 | 0.000 | 0.001 | 0.004 | 0.003 | 0.000 | 0.000 | 0.000 | 119 | 2.32 |
| 18.8 | 0.000 | 0.000 | 0.000 | 0.164 | 0.000 | 0.002 | 0.010 | 0.006 | 0.000 | 0.000 | 0.000 | 164 | 3.2 |
| 19.0 | 0.000 | 0.000 | 0.000 | 0.175 | 0.001 | 0.003 | 0.011 | 0.006 | 0.000 | 0.001 | 0.000 | 212 | 4.14 |
| 19.2 | 0.000 | 0.000 | 0.000 | 0.246 | 0.001 | 0.006 | 0.015 | 0.007 | 0.000 | 0.005 | 0.002 | 253 | 4.94 |
| 19.4 | 0.000 | 0.000 | 0.000 | 0.252 | 0.002 | 0.006 | 0.014 | 0.006 | 0.000 | 0.008 | 0.003 | 276 | 5.38 |
| 19.6 | 0.000 | 0.000 | 0.000 | 0.221 | 0.002 | 0.006 | 0.010 | 0.004 | 0.001 | 0.009 | 0.004 | 304 | 5.92 |
| 19.8 | 0.000 | 0.000 | 0.000 | 0.312 | 0.005 | 0.009 | 0.011 | 0.005 | 0.001 | 0.021 | 0.008 | 372 | 7.22 |
| 20.0 | 0.000 | 0.000 | 0.000 | 0.436 | 0.009 | 0.010 | 0.011 | 0.005 | 0.001 | 0.043 | 0.015 | 445 | 8.61 |
| 20.2 | 0.000 | 0.000 | 0.000 | 0.427 | 0.010 | 0.012 | 0.008 | 0.004 | 0.001 | 0.046 | 0.016 | 453 | 8.78 |
| 20.4 | 0.000 | 0.000 | 0.000 | 0.364 | 0.008 | 0.014 | 0.006 | 0.003 | 0.001 | 0.038 | 0.013 | 374 | 7.26 |
| 20.6 | 0.000 | 0.000 | 0.000 | 0.194 | 0.004 | 0.008 | 0.003 | 0.001 | 0.001 | 0.019 | 0.007 | 234 | 4.56 |
| 20.8 | 0.000 | 0.000 | 0.000 | 0.034 | 0.001 | 0.002 | 0.000 | 0.000 | 0.000 | 0.003 | 0.001 | 107 | 2.1 |
| 21.0 | 0.000 | 0.000 | 0.000 | 0.011 | 0.000 | 0.000 | 0.000 | 0.000 | 0.002 | 0.001 | 0.000 | 55 | 1.13 |
| 21.2 | 0.000 | 0.000 | 0.000 | 0.058 | 0.002 | 0.001 | 0.001 | 0.000 | 0.011 | 0.002 | 0.000 | 57.6 | 1.23 |
| 21.4 | 0.000 | 0.000 | 0.000 | 0.059 | 0.002 | 0.001 | 0.001 | 0.000 | 0.011 | 0.002 | 0.000 | 54.2 | 1.16 |
| 21.6 | 0.000 | 0.000 | 0.000 | 0.010 | 0.000 | 0.000 | 0.000 | 0.000 | 0.002 | 0.000 | 0.000 | 29.4 | 0.632 |
| 22.0 | 0.000 | 0.000 | 0.000 | 0.000 | 0.000 | 0.000 | 0.000 | 0.000 | 0.000 | 0.000 | 0.000 | 15.5 | 0.356 |
| 22.2 | 0.000 | 0.000 | 0.000 | 0.014 | 0.001 | 0.000 | 0.000 | 0.000 | 0.006 | 0.000 | 0.000 | 52.9 | 1.22 |
| 22.4 | 0.001 | 0.000 | 0.000 | 0.081 | 0.006 | 0.001 | 0.001 | 0.001 | 0.032 | 0.000 | 0.000 | 118 | 2.71 |
| 22.6 | 0.001 | 0.000 | 0.000 | 0.140 | 0.010 | 0.002 | 0.002 | 0.001 | 0.055 | 0.000 | 0.000 | 165 | 3.78 |
| 22.8 | 0.006 | 0.002 | 0.000 | 0.111 | 0.008 | 0.002 | 0.001 | 0.001 | 0.043 | 0.000 | 0.000 | 158 | 3.54 |
| 23.0 | 0.058 | 0.024 | 0.003 | 0.032 | 0.002 | 0.000 | 0.000 | 0.000 | 0.012 | 0.000 | 0.000 | 125 | 2.61 |
| 23.2 | 0.142 | 0.058 | 0.007 | 0.003 | 0.000 | 0.000 | 0.000 | 0.000 | 0.001 | 0.000 | 0.000 | 100 | 1.89 |
| 23.4 | 0.108 | 0.044 | 0.005 | 0.000 | 0.000 | 0.000 | 0.000 | 0.000 | 0.000 | 0.000 | 0.000 | 71.5 | 1.28 |
| 23.6 | 0.023 | 0.009 | 0.001 | 0.000 | 0.000 | 0.000 | 0.000 | 0.000 | 0.000 | 0.000 | 0.000 | 37.2 | 0.656 |
| 23.8 | 0.003 | 0.001 | 0.000 | 0.000 | 0.000 | 0.000 | 0.000 | 0.000 | 0.000 | 0.000 | 0.000 | 21.6 | 0.38 |
| 24.0 | 0.034 | 0.014 | 0.002 | 0.000 | 0.000 | 0.000 | 0.000 | 0.000 | 0.000 | 0.000 | 0.000 | 31.3 | 0.549 |
| 24.2 | 0.090 | 0.036 | 0.004 | 0.000 | 0.000 | 0.000 | 0.000 | 0.000 | 0.000 | 0.000 | 0.000 | 41.7 | 0.732 |
| 24.4 | 0.041 | 0.016 | 0.002 | 0.000 | 0.000 | 0.000 | 0.000 | 0.000 | 0.000 | 0.000 | 0.000 | 31.5 | 0.553 |
| 24.6 | 0.003 | 0.001 | 0.000 | 0.000 | 0.000 | 0.000 | 0.000 | 0.000 | 0.000 | 0.000 | 0.000 | 12.9 | 0.227 |

The peaks at 1.5 keV are below. A peak's place in LAK is the energy that has the same share of the electrons above it.

| Phase | Binding energy (eV) | In LAK (eV) | Height (b/eV per atom) | Made of |
| --- | --- | --- | --- | --- |
| S1 | 0.0 ± <0.1 | 0.0 | 14.9 | P s 52%, P p 24%, O p 12% |
| S1 | 1.8 ± <0.1 | 1.8 | 45.6 | O p 87% |
| S1 | 3.3 ± <0.1 | 3.3 | 52 | O p 71% |
| S1 | 4.5 ± <0.1 | 4.5 | 49.5 | O p 44%, Al s 14%, O s 13%, Al p 11% |
| S1 | 7.9 ± 0.1 | 8.0 | 76.4 | N s 49%, Al s 21%, P p 11%, O p 11% |
| S1 | 9.6 ± 0.1 | 9.7 | 95.4 | P s 47%, O s 24%, N s 13% |
| S1 | 17.6 ± 0.5 | 18.1 | 59.4 | O s 96% |
| S1 | 20.1 ± 0.5 | 20.6 | 460 | O s 95% |
| S1 | 21.3 ± 0.5 | 21.8 | 59.3 | O s 82%, P s 15% |
| S1 | 22.7 ± 0.5 | 23.2 | 168 | O s 67%, P s 26% |
| S1 | 24.2 ± 0.4 | 24.6 | 41.7 | N s 98% |

### AlPO4, a competing phase

In r²SCAN, on a 7×7×3 mesh, the highest filled level is at 1.3171 eV. The settings and the last cycles are below, and then, as a sample of VASP's projections, those of the highest filled band at the first k-point. The atoms are 12 O, 3 Al, 3 P, in that order.

```
ENCUT = 500
ISMEAR = 0
SIGMA = 0.03
METAGGA = R2SCAN
LORBIT = 1
RWIGS = 0.85 1.21 1.1

       N       E                     dE             d eps       ncg     rms          rms(c)
DAV:   8    -0.170976204562E+03   -0.26202E-04   -0.63113E-05  2680   0.341E-02    0.274E-02
DAV:   9    -0.170976197914E+03    0.66481E-05   -0.42819E-06  1888   0.174E-02
   1 F= -.17097620E+03 E0= -.17097620E+03  d E =-.130878E-28

band    48 # energy    1.24868913 # occ.  2.00000000
ion      s     py     pz     px    dxy    dyz    dz2    dxz  x2-y2    tot
    1  0.000  0.030  0.009  0.016  0.000  0.000  0.000  0.000  0.000  0.055
    2  0.000  0.039  0.009  0.007  0.000  0.000  0.000  0.000  0.000  0.055
    3  0.000  0.001  0.009  0.046  0.000  0.000  0.000  0.000  0.000  0.055
    4  0.000  0.030  0.009  0.016  0.000  0.000  0.000  0.000  0.000  0.055
    5  0.000  0.039  0.009  0.007  0.000  0.000  0.000  0.000  0.000  0.055
    6  0.000  0.001  0.009  0.046  0.000  0.000  0.000  0.000  0.000  0.055
    7  0.000  0.004  0.012  0.049  0.000  0.000  0.000  0.000  0.000  0.065
    8  0.000  0.050  0.012  0.003  0.000  0.000  0.000  0.000  0.000  0.065
    9  0.000  0.025  0.012  0.028  0.000  0.000  0.000  0.000  0.000  0.065
   10  0.000  0.004  0.012  0.049  0.000  0.000  0.000  0.000  0.000  0.065
   11  0.000  0.050  0.012  0.003  0.000  0.000  0.000  0.000  0.000  0.065
   12  0.000  0.025  0.012  0.028  0.000  0.000  0.000  0.000  0.000  0.065
   13  0.000  0.001  0.001  0.000  0.000  0.000  0.000  0.000  0.000  0.002
   14  0.000  0.000  0.001  0.001  0.000  0.000  0.000  0.000  0.000  0.002
   15  0.000  0.000  0.001  0.001  0.000  0.000  0.000  0.000  0.000  0.002
   16  0.000  0.000  0.000  0.000  0.000  0.000  0.000  0.000  0.000  0.001
   17  0.000  0.000  0.000  0.000  0.000  0.000  0.000  0.000  0.000  0.001
   18  0.000  0.000  0.000  0.000  0.000  0.000  0.000  0.000  0.000  0.001
tot    0.001  0.299  0.129  0.299  0.001  0.001  0.000  0.001  0.001  0.732
```

In LAK, on a 7×7×3 mesh, the highest filled level is at 1.3395 eV. The settings and the last cycles are below, and then, as a sample of VASP's projections, those of the highest filled band at the first k-point. The atoms are 12 O, 3 Al, 3 P, in that order.

```
ENCUT = 500
ISMEAR = 0
SIGMA = 0.03
METAGGA = LAK
LORBIT = 1
RWIGS = 0.85 1.21 1.1

       N       E                     dE             d eps       ncg     rms          rms(c)
DAV:   6    -0.128902588963E+03   -0.24973E-04   -0.25548E-04  3784   0.116E-01    0.787E-02
DAV:   7    -0.128902580736E+03    0.82272E-05   -0.45251E-05  2688   0.449E-02
   1 F= -.12890258E+03 E0= -.12890258E+03  d E =-.212049E-12

band    48 # energy    1.27206624 # occ.  2.00000000
ion      s     py     pz     px    dxy    dyz    dz2    dxz  x2-y2    tot
    1  0.000  0.030  0.009  0.016  0.000  0.000  0.000  0.000  0.000  0.055
    2  0.000  0.038  0.009  0.007  0.000  0.000  0.000  0.000  0.000  0.055
    3  0.000  0.001  0.009  0.045  0.000  0.000  0.000  0.000  0.000  0.055
    4  0.000  0.030  0.009  0.016  0.000  0.000  0.000  0.000  0.000  0.055
    5  0.000  0.038  0.009  0.007  0.000  0.000  0.000  0.000  0.000  0.055
    6  0.000  0.001  0.009  0.045  0.000  0.000  0.000  0.000  0.000  0.055
    7  0.000  0.004  0.012  0.049  0.000  0.000  0.000  0.000  0.000  0.065
    8  0.000  0.050  0.012  0.003  0.000  0.000  0.000  0.000  0.000  0.065
    9  0.000  0.025  0.012  0.028  0.000  0.000  0.000  0.000  0.000  0.065
   10  0.000  0.004  0.012  0.049  0.000  0.000  0.000  0.000  0.000  0.065
   11  0.000  0.050  0.012  0.003  0.000  0.000  0.000  0.000  0.000  0.065
   12  0.000  0.025  0.012  0.028  0.000  0.000  0.000  0.000  0.000  0.065
   13  0.000  0.001  0.001  0.000  0.000  0.000  0.000  0.000  0.000  0.002
   14  0.000  0.000  0.001  0.001  0.000  0.000  0.000  0.000  0.000  0.002
   15  0.000  0.000  0.001  0.001  0.000  0.000  0.000  0.000  0.000  0.002
   16  0.000  0.000  0.000  0.000  0.000  0.000  0.000  0.000  0.000  0.001
   17  0.000  0.000  0.000  0.000  0.000  0.000  0.000  0.000  0.000  0.001
   18  0.000  0.000  0.000  0.000  0.000  0.000  0.000  0.000  0.000  0.001
tot    0.001  0.298  0.130  0.298  0.001  0.001  0.000  0.001  0.001  0.730
```

The filled states of r²SCAN, per eV and atom, summed from VASP's projections with a Gaussian of standard deviation 0.15 eV, and the two spectra in barns per eV and atom, are below. Rows with next to no filled states are left out.

| Binding energy (eV) | O s | O p | Al s | Al p | Al d | P s | P p | P d | At 1.5 keV | At 6 keV |
| --- | --- | --- | --- | --- | --- | --- | --- | --- | --- | --- |
| -0.4 | 0.000 | 0.003 | 0.000 | 0.000 | 0.000 | 0.000 | 0.000 | 0.000 | 3.91 | 0.0232 |
| -0.2 | 0.000 | 0.070 | 0.000 | 0.000 | 0.001 | 0.000 | 0.000 | 0.000 | 14.5 | 0.087 |
| 0.0 | 0.001 | 0.391 | 0.001 | 0.002 | 0.005 | 0.000 | 0.001 | 0.002 | 33 | 0.204 |
| 0.2 | 0.002 | 0.654 | 0.001 | 0.004 | 0.010 | 0.000 | 0.001 | 0.003 | 51.2 | 0.333 |
| 0.4 | 0.004 | 0.667 | 0.002 | 0.008 | 0.013 | 0.001 | 0.001 | 0.004 | 62.5 | 0.44 |
| 0.6 | 0.006 | 0.732 | 0.004 | 0.013 | 0.017 | 0.001 | 0.002 | 0.005 | 65.8 | 0.508 |
| 0.8 | 0.007 | 0.651 | 0.006 | 0.014 | 0.015 | 0.001 | 0.002 | 0.005 | 56.6 | 0.468 |
| 1.0 | 0.003 | 0.274 | 0.003 | 0.006 | 0.006 | 0.001 | 0.001 | 0.002 | 37.1 | 0.315 |
| 1.2 | 0.001 | 0.079 | 0.000 | 0.001 | 0.001 | 0.000 | 0.000 | 0.005 | 25.6 | 0.198 |
| 1.4 | 0.002 | 0.320 | 0.001 | 0.002 | 0.006 | 0.000 | 0.001 | 0.031 | 32.9 | 0.229 |
| 1.6 | 0.004 | 0.591 | 0.001 | 0.006 | 0.012 | 0.000 | 0.004 | 0.057 | 47.6 | 0.336 |
| 1.8 | 0.006 | 0.581 | 0.002 | 0.009 | 0.012 | 0.001 | 0.005 | 0.055 | 56 | 0.413 |
| 2.0 | 0.006 | 0.562 | 0.002 | 0.010 | 0.013 | 0.001 | 0.005 | 0.052 | 57.5 | 0.443 |
| 2.2 | 0.007 | 0.535 | 0.002 | 0.011 | 0.014 | 0.001 | 0.006 | 0.048 | 55.7 | 0.45 |
| 2.4 | 0.006 | 0.459 | 0.003 | 0.011 | 0.013 | 0.001 | 0.006 | 0.041 | 53.5 | 0.464 |
| 2.6 | 0.008 | 0.411 | 0.004 | 0.011 | 0.010 | 0.001 | 0.006 | 0.036 | 54.7 | 0.517 |
| 2.8 | 0.011 | 0.495 | 0.006 | 0.016 | 0.011 | 0.001 | 0.007 | 0.045 | 58.7 | 0.589 |
| 3.0 | 0.012 | 0.487 | 0.007 | 0.022 | 0.010 | 0.001 | 0.008 | 0.045 | 57.3 | 0.597 |
| 3.2 | 0.011 | 0.350 | 0.006 | 0.017 | 0.006 | 0.001 | 0.007 | 0.033 | 44.6 | 0.481 |
| 3.4 | 0.005 | 0.134 | 0.003 | 0.007 | 0.002 | 0.000 | 0.004 | 0.012 | 25.3 | 0.281 |
| 3.6 | 0.001 | 0.018 | 0.000 | 0.001 | 0.000 | 0.000 | 0.001 | 0.002 | 9.58 | 0.11 |
| 3.8 | 0.000 | 0.001 | 0.000 | 0.000 | 0.000 | 0.000 | 0.000 | 0.000 | 2.28 | 0.0267 |
| 4.6 | 0.000 | 0.002 | 0.000 | 0.000 | 0.000 | 0.000 | 0.001 | 0.000 | 6.09 | 0.0621 |
| 4.8 | 0.002 | 0.036 | 0.000 | 0.003 | 0.002 | 0.000 | 0.011 | 0.001 | 23.5 | 0.241 |
| 5.0 | 0.010 | 0.200 | 0.001 | 0.019 | 0.010 | 0.000 | 0.062 | 0.005 | 58.1 | 0.595 |
| 5.2 | 0.022 | 0.424 | 0.002 | 0.043 | 0.019 | 0.001 | 0.131 | 0.009 | 98 | 1 |
| 5.4 | 0.027 | 0.542 | 0.003 | 0.061 | 0.023 | 0.001 | 0.168 | 0.010 | 119 | 1.23 |
| 5.6 | 0.023 | 0.483 | 0.003 | 0.058 | 0.020 | 0.001 | 0.150 | 0.008 | 109 | 1.15 |
| 5.8 | 0.011 | 0.226 | 0.006 | 0.026 | 0.008 | 0.001 | 0.070 | 0.004 | 80.2 | 0.935 |
| 6.0 | 0.007 | 0.148 | 0.014 | 0.013 | 0.004 | 0.003 | 0.044 | 0.003 | 62.5 | 0.88 |
| 6.2 | 0.008 | 0.174 | 0.023 | 0.013 | 0.004 | 0.005 | 0.050 | 0.004 | 61.4 | 0.993 |
| 6.4 | 0.008 | 0.177 | 0.030 | 0.010 | 0.004 | 0.005 | 0.051 | 0.004 | 62.1 | 1.07 |
| 6.6 | 0.004 | 0.155 | 0.036 | 0.004 | 0.002 | 0.002 | 0.046 | 0.005 | 54.2 | 0.966 |
| 6.8 | 0.002 | 0.101 | 0.027 | 0.001 | 0.001 | 0.001 | 0.030 | 0.003 | 36.5 | 0.663 |
| 7.0 | 0.000 | 0.019 | 0.005 | 0.000 | 0.000 | 0.000 | 0.006 | 0.001 | 16.7 | 0.307 |
| 7.2 | 0.000 | 0.001 | 0.000 | 0.000 | 0.000 | 0.000 | 0.000 | 0.000 | 5.56 | 0.109 |
| 7.6 | 0.003 | 0.007 | 0.000 | 0.001 | 0.001 | 0.004 | 0.000 | 0.000 | 27.6 | 0.694 |
| 7.8 | 0.022 | 0.064 | 0.001 | 0.010 | 0.004 | 0.034 | 0.000 | 0.000 | 65.7 | 1.66 |
| 8.0 | 0.038 | 0.115 | 0.003 | 0.017 | 0.007 | 0.061 | 0.001 | 0.000 | 103 | 2.6 |
| 8.2 | 0.031 | 0.106 | 0.012 | 0.011 | 0.005 | 0.054 | 0.002 | 0.000 | 128 | 3.28 |
| 8.4 | 0.044 | 0.168 | 0.030 | 0.014 | 0.006 | 0.083 | 0.004 | 0.001 | 139 | 3.59 |
| 8.6 | 0.031 | 0.124 | 0.025 | 0.009 | 0.004 | 0.062 | 0.003 | 0.001 | 119 | 3.08 |
| 8.8 | 0.013 | 0.058 | 0.015 | 0.003 | 0.001 | 0.030 | 0.001 | 0.000 | 75.6 | 1.98 |
| 9.0 | 0.006 | 0.028 | 0.008 | 0.001 | 0.000 | 0.015 | 0.000 | 0.000 | 38.6 | 1.02 |
| 9.2 | 0.002 | 0.009 | 0.003 | 0.000 | 0.000 | 0.005 | 0.000 | 0.000 | 16.3 | 0.437 |
| 9.4 | 0.000 | 0.001 | 0.000 | 0.000 | 0.000 | 0.001 | 0.000 | 0.000 | 5.25 | 0.141 |
| 18.0 | 0.001 | 0.000 | 0.000 | 0.000 | 0.000 | 0.000 | 0.000 | 0.000 | 73.6 | 1.41 |
| 18.2 | 0.068 | 0.002 | 0.000 | 0.002 | 0.001 | 0.000 | 0.008 | 0.003 | 315 | 6.02 |
| 18.4 | 0.674 | 0.016 | 0.001 | 0.017 | 0.010 | 0.000 | 0.082 | 0.029 | 760 | 14.5 |
| 18.6 | 1.359 | 0.033 | 0.005 | 0.034 | 0.019 | 0.000 | 0.165 | 0.058 | 1080 | 20.6 |
| 18.8 | 0.889 | 0.020 | 0.020 | 0.015 | 0.009 | 0.001 | 0.106 | 0.037 | 957 | 18.4 |
| 19.0 | 0.449 | 0.010 | 0.021 | 0.003 | 0.002 | 0.001 | 0.052 | 0.018 | 577 | 11.1 |
| 19.2 | 0.093 | 0.002 | 0.005 | 0.000 | 0.000 | 0.000 | 0.011 | 0.004 | 241 | 4.67 |
| 19.4 | 0.004 | 0.000 | 0.000 | 0.000 | 0.000 | 0.000 | 0.000 | 0.000 | 65.5 | 1.27 |
| 20.6 | 0.004 | 0.000 | 0.000 | 0.000 | 0.000 | 0.002 | 0.000 | 0.000 | 75.9 | 1.75 |
| 20.8 | 0.093 | 0.007 | 0.001 | 0.001 | 0.001 | 0.037 | 0.000 | 0.000 | 235 | 5.44 |
| 21.0 | 0.387 | 0.028 | 0.004 | 0.005 | 0.003 | 0.154 | 0.000 | 0.000 | 409 | 9.45 |
| 21.2 | 0.359 | 0.025 | 0.005 | 0.004 | 0.002 | 0.141 | 0.000 | 0.000 | 402 | 9.28 |
| 21.4 | 0.090 | 0.006 | 0.002 | 0.001 | 0.000 | 0.035 | 0.000 | 0.000 | 226 | 5.22 |
| 21.6 | 0.007 | 0.000 | 0.000 | 0.000 | 0.000 | 0.003 | 0.000 | 0.000 | 73.5 | 1.7 |

The peaks at 1.5 keV are below. A peak's place in LAK is the energy that has the same share of the electrons above it.

| Phase | Binding energy (eV) | In LAK (eV) | Height (b/eV per atom) | Made of |
| --- | --- | --- | --- | --- |
| AlPO4 | 0.6 ± <0.1 | 0.6 | 65.8 | O p 82% |
| AlPO4 | 2.9 ± <0.1 | 2.9 | 59.2 | O p 62%, O s 20% |
| AlPO4 | 5.4 ± 0.1 | 5.5 | 119 | P p 39%, O p 31%, O s 21% |
| AlPO4 | 8.4 ± 0.1 | 8.5 | 139 | P s 51%, O s 28%, Al s 11% |
| AlPO4 | 18.6 ± 0.5 | 19.1 | 1080 | O s 95% |
| AlPO4 | 21.1 ± 0.5 | 21.6 | 435 | O s 71%, P s 28% |

### Al2O3, a competing phase

In r²SCAN, on a 8×7×6 mesh, the highest filled level is at 6.6347 eV. The settings and the last cycles are below, and then, as a sample of VASP's projections, those of the highest filled band at the first k-point. The atoms are 6 O, 4 Al, in that order.

```
ENCUT = 500
ISMEAR = 0
SIGMA = 0.03
METAGGA = R2SCAN
LORBIT = 1
RWIGS = 0.85 1.21

       N       E                     dE             d eps       ncg     rms          rms(c)
DAV:   5    -0.963256127573E+02    0.21317E-03   -0.32300E-03 18352   0.421E-01    0.257E-02
DAV:   6    -0.963256122540E+02    0.50328E-06   -0.62762E-05 13768   0.714E-02
   1 F= -.96325612E+02 E0= -.96325612E+02  d E =-.556199E-20

band    24 # energy    6.63474338 # occ.  2.00000000
ion      s     py     pz     px    dxy    dyz    dz2    dxz  x2-y2    tot
    1  0.000  0.000  0.124  0.000  0.000  0.000  0.000  0.000  0.000  0.124
    2  0.000  0.000  0.124  0.000  0.000  0.000  0.000  0.000  0.000  0.124
    3  0.000  0.000  0.124  0.000  0.000  0.000  0.000  0.000  0.000  0.124
    4  0.000  0.000  0.124  0.000  0.000  0.000  0.000  0.000  0.000  0.124
    5  0.000  0.000  0.124  0.000  0.000  0.000  0.000  0.000  0.000  0.124
    6  0.000  0.000  0.124  0.000  0.000  0.000  0.000  0.000  0.000  0.124
    7  0.003  0.000  0.007  0.000  0.000  0.000  0.002  0.000  0.000  0.012
    8  0.003  0.000  0.007  0.000  0.000  0.000  0.002  0.000  0.000  0.012
    9  0.003  0.000  0.007  0.000  0.000  0.000  0.002  0.000  0.000  0.012
   10  0.003  0.000  0.007  0.000  0.000  0.000  0.002  0.000  0.000  0.012
tot    0.012  0.001  0.770  0.001  0.000  0.000  0.009  0.000  0.000  0.793
```

In LAK, on a 8×7×6 mesh, the highest filled level is at 6.7391 eV. The settings and the last cycles are below, and then, as a sample of VASP's projections, those of the highest filled band at the first k-point. The atoms are 6 O, 4 Al, in that order.

```
ENCUT = 500
ISMEAR = 0
SIGMA = 0.03
METAGGA = LAK
LORBIT = 1
RWIGS = 0.85 1.21

       N       E                     dE             d eps       ncg     rms          rms(c)
DAV:   7    -0.727566444733E+02   -0.32435E-04   -0.38351E-05 12944   0.739E-02    0.791E-03
DAV:   8    -0.727566488248E+02   -0.43516E-05   -0.10749E-05 10200   0.251E-02
   1 F= -.72756649E+02 E0= -.72756649E+02  d E =-.269259E-13

band    24 # energy    6.73913830 # occ.  2.00000000
ion      s     py     pz     px    dxy    dyz    dz2    dxz  x2-y2    tot
    1  0.000  0.000  0.123  0.000  0.000  0.000  0.000  0.000  0.000  0.123
    2  0.000  0.000  0.123  0.000  0.000  0.000  0.000  0.000  0.000  0.123
    3  0.000  0.000  0.123  0.000  0.000  0.000  0.000  0.000  0.000  0.123
    4  0.000  0.000  0.124  0.000  0.000  0.000  0.000  0.000  0.000  0.124
    5  0.000  0.000  0.124  0.000  0.000  0.000  0.000  0.000  0.000  0.124
    6  0.000  0.000  0.123  0.000  0.000  0.000  0.000  0.000  0.000  0.123
    7  0.003  0.000  0.007  0.000  0.000  0.000  0.002  0.000  0.000  0.012
    8  0.003  0.000  0.007  0.000  0.000  0.000  0.002  0.000  0.000  0.012
    9  0.003  0.000  0.007  0.000  0.000  0.000  0.002  0.000  0.000  0.012
   10  0.003  0.000  0.007  0.000  0.000  0.000  0.002  0.000  0.000  0.012
tot    0.013  0.001  0.766  0.001  0.000  0.000  0.009  0.000  0.000  0.790
```

The filled states of r²SCAN, per eV and atom, summed from VASP's projections with a Gaussian of standard deviation 0.15 eV, and the two spectra in barns per eV and atom, are below. Rows with next to no filled states are left out.

| Binding energy (eV) | O s | O p | Al s | Al p | Al d | At 1.5 keV | At 6 keV |
| --- | --- | --- | --- | --- | --- | --- | --- |
| -0.2 | 0.000 | 0.016 | 0.000 | 0.000 | 0.000 | 6.09 | 0.0384 |
| 0.0 | 0.000 | 0.134 | 0.001 | 0.004 | 0.005 | 17.9 | 0.114 |
| 0.2 | 0.000 | 0.409 | 0.003 | 0.014 | 0.015 | 34.6 | 0.223 |
| 0.4 | 0.001 | 0.580 | 0.004 | 0.020 | 0.024 | 47.9 | 0.309 |
| 0.6 | 0.001 | 0.589 | 0.003 | 0.021 | 0.028 | 52.9 | 0.34 |
| 0.8 | 0.002 | 0.565 | 0.002 | 0.020 | 0.032 | 52.7 | 0.338 |
| 1.0 | 0.002 | 0.512 | 0.003 | 0.018 | 0.035 | 52.7 | 0.344 |
| 1.2 | 0.002 | 0.568 | 0.004 | 0.025 | 0.046 | 56.1 | 0.377 |
| 1.4 | 0.002 | 0.660 | 0.005 | 0.036 | 0.055 | 59.4 | 0.417 |
| 1.6 | 0.003 | 0.559 | 0.005 | 0.038 | 0.043 | 58.2 | 0.437 |
| 1.8 | 0.003 | 0.468 | 0.007 | 0.037 | 0.035 | 54.7 | 0.453 |
| 2.0 | 0.003 | 0.422 | 0.009 | 0.039 | 0.030 | 53.5 | 0.492 |
| 2.2 | 0.004 | 0.428 | 0.012 | 0.048 | 0.025 | 54.1 | 0.542 |
| 2.4 | 0.004 | 0.406 | 0.014 | 0.050 | 0.021 | 52.4 | 0.564 |
| 2.6 | 0.004 | 0.312 | 0.014 | 0.039 | 0.016 | 47.1 | 0.541 |
| 2.8 | 0.004 | 0.250 | 0.013 | 0.032 | 0.013 | 41 | 0.496 |
| 3.0 | 0.004 | 0.215 | 0.011 | 0.028 | 0.012 | 37 | 0.463 |
| 3.2 | 0.006 | 0.208 | 0.011 | 0.028 | 0.012 | 35.4 | 0.452 |
| 3.4 | 0.006 | 0.199 | 0.010 | 0.029 | 0.012 | 34.8 | 0.446 |
| 3.6 | 0.006 | 0.183 | 0.008 | 0.028 | 0.011 | 35.5 | 0.455 |
| 3.8 | 0.007 | 0.204 | 0.010 | 0.032 | 0.012 | 39.3 | 0.507 |
| 4.0 | 0.008 | 0.259 | 0.014 | 0.043 | 0.016 | 44.1 | 0.57 |
| 4.2 | 0.008 | 0.279 | 0.015 | 0.049 | 0.017 | 44.2 | 0.565 |
| 4.4 | 0.005 | 0.207 | 0.010 | 0.038 | 0.012 | 38.7 | 0.489 |
| 4.6 | 0.004 | 0.167 | 0.008 | 0.034 | 0.010 | 35.2 | 0.459 |
| 4.8 | 0.005 | 0.175 | 0.013 | 0.038 | 0.009 | 39 | 0.559 |
| 5.0 | 0.008 | 0.215 | 0.023 | 0.044 | 0.012 | 46.6 | 0.738 |
| 5.2 | 0.009 | 0.210 | 0.030 | 0.039 | 0.012 | 52 | 0.901 |
| 5.4 | 0.008 | 0.162 | 0.035 | 0.024 | 0.009 | 56.3 | 1.06 |
| 5.6 | 0.008 | 0.186 | 0.048 | 0.026 | 0.010 | 64.8 | 1.3 |
| 5.8 | 0.008 | 0.230 | 0.065 | 0.031 | 0.012 | 75.3 | 1.56 |
| 6.0 | 0.008 | 0.237 | 0.074 | 0.030 | 0.011 | 80 | 1.69 |
| 6.2 | 0.006 | 0.220 | 0.074 | 0.027 | 0.010 | 72.9 | 1.56 |
| 6.4 | 0.003 | 0.143 | 0.051 | 0.016 | 0.006 | 54.6 | 1.19 |
| 6.6 | 0.001 | 0.074 | 0.030 | 0.007 | 0.003 | 33.3 | 0.74 |
| 6.8 | 0.000 | 0.029 | 0.013 | 0.002 | 0.001 | 16.5 | 0.376 |
| 7.0 | 0.000 | 0.007 | 0.003 | 0.000 | 0.000 | 6.37 | 0.148 |
| 7.2 | 0.000 | 0.001 | 0.000 | 0.000 | 0.000 | 1.79 | 0.0424 |
| 16.8 | 0.001 | 0.000 | 0.000 | 0.000 | 0.000 | 31.3 | 0.611 |
| 17.0 | 0.032 | 0.000 | 0.000 | 0.001 | 0.002 | 135 | 2.65 |
| 17.2 | 0.281 | 0.000 | 0.002 | 0.008 | 0.015 | 351 | 6.85 |
| 17.4 | 0.641 | 0.000 | 0.006 | 0.021 | 0.030 | 580 | 11.3 |
| 17.6 | 0.687 | 0.001 | 0.008 | 0.030 | 0.026 | 680 | 13.3 |
| 17.8 | 0.588 | 0.001 | 0.008 | 0.035 | 0.015 | 632 | 12.3 |
| 18.0 | 0.463 | 0.001 | 0.008 | 0.032 | 0.008 | 510 | 9.96 |
| 18.2 | 0.311 | 0.001 | 0.009 | 0.022 | 0.004 | 376 | 7.35 |
| 18.4 | 0.207 | 0.001 | 0.008 | 0.014 | 0.003 | 272 | 5.35 |
| 18.6 | 0.171 | 0.001 | 0.010 | 0.011 | 0.002 | 221 | 4.35 |
| 18.8 | 0.177 | 0.001 | 0.013 | 0.010 | 0.002 | 205 | 4.07 |
| 19.0 | 0.177 | 0.001 | 0.016 | 0.009 | 0.002 | 195 | 3.88 |
| 19.2 | 0.149 | 0.001 | 0.016 | 0.006 | 0.001 | 172 | 3.44 |
| 19.4 | 0.115 | 0.001 | 0.014 | 0.004 | 0.001 | 141 | 2.83 |
| 19.6 | 0.090 | 0.000 | 0.012 | 0.003 | 0.000 | 110 | 2.22 |
| 19.8 | 0.067 | 0.000 | 0.010 | 0.002 | 0.000 | 82.1 | 1.67 |
| 20.0 | 0.046 | 0.000 | 0.008 | 0.001 | 0.000 | 55 | 1.12 |
| 20.2 | 0.020 | 0.000 | 0.004 | 0.000 | 0.000 | 29.7 | 0.606 |
| 20.4 | 0.004 | 0.000 | 0.001 | 0.000 | 0.000 | 11.6 | 0.237 |

The peaks at 1.5 keV are below. A peak's place in LAK is the energy that has the same share of the electrons above it.

| Phase | Binding energy (eV) | In LAK (eV) | Height (b/eV per atom) | Made of |
| --- | --- | --- | --- | --- |
| Al2O3 | 1.4 ± <0.1 | 1.4 | 59.4 | O p 81% |
| Al2O3 | 4.1 ± <0.1 | 4.1 | 45.1 | O p 45%, Al s 20%, O s 19%, Al p 16% |
| Al2O3 | 6.0 ± 0.1 | 5.9 | 80 | Al s 61%, O p 23%, O s 10% |
| Al2O3 | 17.6 ± 0.5 | 18.1 | 680 | O s 99% |

### N2, a competing phase

In r²SCAN, on a 5×5×5 mesh, the highest filled level is at -6.0234 eV. The settings and the last cycles are below, and then, as a sample of VASP's projections, those of the highest filled band at the first k-point. The atoms are 8 N, in that order.

```
ENCUT = 500
ISMEAR = 0
SIGMA = 0.03
METAGGA = R2SCAN
LORBIT = 1
RWIGS = 0.85

       N       E                     dE             d eps       ncg     rms          rms(c)
DAV:   7    -0.736216913234E+02    0.95788E-05   -0.82090E-07   592   0.968E-03    0.598E-04
DAV:   8    -0.736216873986E+02    0.39247E-05   -0.19874E-07   496   0.641E-03
   1 F= -.73621687E+02 E0= -.73621687E+02  d E =-.521660E-30

band    20 # energy   -6.05562694 # occ.  2.00000000
ion      s     py     pz     px    dxy    dyz    dz2    dxz  x2-y2    tot
    1  0.010  0.027  0.029  0.028  0.001  0.000  0.000  0.001  0.000  0.096
    2  0.010  0.027  0.029  0.028  0.001  0.000  0.000  0.001  0.000  0.096
    3  0.010  0.027  0.029  0.028  0.001  0.000  0.000  0.001  0.000  0.096
    4  0.010  0.027  0.029  0.028  0.001  0.000  0.000  0.001  0.000  0.096
    5  0.010  0.027  0.029  0.028  0.001  0.000  0.000  0.001  0.000  0.096
    6  0.010  0.027  0.029  0.028  0.001  0.000  0.000  0.001  0.000  0.096
    7  0.010  0.027  0.029  0.028  0.001  0.000  0.000  0.001  0.000  0.096
    8  0.010  0.027  0.029  0.028  0.001  0.000  0.000  0.001  0.000  0.096
tot    0.078  0.216  0.235  0.227  0.004  0.004  0.000  0.005  0.000  0.769
```

In LAK, on a 5×5×5 mesh, the highest filled level is at -6.1116 eV. The settings and the last cycles are below, and then, as a sample of VASP's projections, those of the highest filled band at the first k-point. The atoms are 8 N, in that order.

```
ENCUT = 500
ISMEAR = 0
SIGMA = 0.03
METAGGA = LAK
LORBIT = 1
RWIGS = 0.85

       N       E                     dE             d eps       ncg     rms          rms(c)
DAV:   8    -0.671892593377E+02    0.21258E-04   -0.10187E-06   600   0.152E-02    0.585E-04
DAV:   9    -0.671892626024E+02   -0.32646E-05   -0.28475E-07   488   0.662E-03
   1 F= -.67189263E+02 E0= -.67189263E+02  d E =-.108210E-15

band    20 # energy   -6.14678152 # occ.  2.00000000
ion      s     py     pz     px    dxy    dyz    dz2    dxz  x2-y2    tot
    1  0.010  0.027  0.029  0.028  0.001  0.000  0.000  0.001  0.000  0.096
    2  0.010  0.027  0.029  0.028  0.001  0.000  0.000  0.001  0.000  0.096
    3  0.010  0.027  0.029  0.028  0.001  0.000  0.000  0.001  0.000  0.096
    4  0.010  0.027  0.029  0.028  0.001  0.000  0.000  0.001  0.000  0.096
    5  0.010  0.027  0.029  0.028  0.001  0.000  0.000  0.001  0.000  0.096
    6  0.010  0.027  0.029  0.028  0.001  0.000  0.000  0.001  0.000  0.096
    7  0.010  0.027  0.029  0.028  0.001  0.000  0.000  0.001  0.000  0.096
    8  0.010  0.027  0.029  0.028  0.001  0.000  0.000  0.001  0.000  0.096
tot    0.076  0.217  0.235  0.228  0.004  0.004  0.000  0.005  0.000  0.769
```

The filled states of r²SCAN, per eV and atom, summed from VASP's projections with a Gaussian of standard deviation 0.15 eV, and the two spectra in barns per eV and atom, are below. Rows with next to no filled states are left out.

| Binding energy (eV) | N s | N p | N d | At 1.5 keV | At 6 keV |
| --- | --- | --- | --- | --- | --- |
| -0.4 | 0.001 | 0.010 | 0.000 | 15.9 | 0.211 |
| -0.2 | 0.025 | 0.230 | 0.005 | 51.7 | 0.687 |
| 0.0 | 0.113 | 1.057 | 0.021 | 96.9 | 1.28 |
| 0.2 | 0.127 | 1.256 | 0.027 | 107 | 1.41 |
| 0.4 | 0.054 | 0.587 | 0.013 | 73.8 | 0.958 |
| 0.6 | 0.014 | 0.184 | 0.005 | 34.9 | 0.437 |
| 0.8 | 0.004 | 0.068 | 0.002 | 18.3 | 0.18 |
| 1.0 | 0.002 | 0.259 | 0.010 | 27.3 | 0.171 |
| 1.2 | 0.005 | 1.303 | 0.051 | 53.5 | 0.312 |
| 1.4 | 0.013 | 1.947 | 0.076 | 75.8 | 0.469 |
| 1.6 | 0.024 | 1.815 | 0.069 | 76.1 | 0.507 |
| 1.8 | 0.016 | 1.105 | 0.041 | 53.3 | 0.373 |
| 2.0 | 0.003 | 0.212 | 0.008 | 24.3 | 0.174 |
| 2.2 | 0.000 | 0.009 | 0.000 | 6.77 | 0.0484 |
| 3.2 | 0.000 | 0.000 | 0.000 | 28.8 | 0.506 |
| 3.4 | 0.028 | 0.009 | 0.000 | 142 | 2.5 |
| 3.6 | 0.397 | 0.132 | 0.003 | 389 | 6.84 |
| 3.8 | 1.228 | 0.410 | 0.011 | 588 | 10.3 |
| 4.0 | 0.751 | 0.252 | 0.007 | 490 | 8.62 |
| 4.2 | 0.085 | 0.029 | 0.001 | 224 | 3.94 |
| 4.4 | 0.002 | 0.001 | 0.000 | 55.9 | 0.983 |
| 18.6 | 0.002 | 0.001 | 0.000 | 85.3 | 1.5 |
| 18.8 | 0.124 | 0.051 | 0.006 | 345 | 6.04 |
| 19.0 | 1.164 | 0.479 | 0.057 | 754 | 13.2 |
| 19.2 | 1.889 | 0.776 | 0.092 | 893 | 15.7 |
| 19.4 | 0.531 | 0.218 | 0.026 | 573 | 10.1 |
| 19.6 | 0.026 | 0.011 | 0.001 | 199 | 3.49 |

The peaks at 1.5 keV are below. A peak's place in LAK is the energy that has the same share of the electrons above it.

| Phase | Binding energy (eV) | In LAK (eV) | Height (b/eV per atom) | Made of |
| --- | --- | --- | --- | --- |
| N2 | 0.1 ± <0.1 | 0.1 | 109 | N s 65%, N p 35% |
| N2 | 1.5 ± <0.1 | 1.5 | 79.2 | N p 85%, N s 15% |
| N2 | 3.8 ± 0.2 | 4.0 | 588 | N s 98% |
| N2 | 19.2 ± 0.4 | 19.6 | 893 | N s 98% |

### P3N5, a competing phase

In r²SCAN, on a 6×6×4 mesh, the highest filled level is at 5.0003 eV. The settings and the last cycles are below, and then, as a sample of VASP's projections, those of the highest filled band at the first k-point. The atoms are 10 N, 6 P, in that order.

```
ENCUT = 500
ISMEAR = 0
SIGMA = 0.03
METAGGA = R2SCAN
LORBIT = 1
RWIGS = 0.85 1.1

       N       E                     dE             d eps       ncg     rms          rms(c)
DAV:   7    -0.152477237142E+03    0.29178E-04   -0.21002E-04 11164   0.124E-01    0.338E-02
DAV:   8    -0.152477228487E+03    0.86545E-05   -0.32429E-05  5812   0.515E-02
   1 F= -.15247723E+03 E0= -.15247723E+03  d E =-.145004E-12

band    40 # energy    5.00034177 # occ.  2.00000000
ion      s     py     pz     px    dxy    dyz    dz2    dxz  x2-y2    tot
    1  0.000  0.032  0.003  0.001  0.000  0.000  0.000  0.000  0.000  0.036
    2  0.001  0.015  0.009  0.043  0.000  0.000  0.000  0.000  0.000  0.068
    3  0.000  0.032  0.003  0.001  0.000  0.000  0.000  0.000  0.000  0.036
    4  0.000  0.032  0.003  0.001  0.000  0.000  0.000  0.000  0.000  0.036
    5  0.001  0.015  0.009  0.043  0.000  0.000  0.000  0.000  0.000  0.068
    6  0.001  0.015  0.009  0.043  0.000  0.000  0.000  0.000  0.000  0.068
    7  0.000  0.004  0.062  0.051  0.000  0.000  0.000  0.000  0.000  0.118
    8  0.000  0.032  0.003  0.001  0.000  0.000  0.000  0.000  0.000  0.036
    9  0.001  0.015  0.009  0.043  0.000  0.000  0.000  0.000  0.000  0.068
   10  0.000  0.004  0.062  0.051  0.000  0.000  0.000  0.000  0.000  0.118
   11  0.000  0.000  0.000  0.000  0.004  0.003  0.000  0.000  0.000  0.008
   12  0.000  0.000  0.000  0.001  0.001  0.002  0.000  0.000  0.000  0.004
   13  0.000  0.000  0.000  0.001  0.001  0.002  0.000  0.000  0.000  0.004
   14  0.000  0.000  0.000  0.001  0.001  0.002  0.000  0.000  0.000  0.004
   15  0.000  0.000  0.000  0.001  0.001  0.002  0.000  0.000  0.000  0.004
   16  0.000  0.000  0.000  0.000  0.004  0.003  0.000  0.000  0.000  0.008
tot    0.004  0.198  0.173  0.281  0.012  0.012  0.000  0.000  0.002  0.682
```

In LAK, on a 6×6×4 mesh, the highest filled level is at 5.0413 eV. The settings and the last cycles are below, and then, as a sample of VASP's projections, those of the highest filled band at the first k-point. The atoms are 10 N, 6 P, in that order.

```
ENCUT = 500
ISMEAR = 0
SIGMA = 0.03
METAGGA = LAK
LORBIT = 1
RWIGS = 0.85 1.1

       N       E                     dE             d eps       ncg     rms          rms(c)
DAV:   7    -0.112859631873E+03   -0.13263E-04   -0.19093E-04  9868   0.114E-01    0.165E-02
DAV:   8    -0.112859627115E+03    0.47580E-05   -0.34966E-05  6996   0.551E-02
   1 F= -.11285963E+03 E0= -.11285963E+03  d E =-.734748E-11

band    40 # energy    5.04126555 # occ.  1.99999999
ion      s     py     pz     px    dxy    dyz    dz2    dxz  x2-y2    tot
    1  0.000  0.031  0.003  0.001  0.000  0.000  0.000  0.000  0.000  0.036
    2  0.001  0.015  0.009  0.043  0.000  0.000  0.000  0.000  0.000  0.068
    3  0.000  0.031  0.003  0.001  0.000  0.000  0.000  0.000  0.000  0.036
    4  0.000  0.031  0.003  0.001  0.000  0.000  0.000  0.000  0.000  0.036
    5  0.001  0.015  0.009  0.043  0.000  0.000  0.000  0.000  0.000  0.068
    6  0.001  0.015  0.009  0.043  0.000  0.000  0.000  0.000  0.000  0.068
    7  0.000  0.005  0.062  0.051  0.000  0.000  0.000  0.000  0.000  0.117
    8  0.000  0.031  0.003  0.001  0.000  0.000  0.000  0.000  0.000  0.036
    9  0.001  0.015  0.009  0.043  0.000  0.000  0.000  0.000  0.000  0.068
   10  0.000  0.005  0.062  0.051  0.000  0.000  0.000  0.000  0.000  0.117
   11  0.000  0.000  0.000  0.000  0.004  0.003  0.000  0.000  0.000  0.008
   12  0.000  0.000  0.000  0.001  0.001  0.002  0.000  0.000  0.000  0.004
   13  0.000  0.000  0.000  0.001  0.001  0.002  0.000  0.000  0.000  0.004
   14  0.000  0.000  0.000  0.001  0.001  0.002  0.000  0.000  0.000  0.004
   15  0.000  0.000  0.000  0.001  0.001  0.002  0.000  0.000  0.000  0.004
   16  0.000  0.000  0.000  0.000  0.004  0.003  0.000  0.000  0.000  0.008
tot    0.004  0.197  0.173  0.279  0.012  0.012  0.000  0.000  0.002  0.680
```

The filled states of r²SCAN, per eV and atom, summed from VASP's projections with a Gaussian of standard deviation 0.15 eV, and the two spectra in barns per eV and atom, are below. Rows with next to no filled states are left out.

| Binding energy (eV) | N s | N p | P s | P p | P d | At 1.5 keV | At 6 keV |
| --- | --- | --- | --- | --- | --- | --- | --- |
| -0.2 | 0.000 | 0.002 | 0.000 | 0.000 | 0.000 | 0.497 | 0.00402 |
| 0.0 | 0.000 | 0.014 | 0.000 | 0.000 | 0.001 | 1.91 | 0.0163 |
| 0.2 | 0.001 | 0.068 | 0.000 | 0.001 | 0.003 | 5.02 | 0.0446 |
| 0.4 | 0.002 | 0.167 | 0.001 | 0.003 | 0.009 | 9.35 | 0.0856 |
| 0.6 | 0.003 | 0.236 | 0.001 | 0.004 | 0.016 | 13.1 | 0.123 |
| 0.8 | 0.003 | 0.250 | 0.001 | 0.005 | 0.021 | 15.1 | 0.144 |
| 1.0 | 0.003 | 0.258 | 0.001 | 0.006 | 0.025 | 15.9 | 0.154 |
| 1.2 | 0.003 | 0.222 | 0.001 | 0.005 | 0.024 | 16.7 | 0.171 |
| 1.4 | 0.005 | 0.239 | 0.002 | 0.007 | 0.029 | 18.9 | 0.205 |
| 1.6 | 0.007 | 0.294 | 0.002 | 0.009 | 0.039 | 21.8 | 0.243 |
| 1.8 | 0.008 | 0.294 | 0.002 | 0.010 | 0.042 | 23.7 | 0.267 |
| 2.0 | 0.009 | 0.306 | 0.002 | 0.011 | 0.046 | 24.4 | 0.278 |
| 2.2 | 0.008 | 0.280 | 0.002 | 0.011 | 0.044 | 24.7 | 0.284 |
| 2.4 | 0.009 | 0.272 | 0.002 | 0.013 | 0.045 | 25.5 | 0.297 |
| 2.6 | 0.011 | 0.299 | 0.002 | 0.015 | 0.051 | 26.7 | 0.32 |
| 2.8 | 0.011 | 0.259 | 0.003 | 0.015 | 0.044 | 27.4 | 0.346 |
| 3.0 | 0.014 | 0.235 | 0.004 | 0.015 | 0.040 | 27.5 | 0.365 |
| 3.2 | 0.013 | 0.202 | 0.003 | 0.015 | 0.035 | 26.3 | 0.356 |
| 3.4 | 0.012 | 0.177 | 0.002 | 0.015 | 0.032 | 24.9 | 0.334 |
| 3.6 | 0.013 | 0.180 | 0.002 | 0.016 | 0.033 | 24.8 | 0.327 |
| 3.8 | 0.013 | 0.172 | 0.002 | 0.017 | 0.032 | 25.9 | 0.342 |
| 4.0 | 0.016 | 0.188 | 0.002 | 0.021 | 0.035 | 27.6 | 0.368 |
| 4.2 | 0.016 | 0.174 | 0.002 | 0.022 | 0.032 | 28.2 | 0.382 |
| 4.4 | 0.018 | 0.162 | 0.002 | 0.022 | 0.030 | 25 | 0.345 |
| 4.6 | 0.011 | 0.092 | 0.002 | 0.012 | 0.018 | 16.7 | 0.235 |
| 4.8 | 0.002 | 0.016 | 0.000 | 0.002 | 0.003 | 7.42 | 0.106 |
| 5.0 | 0.000 | 0.001 | 0.000 | 0.000 | 0.000 | 2.02 | 0.0292 |
| 5.6 | 0.000 | 0.003 | 0.000 | 0.002 | 0.000 | 5.38 | 0.0524 |
| 5.8 | 0.001 | 0.039 | 0.000 | 0.023 | 0.004 | 17 | 0.169 |
| 6.0 | 0.003 | 0.144 | 0.001 | 0.086 | 0.014 | 34.4 | 0.348 |
| 6.2 | 0.006 | 0.210 | 0.003 | 0.126 | 0.021 | 47.5 | 0.497 |
| 6.4 | 0.006 | 0.181 | 0.004 | 0.109 | 0.018 | 51.5 | 0.567 |
| 6.6 | 0.006 | 0.165 | 0.005 | 0.100 | 0.016 | 51.9 | 0.612 |
| 6.8 | 0.007 | 0.170 | 0.007 | 0.105 | 0.016 | 53.2 | 0.666 |
| 7.0 | 0.008 | 0.168 | 0.008 | 0.104 | 0.016 | 54.1 | 0.698 |
| 7.2 | 0.007 | 0.162 | 0.008 | 0.100 | 0.015 | 53.2 | 0.691 |
| 7.4 | 0.007 | 0.168 | 0.008 | 0.105 | 0.015 | 48.8 | 0.633 |
| 7.6 | 0.006 | 0.125 | 0.006 | 0.078 | 0.011 | 38.6 | 0.504 |
| 7.8 | 0.004 | 0.058 | 0.003 | 0.036 | 0.005 | 26.9 | 0.356 |
| 8.0 | 0.002 | 0.038 | 0.002 | 0.026 | 0.003 | 23.7 | 0.307 |
| 8.2 | 0.003 | 0.086 | 0.004 | 0.063 | 0.007 | 32 | 0.401 |
| 8.4 | 0.005 | 0.137 | 0.006 | 0.100 | 0.011 | 43.4 | 0.542 |
| 8.6 | 0.006 | 0.148 | 0.007 | 0.110 | 0.010 | 48 | 0.611 |
| 8.8 | 0.005 | 0.119 | 0.007 | 0.089 | 0.008 | 45 | 0.605 |
| 9.0 | 0.004 | 0.082 | 0.007 | 0.061 | 0.005 | 42.5 | 0.637 |
| 9.2 | 0.007 | 0.096 | 0.013 | 0.070 | 0.006 | 45.7 | 0.772 |
| 9.4 | 0.010 | 0.100 | 0.019 | 0.070 | 0.007 | 49.4 | 0.91 |
| 9.6 | 0.010 | 0.073 | 0.018 | 0.049 | 0.006 | 49.3 | 0.967 |
| 9.8 | 0.012 | 0.076 | 0.021 | 0.050 | 0.006 | 47.5 | 0.97 |
| 10.0 | 0.011 | 0.063 | 0.018 | 0.041 | 0.005 | 44.1 | 0.922 |
| 10.2 | 0.010 | 0.048 | 0.015 | 0.030 | 0.004 | 42 | 0.897 |
| 10.4 | 0.013 | 0.057 | 0.020 | 0.035 | 0.005 | 44.6 | 0.976 |
| 10.6 | 0.015 | 0.062 | 0.024 | 0.039 | 0.006 | 47.5 | 1.06 |
| 10.8 | 0.014 | 0.048 | 0.023 | 0.028 | 0.005 | 46.4 | 1.07 |
| 11.0 | 0.012 | 0.040 | 0.022 | 0.023 | 0.004 | 44.3 | 1.05 |
| 11.2 | 0.012 | 0.038 | 0.023 | 0.021 | 0.004 | 44.7 | 1.09 |
| 11.4 | 0.014 | 0.041 | 0.027 | 0.022 | 0.004 | 47.8 | 1.19 |
| 11.6 | 0.014 | 0.041 | 0.029 | 0.021 | 0.004 | 53.1 | 1.34 |
| 11.8 | 0.017 | 0.048 | 0.036 | 0.024 | 0.004 | 59.1 | 1.51 |
| 12.0 | 0.018 | 0.049 | 0.038 | 0.025 | 0.004 | 63.4 | 1.63 |
| 12.2 | 0.017 | 0.045 | 0.039 | 0.021 | 0.004 | 65.8 | 1.72 |
| 12.4 | 0.019 | 0.048 | 0.045 | 0.021 | 0.004 | 65.8 | 1.74 |
| 12.6 | 0.015 | 0.040 | 0.039 | 0.016 | 0.003 | 61.8 | 1.66 |
| 12.8 | 0.013 | 0.033 | 0.036 | 0.012 | 0.003 | 57.4 | 1.56 |
| 13.0 | 0.013 | 0.033 | 0.038 | 0.012 | 0.003 | 55.7 | 1.53 |
| 13.2 | 0.013 | 0.034 | 0.039 | 0.011 | 0.003 | 53.5 | 1.49 |
| 13.4 | 0.010 | 0.027 | 0.033 | 0.008 | 0.002 | 47.7 | 1.34 |
| 13.6 | 0.007 | 0.022 | 0.029 | 0.005 | 0.001 | 39.9 | 1.14 |
| 13.8 | 0.006 | 0.018 | 0.025 | 0.004 | 0.001 | 30.3 | 0.876 |
| 14.0 | 0.003 | 0.009 | 0.013 | 0.002 | 0.001 | 19 | 0.554 |
| 14.2 | 0.001 | 0.003 | 0.005 | 0.000 | 0.000 | 9.46 | 0.28 |
| 14.4 | 0.000 | 0.002 | 0.003 | 0.000 | 0.000 | 3.99 | 0.12 |
| 14.6 | 0.000 | 0.000 | 0.000 | 0.000 | 0.000 | 1.39 | 0.0424 |
| 15.8 | 0.001 | 0.000 | 0.000 | 0.000 | 0.000 | 19.7 | 0.337 |
| 16.0 | 0.033 | 0.001 | 0.000 | 0.009 | 0.002 | 74.7 | 1.28 |
| 16.2 | 0.207 | 0.004 | 0.003 | 0.058 | 0.014 | 170 | 2.93 |
| 16.4 | 0.359 | 0.007 | 0.007 | 0.102 | 0.024 | 251 | 4.34 |
| 16.6 | 0.314 | 0.008 | 0.010 | 0.086 | 0.021 | 273 | 4.76 |
| 16.8 | 0.308 | 0.007 | 0.012 | 0.081 | 0.020 | 248 | 4.39 |
| 17.0 | 0.221 | 0.005 | 0.012 | 0.057 | 0.014 | 194 | 3.52 |
| 17.2 | 0.112 | 0.004 | 0.015 | 0.028 | 0.007 | 137 | 2.6 |
| 17.4 | 0.082 | 0.005 | 0.020 | 0.018 | 0.004 | 106 | 2.14 |
| 17.6 | 0.085 | 0.005 | 0.027 | 0.017 | 0.004 | 100 | 2.15 |
| 17.8 | 0.080 | 0.006 | 0.030 | 0.015 | 0.004 | 108 | 2.41 |
| 18.0 | 0.098 | 0.007 | 0.044 | 0.016 | 0.005 | 125 | 2.84 |
| 18.2 | 0.113 | 0.009 | 0.054 | 0.017 | 0.005 | 136 | 3.16 |
| 18.4 | 0.102 | 0.009 | 0.052 | 0.014 | 0.004 | 133 | 3.11 |
| 18.6 | 0.085 | 0.008 | 0.046 | 0.011 | 0.003 | 118 | 2.8 |
| 18.8 | 0.069 | 0.006 | 0.040 | 0.007 | 0.003 | 103 | 2.47 |
| 19.0 | 0.057 | 0.005 | 0.035 | 0.005 | 0.002 | 98.2 | 2.38 |
| 19.2 | 0.072 | 0.006 | 0.045 | 0.006 | 0.002 | 108 | 2.62 |
| 19.4 | 0.096 | 0.007 | 0.060 | 0.007 | 0.003 | 113 | 2.75 |
| 19.6 | 0.073 | 0.005 | 0.045 | 0.005 | 0.002 | 88.7 | 2.17 |
| 19.8 | 0.019 | 0.001 | 0.012 | 0.001 | 0.000 | 45.9 | 1.12 |
| 20.0 | 0.001 | 0.000 | 0.001 | 0.000 | 0.000 | 16.1 | 0.392 |
| 20.2 | 0.001 | 0.000 | 0.000 | 0.000 | 0.000 | 12.7 | 0.307 |
| 20.4 | 0.011 | 0.001 | 0.006 | 0.001 | 0.000 | 38.5 | 0.929 |
| 20.6 | 0.060 | 0.004 | 0.035 | 0.006 | 0.001 | 91.8 | 2.22 |
| 20.8 | 0.123 | 0.007 | 0.074 | 0.011 | 0.002 | 147 | 3.55 |
| 21.0 | 0.133 | 0.007 | 0.081 | 0.011 | 0.002 | 167 | 4.06 |
| 21.2 | 0.109 | 0.004 | 0.069 | 0.007 | 0.001 | 145 | 3.53 |
| 21.4 | 0.065 | 0.002 | 0.042 | 0.004 | 0.001 | 96.9 | 2.38 |
| 21.6 | 0.023 | 0.001 | 0.015 | 0.001 | 0.000 | 48.5 | 1.19 |
| 21.8 | 0.003 | 0.000 | 0.002 | 0.000 | 0.000 | 17 | 0.42 |

The peaks at 1.5 keV are below. A peak's place in LAK is the energy that has the same share of the electrons above it.

| Phase | Binding energy (eV) | In LAK (eV) | Height (b/eV per atom) | Made of |
| --- | --- | --- | --- | --- |
| P3N5 | 2.9 ± <0.1 | 2.9 | 27.6 | N p 37%, N s 34%, P p 18%, P s 12% |
| P3N5 | 4.1 ± <0.1 | 4.1 | 28.2 | N s 42%, N p 26%, P p 24% |
| P3N5 | 7.0 ± 0.1 | 7.1 | 54.1 | P p 62%, P s 15%, N p 13% |
| P3N5 | 8.6 ± 0.1 | 8.7 | 48 | P p 65%, P s 15%, N p 11% |
| P3N5 | 9.5 ± 0.1 | 9.6 | 49.7 | P p 39%, P s 39%, N s 15% |
| P3N5 | 10.6 ± 0.2 | 10.8 | 47.5 | P s 50%, P p 23%, N s 22% |
| P3N5 | 12.3 ± 0.2 | 12.5 | 66.2 | P s 67%, N s 20%, P p 10% |
| P3N5 | 16.6 ± 0.4 | 17.0 | 273 | N s 86%, P p 10% |
| P3N5 | 18.3 ± 0.4 | 18.7 | 137 | N s 57%, P s 40% |
| P3N5 | 19.3 ± 0.4 | 19.7 | 113 | N s 52%, P s 46% |
| P3N5 | 21.0 ± 0.4 | 21.4 | 167 | N s 52%, P s 46% |

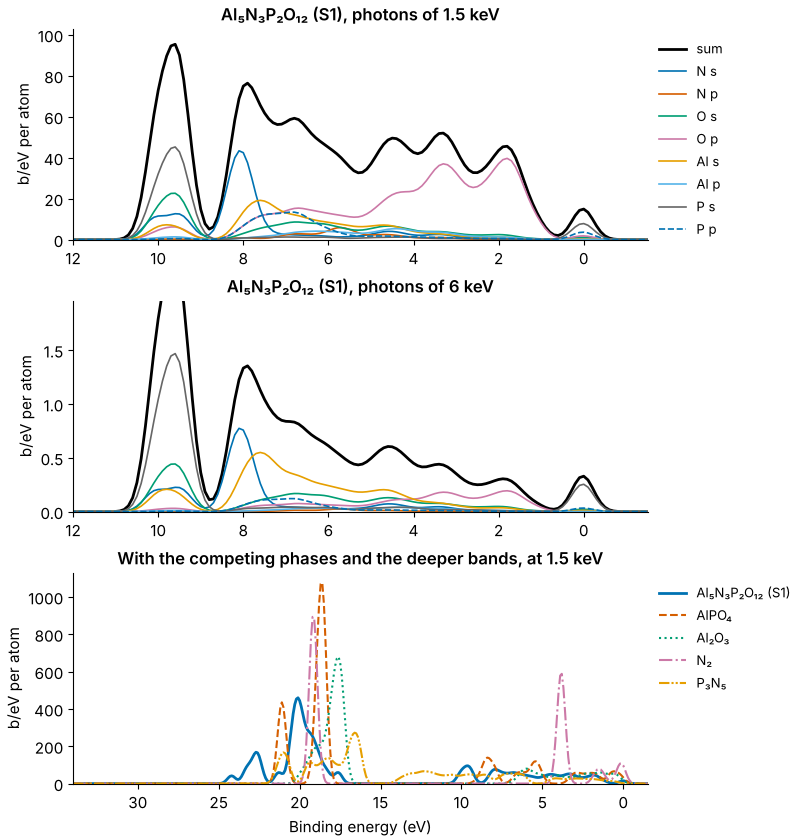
The valence photoemission of Al5N3P2O12 (S1) in r²SCAN without spin–orbit coupling, by orbital at two photon energies, and beside its competing phases. Each crystal's energies are counted from its own valence top, or Fermi level if it has no gap, and lines are drawn 0.6 eV wide. The first two panels are scaled to the upper band, so a deeper peak may run off them.

### Wall times

Each is the whole time from the start to the converged result. Like runs can differ several times over from one machine to another.

```
VASP, r²SCAN, valence states, Al5N3P2O12 (S1), 44 atoms, 500 eV, 4×3×3 k-points: 7.9 min on 16 virtual CPU cores (AMD EPYC)
VASP, LAK, valence states, Al5N3P2O12 (S1), 44 atoms, 500 eV, 4×3×3 k-points: 6.1 min on 16 virtual CPU cores (AMD EPYC)
VASP, r²SCAN, valence states, AlPO4, 18 atoms, 500 eV, 7×7×3 k-points: 1.4 min on 16 virtual CPU cores (AMD EPYC)
VASP, LAK, valence states, AlPO4, 18 atoms, 500 eV, 7×7×3 k-points: 1.3 min on 16 virtual CPU cores (AMD EPYC)
VASP, r²SCAN, valence states, Al2O3, 10 atoms, 500 eV, 8×7×6 k-points: 1.2 min on 16 virtual CPU cores (AMD EPYC)
VASP, LAK, valence states, Al2O3, 10 atoms, 500 eV, 8×7×6 k-points: 1.4 min on 16 virtual CPU cores (AMD EPYC)
VASP, r²SCAN, valence states, N2, 8 atoms, 500 eV, 5×5×5 k-points: 0.30 min on 16 virtual CPU cores (AMD EPYC)
VASP, LAK, valence states, N2, 8 atoms, 500 eV, 5×5×5 k-points: 0.35 min on 16 virtual CPU cores (AMD EPYC)
VASP, r²SCAN, valence states, P3N5, 16 atoms, 500 eV, 6×6×4 k-points: 1.6 min on 16 virtual CPU cores (Intel(R) Xeon(R) Processor)
VASP, LAK, valence states, P3N5, 16 atoms, 500 eV, 6×6×4 k-points: 1.8 min on 16 virtual CPU cores (AMD EPYC)
```

## X-ray absorption at the K edges of Al5N3P2O12, polymorph S1

At a K edge an X-ray lifts a 1s electron into the empty states that have p character at the same atom. The edge's place follows the atom's charge, and its shape the neighbours' arrangement, so it is a fingerprint of the site that needs no long-range order. An electron-loss spectrum at small angles has the same shape.

The hole pulls those states down, so it is put in. For each absorbing site a supercell is converged in r²SCAN at a cutoff of 450 eV, with the atoms held and one electron taken from that atom's 1s shell. With that density held, many more bands are found on a mesh at least as fine, and VASP sums the dipole transitions into the imaginary permittivity ε₂. It prints that multiplied by the factor CH_AMPLIFICATION, and the cross-section is σ = ωε₂V/c, with V the supercell's volume.

A transition's energy is the cost of making the hole, plus the empty level's own energy, which in a metal is counted from the Fermi level. That holds a constant of the absorber's PAW file, so only differences between crystals have meaning. The absorbing atom can have a fuller PAW file than the others, with its hole or without, so one supercell's energy and count of electrons can differ from one absorbing element to the next. The holes are made on sites that are picked to differ in the ground state's core levels and in neighbours, and each stands for the sites that are most like it in both. Quadrupole transitions, spin–orbit coupling, vibrations, multiplets and the hole's lifetime are left out.

Polymorph S1 has the space group P1 and 44 atoms in its cell.

For reference, AlPO4, Al2O3, N2 and P3N5 are relaxed in the same way and put through the same calculation. They made up the lowest mixture of competing phases at 0 K in the learned potential of the structure search. DFT may favour another mixture, so a sample that split could hold other phases, with other spectra.

### Al5N3P2O12, polymorph S1

Within 0.02 Å its space group is P1, and its cell of 44 atoms has these vectors in Å, which fix x, y and z: a₁ = (7.4170, -0.0040, 0.0069); a₂ = (2.7817, 8.4855, 0.0045); a₃ = (2.8499, 0.6658, 8.7644). Each atom's number in VASP's tables for this cell (a supercell has its own), its site and its fractional coordinates are:

(This output is printed above, under “Field gradients at the nuclei of Al5N3P2O12, polymorph S1”.)

(This table is printed above, under “NMR shieldings of Al5N3P2O12, polymorph S1”.)

Its holes are made in a supercell of 88 atoms, in which a hole's images lie at least 9.7 Å away. The electron leaves the cell, whose charge a uniform background cancels.

With this electronic permittivity, from r²SCAN for independent particles, the images' energy is 0.756 eV.

```
  frequency dependent      REAL DIELECTRIC FUNCTION (independent particle, no local field effects) density-density
     E(ev)        X           Y           Z
  ------------------------------------------------
    0.000000    2.574535    2.622100    2.550312
```

Only the diagonal is shown and used.

A hole in N2's 1s shell, on a 2×2×2 mesh. The hole pulls an empty level down to the valence top or below it, and the gap, which is negative if an empty level of one spin lies under a filled one of the other, goes from 3.56 to 0.05 eV. Electrons flow into that level, and the charge may spread. The settings with the hole are below, and then the last cycles without it and with it.

(This output is printed above, under “Core-level photoemission of Al5N3P2O12, polymorph S1”.)

The transitions use 848 bands on a 3×3×2 mesh, and are amplified 6000 times. These are VASP's rows round the strongest, with the energy in eV on its own scale and ε₂ along xx, yy and zz, cut of the off-diagonal columns, which aren't used:

```
    386.488731700630      0.087559695839      0.094508819858      0.227850774736
    386.510294317537      0.397952364398      0.398800351731      1.180620607358
    386.531856934444      1.459068225895      1.414451503532      4.616829408738
    386.553419551351      3.979671933870      3.812392068139     12.933933544569
    386.574982168258      7.726534475349      7.437511413547     25.387353607345
    386.596544785165     10.501889162774     10.595626132978     34.766933995114
    386.618107402072     10.043734121158     12.437952510238     33.888762295042
    386.639670018979      7.130153579591     15.972761338593     25.900880374285
    386.661232635886      4.550008206415     24.357244573197     20.160224106968
    386.682795252793      3.448470479583     33.320754812931     19.086839745466
    386.704357869700      2.848085572017     33.760421870853     17.361966390318
    386.725920486607      1.924613049433     23.957008678428     12.024784390442
    386.747483103514      0.934914405566     11.759083692614      5.872124638214
```

In the strongest row the mean of xx, yy and zz is 18.8, so before any further broadening σ = 386.6 eV × (18.8/6000) × 1103 Å³/(ħc = 1973.3 eV Å) = 67.7 Mb, as 1 Å² is 100 Mb. The table's scale differs from the bands' by a constant, and on theirs that row is at 1.89 eV.

With the PAW file's arbitrary constant, the hole changes the energy by (-906.651) − (-824.293) = -82.358 eV, and the lowest empty level is at 1.877 eV. So on the scale with that constant, which isn't the photon's energy, the transitions begin at -80.481 eV. This site stands for N2, N5.

A hole in N4's 1s shell, on a 2×2×2 mesh. The hole pulls an empty level down to the valence top or below it, and the gap, which is negative if an empty level of one spin lies under a filled one of the other, goes from 3.56 to 0.07 eV. Electrons flow into that level, and the charge may spread. The settings with the hole are below, and then the last cycles without it and with it.

(This output is printed above, under “Core-level photoemission of Al5N3P2O12, polymorph S1”.)

The transitions use 848 bands on a 3×3×2 mesh, and are amplified 6000 times. These are VASP's rows round the strongest, with the energy in eV on its own scale and ε₂ along xx, yy and zz, cut of the off-diagonal columns, which aren't used:

```
    386.598975607302      1.374679684118      0.155783882304      0.040792901966
    386.620470592414      3.378167165503      0.386444246283      0.128826015315
    386.641965577526      8.853866930658      1.020319678579      0.558964837096
    386.663460562638     20.906286616965      2.413428328793      2.463895609910
    386.684955547749     37.579192404238      4.326963920918      8.771093518352
    386.706450532861     48.143935047701      5.502151226964     23.117904073843
    386.727945517973     43.308753769567      4.868128323277     43.512205293769
    386.749440503085     27.486129281832      2.982088269150     57.486430329645
    386.770935488197     12.529383377048      1.263359113674     52.868886301278
    386.792430473309      4.236811809740      0.370177142970     33.713598622117
    386.813925458421      1.108890164275      0.075076657380     14.879320965900
    386.835420443533      0.231958002290      0.010558698085      4.541153129053
    386.856915428645      0.038649035397      0.001033836296      0.958043164705
```

In the strongest row the mean of xx, yy and zz is 30.6, so before any further broadening σ = 386.7 eV × (30.6/6000) × 1103 Å³/(ħc = 1973.3 eV Å) = 110 Mb, as 1 Å² is 100 Mb. The table's scale differs from the bands' by a constant, and on theirs that row is at 2.00 eV.

With the PAW file's arbitrary constant, the hole changes the energy by (-906.460) − (-824.293) = -82.166 eV, and the lowest empty level is at 1.984 eV. So on the scale with that constant, which isn't the photon's energy, the transitions begin at -80.182 eV. This site stands for N3, N4.

A hole in N6's 1s shell, on a 2×2×2 mesh. The hole pulls an empty level down to the valence top or below it, and the gap, which is negative if an empty level of one spin lies under a filled one of the other, goes from 3.56 to 0.07 eV. Electrons flow into that level, and the charge may spread. The settings with the hole are below, and then the last cycles without it and with it.

(This output is printed above, under “Core-level photoemission of Al5N3P2O12, polymorph S1”.)

The transitions use 848 bands on a 3×3×2 mesh, and are amplified 6000 times. These are VASP's rows round the strongest, with the energy in eV on its own scale and ε₂ along xx, yy and zz, cut of the off-diagonal columns, which aren't used:

```
    386.461272534043      0.005993208862      0.028366401527      0.012806251661
    386.482785848105      0.025338545421      0.195926829910      0.082905991044
    386.504299162167      0.107387865151      1.093814474188      0.451005539434
    386.525812476229      0.394995667824      4.459014418656      1.823679507757
    386.547325790291      1.096935796784     12.779239396506      5.214510063848
    386.568839104353      2.164936168355     25.447944785270     10.377701693123
    386.590352418415      2.978034995723     35.090919594495     14.308476641896
    386.611865732477      2.839084963196     33.473106002636     13.649104433916
    386.633379046539      1.874535705341     22.081126185715      9.004583542662
    386.654892360601      0.879501831159     10.072132469101      4.109923805212
    386.676405674663      0.492862466459      3.177050787301      1.316462721379
    386.697918988725      1.419320130028      0.695403490797      0.409755929916
    386.719432302787      5.732010710574      0.115874487151      0.577684972743
```

In the strongest row the mean of xx, yy and zz is 17.5, so before any further broadening σ = 386.6 eV × (17.5/6000) × 1103 Å³/(ħc = 1973.3 eV Å) = 62.9 Mb, as 1 Å² is 100 Mb. The table's scale differs from the bands' by a constant, and on theirs that row is at 1.86 eV.

With the PAW file's arbitrary constant, the hole changes the energy by (-906.304) − (-824.294) = -82.009 eV, and the lowest empty level is at 1.869 eV. So on the scale with that constant, which isn't the photon's energy, the transitions begin at -80.140 eV. This site stands for N1, N6.

A hole in O4's 1s shell, on a 2×2×2 mesh. The settings with the hole are below, and then the last cycles without it and with it.

(This output is printed above, under “Core-level photoemission of Al5N3P2O12, polymorph S1”.)

The transitions use 848 bands on a 3×3×2 mesh, and are amplified 10000 times. These are VASP's rows round the strongest, with the energy in eV on its own scale and ε₂ along xx, yy and zz, cut of the off-diagonal columns, which aren't used:

```
    522.601567235066      0.187766462182      0.020086193484      0.037863213595
    522.623289884721      0.219390374831      0.056287069312      0.077781374600
    522.645012534375      0.247165667215      0.143258429905      0.166393544872
    522.666735184030      0.362728439205      0.320216271288      0.356906576480
    522.688457833685      0.697761908107      0.620824813593      0.703199649714
    522.710180483340      1.191302849745      0.991049644867      1.146681597490
    522.731903132995      1.518044586908      1.238866985054      1.457817579196
    522.753625782649      1.448709203861      1.222814695207      1.474896291909
    522.775348432304      1.182210256341      1.079627361372      1.367047150089
    522.797071081959      1.066999387544      1.048174293841      1.397594455413
    522.818793731614      1.143877632596      1.125822590222      1.522039121610
    522.840516381269      1.202848508989      1.158795172829      1.535020485811
    522.862239030924      1.131811631389      1.154858851441      1.450596716391
```

In the strongest row the mean of xx, yy and zz is 1.4, so before any further broadening σ = 522.7 eV × (1.4/10000) × 1103 Å³/(ħc = 1973.3 eV Å) = 4.11 Mb, as 1 Å² is 100 Mb. The table's scale differs from the bands' by a constant, and on theirs that row is at 8.03 eV.

With the PAW file's arbitrary constant, the hole changes the energy by (-951.910) − (-824.212) = -127.698 eV, and the lowest empty level is at 5.779 eV. So on the scale with that constant, which isn't the photon's energy, the transitions begin at -121.919 eV. This site stands for O4.

A hole in O6's 1s shell, on a 2×2×2 mesh. The settings with the hole are below, and then the last cycles without it and with it.

(This output is printed above, under “Core-level photoemission of Al5N3P2O12, polymorph S1”.)

The transitions use 848 bands on a 3×3×2 mesh, and are amplified 10000 times. These are VASP's rows round the strongest, with the energy in eV on its own scale and ε₂ along xx, yy and zz, cut of the off-diagonal columns, which aren't used:

```
    523.395353234460      0.550222917863      0.680948000975      0.525031074037
    523.417087984282      0.713987625186      0.666031343426      0.472024608783
    523.438822734103      1.243536033706      0.835782622972      0.519221605966
    523.460557483925      2.024028701621      1.270594792159      0.632914442993
    523.482292233746      2.804692692846      1.859833570116      0.726769396332
    523.504026983568      3.400270891966      2.388654434603      0.752688296715
    523.525761733389      3.710253344943      2.676973133383      0.725942780671
    523.547496483211      3.531214638966      2.557439557247      0.646615517533
    523.569231233033      2.736260309100      1.986763189308      0.496250906129
    523.590965982854      1.663376353523      1.251138205116      0.328252516717
    523.612700732676      0.849875221098      0.739017224567      0.239098656127
    523.634435482497      0.478776099607      0.550080224099      0.246067054768
    523.656170232319      0.384923223355      0.516028476509      0.274156369911
```

In the strongest row the mean of xx, yy and zz is 2.37, so before any further broadening σ = 523.5 eV × (2.37/10000) × 1103 Å³/(ħc = 1973.3 eV Å) = 6.94 Mb, as 1 Å² is 100 Mb. The table's scale differs from the bands' by a constant, and on theirs that row is at 8.82 eV.

With the PAW file's arbitrary constant, the hole changes the energy by (-952.467) − (-824.225) = -128.242 eV, and the lowest empty level is at 5.831 eV. So on the scale with that constant, which isn't the photon's energy, the transitions begin at -122.411 eV. This site stands for O1, O3, O5, O6, O10, O12, O14, O19, O21, O22, O24.

A hole in O7's 1s shell, on a 2×2×2 mesh. The settings with the hole are below, and then the last cycles without it and with it.

(This output is printed above, under “Core-level photoemission of Al5N3P2O12, polymorph S1”.)

The transitions use 848 bands on a 3×3×2 mesh, and are amplified 10000 times. These are VASP's rows round the strongest, with the energy in eV on its own scale and ε₂ along xx, yy and zz, cut of the off-diagonal columns, which aren't used:

```
    520.852658489212      0.001596534554      0.007681469633      0.000327771145
    520.874166175947      0.009581993123      0.045763539736      0.001940535063
    520.895673862681      0.041005448846      0.193697098703      0.008155336307
    520.917181549415      0.126543253451      0.587546687169      0.024468878507
    520.938689236149      0.286217421381      1.293705637685      0.052747102559
    520.960196922883      0.484394295420      2.104724312761      0.082240078038
    520.981704609617      0.626204717544      2.583852105999      0.093341810507
    521.003212296352      0.625897760648      2.438274676435      0.077590857250
    521.024719983086      0.482595354611      1.783834549879      0.047727114573
    521.046227669820      0.285353222881      1.018513071411      0.023415411995
    521.067735356554      0.138401996202      0.501042082245      0.015611517240
    521.089243043288      0.084711991416      0.343775197314      0.026493806743
    521.110750730022      0.099728102636      0.430669696525      0.051405680397
```

In the strongest row the mean of xx, yy and zz is 1.1, so before any further broadening σ = 521.0 eV × (1.1/10000) × 1103 Å³/(ħc = 1973.3 eV Å) = 3.21 Mb, as 1 Å² is 100 Mb. The table's scale differs from the bands' by a constant, and on theirs that row is at 6.28 eV.

With the PAW file's arbitrary constant, the hole changes the energy by (-953.204) − (-824.206) = -128.997 eV, and the lowest empty level is at 5.346 eV. So on the scale with that constant, which isn't the photon's energy, the transitions begin at -123.651 eV. This site stands for O7, O18.

A hole in O8's 1s shell, on a 2×2×2 mesh. The settings with the hole are below, and then the last cycles without it and with it.

(This output is printed above, under “Core-level photoemission of Al5N3P2O12, polymorph S1”.)

The transitions use 848 bands on a 3×3×2 mesh, and are amplified 10000 times. These are VASP's rows round the strongest, with the energy in eV on its own scale and ε₂ along xx, yy and zz, cut of the off-diagonal columns, which aren't used:

```
    520.956977851049      0.004878516262      0.003988459457      0.007877163956
    520.978412463794      0.003420500220      0.014647612025      0.011918312405
    520.999847076539      0.012582832570      0.077798647970      0.056831478881
    521.021281689284      0.049912187774      0.305851037142      0.224405063745
    521.042716302029      0.142700397871      0.855595604869      0.632360830608
    521.064150914774      0.288466854885      1.697254443662      1.262077179500
    521.085585527519      0.411192375640      2.381603542275      1.779534280821
    521.107020140265      0.412437163082      2.358008122924      1.768507427402
    521.128454753010      0.290538374669      1.643370601587      1.236024327684
    521.149889365755      0.143589501416      0.804654329244      0.606341601142
    521.171323978500      0.050429052340      0.277908406540      0.208622149614
    521.192758591245      0.016185569274      0.076063787921      0.051400470544
    521.214193203990      0.016792953899      0.046310852492      0.013205491409
```

In the strongest row the mean of xx, yy and zz is 1.52, so before any further broadening σ = 521.1 eV × (1.52/10000) × 1103 Å³/(ħc = 1973.3 eV Å) = 4.44 Mb, as 1 Å² is 100 Mb. The table's scale differs from the bands' by a constant, and on theirs that row is at 6.38 eV.

With the PAW file's arbitrary constant, the hole changes the energy by (-952.406) − (-824.192) = -128.214 eV, and the lowest empty level is at 5.763 eV. So on the scale with that constant, which isn't the photon's energy, the transitions begin at -122.450 eV. This site stands for O8.

A hole in O15's 1s shell, on a 2×2×2 mesh. The settings with the hole are below, and then the last cycles without it and with it.

(This output is printed above, under “Core-level photoemission of Al5N3P2O12, polymorph S1”.)

The transitions use 848 bands on a 3×3×2 mesh, and are amplified 10000 times. These are VASP's rows round the strongest, with the energy in eV on its own scale and ε₂ along xx, yy and zz, cut of the off-diagonal columns, which aren't used:

```
    523.010563214406      0.844292470376      0.090329559717      3.093067388748
    523.031965648164      0.783321830401      0.109450696667      3.148594281571
    523.053368081922      0.795051115276      0.192112987613      3.129583864054
    523.074770515680      0.852906078312      0.408356391338      3.052196527129
    523.096172949438      1.004508071771      0.798449644939      2.811653766005
    523.117575383196      1.301018691383      1.230019717397      2.397909424266
    523.138977816954      1.693515846111      1.416354549044      1.856631273651
    523.160380250712      2.005586071554      1.235959870028      1.257865040162
    523.181782684470      2.004807139466      0.912586807257      0.748727810570
    523.203185118228      1.627412421666      0.722894006912      0.447026716441
    523.224587551986      1.116772297974      0.685227739960      0.320041055782
    523.245989985744      0.774817988626      0.647755761166      0.256523305420
    523.267392419502      0.722098492231      0.532713273459      0.198248702068
```

In the strongest row the mean of xx, yy and zz is 1.66, so before any further broadening σ = 523.1 eV × (1.66/10000) × 1103 Å³/(ħc = 1973.3 eV Å) = 4.84 Mb, as 1 Å² is 100 Mb. The table's scale differs from the bands' by a constant, and on theirs that row is at 8.44 eV.

With the PAW file's arbitrary constant, the hole changes the energy by (-952.824) − (-824.195) = -128.629 eV, and the lowest empty level is at 5.626 eV. So on the scale with that constant, which isn't the photon's energy, the transitions begin at -123.003 eV. This site stands for O2, O15, O20.

A hole in O16's 1s shell, on a 2×2×2 mesh. The settings with the hole are below, and then the last cycles without it and with it.

(This output is printed above, under “Core-level photoemission of Al5N3P2O12, polymorph S1”.)

The transitions use 848 bands on a 3×3×2 mesh, and are amplified 10000 times. These are VASP's rows round the strongest, with the energy in eV on its own scale and ε₂ along xx, yy and zz, cut of the off-diagonal columns, which aren't used:

```
    523.000736971279      0.171673406714      0.077966924782      0.049508855439
    523.022189652989      0.195732720875      0.063260355362      0.031872704692
    523.043642334698      0.427591756807      0.118415182992      0.040631199376
    523.065095016408      0.921115280720      0.255734455043      0.071973241532
    523.086547698117      1.540250437054      0.437908213533      0.110610111715
    523.108000379827      1.978670891080      0.571810843067      0.132485588690
    523.129453061537      1.994017127591      0.572761331663      0.124086782089
    523.150905743246      1.607092365896      0.442005899758      0.094463168035
    523.172358424956      1.057950229887      0.263803770943      0.065046010245
    523.193811106665      0.595538879112      0.124382107698      0.051057971765
    523.215263788375      0.315915423195      0.050215766187      0.053849378926
    523.236716470085      0.177446368346      0.020883236121      0.068090003527
    523.258169151794      0.111373837454      0.011097539065      0.086280071879
```

In the strongest row the mean of xx, yy and zz is 0.897, so before any further broadening σ = 523.1 eV × (0.897/10000) × 1103 Å³/(ħc = 1973.3 eV Å) = 2.62 Mb, as 1 Å² is 100 Mb. The table's scale differs from the bands' by a constant, and on theirs that row is at 8.43 eV.

With the PAW file's arbitrary constant, the hole changes the energy by (-953.006) − (-824.191) = -128.816 eV, and the lowest empty level is at 5.718 eV. So on the scale with that constant, which isn't the photon's energy, the transitions begin at -123.097 eV. This site stands for O9, O11, O13, O16.

A hole in O17's 1s shell, on a 2×2×2 mesh. The settings with the hole are below, and then the last cycles without it and with it.

(This output is printed above, under “Core-level photoemission of Al5N3P2O12, polymorph S1”.)

The transitions use 848 bands on a 3×3×2 mesh, and are amplified 10000 times. These are VASP's rows round the strongest, with the energy in eV on its own scale and ε₂ along xx, yy and zz, cut of the off-diagonal columns, which aren't used:

```
    523.437615403318      0.226170213196      0.185558921050      0.246493055337
    523.458964357103      0.307450983478      0.265465375480      0.324727105212
    523.480313310888      0.472962330443      0.404632323758      0.511243205492
    523.501662264674      0.652227189978      0.546697917005      0.756732111774
    523.523011218459      0.781533504906      0.650411326931      1.003902934739
    523.544360172245      0.835959235864      0.716641382942      1.178795420528
    523.565709126030      0.824943016377      0.741127607723      1.196681348321
    523.587058079816      0.787159900426      0.712230564176      1.066555413517
    523.608407033601      0.737050140583      0.653877657881      0.899911553104
    523.629755987386      0.641794167834      0.614899987254      0.768464061427
    523.651104941172      0.509852105185      0.633242449598      0.657553971858
    523.672453894957      0.420178735438      0.723009034424      0.551622550295
    523.693802848743      0.407750533302      0.839723518808      0.462083530143
```

In the strongest row the mean of xx, yy and zz is 0.921, so before any further broadening σ = 523.6 eV × (0.921/10000) × 1103 Å³/(ħc = 1973.3 eV Å) = 2.7 Mb, as 1 Å² is 100 Mb. The table's scale differs from the bands' by a constant, and on theirs that row is at 8.86 eV.

With the PAW file's arbitrary constant, the hole changes the energy by (-953.431) − (-824.192) = -129.240 eV, and the lowest empty level is at 5.469 eV. So on the scale with that constant, which isn't the photon's energy, the transitions begin at -123.771 eV. This site stands for O17.

A hole in O23's 1s shell, on a 2×2×2 mesh. The settings with the hole are below, and then the last cycles without it and with it.

(This output is printed above, under “Core-level photoemission of Al5N3P2O12, polymorph S1”.)

The transitions use 848 bands on a 3×3×2 mesh, and are amplified 10000 times. These are VASP's rows round the strongest, with the energy in eV on its own scale and ε₂ along xx, yy and zz, cut of the off-diagonal columns, which aren't used:

```
    522.253201895560      0.139863964851      0.018237561781      0.295460453213
    522.274318044457      0.258938542885      0.033684031669      0.566780568208
    522.295434193354      0.378090031751      0.051024839471      0.872883175554
    522.316550342251      0.475935217849      0.069786378807      1.192114985268
    522.337666491148      0.567482876136      0.091160786818      1.571601872980
    522.358782640045      0.651666409571      0.109659800839      1.975719886162
    522.379898788942      0.672222073509      0.112564110305      2.179949938873
    522.401014937839      0.575186035692      0.093193815793      1.958603830566
    522.422131086736      0.387010765475      0.060218876422      1.366757922017
    522.443247235633      0.198028239879      0.029695684553      0.718701128610
    522.464363384530      0.075297882412      0.010965463525      0.278783960909
    522.485479533427      0.020916471530      0.002984481406      0.078542770115
    522.506595682324      0.004191998792      0.000623763906      0.015894190984
```

In the strongest row the mean of xx, yy and zz is 0.988, so before any further broadening σ = 522.4 eV × (0.988/10000) × 1103 Å³/(ħc = 1973.3 eV Å) = 2.89 Mb, as 1 Å² is 100 Mb. The table's scale differs from the bands' by a constant, and on theirs that row is at 7.68 eV.

With the PAW file's arbitrary constant, the hole changes the energy by (-954.416) − (-824.192) = -130.224 eV, and the lowest empty level is at 5.122 eV. So on the scale with that constant, which isn't the photon's energy, the transitions begin at -125.102 eV. This site stands for O23.

A hole in Al2's 1s shell, on a 2×2×2 mesh. The settings with the hole are below, and then the last cycles without it and with it.

```
ENCUT = 450
LREAL = Auto
NBANDS = 242
ISMEAR = 0
SIGMA = 0.03
NELECT = 456.0
METAGGA = R2SCAN
ICORELEVEL = 2
CLNT = 3
CLN = 1
CLL = 0
CLZ = 1

       N       E                     dE             d eps       ncg     rms          rms(c)
DAV:   7    -0.824123373957E+03   -0.25328E-03   -0.23904E-04  2688   0.528E-02    0.572E-02
DAV:   8    -0.824123425254E+03   -0.51297E-04   -0.19000E-04  2480   0.457E-02
   1 F= -.82412343E+03 E0= -.82412343E+03  d E =-.865685E-14
the core state eigenenergies are
  61-  1s  -1526.3997

       N       E                     dE             d eps       ncg     rms          rms(c)
DAV:   4    -0.121224043498E+04   -0.42846E-03   -0.97830E-05  2416   0.445E-02    0.387E-01
DAV:   5    -0.121224044202E+04   -0.70371E-05   -0.59844E-05  2632   0.148E-02
   1 F= -.12122404E+04 E0= -.12122404E+04  d E =-.719329-112
```

The transitions use 848 bands on a 3×3×2 mesh, and are amplified 90000 times. These are VASP's rows round the strongest, with the energy in eV on its own scale and ε₂ along xx, yy and zz, cut of the off-diagonal columns, which aren't used:

```
   1519.812867069568      0.141765316332      0.087851708512      0.039573032080
   1519.848365650244      0.086427945622      0.102197185870      0.023611110707
   1519.883864230919      0.263009069442      0.377920022394      0.072349151728
   1519.919362811595      0.454826112445      0.696783675653      0.118632214263
   1519.954861392271      0.418262871152      0.808876537691      0.096232556266
   1519.990359972947      0.429516112261      1.225409547389      0.099470465845
   1520.025858553623      0.511970214151      1.655757989301      0.125596337802
   1520.061357134299      0.415667038510      1.301193551688      0.100566634290
   1520.096855714974      0.225265765089      0.641576784849      0.055851147795
   1520.132354295650      0.101169156961      0.231549441690      0.044145821949
   1520.167852876326      0.175308938238      0.295638776536      0.177983594363
   1520.203351457002      0.388237963058      0.712591090490      0.511550392475
   1520.238850037677      0.466971147384      0.996079897426      0.792195561918
```

In the strongest row the mean of xx, yy and zz is 0.764, so before any further broadening σ = 1520.0 eV × (0.764/90000) × 1103 Å³/(ħc = 1973.3 eV Å) = 0.722 Mb, as 1 Å² is 100 Mb. The table's scale differs from the bands' by a constant, and on theirs that row is at 8.48 eV.

With the PAW file's arbitrary constant, the hole changes the energy by (-1212.240) − (-824.123) = -388.117 eV, and the lowest empty level is at 5.612 eV. So on the scale with that constant, which isn't the photon's energy, the transitions begin at -382.505 eV. This site stands for Al1, Al2, Al3, Al5, Al10.

A hole in Al4's 1s shell, on a 2×2×2 mesh. The settings with the hole are below, and then the last cycles without it and with it.

```
ENCUT = 450
LREAL = Auto
NBANDS = 242
ISMEAR = 0
SIGMA = 0.03
NELECT = 456.0
METAGGA = R2SCAN
ICORELEVEL = 2
CLNT = 3
CLN = 1
CLL = 0
CLZ = 1

       N       E                     dE             d eps       ncg     rms          rms(c)
DAV:   8    -0.824130208148E+03   -0.83572E-04   -0.90081E-04  3736   0.973E-02    0.349E-02
DAV:   9    -0.824130234168E+03   -0.26021E-04   -0.11768E-04  2296   0.357E-02
   1 F= -.82413023E+03 E0= -.82413023E+03  d E =-.277744E-17
the core state eigenenergies are
  61-  1s  -1526.2317

       N       E                     dE             d eps       ncg     rms          rms(c)
DAV:  33    -0.121243854566E+04   -0.28064E-03   -0.28490E-03  4600   0.958E-02    0.509E-01
DAV:  34    -0.121243850205E+04    0.43610E-04   -0.79158E-04  2560   0.598E-02
   1 F= -.12124385E+04 E0= -.12124385E+04  d E =-.155251E-12
```

The transitions use 848 bands on a 3×3×2 mesh, and are amplified 90000 times. These are VASP's rows round the strongest, with the energy in eV on its own scale and ε₂ along xx, yy and zz, cut of the off-diagonal columns, which aren't used:

```
   1519.405379023506      0.573458402729      0.365004637912      1.023550214449
   1519.440850055799      0.772466544620      0.460261103531      1.330352711762
   1519.476321088092      0.717226935581      0.396537298406      1.179183433142
   1519.511792120385      0.446432719002      0.229320724369      0.680751125607
   1519.547263152678      0.536636047914      0.236398886996      0.719803886592
   1519.582734184971      1.253776616578      0.525894613857      1.643478185333
   1519.618205217264      1.447337896968      0.604978067727      1.878517323645
   1519.653676249557      0.854233638676      0.375525284962      1.031287705762
   1519.689147281850      0.532382349575      0.263008282119      0.547960774298
   1519.724618314142      0.510644556800      0.262104525607      0.505144932596
   1519.760089346435      0.557535967846      0.302859557623      0.532675865572
   1519.795560378728      0.422547074884      0.241800587610      0.378365395655
   1519.831031411021      0.216154077387      0.109881047912      0.178788074324
```

In the strongest row the mean of xx, yy and zz is 1.31, so before any further broadening σ = 1519.6 eV × (1.31/90000) × 1103 Å³/(ħc = 1973.3 eV Å) = 1.24 Mb, as 1 Å² is 100 Mb. The table's scale differs from the bands' by a constant, and on theirs that row is at 8.08 eV.

With the PAW file's arbitrary constant, the hole changes the energy by (-1212.439) − (-824.130) = -388.308 eV, and the lowest empty level is at 5.511 eV. So on the scale with that constant, which isn't the photon's energy, the transitions begin at -382.797 eV. This site stands for Al4, Al6, Al7.

The K edge of Al5 gave nothing, since the electrons didn't settle.

A hole in Al8's 1s shell, on a 2×2×2 mesh. The settings with the hole are below, and then the last cycles without it and with it.

```
ENCUT = 450
LREAL = Auto
NBANDS = 242
ISMEAR = 0
SIGMA = 0.03
NELECT = 456.0
METAGGA = R2SCAN
ICORELEVEL = 2
CLNT = 3
CLN = 1
CLL = 0
CLZ = 1

       N       E                     dE             d eps       ncg     rms          rms(c)
DAV:   7    -0.824129992228E+03   -0.88818E-03   -0.56077E-04  4200   0.832E-02    0.664E-02
DAV:   8    -0.824129915397E+03    0.76831E-04   -0.41958E-04  3288   0.757E-02
   1 F= -.82412992E+03 E0= -.82412992E+03  d E =-.184579E-31
the core state eigenenergies are
  61-  1s  -1526.7962

       N       E                     dE             d eps       ncg     rms          rms(c)
DAV:  33    -0.121186224841E+04    0.29492E-03   -0.59372E-04  3800   0.874E-02    0.743E-01
DAV:  34    -0.121186221430E+04    0.34116E-04   -0.34552E-04  2640   0.597E-02
   1 F= -.12118622E+04 E0= -.12118622E+04  d E =-.179406E-30
```

The transitions use 848 bands on a 3×3×2 mesh, and are amplified 90000 times. These are VASP's rows round the strongest, with the energy in eV on its own scale and ε₂ along xx, yy and zz, cut of the off-diagonal columns, which aren't used:

```
   1519.040816335304      0.000027039391      0.000224337868      0.000018408326
   1519.076348714941      0.001206481296      0.009207582659      0.000751110950
   1519.111881094579      0.021351692785      0.143303863436      0.011667341437
   1519.147413474216      0.161928772813      0.881634629661      0.072694079668
   1519.182945853853      0.617973816069      2.415733010235      0.214715464899
   1519.218478233491      1.465816445894      3.921456016944      0.430754929367
   1519.254010613128      2.229487940516      4.762812273867      0.655110822653
   1519.289542992765      1.995195259587      3.470250423966      0.542365032924
   1519.325075372403      1.641731562770      1.163148204844      0.239403432376
   1519.360607752040      2.209353571762      0.245559860078      0.231126595328
   1519.396140131677      3.068385827622      0.280379119315      0.544120564162
   1519.431672511315      3.802851754282      0.451843876457      0.929198673330
   1519.467204890952      3.165569479259      0.401264464675      0.876729676979
```

In the strongest row the mean of xx, yy and zz is 2.55, so before any further broadening σ = 1519.3 eV × (2.55/90000) × 1103 Å³/(ħc = 1973.3 eV Å) = 2.41 Mb, as 1 Å² is 100 Mb. The table's scale differs from the bands' by a constant, and on theirs that row is at 7.71 eV.

With the PAW file's arbitrary constant, the hole changes the energy by (-1211.862) − (-824.130) = -387.732 eV, and the lowest empty level is at 5.282 eV. So on the scale with that constant, which isn't the photon's energy, the transitions begin at -382.450 eV. This site stands for Al8, Al9.

A hole in P1's 1s shell, on a 2×2×2 mesh. The settings with the hole are below, and then the last cycles without it and with it.

```
ENCUT = 450
LREAL = Auto
NBANDS = 238
ISMEAR = 0
SIGMA = 0.03
METAGGA = R2SCAN
ICORELEVEL = 2
CLNT = 4
CLN = 1
CLL = 0
CLZ = 1
NELECT = 448.0

       N       E                     dE             d eps       ncg     rms          rms(c)
DAV:   7    -0.824081454550E+03    0.40645E-04   -0.93893E-04  4064   0.768E-02    0.502E-02
DAV:   8    -0.824081411649E+03    0.42901E-04   -0.15512E-04  2336   0.511E-02
   1 F= -.82408141E+03 E0= -.82408141E+03  d E =-.698351E-24
the core state eigenenergies are
  81-  1s  -2105.7029  2s   -174.7831  2p   -125.0241

       N       E                     dE             d eps       ncg     rms          rms(c)
DAV:  13    -0.755116278826E+03    0.14727E-03   -0.49556E-04  3776   0.685E-02    0.411E-02
DAV:  14    -0.755116247922E+03    0.30904E-04   -0.20673E-04  2616   0.606E-02
   1 F= -.75511625E+03 E0= -.75511625E+03  d E =-.251368E-13
```

The transitions use 848 bands on a 3×3×2 mesh, and are amplified 200000 times. These are VASP's rows round the strongest, with the energy in eV on its own scale and ε₂ along xx, yy and zz, cut of the off-diagonal columns, which aren't used:

```
   2087.720126532837      0.000675822285      0.079335652583      0.001585564117
   2087.742901931393      0.005919696951      0.694701031565      0.013881882496
   2087.765677329950      0.034251914946      4.018323980080      0.080284088507
   2087.788452728506      0.130914918367     15.353590555692      0.306709852839
   2087.811228127062      0.330531415897     38.751939416166      0.774004729234
   2087.834003525619      0.551259430765     64.609418743804      1.290261067630
   2087.856778924175      0.607322404552     71.156977088152      1.420790538786
   2087.879554322732      0.441980176575     51.767680870442      1.033478238201
   2087.902329721288      0.212474427859     24.878244340984      0.496582833971
   2087.925105119844      0.067473158731      7.897701604157      0.157616385481
   2087.947880518401      0.014153894481      1.656158105584      0.033046880119
   2087.970655916957      0.001961288040      0.229415625307      0.004576980770
   2087.993431315514      0.000179525950      0.020992506643      0.000418742701
```

In the strongest row the mean of xx, yy and zz is 24.4, so before any further broadening σ = 2087.9 eV × (24.4/200000) × 1103 Å³/(ħc = 1973.3 eV Å) = 14.2 Mb, as 1 Å² is 100 Mb. The table's scale differs from the bands' by a constant, and on theirs that row is at 3.74 eV.

With the PAW file's arbitrary constant, the hole changes the energy by (-755.116) − (-824.081) = 68.965 eV, and the lowest empty level is at 3.734 eV. So on the scale with that constant, which isn't the photon's energy, the transitions begin at 72.699 eV. This site stands for P1.

A hole in P3's 1s shell, on a 2×2×2 mesh. The settings with the hole are below, and then the last cycles without it and with it.

```
ENCUT = 450
LREAL = Auto
NBANDS = 238
ISMEAR = 0
SIGMA = 0.03
METAGGA = R2SCAN
ICORELEVEL = 2
CLNT = 4
CLN = 1
CLL = 0
CLZ = 1
NELECT = 448.0

       N       E                     dE             d eps       ncg     rms          rms(c)
DAV:   7    -0.823952921843E+03    0.43763E-04   -0.96366E-04  4048   0.781E-02    0.504E-02
DAV:   8    -0.823952878614E+03    0.43228E-04   -0.16917E-04  2384   0.531E-02
   1 F= -.82395288E+03 E0= -.82395288E+03  d E =-.350525E-26
the core state eigenenergies are
  81-  1s  -2107.3779  2s   -176.1370  2p   -126.4007

       N       E                     dE             d eps       ncg     rms          rms(c)
DAV:  14    -0.752702754712E+03   -0.50356E-04   -0.99661E-04  3888   0.881E-02    0.510E-02
DAV:  15    -0.752702711330E+03    0.43383E-04   -0.12354E-04  2304   0.429E-02
   1 F= -.75270271E+03 E0= -.75270271E+03  d E =-.826605E-14
```

The transitions use 848 bands on a 3×3×2 mesh, and are amplified 200000 times. These are VASP's rows round the strongest, with the energy in eV on its own scale and ε₂ along xx, yy and zz, cut of the off-diagonal columns, which aren't used:

```
   2091.114115612530     17.229000367516     20.118127377499      7.425358264016
   2091.137063324710     14.462184539048     16.537589280714      6.323983759067
   2091.160011036891      8.319826519403      9.854599304010      4.750983555208
   2091.182958749072      3.305838051402      5.724992921319      6.762961216160
   2091.205906461253      1.185775827278      7.092602132948     16.085370911633
   2091.228854173434      0.907805408685     12.250999588234     31.049017421533
   2091.251801885614      1.082054587866     16.083175283271     41.420419935317
   2091.274749597795      0.995338777569     14.452186294877     37.503453587802
   2091.297697309976      0.631216839146      8.792245737459     22.954085889590
   2091.320645022157      0.296641084232      3.650024894406      9.495512676340
   2091.343592734338      0.151601696303      1.124060486524      2.735709745600
   2091.366540446519      0.134731464379      0.405461397901      0.738638496472
   2091.389488158699      0.146461785709      0.305114934158      0.458215369252
```

In the strongest row the mean of xx, yy and zz is 19.5, so before any further broadening σ = 2091.3 eV × (19.5/200000) × 1103 Å³/(ħc = 1973.3 eV Å) = 11.4 Mb, as 1 Å² is 100 Mb. The table's scale differs from the bands' by a constant, and on theirs that row is at 7.14 eV.

With the PAW file's arbitrary constant, the hole changes the energy by (-752.703) − (-823.953) = 71.250 eV, and the lowest empty level is at 5.413 eV. So on the scale with that constant, which isn't the photon's energy, the transitions begin at 76.663 eV. This site stands for P2, P3.

A hole in P4's 1s shell, on a 2×2×2 mesh. The settings with the hole are below, and then the last cycles without it and with it.

```
ENCUT = 450
LREAL = Auto
NBANDS = 238
ISMEAR = 0
SIGMA = 0.03
METAGGA = R2SCAN
ICORELEVEL = 2
CLNT = 4
CLN = 1
CLL = 0
CLZ = 1
NELECT = 448.0

       N       E                     dE             d eps       ncg     rms          rms(c)
DAV:   7    -0.823959150614E+03    0.42424E-04   -0.96164E-04  4048   0.784E-02    0.490E-02
DAV:   8    -0.823959104203E+03    0.46411E-04   -0.15619E-04  2376   0.517E-02
   1 F= -.82395910E+03 E0= -.82395910E+03  d E =-.267065E-26
the core state eigenenergies are
  81-  1s  -2107.6519  2s   -176.4327  2p   -126.6947

       N       E                     dE             d eps       ncg     rms          rms(c)
DAV:  14    -0.752529663683E+03    0.36680E-04   -0.18541E-03  4432   0.150E-01    0.481E-02
DAV:  15    -0.752529668196E+03   -0.45130E-05   -0.47065E-04  3712   0.648E-02
   1 F= -.75252967E+03 E0= -.75252967E+03  d E =-.481927E-11
```

The transitions use 848 bands on a 3×3×2 mesh, and are amplified 200000 times. These are VASP's rows round the strongest, with the energy in eV on its own scale and ε₂ along xx, yy and zz, cut of the off-diagonal columns, which aren't used:

```
   2091.003657687507      0.114885603685      1.272157456455      0.216501723549
   2091.026618092361      0.195106598350      3.076827955730      0.346346316553
   2091.049578497215      0.260489183288      6.527724055303      0.409361915686
   2091.072538902069      0.397276703229     13.329013844889      0.481912776330
   2091.095499306924      0.846354092515     25.138832608979      0.773703997291
   2091.118459711778      1.776254035234     38.319645297776      1.339359646269
   2091.141420116632      2.932873956101     43.273380421713      1.910459379222
   2091.164380521486      3.663541981104     36.006034209886      2.139570116077
   2091.187340926340      3.488500199602     23.847593314902      1.950686721102
   2091.210301331194      2.588724950317     14.552854044155      1.549221954402
   2091.233261736048      1.553790285751      8.871455961966      1.134230125231
   2091.256222140902      0.784423028396      4.953218057184      0.745855062875
   2091.279182545756      0.339852889055      2.249369773223      0.400186438314
```

In the strongest row the mean of xx, yy and zz is 16, so before any further broadening σ = 2091.1 eV × (16/200000) × 1103 Å³/(ħc = 1973.3 eV Å) = 9.37 Mb, as 1 Å² is 100 Mb. The table's scale differs from the bands' by a constant, and on theirs that row is at 7.03 eV.

With the PAW file's arbitrary constant, the hole changes the energy by (-752.530) − (-823.959) = 71.429 eV, and the lowest empty level is at 5.557 eV. So on the scale with that constant, which isn't the photon's energy, the transitions begin at 76.987 eV. This site stands for P4.

### AlPO4, a competing phase

Within 0.02 Å its space group is P3221, and its cell of 18 atoms has these vectors in Å, which fix x, y and z: a₁ = (4.8926, 0.0000, 0.0000); a₂ = (-2.4463, 4.2371, 0.0000); a₃ = (0.0000, 0.0000, 10.8879). Each atom's number in VASP's tables for this cell (a supercell has its own), its site and its fractional coordinates are:

(This output is printed above, under “Field gradients at the nuclei of Al5N3P2O12, polymorph S1”.)

(This table is printed above, under “NMR shieldings of Al5N3P2O12, polymorph S1”.)

Its holes are made in a supercell of 54 atoms, in which a hole's images lie at least 8.5 Å away. The electron leaves the cell, whose charge a uniform background cancels.

With this electronic permittivity, from r²SCAN for independent particles, the images' energy is 0.939 eV.

```
  frequency dependent      REAL DIELECTRIC FUNCTION (independent particle, no local field effects) density-density
     E(ev)        X           Y           Z
  ------------------------------------------------
    0.000000    2.403980    2.403980    2.416894
```

Only the diagonal is shown and used.

A hole in O2's 1s shell, on a 3×3×2 mesh. The settings with the hole are below, and then the last cycles without it and with it.

(This output is printed above, under “Core-level photoemission of Al5N3P2O12, polymorph S1”.)

The transitions use 528 bands on a 4×4×3 mesh, and are amplified 10000 times. These are VASP's rows round the strongest, with the energy in eV on its own scale and ε₂ along xx, yy and zz, cut of the off-diagonal columns, which aren't used:

```
    523.908923542753      0.963935131267      3.050449200893      1.035921967774
    523.930717852313      1.351251118226      2.654940411635      1.207023923857
    523.952512161873      2.062259678138      2.426705837570      1.611509363542
    523.974306471432      3.069529645392      2.231026890924      2.335778590416
    523.996100780992      4.168065117864      2.000301878059      3.128467234802
    524.017895090552      5.185526129558      1.769406783976      3.539233143228
    524.039689400112      5.940723637242      1.566517502565      3.367871683915
    524.061483709672      5.998562010417      1.327384635184      2.754072481166
    524.083278019231      5.069437794279      1.029697893285      1.950251877818
    524.105072328791      3.623793783656      0.794102316220      1.229499063519
    524.126866638351      2.499007927820      0.742947299251      0.838229210976
    524.148660947910      2.017568778155      0.874030086575      0.848225252249
    524.170455257470      1.899453882523      1.094194222035      1.130748976295
```

In the strongest row the mean of xx, yy and zz is 3.63, so before any further broadening σ = 524.0 eV × (3.63/10000) × 677 Å³/(ħc = 1973.3 eV Å) = 6.52 Mb, as 1 Å² is 100 Mb. The table's scale differs from the bands' by a constant, and on theirs that row is at 9.34 eV.

With the PAW file's arbitrary constant, the hole changes the energy by (-641.214) − (-513.045) = -128.168 eV, and the lowest empty level is at 6.703 eV. So on the scale with that constant, which isn't the photon's energy, the transitions begin at -121.465 eV. This site stands for O1, O2.

A hole in Al1's 1s shell, on a 3×3×2 mesh. The settings with the hole are below, and then the last cycles without it and with it.

```
ENCUT = 450
LREAL = Auto
NBANDS = 157
ISMEAR = 0
SIGMA = 0.03
NELECT = 296.0
METAGGA = R2SCAN
ICORELEVEL = 2
CLNT = 2
CLN = 1
CLL = 0
CLZ = 1

       N       E                     dE             d eps       ncg     rms          rms(c)
DAV:   6    -0.512944231398E+03   -0.52996E-03   -0.45218E-04  3528   0.943E-02    0.627E-02
DAV:   7    -0.512944230390E+03    0.10076E-05   -0.72718E-05  2000   0.339E-02
   1 F= -.51294423E+03 E0= -.51294423E+03  d E =-.185101E-96
the core state eigenenergies are
  37-  1s  -1526.3654

       N       E                     dE             d eps       ncg     rms          rms(c)
DAV:   4    -0.900975596321E+03    0.22668E-04   -0.72423E-05  2400   0.171E-02    0.109E-01
DAV:   5    -0.900975600732E+03   -0.44109E-05   -0.71028E-06  1808   0.797E-03
   1 F= -.90097560E+03 E0= -.90097560E+03  d E =-.286604E-12
```

The transitions use 544 bands on a 4×4×3 mesh, and are amplified 90000 times. These are VASP's rows round the strongest, with the energy in eV on its own scale and ε₂ along xx, yy and zz, cut of the off-diagonal columns, which aren't used:

```
   1519.737635667202      3.850177081445      0.515239386450      0.220534141185
   1519.773316118257      5.125303876989      0.940407918416      0.208624098529
   1519.808996569312      4.125882354164      0.902011538553      0.141468557569
   1519.844677020367      2.286410591667      0.534962733474      0.080129146741
   1519.880357471423      2.743668798284      0.512067166475      0.114896609134
   1519.916037922478      5.676378253120      0.655408530541      0.192002505138
   1519.951718373533      8.617003445205      0.805971788300      0.221842431964
   1519.987398824588      7.742748952102      1.179309836646      0.245471404711
   1520.023079275644      4.515380135743      2.141988930736      0.356407881258
   1520.058759726699      2.608442791957      3.632840413694      0.608592213683
   1520.094440177754      1.589528256299      3.369725325832      0.845254142022
   1520.130120628809      0.742896088861      2.356578542030      1.525651500662
   1520.165801079865      0.588461760482      2.953578621015      3.008194619806
```

In the strongest row the mean of xx, yy and zz is 3.21, so before any further broadening σ = 1520.0 eV × (3.21/90000) × 677 Å³/(ħc = 1973.3 eV Å) = 1.86 Mb, as 1 Å² is 100 Mb. The table's scale differs from the bands' by a constant, and on theirs that row is at 8.41 eV.

With the PAW file's arbitrary constant, the hole changes the energy by (-900.976) − (-512.944) = -388.031 eV, and the lowest empty level is at 6.385 eV. So on the scale with that constant, which isn't the photon's energy, the transitions begin at -381.646 eV. This site stands for Al1.

A hole in P1's 1s shell, on a 3×3×2 mesh. The settings with the hole are below, and then the last cycles without it and with it.

```
ENCUT = 450
LREAL = Auto
NBANDS = 153
ISMEAR = 0
SIGMA = 0.03
METAGGA = R2SCAN
ICORELEVEL = 2
CLNT = 3
CLN = 1
CLL = 0
CLZ = 1
NELECT = 288.0

       N       E                     dE             d eps       ncg     rms          rms(c)
DAV:   7    -0.512779347226E+03   -0.10154E-03   -0.27479E-04  2552   0.623E-02    0.809E-02
DAV:   8    -0.512779342982E+03    0.42446E-05   -0.57760E-05  1840   0.347E-02
   1 F= -.51277934E+03 E0= -.51277934E+03  d E =-.763022E-13
the core state eigenenergies are
  46-  1s  -2107.5788  2s   -176.3304  2p   -126.5946

       N       E                     dE             d eps       ncg     rms          rms(c)
DAV:  12    -0.441383431021E+03    0.57843E-04   -0.42955E-04  3264   0.104E-01    0.380E-02
DAV:  13    -0.441383396254E+03    0.34766E-04   -0.33260E-04  3056   0.977E-02
   1 F= -.44138340E+03 E0= -.44138340E+03  d E =-.574657E-16
```

The transitions use 528 bands on a 4×4×3 mesh, and are amplified 200000 times. These are VASP's rows round the strongest, with the energy in eV on its own scale and ε₂ along xx, yy and zz, cut of the off-diagonal columns, which aren't used:

```
   2091.175058560633      0.099028761288     66.725307461566      1.523876561367
   2091.198037244347      0.657971434129     28.564836813037      3.361738441281
   2091.221015928062      3.690536136362      8.108463958612     12.319189231731
   2091.243994611776     14.637927304139      1.757370657912     34.498813121019
   2091.266973295491     40.708514816984      0.832935023917     67.141229931769
   2091.289951979204     79.079080489097      1.134296586990     92.343077182853
   2091.312930662919    106.462450566033      1.386443456492     92.262494046961
   2091.335909346633     98.342203101051      1.220796126699     68.264218663002
   2091.358888030348     61.714388383636      0.751178158451     37.326758605467
   2091.381866714062     26.088780332288      0.317010967298     14.753332891779
   2091.404845397776      7.380031190746      0.090496889237      4.095150651337
   2091.427824081491      1.390121863896      0.017314810594      0.779196755681
   2091.450802765205      0.173732435305      0.002207615800      0.099991095293
```

In the strongest row the mean of xx, yy and zz is 66.7, so before any further broadening σ = 2091.3 eV × (66.7/200000) × 677 Å³/(ħc = 1973.3 eV Å) = 23.9 Mb, as 1 Å² is 100 Mb. The table's scale differs from the bands' by a constant, and on theirs that row is at 7.20 eV.

With the PAW file's arbitrary constant, the hole changes the energy by (-441.383) − (-512.779) = 71.396 eV, and the lowest empty level is at 6.153 eV. So on the scale with that constant, which isn't the photon's energy, the transitions begin at 77.549 eV. This site stands for P1.

### Al2O3, a competing phase

Within 0.02 Å its space group is R-3c, and its cell of 10 atoms has these vectors in Å, which fix x, y and z: a₁ = (-4.7497, 0.0000, 0.0000); a₂ = (2.3749, -4.1134, 0.0000); a₃ = (2.3749, 1.3711, 4.3212). Each atom's number in VASP's tables for this cell (a supercell has its own), its site and its fractional coordinates are:

(This output is printed above, under “NMR shieldings of Al5N3P2O12, polymorph S1”.)

| Site | Atoms in the cell | Neighbours (within 1.2 times either atom's nearest, as they are or scaled by covalent radii, with no atom but hydrogen between; a cation among anions lists only those) |
| --- | --- | --- |
| O1 | 6 | 4 Al at 1.85–1.96 Å |
| Al1 | 4 | 6 O at 1.85–1.96 Å |

Its holes are made in a supercell of 60 atoms, in which a hole's images lie at least 8.4 Å away. The electron leaves the cell, whose charge a uniform background cancels.

With this electronic permittivity, from r²SCAN for independent particles, the images' energy is 0.866 eV.

(This output is printed above, under “Core-level photoemission of Al5N3P2O12, polymorph S1”.)

A hole in O1's 1s shell, on a 2×3×2 mesh. The settings with the hole are below, and then the last cycles without it and with it.

(This output is printed above, under “Core-level photoemission of Al5N3P2O12, polymorph S1”.)

The transitions use 432 bands on a 3×4×4 mesh, and are amplified 10000 times. These are VASP's rows round the strongest, with the energy in eV on its own scale and ε₂ along xx, yy and zz, cut of the off-diagonal columns, which aren't used:

```
    530.327159218976      1.837256400225      4.052295334997      1.302075830747
    530.348086727863      1.981264816056      4.212847899320      1.627761813483
    530.369014236750      2.041046153063      4.016193752597      2.011210938412
    530.389941745636      2.025891772705      4.167456910351      2.517587047399
    530.410869254523      2.047098549034      4.960722742774      3.102585070750
    530.431796763409      2.140712850905      6.003086642659      3.573556676699
    530.452724272296      2.230856906602      6.648781654918      3.681892515919
    530.473651781183      2.276754734186      6.481746067393      3.330202760382
    530.494579290069      2.328057618111      5.496324244611      2.711359436145
    530.515506798956      2.436916597832      4.078082263151      2.150889330195
    530.536434307843      2.648073884965      2.780762636118      1.855150823796
    530.557361816729      3.029174470306      1.981737099290      1.878027432124
    530.578289325616      3.483709989218      1.721377560018      2.158912034274
```

In the strongest row the mean of xx, yy and zz is 4.19, so before any further broadening σ = 530.5 eV × (4.19/10000) × 507 Å³/(ħc = 1973.3 eV Å) = 5.7 Mb, as 1 Å² is 100 Mb. The table's scale differs from the bands' by a constant, and on theirs that row is at 15.75 eV.

With the PAW file's arbitrary constant, the hole changes the energy by (-711.969) − (-577.835) = -134.133 eV, and the lowest empty level is at 12.785 eV. So on the scale with that constant, which isn't the photon's energy, the transitions begin at -121.348 eV. This site stands for O1.

A hole in Al1's 1s shell, on a 2×3×2 mesh. The settings with the hole are below, and then the last cycles without it and with it.

```
ENCUT = 450
LREAL = Auto
NBANDS = 157
ISMEAR = 0
SIGMA = 0.03
NELECT = 296.0
METAGGA = R2SCAN
ICORELEVEL = 2
CLNT = 2
CLN = 1
CLL = 0
CLZ = 1

       N       E                     dE             d eps       ncg     rms          rms(c)
DAV:   7    -0.577787861719E+03    0.99951E-04   -0.59047E-05  1720   0.466E-02    0.813E-03
DAV:   8    -0.577787869494E+03   -0.77746E-05   -0.12352E-05  1552   0.211E-02
   1 F= -.57778787E+03 E0= -.57778787E+03  d E =-.327529E-85
the core state eigenenergies are
  37-  1s  -1521.5430

       N       E                     dE             d eps       ncg     rms          rms(c)
DAV:  20    -0.971195741905E+03    0.17457E-03   -0.60464E-04  2136   0.204E-01    0.760E-01
DAV:  21    -0.971195731719E+03    0.10186E-04   -0.19930E-04  2128   0.514E-02
   1 F= -.97119573E+03 E0= -.97119573E+03  d E =-.588186E-12
```

The transitions use 448 bands on a 3×4×4 mesh, and are amplified 90000 times. These are VASP's rows round the strongest, with the energy in eV on its own scale and ε₂ along xx, yy and zz, cut of the off-diagonal columns, which aren't used:

```
   1526.893049278451      2.290992586881      0.812487259009      6.051012922102
   1526.928393007601      3.184258649643      1.186345330146      4.012176687415
   1526.963736736751      2.869614232215      1.105284478666      2.355755305580
   1526.999080465900      2.249354208571      1.092632818149      1.993479278861
   1527.034424195050      3.265140752796      2.558398195011      2.403736136914
   1527.069767924200      4.806492398659      5.957346057295      3.097822646836
   1527.105111653349      5.223111521770      8.285048029865      2.913526217583
   1527.140455382499      4.073154641731      7.183955820715      1.962857742785
   1527.175799111648      2.211147819340      4.564484749923      1.531283828371
   1527.211142840798      1.352107198141      3.147760742521      1.539573162235
   1527.246486569948      1.269051590064      2.773229715504      1.635314090309
   1527.281830299097      1.529124730201      2.608406954370      1.511069905203
   1527.317174028247      2.655992027672      2.196615422218      1.379770906335
```

In the strongest row the mean of xx, yy and zz is 5.47, so before any further broadening σ = 1527.1 eV × (5.47/90000) × 507 Å³/(ħc = 1973.3 eV Å) = 2.38 Mb, as 1 Å² is 100 Mb. The table's scale differs from the bands' by a constant, and on theirs that row is at 15.56 eV.

With the PAW file's arbitrary constant, the hole changes the energy by (-971.196) − (-577.788) = -393.408 eV, and the lowest empty level is at 12.301 eV. So on the scale with that constant, which isn't the photon's energy, the transitions begin at -381.106 eV. This site stands for Al1.

### N2, a competing phase

Within 0.02 Å its space group is Pa-3, and its cell of 8 atoms has these vectors in Å, which fix x, y and z: a₁ = (5.4708, 0.0000, 0.0000); a₂ = (0.0000, 5.4708, 0.0000); a₃ = (0.0000, 0.0000, 5.4708). Each atom's number in VASP's tables for this cell (a supercell has its own), its site and its fractional coordinates are:

```
  1 N1    0.05787 0.05787 0.05787
  2 N1    0.44213 0.94213 0.55787
  3 N1    0.55787 0.44213 0.94213
  4 N1    0.94213 0.55787 0.44213
  5 N1    0.94213 0.94213 0.94213
  6 N1    0.55787 0.05787 0.44213
  7 N1    0.44213 0.55787 0.05787
  8 N1    0.05787 0.44213 0.55787
```

| Site | Atoms in the cell | Neighbours (within 1.2 times either atom's nearest, as they are or scaled by covalent radii, with no atom but hydrogen between; a cation among anions lists only those) |
| --- | --- | --- |
| N1 | 8 | 1 N at 1.10 Å |

Its holes are made in a supercell of 32 atoms, in which a hole's images lie at least 9.5 Å away. The electron leaves the cell, whose charge a uniform background cancels.

With this electronic permittivity, from r²SCAN for independent particles, the images' energy is 1.249 eV.

(This output is printed above, under “Core-level photoemission of Al5N3P2O12, polymorph S1”.)

A hole in N1's 1s shell, on a 2×2×2 mesh. The settings with the hole are below, and then the last cycles without it and with it.

(This output is printed above, under “Core-level photoemission of Al5N3P2O12, polymorph S1”.)

The transitions use 464 bands on a 4×4×4 mesh, and are amplified 6000 times. These are VASP's rows round the strongest, with the energy in eV on its own scale and ε₂ along xx, yy and zz, cut of the off-diagonal columns, which aren't used:

```
    379.024481338495      0.022405213352      0.022405213352      0.022405213352
    379.047608785768      0.251048408655      0.251048408655      0.251048408655
    379.070736233041      1.834192329357      1.834192329357      1.834192329357
    379.093863680315      8.737985463670      8.737985463670      8.737985463670
    379.116991127588     27.142934037343     27.142934037343     27.142934037343
    379.140118574861     54.977023868422     54.977023868422     54.977023868422
    379.163246022135     72.608005095218     72.608005095218     72.608005095218
    379.186373469408     62.526836973023     62.526836973023     62.526836973023
    379.209500916681     35.109680191286     35.109680191286     35.109680191286
    379.232628363955     12.854804589648     12.854804589648     12.854804589648
    379.255755811228      3.068894510584      3.068894510584      3.068894510584
    379.278883258501      0.477722781655      0.477722781655      0.477722781655
    379.302010705775      0.048489425958      0.048489425958      0.048489425958
```

In the strongest row the mean of xx, yy and zz is 72.6, so before any further broadening σ = 379.2 eV × (72.6/6000) × 655 Å³/(ħc = 1973.3 eV Å) = 152 Mb, as 1 Å² is 100 Mb. The table's scale differs from the bands' by a constant, and on theirs that row is at -5.56 eV.

With the PAW file's arbitrary constant, the hole changes the energy by (-367.967) − (-291.364) = -76.603 eV, and the lowest empty level is at -5.560 eV. So on the scale with that constant, which isn't the photon's energy, the transitions begin at -82.163 eV. This site stands for N1.

### P3N5, a competing phase

Within 0.02 Å its space group is C2/c, and its cell of 16 atoms has these vectors in Å, which fix x, y and z: a₁ = (4.0570, -2.9216, 0.0011); a₂ = (4.0570, 2.9216, 0.0011); a₃ = (0.0595, 2.9216, 8.2447). Each atom's number in VASP's tables for this cell (a supercell has its own), its site and its fractional coordinates are:

(This output is printed above, under “NMR shieldings of Al5N3P2O12, polymorph S1”.)

(This table is printed above, under “NMR shieldings of Al5N3P2O12, polymorph S1”.)

Its holes are made in a supercell of 64 atoms, in which a hole's images lie at least 9.2 Å away. The electron leaves the cell, whose charge a uniform background cancels.

With this electronic permittivity, from r²SCAN for independent particles, the images' energy is 0.588 eV.

(This output is printed above, under “Core-level photoemission of Al5N3P2O12, polymorph S1”.)

A hole in N1's 1s shell, on a 2×2×2 mesh. The settings with the hole are below, and then the last cycles without it and with it.

(This output is printed above, under “Core-level photoemission of Al5N3P2O12, polymorph S1”.)

The transitions use 608 bands on a 3×3×3 mesh, and are amplified 6000 times. These are VASP's rows round the strongest, with the energy in eV on its own scale and ε₂ along xx, yy and zz, cut of the off-diagonal columns, which aren't used:

```
    393.061129307195      0.404139585734      0.051491101926      0.071809035417
    393.081167081491      0.932015250597      0.125352967732      0.175913515182
    393.101204855786      1.802249817495      0.266142551348      0.394342650573
    393.121242630082      2.938768622796      0.476257698559      0.755618700678
    393.141280404378      4.084155752190      0.700736845369      1.179281113245
    393.161318178674      4.907116417054      0.842254711093      1.494250361397
    393.181355952970      5.255936601785      0.845797074158      1.606834224938
    393.201393727265      5.275655662068      0.752616814481      1.589328446669
    393.221431501561      5.147703153774      0.642750279491      1.541898046665
    393.241469275857      4.799892003927      0.548568274365      1.449415357690
    393.261507050153      4.071918340481      0.450637619484      1.242282473032
    393.281544824449      3.114530036029      0.337804126294      0.945509211652
    393.301582598745      2.392094868015      0.238742035629      0.699078745565
```

In the strongest row the mean of xx, yy and zz is 2.57, so before any further broadening σ = 393.2 eV × (2.57/6000) × 782 Å³/(ħc = 1973.3 eV Å) = 6.67 Mb, as 1 Å² is 100 Mb. The table's scale differs from the bands' by a constant, and on theirs that row is at 8.46 eV.

With the PAW file's arbitrary constant, the hole changes the energy by (-699.021) − (-612.232) = -86.789 eV, and the lowest empty level is at 7.701 eV. So on the scale with that constant, which isn't the photon's energy, the transitions begin at -79.088 eV. This site stands for N1.

A hole in N2's 1s shell, on a 2×2×2 mesh. The settings with the hole are below, and then the last cycles without it and with it.

(This output is printed above, under “Core-level photoemission of Al5N3P2O12, polymorph S1”.)

The transitions use 608 bands on a 3×3×3 mesh, and are amplified 6000 times. These are VASP's rows round the strongest, with the energy in eV on its own scale and ε₂ along xx, yy and zz, cut of the off-diagonal columns, which aren't used:

```
    394.689891663379      0.586235476150      0.868179220485      1.054660420378
    394.709726635988      0.678410368775      0.925320190388      1.141833506950
    394.729561608597      0.786264442430      0.911712441292      1.099574258142
    394.749396581206      0.934812351074      0.867185894543      0.976142303243
    394.769231553815      1.095826823124      0.837120674815      0.884913300236
    394.789066526424      1.194811082532      0.823271445194      0.882321054715
    394.808901499033      1.209182514884      0.816088237498      0.917577397878
    394.828736471642      1.191462799316      0.828423213602      0.901640080003
    394.848571444251      1.173890443358      0.853739750316      0.798810154542
    394.868406416860      1.116799305340      0.847572136768      0.650649253726
    394.888241389469      0.979307272478      0.789459832550      0.530170909201
    394.908076362078      0.791160448430      0.714870854521      0.484229591117
    394.927911334687      0.628699487166      0.664607022691      0.511744460414
```

In the strongest row the mean of xx, yy and zz is 0.981, so before any further broadening σ = 394.8 eV × (0.981/6000) × 782 Å³/(ħc = 1973.3 eV Å) = 2.56 Mb, as 1 Å² is 100 Mb. The table's scale differs from the bands' by a constant, and on theirs that row is at 10.08 eV.

With the PAW file's arbitrary constant, the hole changes the energy by (-700.382) − (-612.235) = -88.147 eV, and the lowest empty level is at 7.922 eV. So on the scale with that constant, which isn't the photon's energy, the transitions begin at -80.225 eV. This site stands for N2, N3.

A hole in P1's 1s shell, on a 2×2×2 mesh. The settings with the hole are below, and then the last cycles without it and with it.

```
ENCUT = 450
LREAL = Auto
NBANDS = 170
ISMEAR = 0
SIGMA = 0.03
METAGGA = R2SCAN
ICORELEVEL = 2
CLNT = 2
CLN = 1
CLL = 0
CLZ = 1
NELECT = 320.0

       N       E                     dE             d eps       ncg     rms          rms(c)
DAV:   7    -0.612083910357E+03   -0.11013E-03   -0.19757E-04  1696   0.489E-02    0.284E-02
DAV:   8    -0.612083912665E+03   -0.23080E-05   -0.60320E-05  1600   0.401E-02
   1 F= -.61208391E+03 E0= -.61208391E+03  d E =-.664829E-23
the core state eigenenergies are
  41-  1s  -2105.7713  2s   -174.6829  2p   -124.9346

       N       E                     dE             d eps       ncg     rms          rms(c)
DAV:  11    -0.543396867948E+03    0.38184E-04   -0.75434E-04  3528   0.947E-02    0.122E-01
DAV:  12    -0.543396835779E+03    0.32169E-04   -0.35172E-04  2608   0.569E-02
   1 F= -.54339684E+03 E0= -.54339684E+03  d E =-.688719E-19
```

The transitions use 608 bands on a 3×3×3 mesh, and are amplified 200000 times. These are VASP's rows round the strongest, with the energy in eV on its own scale and ε₂ along xx, yy and zz, cut of the off-diagonal columns, which aren't used:

```
   2091.729077235612      0.088400668286      0.622101412248      0.568949104036
   2091.751516742817      0.328996962942      0.303509642093      2.080810222496
   2091.773956250022      0.920020321287      0.571727698447      5.682123340953
   2091.796395757227      1.919856843069      1.178626875886     11.405716866321
   2091.818835264433      3.145672153282      1.953025231383     17.675941280010
   2091.841274771638      4.206928604259      2.613501559207     22.107215178756
   2091.863714278843      4.630631935715      2.787444100214     22.584147905708
   2091.886153786048      4.204964677991      2.315854079480     18.700160314322
   2091.908593293253      3.264352990336      1.513467957013     12.912853093503
   2091.931032800459      2.359477892200      0.841090614846      8.546905697703
   2091.953472307664      1.994317768784      0.497124831752      7.217856614948
   2091.975911814869      2.752936100815      0.480386348652      8.806008943065
   2091.998351322074      4.812587148974      0.705719022011     11.741595870295
```

In the strongest row the mean of xx, yy and zz is 10, so before any further broadening σ = 2091.9 eV × (10/200000) × 782 Å³/(ħc = 1973.3 eV Å) = 4.14 Mb, as 1 Å² is 100 Mb. The table's scale differs from the bands' by a constant, and on theirs that row is at 7.75 eV.

With the PAW file's arbitrary constant, the hole changes the energy by (-543.397) − (-612.084) = 68.687 eV, and the lowest empty level is at 7.451 eV. So on the scale with that constant, which isn't the photon's energy, the transitions begin at 76.138 eV. This site stands for P1.

A hole in P2's 1s shell, on a 2×2×2 mesh. The settings with the hole are below, and then the last cycles without it and with it.

```
ENCUT = 450
LREAL = Auto
NBANDS = 170
ISMEAR = 0
SIGMA = 0.03
METAGGA = R2SCAN
ICORELEVEL = 2
CLNT = 2
CLN = 1
CLL = 0
CLZ = 1
NELECT = 320.0

       N       E                     dE             d eps       ncg     rms          rms(c)
DAV:   7    -0.612085888297E+03   -0.11081E-03   -0.18178E-04  1632   0.471E-02    0.320E-02
DAV:   8    -0.612085892571E+03   -0.42737E-05   -0.60870E-05  1600   0.376E-02
   1 F= -.61208589E+03 E0= -.61208589E+03  d E =-.122552E-11
the core state eigenenergies are
  41-  1s  -2105.9851  2s   -174.8727  2p   -125.1258

       N       E                     dE             d eps       ncg     rms          rms(c)
DAV:  11    -0.543306578348E+03   -0.16652E-05   -0.70749E-04  3456   0.888E-02    0.132E-01
DAV:  12    -0.543306526098E+03    0.52250E-04   -0.44288E-04  2736   0.708E-02
   1 F= -.54330653E+03 E0= -.54330653E+03  d E =-.271658E-12
```

The transitions use 608 bands on a 3×3×3 mesh, and are amplified 200000 times. These are VASP's rows round the strongest, with the energy in eV on its own scale and ε₂ along xx, yy and zz, cut of the off-diagonal columns, which aren't used:

```
   2090.686196522407      2.671087831206      4.688097141391      6.121545111870
   2090.708651322402      1.346006427443      2.363413422326      3.094504638318
   2090.731106122396      1.081381350875      1.920934967416      2.506172904263
   2090.753560922391      2.414306673903      4.316064290931      5.612465900867
   2090.776015722387      5.276002904197      9.426197129461     12.262617982229
   2090.798470522381      8.154904244052     14.549494543918     18.950049829284
   2090.820925322376      8.704276799982     15.507813995268     20.229099093576
   2090.843380122371      6.422947730702     11.428820808548     14.934839091836
   2090.865834922366      3.283255759046      5.836238768022      7.641410069387
   2090.888289722361      1.163820415744      2.067420521073      2.712231995891
   2090.910744522356      0.285991063010      0.507907177109      0.667578916660
   2090.933199322350      0.048641738735      0.086397546482      0.113751713248
   2090.955654122346      0.005710581512      0.010147975957      0.013380234892
```

In the strongest row the mean of xx, yy and zz is 14.8, so before any further broadening σ = 2090.8 eV × (14.8/200000) × 782 Å³/(ħc = 1973.3 eV Å) = 6.14 Mb, as 1 Å² is 100 Mb. The table's scale differs from the bands' by a constant, and on theirs that row is at 6.71 eV.

With the PAW file's arbitrary constant, the hole changes the energy by (-543.307) − (-612.086) = 68.779 eV, and the lowest empty level is at 6.527 eV. So on the scale with that constant, which isn't the photon's energy, the transitions begin at 75.307 eV. This site stands for P2.

### The spectra

Each is the mean over directions and sites, broadened by a Gaussian of 0.7 eV and a Lorentzian of 0.4 eV. Energies are counted from where the reference's curve first reaches half its greatest height. Two crystals' maxima need not be the same features. So the reference's whole curve is moved, in steps of 0.01 eV up to 4 either way, and scaled, until it fits the other best by least squares, leaving out the last 4 eV. The misfit is the root mean square of what is left, as a share of the curve's own, and the shift is given only where that is under 15%. Transitions are kept up to 20 eV above the lowest empty level, or until bands run out, so an edge with weak low states ends soon after its main peak. A charged cell's images would raise a tightly bound final state by their energy and lower a free one by as much, so they aren't corrected for. The error bar is the largest of the difference between two crystals' image energies, the fit's own uncertainty, taken as half the range of shifts whose misfit is within a tenth of the best, and the spectra's step of 0.05 eV. Al's curve in S1 rests only on Al2, Al4 and Al8 (of 10 sites). No edge came from Al5, which may differ. In S1 these sites' edges stand in for their element's other sites: N2, N4 and N6 (of 6 sites); O4, O6, O7, O8, O15, O16, O17 and O23 (of 24 sites); P1, P3 and P4 (of 4 sites). A hole on N closes or all but closes the gap in Al5N3P2O12, so its charge may spread there.

#### N

The curves' zero, the half height of N2's, lies at -82.63 eV on the scale with the file's constant. The cross-sections are in Mb per atom.

| Energy (eV) | Al5N3P2O12 (S1) | N2 | P3N5 |
| --- | --- | --- | --- |
| -2.55 | 0.0315 | 0.0996 | 0 |
| -2.30 | 0.035 | 0.119 | 0.00176 |
| -2.05 | 0.0391 | 0.145 | 0.00259 |
| -1.80 | 0.044 | 0.18 | 0.00332 |
| -1.55 | 0.0499 | 0.231 | 0.00478 |
| -1.30 | 0.057 | 0.307 | 0.00643 |
| -1.05 | 0.0657 | 0.431 | 0.00796 |
| -0.80 | 0.0767 | 0.658 | 0.00966 |
| -0.55 | 0.0907 | 1.15 | 0.0116 |
| -0.30 | 0.109 | 2.38 | 0.0138 |
| -0.05 | 0.134 | 5.14 | 0.0164 |
| +0.20 | 0.168 | 9.22 | 0.0196 |
| +0.45 | 0.218 | 11.6 | 0.0235 |
| +0.70 | 0.297 | 9.72 | 0.0284 |
| +0.95 | 0.433 | 5.63 | 0.035 |
| +1.20 | 0.707 | 2.63 | 0.0444 |
| +1.45 | 1.35 | 1.25 | 0.059 |
| +1.70 | 2.79 | 0.701 | 0.0858 |
| +1.95 | 5.33 | 0.453 | 0.142 |
| +2.20 | 8.1 | 0.32 | 0.248 |
| +2.45 | 9.15 | 0.239 | 0.393 |
| +2.70 | 7.5 | 0.186 | 0.521 |
| +2.95 | 4.57 | 0.149 | 0.604 |
| +3.20 | 2.27 | 0.122 | 0.7 |
| +3.45 | 1.1 | 0.102 | 0.867 |
| +3.70 | 0.605 | 0.0867 | 1.09 |
| +3.95 | 0.386 | 0.0746 | 1.34 |
| +4.20 | 0.272 | 0.0649 | 1.58 |
| +4.45 | 0.204 | 0.057 | 1.71 |
| +4.70 | 0.159 | 0.0505 | 1.68 |
| +4.95 | 0.13 | 0.0451 | 1.57 |
| +5.20 | 0.11 | 0.0407 | 1.49 |
| +5.45 | 0.0961 | 0.0371 | 1.45 |
| +5.70 | 0.0857 | 0.0339 | 1.44 |
| +5.95 | 0.0761 | 0.0306 | 1.45 |
| +6.20 | 0.0679 | 0.0257 | 1.47 |
| +6.45 | 0.0632 | 0 | 1.5 |
| +6.70 | 0.0622 | 0 | 1.56 |
| +6.95 | 0.0628 | 0 | 1.6 |
| +7.20 | 0.0628 | 0.0192 | 1.61 |
| +7.45 | 0.0626 | 0.0364 | 1.58 |
| +7.70 | 0.0656 | 0.0586 | 1.54 |
| +7.95 | 0.0719 | 0.0738 | 1.49 |
| +8.20 | 0.075 | 0.072 | 1.41 |
| +8.45 | 0.0758 | 0.0572 | 1.34 |
| +8.70 | 0.076 | 0.0404 | 1.29 |
| +8.95 | 0.0815 | 0.0282 | 1.26 |
| +9.20 | 0.089 | 0.0214 | 1.23 |
| +9.45 | 0.104 | 0.0187 | 1.18 |
| +9.70 | 0.132 | 0.0193 | 1.12 |
| +9.95 | 0.173 | 0.0225 | 1.08 |
| +10.20 | 0.22 | 0.0288 | 1.06 |
| +10.45 | 0.269 | 0.0415 | 1.06 |
| +10.70 | 0.314 | 0.0679 | 1.04 |
| +10.95 | 0.348 | 0.11 | 0.998 |
| +11.20 | 0.367 | 0.15 | 0.963 |
| +11.45 | 0.371 | 0.169 | 0.946 |
| +11.70 | 0.364 | 0.199 | 0.946 |
| +11.95 | 0.355 | 0.292 | 0.95 |
| +12.20 | 0.349 | 0.438 | 0.941 |
| +12.45 | 0.348 | 0.55 | 0.912 |
| +12.70 | 0.356 | 0.572 | 0.868 |
| +12.95 | 0.375 | 0.57 | 0.82 |
| +13.20 | 0.402 | 0.603 | 0.783 |
| +13.45 | 0.425 | 0.657 | 0.771 |
| +13.70 | 0.444 | 0.71 | 0.778 |
| +13.95 | 0.464 | 0.768 | 0.787 |
| +14.20 | 0.489 | 0.846 | 0.781 |
| +14.45 | 0.515 | 0.958 | 0.755 |
| +14.70 | 0.536 | 1.08 | 0.72 |
| +14.95 | 0.548 | 1.14 | 0.694 |
| +15.20 | 0.549 | 1.12 | 0.681 |
| +15.45 | 0.539 | 1.08 | 0.67 |
| +15.70 | 0.529 | 1.08 | 0.655 |
| +15.95 | 0.531 | 1.08 | 0.635 |
| +16.20 | 0.553 | 1.06 | 0.615 |
| +16.45 | 0.595 | 1.05 | 0.604 |
| +16.70 | 0.655 | 1.06 | 0.6 |
| +16.95 | 0.728 | 1.13 | 0.594 |
| +17.20 | 0.813 | 1.22 | 0.585 |
| +17.45 | 0.907 | 1.35 | 0.577 |
| +17.70 | 1 | 1.53 | 0.574 |
| +17.95 | 1.1 | 1.77 | 0.58 |
| +18.20 | 1.2 | 1.95 | 0.593 |
| +18.45 | 1.3 | 2 | 0.599 |
| +18.70 | 1.39 | 1.98 | 0.593 |
| +18.95 | 1.46 | 1.88 | 0.586 |
| +19.20 | 1.48 | 1.68 | 0.583 |
| +19.45 | 1.47 |  | 0.583 |
| +19.70 | 1.46 |  | 0.587 |
| +19.95 | 1.44 |  | 0.593 |
| +20.20 | 1.4 |  | 0.595 |
| +20.45 | 1.35 |  | 0.589 |
| +20.70 | 1.29 |  | 0.577 |
| +20.95 | 1.25 |  | 0.567 |
| +21.20 |  |  | 0.559 |

#### O

The curves' zero, the half height of AlPO4's, lies at -119.70 eV on the scale with the file's constant. The cross-sections are in Mb per atom.

| Energy (eV) | Al5N3P2O12 (S1) | AlPO4 | Al2O3 |
| --- | --- | --- | --- |
| -8.40 | 0 | 0 | 0 |
| -8.15 | 0 | 0 | 0 |
| -7.90 | 0 | 0 | 0 |
| -7.65 | 0 | 0 | 0 |
| -7.40 | 0 | 0 | 0 |
| -7.15 | 0.00164 | 0 | 0 |
| -6.90 | 0.00216 | 0 | 0 |
| -6.65 | 0.00286 | 0 | 0 |
| -6.40 | 0.00391 | 0 | 0 |
| -6.15 | 0.00534 | 0 | 0 |
| -5.90 | 0.00758 | 0 | 0 |
| -5.65 | 0.0107 | 0.00264 | 0 |
| -5.40 | 0.0135 | 0.00403 | 0 |
| -5.15 | 0.0154 | 0.00609 | 0 |
| -4.90 | 0.0172 | 0.00862 | 0 |
| -4.65 | 0.02 | 0.0108 | 0.0033 |
| -4.40 | 0.0249 | 0.0128 | 0.00504 |
| -4.15 | 0.0324 | 0.0153 | 0.00671 |
| -3.90 | 0.0436 | 0.018 | 0.00841 |
| -3.65 | 0.0615 | 0.0212 | 0.0103 |
| -3.40 | 0.0898 | 0.0252 | 0.0122 |
| -3.15 | 0.127 | 0.0305 | 0.0145 |
| -2.90 | 0.165 | 0.0376 | 0.0172 |
| -2.65 | 0.204 | 0.0483 | 0.0203 |
| -2.40 | 0.249 | 0.0675 | 0.0239 |
| -2.15 | 0.309 | 0.107 | 0.0286 |
| -1.90 | 0.395 | 0.185 | 0.035 |
| -1.65 | 0.498 | 0.3 | 0.0441 |
| -1.40 | 0.597 | 0.394 | 0.0571 |
| -1.15 | 0.71 | 0.406 | 0.0745 |
| -0.90 | 0.871 | 0.378 | 0.0966 |
| -0.65 | 1.07 | 0.437 | 0.128 |
| -0.40 | 1.28 | 0.655 | 0.184 |
| -0.15 | 1.46 | 1 | 0.294 |
| +0.10 | 1.56 | 1.43 | 0.473 |
| +0.35 | 1.52 | 1.91 | 0.705 |
| +0.60 | 1.38 | 2.32 | 0.995 |
| +0.85 | 1.24 | 2.45 | 1.38 |
| +1.10 | 1.16 | 2.22 | 1.83 |
| +1.35 | 1.1 | 1.86 | 2.13 |
| +1.60 | 1.06 | 1.58 | 2.15 |
| +1.85 | 1.05 | 1.4 | 2 |
| +2.10 | 1.06 | 1.27 | 1.84 |
| +2.35 | 1.06 | 1.17 | 1.71 |
| +2.60 | 1.05 | 1.1 | 1.62 |
| +2.85 | 1.02 | 1.02 | 1.56 |
| +3.10 | 0.989 | 0.929 | 1.51 |
| +3.35 | 0.958 | 0.84 | 1.45 |
| +3.60 | 0.92 | 0.767 | 1.41 |
| +3.85 | 0.872 | 0.72 | 1.4 |
| +4.10 | 0.827 | 0.697 | 1.39 |
| +4.35 | 0.797 | 0.678 | 1.38 |
| +4.60 | 0.781 | 0.645 | 1.33 |
| +4.85 | 0.756 | 0.602 | 1.27 |
| +5.10 | 0.711 | 0.558 | 1.2 |
| +5.35 | 0.658 | 0.514 | 1.14 |
| +5.60 | 0.609 | 0.475 | 1.07 |
| +5.85 | 0.563 | 0.447 | 0.993 |
| +6.10 | 0.522 | 0.432 | 0.911 |
| +6.35 | 0.495 | 0.425 | 0.851 |
| +6.60 | 0.49 | 0.418 | 0.83 |
| +6.85 | 0.495 | 0.421 | 0.824 |
| +7.10 | 0.495 | 0.445 | 0.784 |
| +7.35 | 0.482 | 0.482 | 0.69 |
| +7.60 | 0.463 | 0.515 | 0.576 |
| +7.85 | 0.444 | 0.531 | 0.48 |
| +8.10 | 0.429 | 0.527 | 0.418 |
| +8.35 | 0.421 | 0.505 | 0.374 |
| +8.60 | 0.419 | 0.473 | 0.332 |
| +8.85 | 0.423 | 0.446 | 0.284 |
| +9.10 | 0.432 | 0.439 | 0.241 |
| +9.35 | 0.44 | 0.452 | 0.217 |
| +9.60 | 0.434 | 0.471 | 0.209 |
| +9.85 | 0.418 | 0.48 | 0.208 |
| +10.10 | 0.401 | 0.476 | 0.211 |
| +10.35 | 0.387 | 0.462 | 0.217 |
| +10.60 | 0.377 | 0.441 | 0.223 |
| +10.85 | 0.369 | 0.422 | 0.225 |
| +11.10 | 0.367 | 0.407 | 0.222 |
| +11.35 | 0.367 | 0.394 | 0.22 |
| +11.60 | 0.369 | 0.379 | 0.225 |
| +11.85 | 0.369 | 0.36 | 0.234 |
| +12.10 | 0.371 | 0.338 | 0.248 |
| +12.35 | 0.377 | 0.321 | 0.273 |
| +12.60 | 0.39 | 0.313 | 0.304 |
| +12.85 | 0.404 | 0.315 | 0.327 |
| +13.10 | 0.415 | 0.327 | 0.331 |
| +13.35 | 0.421 | 0.35 | 0.321 |
| +13.60 |  | 0.378 | 0.31 |
| +13.85 |  | 0.398 | 0.309 |
| +14.10 |  | 0.406 | 0.318 |
| +14.35 |  | 0.402 | 0.334 |
| +14.60 |  | 0.388 | 0.354 |
| +14.85 |  | 0.372 | 0.374 |
| +15.10 |  | 0.362 | 0.387 |
| +15.35 |  | 0.359 | 0.385 |
| +15.60 |  | 0.359 | 0.37 |
| +15.85 |  | 0.358 | 0.362 |
| +16.10 |  | 0.354 | 0.372 |
| +16.35 |  | 0.354 | 0.387 |
| +16.60 |  | 0.364 | 0.391 |
| +16.85 |  | 0.392 | 0.388 |
| +17.10 |  | 0.435 | 0.391 |

#### Al

The curves' zero, the half height of AlPO4's, lies at -379.98 eV on the scale with the file's constant. The cross-sections are in Mb per atom.

| Energy (eV) | Al5N3P2O12 (S1) | AlPO4 | Al2O3 |
| --- | --- | --- | --- |
| -5.80 | 0.00109 | 0 | 0 |
| -5.55 | 0.0014 | 0 | 0 |
| -5.30 | 0.00178 | 0.00127 | 0 |
| -5.05 | 0.00216 | 0.00191 | 0 |
| -4.80 | 0.00258 | 0.00245 | 0 |
| -4.55 | 0.00309 | 0.00291 | 0 |
| -4.30 | 0.00373 | 0.00334 | 0 |
| -4.05 | 0.00459 | 0.0038 | 0 |
| -3.80 | 0.00581 | 0.0043 | 0.00127 |
| -3.55 | 0.00774 | 0.00488 | 0.00193 |
| -3.30 | 0.0113 | 0.00556 | 0.00251 |
| -3.05 | 0.018 | 0.0064 | 0.00297 |
| -2.80 | 0.0286 | 0.00745 | 0.00342 |
| -2.55 | 0.0412 | 0.00877 | 0.00392 |
| -2.30 | 0.0535 | 0.0105 | 0.00449 |
| -2.05 | 0.065 | 0.0127 | 0.00517 |
| -1.80 | 0.0718 | 0.0158 | 0.00601 |
| -1.55 | 0.0724 | 0.0202 | 0.00703 |
| -1.30 | 0.0781 | 0.0266 | 0.00835 |
| -1.05 | 0.103 | 0.0372 | 0.01 |
| -0.80 | 0.154 | 0.0577 | 0.0121 |
| -0.55 | 0.224 | 0.103 | 0.0146 |
| -0.30 | 0.295 | 0.204 | 0.0181 |
| -0.05 | 0.343 | 0.386 | 0.0234 |
| +0.20 | 0.356 | 0.611 | 0.0326 |
| +0.45 | 0.341 | 0.77 | 0.0488 |
| +0.70 | 0.313 | 0.777 | 0.0775 |
| +0.95 | 0.287 | 0.653 | 0.128 |
| +1.20 | 0.273 | 0.485 | 0.22 |
| +1.45 | 0.273 | 0.338 | 0.376 |
| +1.70 | 0.279 | 0.234 | 0.583 |
| +1.95 | 0.278 | 0.167 | 0.756 |
| +2.20 | 0.268 | 0.127 | 0.795 |
| +2.45 | 0.255 | 0.107 | 0.687 |
| +2.70 | 0.247 | 0.102 | 0.517 |
| +2.95 | 0.242 | 0.108 | 0.376 |
| +3.20 | 0.237 | 0.117 | 0.293 |
| +3.45 | 0.229 | 0.124 | 0.256 |
| +3.70 | 0.22 | 0.126 | 0.244 |
| +3.95 | 0.214 | 0.124 | 0.241 |
| +4.20 | 0.212 | 0.121 | 0.24 |
| +4.45 | 0.21 | 0.117 | 0.24 |
| +4.70 | 0.204 | 0.111 | 0.245 |
| +4.95 | 0.198 | 0.103 | 0.257 |
| +5.20 | 0.193 | 0.0975 | 0.274 |
| +5.45 | 0.186 | 0.0934 | 0.292 |
| +5.70 | 0.175 | 0.0881 | 0.307 |
| +5.95 | 0.164 | 0.0816 | 0.313 |
| +6.20 | 0.158 | 0.0773 | 0.306 |
| +6.45 | 0.157 | 0.0781 | 0.29 |
| +6.70 | 0.155 | 0.0848 | 0.272 |
| +6.95 | 0.154 | 0.0994 | 0.26 |
| +7.20 | 0.154 | 0.126 | 0.257 |
| +7.45 | 0.157 | 0.163 | 0.261 |
| +7.70 | 0.161 | 0.195 | 0.258 |
| +7.95 | 0.163 | 0.206 | 0.231 |
| +8.20 | 0.162 | 0.198 | 0.183 |
| +8.45 | 0.158 | 0.191 | 0.137 |
| +8.70 | 0.152 | 0.196 | 0.11 |
| +8.95 | 0.146 | 0.203 | 0.1 |
| +9.20 | 0.143 | 0.197 | 0.0995 |
| +9.45 | 0.144 | 0.179 | 0.103 |
| +9.70 | 0.147 | 0.161 | 0.109 |
| +9.95 | 0.15 | 0.154 | 0.119 |
| +10.20 | 0.149 | 0.158 | 0.129 |
| +10.45 | 0.146 | 0.167 | 0.132 |
| +10.70 | 0.142 | 0.17 | 0.127 |
| +10.95 | 0.139 | 0.164 | 0.12 |
| +11.20 | 0.138 | 0.153 | 0.114 |
| +11.45 | 0.137 | 0.146 | 0.107 |
| +11.70 | 0.134 | 0.141 | 0.0984 |
| +11.95 | 0.131 | 0.136 | 0.0908 |
| +12.20 | 0.13 | 0.131 | 0.0863 |
| +12.45 | 0.132 | 0.129 | 0.0862 |
| +12.70 | 0.134 | 0.132 | 0.0897 |
| +12.95 | 0.134 | 0.135 | 0.096 |
| +13.20 | 0.132 | 0.137 | 0.106 |
| +13.45 | 0.13 | 0.141 | 0.118 |
| +13.70 | 0.129 | 0.148 | 0.125 |
| +13.95 | 0.13 | 0.15 | 0.123 |
| +14.20 | 0.133 | 0.145 | 0.11 |
| +14.45 | 0.136 | 0.137 | 0.0966 |
| +14.70 | 0.139 | 0.134 | 0.0874 |
| +14.95 | 0.14 | 0.134 | 0.084 |
| +15.20 | 0.138 | 0.134 | 0.0857 |
| +15.45 | 0.135 | 0.136 | 0.0909 |
| +15.70 | 0.13 | 0.139 | 0.096 |
| +15.95 | 0.125 | 0.14 | 0.0972 |
| +16.20 |  | 0.139 | 0.0931 |
| +16.45 |  | 0.137 | 0.0865 |
| +16.70 |  | 0.137 | 0.0821 |
| +16.95 |  | 0.138 | 0.0819 |
| +17.20 |  | 0.142 | 0.0824 |
| +17.45 |  |  | 0.0796 |
| +17.70 |  |  | 0.0741 |

#### P

The curves' zero, the half height of AlPO4's, lies at 78.09 eV on the scale with the file's constant. The cross-sections are in Mb per atom.

| Energy (eV) | Al5N3P2O12 (S1) | AlPO4 | P3N5 |
| --- | --- | --- | --- |
| -8.40 | 0.00339 | 0 | 0.000956 |
| -8.15 | 0.00415 | 0 | 0.0012 |
| -7.90 | 0.005 | 0 | 0.00149 |
| -7.65 | 0.00608 | 0 | 0.00194 |
| -7.40 | 0.00756 | 0 | 0.00254 |
| -7.15 | 0.00973 | 0 | 0.0038 |
| -6.90 | 0.0132 | 0 | 0.0045 |
| -6.65 | 0.0193 | 0 | 0.00522 |
| -6.40 | 0.0326 | 0 | 0.00622 |
| -6.15 | 0.064 | 0 | 0.00733 |
| -5.90 | 0.133 | 0 | 0.00852 |
| -5.65 | 0.233 | 0 | 0.00991 |
| -5.40 | 0.291 | 0.00517 | 0.0116 |
| -5.15 | 0.253 | 0.00699 | 0.0138 |
| -4.90 | 0.176 | 0.00814 | 0.0165 |
| -4.65 | 0.154 | 0.00905 | 0.0203 |
| -4.40 | 0.2 | 0.01 | 0.0256 |
| -4.15 | 0.252 | 0.0112 | 0.0336 |
| -3.90 | 0.235 | 0.0125 | 0.0475 |
| -3.65 | 0.164 | 0.0141 | 0.0759 |
| -3.40 | 0.106 | 0.0161 | 0.141 |
| -3.15 | 0.087 | 0.0185 | 0.275 |
| -2.90 | 0.102 | 0.0214 | 0.457 |
| -2.65 | 0.141 | 0.0251 | 0.576 |
| -2.40 | 0.175 | 0.0299 | 0.574 |
| -2.15 | 0.172 | 0.0362 | 0.564 |
| -1.90 | 0.143 | 0.0447 | 0.66 |
| -1.65 | 0.132 | 0.0568 | 0.825 |
| -1.40 | 0.165 | 0.0747 | 0.912 |
| -1.15 | 0.255 | 0.103 | 0.83 |
| -0.90 | 0.415 | 0.154 | 0.681 |
| -0.65 | 0.624 | 0.259 | 0.594 |
| -0.40 | 0.844 | 0.514 | 0.542 |
| -0.15 | 1.11 | 1.11 | 0.466 |
| +0.10 | 1.43 | 2.09 | 0.383 |
| +0.35 | 1.6 | 2.92 | 0.327 |
| +0.60 | 1.44 | 2.78 | 0.295 |
| +0.85 | 1.05 | 1.83 | 0.276 |
| +1.10 | 0.645 | 0.92 | 0.267 |
| +1.35 | 0.376 | 0.437 | 0.267 |
| +1.60 | 0.236 | 0.24 | 0.269 |
| +1.85 | 0.167 | 0.158 | 0.268 |
| +2.10 | 0.134 | 0.117 | 0.258 |
| +2.35 | 0.12 | 0.0944 | 0.247 |
| +2.60 | 0.117 | 0.0801 | 0.238 |
| +2.85 | 0.119 | 0.0701 | 0.233 |
| +3.10 | 0.122 | 0.0639 | 0.226 |
| +3.35 | 0.124 | 0.0621 | 0.218 |
| +3.60 | 0.125 | 0.0658 | 0.214 |
| +3.85 | 0.123 | 0.0749 | 0.214 |
| +4.10 | 0.121 | 0.0868 | 0.218 |
| +4.35 | 0.122 | 0.0963 | 0.225 |
| +4.60 | 0.127 | 0.0993 | 0.232 |
| +4.85 | 0.135 | 0.0974 | 0.235 |
| +5.10 | 0.139 | 0.0952 | 0.231 |
| +5.35 | 0.137 | 0.0957 | 0.219 |
| +5.60 | 0.133 | 0.0999 | 0.205 |
| +5.85 | 0.134 | 0.106 | 0.192 |
| +6.10 | 0.14 | 0.11 | 0.186 |
| +6.35 | 0.151 | 0.11 | 0.187 |
| +6.60 | 0.166 | 0.108 | 0.193 |
| +6.85 | 0.177 | 0.111 | 0.199 |
| +7.10 | 0.181 | 0.116 | 0.201 |
| +7.35 | 0.18 | 0.125 | 0.197 |
| +7.60 | 0.177 | 0.142 | 0.189 |
| +7.85 | 0.176 | 0.168 | 0.183 |
| +8.10 | 0.178 | 0.199 | 0.18 |
| +8.35 | 0.185 | 0.226 | 0.18 |
| +8.60 | 0.192 | 0.241 | 0.179 |
| +8.85 | 0.194 | 0.243 | 0.175 |
| +9.10 | 0.191 | 0.233 | 0.17 |
| +9.35 | 0.186 | 0.217 | 0.168 |
| +9.60 | 0.179 | 0.205 | 0.171 |
| +9.85 | 0.17 | 0.204 | 0.177 |
| +10.10 | 0.16 | 0.212 | 0.185 |
| +10.35 | 0.153 | 0.221 | 0.192 |
| +10.60 | 0.152 | 0.222 | 0.195 |
| +10.85 | 0.156 | 0.216 | 0.192 |
| +11.10 | 0.161 | 0.21 | 0.187 |
| +11.35 | 0.167 | 0.208 | 0.179 |
| +11.60 | 0.174 | 0.209 | 0.17 |
| +11.85 | 0.181 | 0.213 | 0.162 |
| +12.10 | 0.184 | 0.214 | 0.158 |
| +12.35 | 0.187 | 0.208 | 0.157 |
| +12.60 | 0.19 | 0.195 | 0.16 |
| +12.85 | 0.192 | 0.179 | 0.164 |
| +13.10 | 0.192 | 0.164 | 0.166 |
| +13.35 | 0.191 | 0.154 | 0.168 |
| +13.60 |  | 0.149 | 0.171 |
| +13.85 |  | 0.15 | 0.18 |
| +14.10 |  | 0.156 | 0.196 |
| +14.35 |  | 0.165 | 0.213 |
| +14.60 |  | 0.176 | 0.223 |
| +14.85 |  | 0.189 | 0.225 |
| +15.10 |  | 0.203 | 0.222 |
| +15.35 |  | 0.217 | 0.217 |
| +15.60 |  | 0.232 | 0.211 |
| +15.85 |  | 0.248 | 0.205 |
| +16.10 |  | 0.261 | 0.197 |
| +16.35 |  | 0.267 |  |
| +16.60 |  | 0.267 |  |
| +16.85 |  | 0.266 |  |
| +17.10 |  | 0.264 |  |
| +17.35 |  | 0.26 |  |
| +17.60 |  | 0.254 |  |
| +17.85 |  | 0.248 |  |
| +18.10 |  | 0.247 |  |
| +18.35 |  | 0.251 |  |

| Element | Phase | Fitted shift (eV) | The fit's uncertainty (eV) | Difference of image energies (eV) |
| --- | --- | --- | --- | --- |
| N | Al5N3P2O12 (S1) | +1.95 | 0.03 | 0.49 |

| Element | Phase | Reference | Up to five most prominent maxima, in eV (height in Mb) | Misfit to the reference (%) | Shift that aligns them (eV) |
| --- | --- | --- | --- | --- | --- |
| N | Al5N3P2O12 (S1) | N2 | +2.4 (9.16) | 9.8 | +1.95 ± 0.49 |
| N | N2 | N2 | +0.4 (11.6), +18.4 (2) | the reference |  |
| N | P3N5 | N2 | +4.5 (1.71), +7.1 (1.61) | 82.9 | shapes differ |
| O | Al5N3P2O12 (S1) | AlPO4 | +0.1 (1.57) | 26.6 | shapes differ |
| O | AlPO4 | AlPO4 | +0.8 (2.45), +7.9 (0.532) | the reference |  |
| O | Al2O3 | AlPO4 | +1.5 (2.18) | 28.3 | shapes differ |
| Al | Al5N3P2O12 (S1) | AlPO4 | +0.2 (0.356), +14.9 (0.14) | 49.7 | shapes differ |
| Al | AlPO4 | AlPO4 | +0.6 (0.794), +3.7 (0.126), +7.9 (0.206) | the reference |  |
| Al | Al2O3 | AlPO4 | +2.2 (0.8), +5.9 (0.313), +10.4 (0.132), +13.8 (0.126) | 36.4 | shapes differ |
| P | Al5N3P2O12 (S1) | AlPO4 | -5.4 (0.291), -4.1 (0.255), +0.3 (1.6) | 33.8 | shapes differ |
| P | AlPO4 | AlPO4 | +0.4 (3), +8.7 (0.243) | the reference |  |
| P | P3N5 | AlPO4 | -2.5 (0.587), -1.4 (0.912), +14.8 (0.225) | 59.0 | shapes differ |

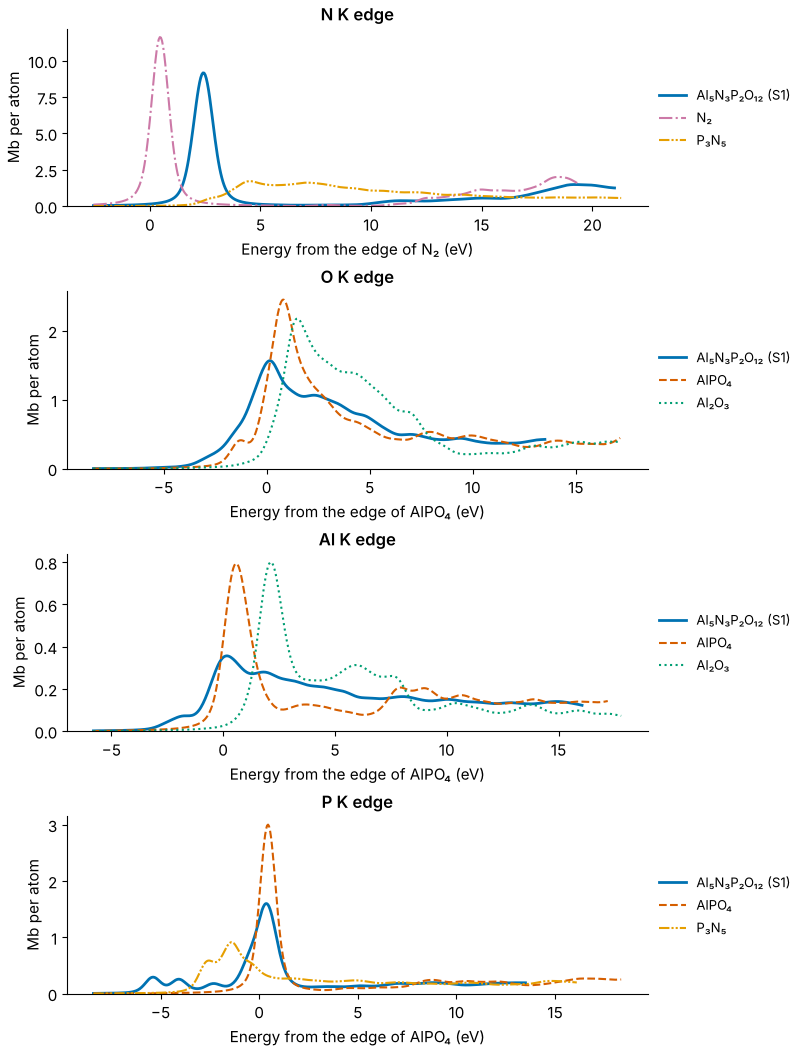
The K edges of a powder of Al5N3P2O12 (S1) and of its competing phases, with a whole core hole, in r²SCAN. Lines are broadened by a Gaussian of 0.7 eV and a Lorentzian of 0.4 eV. The hole's lifetime isn't included, and would blur a heavy element's edge much more.

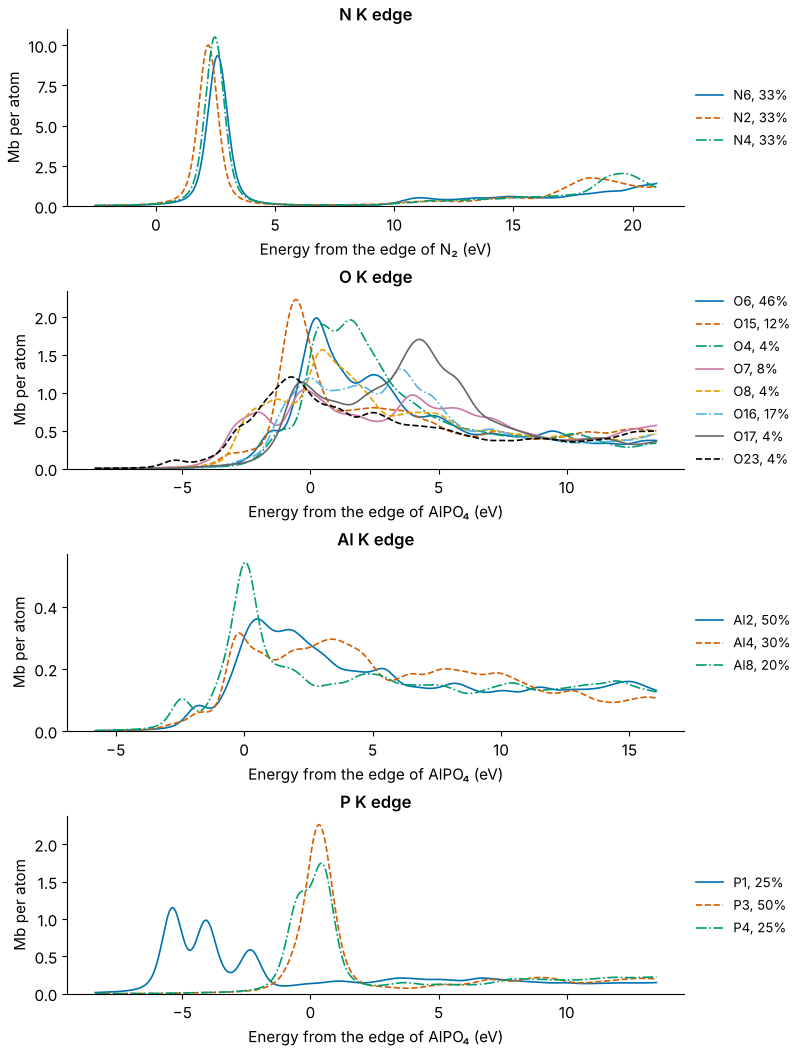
The K edges of single sites of Al5N3P2O12 (S1), each with the share of the element's atoms that it stands for.

### Wall times

Each is the whole time from the start to the converged result. Like runs can differ several times over from one machine to another.

```
VASP, r²SCAN, ground state, a hole in N2's 1s and its K edge, Al5N3P2O12 (S1), 88 atoms, 450 eV, 2×2×2 k-points, then 848 bands on 3×3×2: 26.5 min on 16 virtual CPU cores (Intel(R) Xeon(R) Processor @ 2.80GHz)
VASP, r²SCAN, ground state, a hole in N4's 1s and its K edge, Al5N3P2O12 (S1), 88 atoms, 450 eV, 2×2×2 k-points, then 848 bands on 3×3×2: 27.8 min on 16 virtual CPU cores (AMD EPYC)
VASP, r²SCAN, ground state, a hole in N6's 1s and its K edge, Al5N3P2O12 (S1), 88 atoms, 450 eV, 2×2×2 k-points, then 848 bands on 3×3×2: 21.8 min on 16 virtual CPU cores (AMD EPYC)
VASP, r²SCAN, ground state, a hole in O4's 1s and its K edge, Al5N3P2O12 (S1), 88 atoms, 450 eV, 2×2×2 k-points, then 848 bands on 3×3×2: 11.1 min on 16 virtual CPU cores (AMD EPYC)
VASP, r²SCAN, ground state, a hole in O6's 1s and its K edge, Al5N3P2O12 (S1), 88 atoms, 450 eV, 2×2×2 k-points, then 848 bands on 3×3×2: 22.6 min on 16 virtual CPU cores (AMD EPYC)
VASP, r²SCAN, ground state, a hole in O7's 1s and its K edge, Al5N3P2O12 (S1), 88 atoms, 450 eV, 2×2×2 k-points, then 848 bands on 3×3×2: 26.9 min on 16 virtual CPU cores (AMD EPYC)
VASP, r²SCAN, ground state, a hole in O8's 1s and its K edge, Al5N3P2O12 (S1), 88 atoms, 450 eV, 2×2×2 k-points, then 848 bands on 3×3×2: 48.1 min on 16 virtual CPU cores (Intel(R) Xeon(R) Processor)
VASP, r²SCAN, ground state, a hole in O15's 1s and its K edge, Al5N3P2O12 (S1), 88 atoms, 450 eV, 2×2×2 k-points, then 848 bands on 3×3×2: 18.3 min on 16 virtual CPU cores (Intel(R) Xeon(R) Processor)
VASP, r²SCAN, ground state, a hole in O16's 1s and its K edge, Al5N3P2O12 (S1), 88 atoms, 450 eV, 2×2×2 k-points, then 848 bands on 3×3×2: 18.6 min on 16 virtual CPU cores (Intel(R) Xeon(R) Processor)
VASP, r²SCAN, ground state, a hole in O17's 1s and its K edge, Al5N3P2O12 (S1), 88 atoms, 450 eV, 2×2×2 k-points, then 848 bands on 3×3×2: 26.1 min on 16 virtual CPU cores (Intel(R) Xeon(R) Processor @ 2.80GHz)
VASP, r²SCAN, ground state, a hole in O23's 1s and its K edge, Al5N3P2O12 (S1), 88 atoms, 450 eV, 2×2×2 k-points, then 848 bands on 3×3×2: 21.1 min on 16 virtual CPU cores (Intel(R) Xeon(R) Processor)
VASP, r²SCAN, ground state, a hole in Al2's 1s and its K edge, Al5N3P2O12 (S1), 88 atoms, 450 eV, 2×2×2 k-points, then 848 bands on 3×3×2: 56.2 min on 16 virtual CPU cores (AMD EPYC)
VASP, r²SCAN, ground state, a hole in Al4's 1s and its K edge, Al5N3P2O12 (S1), 88 atoms, 450 eV, 2×2×2 k-points, then 848 bands on 3×3×2: 34.5 min on 16 virtual CPU cores (AMD EPYC)
VASP, r²SCAN, ground state, a hole in Al8's 1s and its K edge, Al5N3P2O12 (S1), 88 atoms, 450 eV, 2×2×2 k-points, then 848 bands on 3×3×2: 20.6 min on 16 virtual CPU cores (AMD EPYC)
VASP, r²SCAN, ground state, a hole in P1's 1s and its K edge, Al5N3P2O12 (S1), 88 atoms, 450 eV, 2×2×2 k-points, then 848 bands on 3×3×2: 8.9 min on 16 virtual CPU cores (AMD EPYC)
VASP, r²SCAN, ground state, a hole in P3's 1s and its K edge, Al5N3P2O12 (S1), 88 atoms, 450 eV, 2×2×2 k-points, then 848 bands on 3×3×2: 23.9 min on 16 virtual CPU cores (AMD EPYC)
VASP, r²SCAN, ground state, a hole in P4's 1s and its K edge, Al5N3P2O12 (S1), 88 atoms, 450 eV, 2×2×2 k-points, then 848 bands on 3×3×2: 22.9 min on 16 virtual CPU cores (Intel(R) Xeon(R) Processor @ 2.80GHz)
VASP, r²SCAN, ground state, a hole in O2's 1s and its K edge, AlPO4, 54 atoms, 450 eV, 3×3×2 k-points, then 528 bands on 4×4×3: 12.6 min on 16 virtual CPU cores (Intel(R) Xeon(R) Processor)
VASP, r²SCAN, ground state, a hole in Al1's 1s and its K edge, AlPO4, 54 atoms, 450 eV, 3×3×2 k-points, then 544 bands on 4×4×3: 39.6 min on 16 virtual CPU cores (AMD EPYC)
VASP, r²SCAN, ground state, a hole in P1's 1s and its K edge, AlPO4, 54 atoms, 450 eV, 3×3×2 k-points, then 528 bands on 4×4×3: 25.4 min on 16 virtual CPU cores (Intel(R) Xeon(R) Processor)
VASP, r²SCAN, ground state, a hole in O1's 1s and its K edge, Al2O3, 60 atoms, 450 eV, 2×3×2 k-points, then 432 bands on 3×4×4: 9.7 min on 16 virtual CPU cores (AMD EPYC)
VASP, r²SCAN, ground state, a hole in Al1's 1s and its K edge, Al2O3, 60 atoms, 450 eV, 2×3×2 k-points, then 448 bands on 3×4×4: 13.5 min on 16 virtual CPU cores (AMD EPYC)
VASP, r²SCAN, ground state, a hole in N1's 1s and its K edge, N2, 32 atoms, 450 eV, 2×2×2 k-points, then 464 bands on 4×4×4: 6.2 min on 16 virtual CPU cores (AMD EPYC)
VASP, r²SCAN, ground state, a hole in N1's 1s and its K edge, P3N5, 64 atoms, 450 eV, 2×2×2 k-points, then 608 bands on 3×3×3: 13.4 min on 16 virtual CPU cores (Intel(R) Xeon(R) Processor)
VASP, r²SCAN, ground state, a hole in N2's 1s and its K edge, P3N5, 64 atoms, 450 eV, 2×2×2 k-points, then 608 bands on 3×3×3: 11.3 min on 16 virtual CPU cores (AMD EPYC)
VASP, r²SCAN, ground state, a hole in P1's 1s and its K edge, P3N5, 64 atoms, 450 eV, 2×2×2 k-points, then 608 bands on 3×3×3: 14.7 min on 16 virtual CPU cores (Intel(R) Xeon(R) Processor)
VASP, r²SCAN, ground state, a hole in P2's 1s and its K edge, P3N5, 64 atoms, 450 eV, 2×2×2 k-points, then 608 bands on 3×3×3: 8.8 min on 16 virtual CPU cores (Intel(R) Xeon(R) Processor)
```

## Adsorption of small molecules on Al₅N₃P₂O₁₂, polymorph S1

### Set-up

The slabs are cut from polymorph S1, as DFT relaxed it. Its indices are those of the surface energies.

The adsorption energy is E = E_both − E_slab − E_molecule, which is negative where the molecule binds. It bears on how the crystal takes to air, and on its use as a sensor or a catalyst.

The face is (001), on its best cut. It is the upper side of the (001) slab, whose other side differs and isn't searched. It is in a slab of 88 atoms whose surface cell is 7.42 by 8.93 Å at 71.9°, with one molecule in it. The sites are searched in PET-MAD, an open machine-learned potential trained on r²SCAN, with the D3 dispersion correction added. In each try the molecule is turned at random, lowered at a random place until it touches, and relaxed together with 20 of the slab's atoms. Those over 4 Å under the top are held. Water is also started split, as OH and H. A molecule counts as split if its own bonds have changed. After each try the molecule is taken away and the face relaxed again. If that lies over 0.05 eV under the clean face, the molecule has also set off a change of the face, and E_slab is the changed face's energy. A try doesn't count if it gains over 6 eV, if it only swaps an H with the slab, or if the molecule or a piece of it ends over 4.5 Å from the slab.

### The search

PET-MAD returned −724.2424 eV for the clean slab, and the following for the molecules alone.

| Molecule | Energy (eV) | Bonds (Å) |
| --- | --- | --- |
| H₂O | −15.3019 | O–H 0.96, O–H 0.96 |
| CO₂ | −24.7570 | C–O 1.16, C–O 1.16 |
| CO | −16.0395 | O–C 1.13 |
| NH₃ | −20.7768 | N–H 1.01, N–H 1.01, N–H 1.01 |

#### H₂O

The contacts are the shortest distance from each of the molecule's elements to the slab, and name the molecule's atom first. The height is its mean above the face's outermost atom.

| Started | Ended | Energy (eV) | E_slab (eV) | Adsorption energy (eV) | Its bonds (Å) | Closest contacts (Å) | Height (Å) | Face's largest move (Å) | Counts |
| --- | --- | --- | --- | --- | --- | --- | --- | --- | --- |
| whole | split | −742.4951 | −724.2424 | −2.951 | O–H 0.96 | H–O 1.03, O–Al 1.74 | 0.17 | 0.60 | yes |
| whole | split | −742.4950 | −724.2424 | −2.951 | O–H 0.96 | H–O 1.03, O–Al 1.74 | 0.18 | 0.62 | yes |
| split | split | −742.4949 | −724.2424 | −2.951 | O–H 0.96 | H–O 1.03, O–Al 1.74 | 0.17 | 0.60 | yes |
| whole | split | −742.4947 | −724.2424 | −2.950 | O–H 0.96 | H–O 1.03, O–Al 1.74 | 0.13 | 0.62 | yes |
| whole | split | −742.4943 | −724.2424 | −2.950 | O–H 0.96 | H–O 1.03, O–Al 1.74 | 0.19 | 0.61 | yes |
| split | split | −742.4943 | −724.2424 | −2.950 | O–H 0.96 | H–O 1.03, O–Al 1.74 | 0.19 | 0.60 | yes |
| whole | split | −742.4938 | −724.2424 | −2.949 | O–H 0.96 | H–O 1.03, O–Al 1.74 | 0.21 | 0.61 | yes |
| whole | split | −742.4907 | −724.2424 | −2.946 | O–H 0.96 | H–O 1.03, O–Al 1.74 | 0.23 | 0.62 | yes |
| split | split | −742.0576 | −724.2424 | −2.513 | O–H 1.06 | H–O 0.96, O–P 1.52 | 0.11 | 1.63 | yes |
| whole | whole | −741.5006 | −724.2424 | −1.956 | O–H 0.97, O–H 1.05 | H–O 1.57, O–Al 1.85 | 0.43 | 0.99 | yes |
| split | split | −741.3446 | −724.2424 | −1.800 | O–H 0.96 | H–O 0.98, O–Al 1.68 | 0.20 | 1.37 | yes |
| split | split | −741.2874 | −724.2424 | −1.743 | O–H 0.96 | H–O 0.97, O–Al 1.68 | 0.21 | 1.67 | yes |
| split | split | −741.2108 | −724.2424 | −1.666 | O–H 0.98 | H–O 0.99, O–Al 1.73 | −1.41 | 0.70 | yes |
| split | split | −741.1924 | −724.2424 | −1.648 | O–H 0.96 | H–O 0.97, O–Al 1.69 | 0.35 | 1.37 | yes |
| whole | whole | −740.9771 | −724.2424 | −1.433 | O–H 0.97, O–H 1.01 | H–O 1.70, O–Al 1.85 | −0.25 | 1.22 | yes |
| whole | whole | −740.9082 | −724.2424 | −1.364 | O–H 0.97, O–H 1.03 | H–O 1.59, O–Al 1.83 | 0.01 | 1.20 | yes |
| whole | whole | −740.9068 | −724.2424 | −1.362 | O–H 0.97, O–H 1.03 | H–O 1.59, O–Al 1.83 | 0.02 | 1.19 | yes |
| whole | whole | −740.9060 | −724.2424 | −1.362 | O–H 0.97, O–H 1.03 | H–O 1.60, O–Al 1.83 | 0.01 | 1.19 | yes |
| split | split | −740.3451 | −724.2424 | −0.801 | O–H 0.96 | H–O 0.99, O–Al 1.68 | −0.85 | 0.72 | yes |
| split | split | −740.2829 | −724.2424 | −0.738 | O–H 0.96 | H–O 0.97, O–Al 1.69 | −0.03 | 1.57 | yes |
| whole | whole | −740.2735 | −724.2424 | −0.729 | O–H 0.96, O–H 0.99 | H–O 1.72, O–Al 2.00 | −0.41 | 0.65 | yes |
| split | whole | −740.2729 | −724.2424 | −0.728 | O–H 0.96, O–H 0.99 | H–O 1.72, O–Al 2.00 | −0.39 | 0.65 | yes |
| split | split | −740.0273 | −724.2424 | −0.483 | O–H 0.97 | H–O 0.99, O–P 1.57 | −0.22 | 1.00 | yes |
| split | split | −739.8964 | −724.2424 | −0.352 | O–H 0.96 | H–O 0.98, O–Al 1.68 | −0.21 | 1.31 | yes |
| whole | whole | −739.8635 | −724.2424 | −0.319 | O–H 0.97, O–H 0.97 | H–O 2.54, O–O 2.63 | 0.74 | 0.16 | yes, though still falling |
| whole | whole | −739.6536 | −724.2424 | −0.109 | O–H 0.96, O–H 0.96 | H–O 2.01, O–O 2.95 | 2.78 | 0.06 | yes |
| split | split | −738.3556 | −724.2424 | 1.189 | O–H 0.95 | H–O 0.97, O–Al 1.74 | −1.62 | 1.36 | yes |
| split | split | −736.1163 | −724.2424 | 3.428 | O–H 0.97 | H–Al 1.56, O–O 2.99 | 0.63 | 0.66 | yes |

#### CO₂

| Started | Ended | Energy (eV) | E_slab (eV) | Adsorption energy (eV) | Its bonds (Å) | Closest contacts (Å) | Height (Å) | Face's largest move (Å) | Counts |
| --- | --- | --- | --- | --- | --- | --- | --- | --- | --- |
| whole | whole | −750.7538 | −724.2424 | −1.754 | C–O 1.14, C–O 1.18 | O–Al 1.86, C–O 2.61 | 0.84 | 0.39 | yes |
| whole | whole | −750.7507 | −724.2424 | −1.751 | C–O 1.14, C–O 1.18 | O–Al 1.87, C–O 2.69 | 0.68 | 0.38 | yes |
| whole | whole | −750.7506 | −724.2424 | −1.751 | C–O 1.14, C–O 1.18 | O–Al 1.88, C–O 2.77 | 0.59 | 0.38 | yes |
| whole | whole | −750.7501 | −724.2424 | −1.751 | C–O 1.14, C–O 1.18 | O–Al 1.87, C–O 2.77 | 0.60 | 0.36 | yes |
| whole | whole | −750.7347 | −724.2424 | −1.735 | C–O 1.14, C–O 1.19 | O–Al 1.88, C–O 2.44 | 0.96 | 0.40 | yes |
| whole | whole | −750.7341 | −724.2424 | −1.735 | C–O 1.14, C–O 1.19 | O–Al 1.88, C–O 2.44 | 0.95 | 0.39 | yes |
| whole | whole | −750.7341 | −724.2424 | −1.735 | C–O 1.14, C–O 1.19 | O–Al 1.88, C–O 2.42 | 0.96 | 0.41 | yes |
| whole | whole | −750.4664 | −724.2424 | −1.467 | C–O 1.15, C–O 1.19 | O–Al 1.93, C–Al 2.86 | 1.13 | 0.44 | yes, though still falling |
| whole | whole | −750.2825 | −724.2424 | −1.283 | C–O 1.14, C–O 1.19 | O–Al 1.92, C–O 2.68 | 1.13 | 0.88 | yes |
| whole | whole | −749.6410 | −724.2424 | −0.642 | C–O 1.16, C–O 1.17 | C–O 2.81, O–O 2.87 | 0.40 | 0.03 | yes |
| whole | whole | −749.6084 | −724.2424 | −0.609 | C–O 1.16, C–O 1.17 | C–O 2.78, O–O 2.87 | 0.47 | 0.03 | yes |
| whole | whole | −749.5990 | −724.2424 | −0.600 | C–O 1.16, C–O 1.17 | O–O 2.80, C–O 3.18 | 0.52 | 0.10 | yes |
| whole | whole | −749.5774 | −724.2424 | −0.578 | C–O 1.16, C–O 1.16 | C–O 2.97, O–O 3.04 | 0.73 | 0.05 | yes |
| whole | whole | −749.4070 | −724.2424 | −0.408 | C–O 1.16, C–O 1.16 | C–O 2.79, O–O 2.98 | 2.77 | 0.14 | yes |

#### CO

| Started | Ended | Energy (eV) | E_slab (eV) | Adsorption energy (eV) | Its bonds (Å) | Closest contacts (Å) | Height (Å) | Face's largest move (Å) | Counts |
| --- | --- | --- | --- | --- | --- | --- | --- | --- | --- |
| whole | whole | −741.9229 | −724.2424 | −1.641 | O–C 1.12 | C–Al 2.04, O–O 3.12 | 0.63 | 0.41 | yes |
| whole | whole | −741.9228 | −724.2424 | −1.641 | O–C 1.12 | C–Al 2.04, O–Al 3.15 | 0.63 | 0.40 | yes |
| whole | whole | −741.9227 | −724.2424 | −1.641 | O–C 1.12 | C–Al 2.04, O–Al 3.15 | 0.64 | 0.40 | yes |
| whole | whole | −741.9221 | −724.2424 | −1.640 | O–C 1.12 | C–Al 2.04, O–O 3.12 | 0.62 | 0.40 | yes |
| whole | whole | −741.3272 | −724.2424 | −1.045 | O–C 1.15 | O–Al 1.93, C–O 2.72 | 0.43 | 0.34 | yes |
| whole | whole | −741.3268 | −724.2424 | −1.045 | O–C 1.15 | O–Al 1.93, C–O 2.73 | 0.42 | 0.34 | yes |
| whole | whole | −741.3265 | −724.2424 | −1.045 | O–C 1.15 | O–Al 1.93, C–O 2.72 | 0.44 | 0.34 | yes |
| whole | whole | −741.3259 | −724.2424 | −1.044 | O–C 1.15 | O–Al 1.93, C–O 2.74 | 0.40 | 0.33 | yes |
| whole | whole | −740.5716 | −724.2424 | −0.290 | O–C 1.12 | C–O 3.06, O–O 3.15 | 0.47 | 0.06 | yes |
| whole | whole | −740.5665 | −724.2424 | −0.285 | O–C 1.13 | C–O 2.98, O–O 3.03 | 0.56 | 0.03 | yes |
| whole | whole | −740.5662 | −724.2424 | −0.284 | O–C 1.13 | O–O 2.95, C–O 3.32 | 0.37 | 0.07 | yes |
| whole | whole | −740.4571 | −724.2424 | −0.175 | O–C 1.13 | O–O 3.20, C–O 3.20 | 1.10 | 0.03 | yes |
| whole | whole | −740.4443 | −724.2424 | −0.162 | O–C 1.13 | O–O 3.04, C–O 3.15 | 1.47 | 0.08 | yes |
| whole | whole | −740.3363 | −724.2424 | −0.054 | O–C 1.13 | C–O 3.25, O–O 3.62 | 3.33 | 0.07 | yes |

#### NH₃

| Started | Ended | Energy (eV) | E_slab (eV) | Adsorption energy (eV) | Its bonds (Å) | Closest contacts (Å) | Height (Å) | Face's largest move (Å) | Counts |
| --- | --- | --- | --- | --- | --- | --- | --- | --- | --- |
| whole | whole | −747.9823 | −724.2424 | −2.963 | N–H 1.02, N–H 1.02, N–H 1.05 | H–O 1.81, N–Al 1.92 | 0.35 | 0.49 | yes |
| whole | whole | −747.9817 | −724.2424 | −2.962 | N–H 1.02, N–H 1.02, N–H 1.05 | H–O 1.81, N–Al 1.92 | 0.33 | 0.49 | yes |
| whole | whole | −747.9816 | −724.2424 | −2.962 | N–H 1.02, N–H 1.02, N–H 1.05 | H–O 1.81, N–Al 1.92 | 0.34 | 0.48 | yes |
| whole | whole | −747.9815 | −724.2424 | −2.962 | N–H 1.02, N–H 1.02, N–H 1.05 | H–O 1.80, N–Al 1.92 | 0.37 | 0.48 | yes |
| whole | whole | −747.9812 | −724.2424 | −2.962 | N–H 1.02, N–H 1.02, N–H 1.05 | H–O 1.80, N–Al 1.92 | 0.34 | 0.48 | yes |
| whole | whole | −747.9812 | −724.2424 | −2.962 | N–H 1.02, N–H 1.02, N–H 1.05 | H–O 1.82, N–Al 1.92 | 0.34 | 0.47 | yes |
| whole | whole | −747.9809 | −724.2424 | −2.962 | N–H 1.02, N–H 1.02, N–H 1.05 | H–O 1.79, N–Al 1.92 | 0.35 | 0.49 | yes |
| whole | whole | −747.9658 | −724.2424 | −2.947 | N–H 1.02, N–H 1.02, N–H 1.05 | H–O 1.83, N–Al 1.92 | 0.35 | 0.48 | yes, though still falling |
| whole | whole | −746.8702 | −724.2424 | −1.851 | N–H 1.02, N–H 1.02, N–H 1.04 | N–Al 1.92, H–O 2.00 | 0.17 | 1.19 | yes |
| whole | whole | −746.8701 | −724.2424 | −1.851 | N–H 1.02, N–H 1.02, N–H 1.03 | N–Al 1.92, H–O 2.00 | 0.16 | 1.18 | yes |
| whole | whole | −746.8059 | −724.2424 | −1.787 | N–H 1.02, N–H 1.02, N–H 1.02 | N–Al 1.94, H–Al 2.48 | 0.24 | 1.18 | yes |
| whole | whole | −745.7091 | −724.2424 | −0.690 | N–H 1.02, N–H 1.02, N–H 1.02 | N–Al 2.21, H–O 2.23 | −0.22 | 0.29 | yes |
| whole | whole | −745.6817 | −724.2424 | −0.662 | N–H 1.02, N–H 1.02, N–H 1.03 | H–O 1.96, N–Al 2.07 | −0.07 | 0.67 | yes |
| whole | whole | −744.9520 | −724.2424 | 0.067 | N–H 1.01, N–H 1.02, N–H 1.02 | H–O 2.95, N–O 3.90 | 3.84 | 0.04 | yes |

For the most strongly bound try, NH₃, E = −747.9823 − (−724.2424) − (−20.7768) = −2.963 eV. The whole search took 13 minutes on a machine with 60 CPU cores.

### The check in DFT

These lowest tries are run as they are in r²SCAN+rVV10, with a dipole correction, a 600 eV cutoff and a 2×2×1 mesh. Forces remain, since DFT relaxes nothing here and the held atoms never moved. For the clean slab VASP printed:

```
       N       E                     dE             d eps       ncg     rms          rms(c)
DAV:   1    -0.803040601309E+03   -0.80304E+03   -0.31089E+01  3528   0.216E+01    0.115E+01
DAV:   2    -0.801316150436E+03    0.17245E+01   -0.65716E+00  3912   0.176E+01    0.850E+00
DAV:   3    -0.801286598697E+03    0.29552E-01   -0.13225E+00  3752   0.141E+01    0.958E+00
DAV:   4    -0.799780229004E+03    0.15064E+01   -0.80411E-01  3688   0.623E+00    0.680E+00
DAV:   5    -0.799875580148E+03   -0.95351E-01   -0.28177E+00  4040   0.570E+00    0.652E+00
DAV:   6    -0.803191810843E+03   -0.33162E+01   -0.32001E+00  4224   0.145E+01    0.112E+01
DAV:   7    -0.800484574453E+03    0.27072E+01   -0.18899E+00  3944   0.770E+00    0.476E+00
DAV:   8    -0.800047362703E+03    0.43721E+00   -0.61083E-01  3536   0.270E+00    0.430E+00
DAV:   9    -0.799516853410E+03    0.53051E+00   -0.15220E-01  4264   0.303E+00    0.370E+00
DAV:  10    -0.799552234759E+03   -0.35381E-01   -0.19384E-01  4248   0.569E+00    0.421E+00
DAV:  11    -0.799245237331E+03    0.30700E+00   -0.25508E-01  3432   0.295E+00    0.162E+00
DAV:  12    -0.799272262909E+03   -0.27026E-01   -0.75835E-02  3288   0.762E-01    0.179E+00
DAV:  13    -0.799273696264E+03   -0.14334E-02   -0.47257E-03  3776   0.246E-01    0.181E+00
DAV:  14    -0.799276011503E+03   -0.23152E-02   -0.50549E-03  2920   0.271E-01    0.188E+00
DAV:  15    -0.799265677694E+03    0.10334E-01   -0.42172E-03  3256   0.152E-01    0.163E+00
DAV:  16    -0.799272505293E+03   -0.68276E-02   -0.35467E-02  3936   0.589E-01    0.172E+00
DAV:  17    -0.799331098717E+03   -0.58593E-01   -0.71394E-02  4112   0.102E+00    0.283E+00
DAV:  18    -0.799313523143E+03    0.17576E-01   -0.27901E-02  2784   0.521E-01    0.285E+00
DAV:  19    -0.799311357921E+03    0.21652E-02   -0.23154E-03  3896   0.234E-01    0.278E+00
DAV:  20    -0.799305652237E+03    0.57057E-02   -0.17583E-02  4288   0.113E+00    0.250E+00
DAV:  21    -0.799279364648E+03    0.26288E-01   -0.37208E-02  3232   0.863E-01    0.178E+00
DAV:  22    -0.799283821488E+03   -0.44568E-02   -0.12125E-02  3024   0.286E-01    0.178E+00
DAV:  23    -0.799285780684E+03   -0.19592E-02   -0.70215E-04  3032   0.116E-01    0.188E+00
DAV:  24    -0.799295346542E+03   -0.95659E-02   -0.75067E-03  4168   0.374E-01    0.228E+00
DAV:  25    -0.799289792512E+03    0.55540E-02   -0.71713E-03  3672   0.289E-01    0.225E+00
DAV:  26    -0.799278895346E+03    0.10897E-01   -0.17199E-03  3464   0.170E-01    0.189E+00
DAV:  27    -0.799280495918E+03   -0.16006E-02   -0.83612E-04  2536   0.826E-02    0.188E+00
DAV:  28    -0.799273001565E+03    0.74944E-02   -0.59461E-04  2904   0.111E-01    0.166E+00
DAV:  29    -0.799251780344E+03    0.21221E-01   -0.27444E-02  4072   0.500E-01    0.118E+00
DAV:  30    -0.799250193893E+03    0.15865E-02   -0.44432E-03  3120   0.148E-01    0.101E+00
DAV:  31    -0.799249805481E+03    0.38841E-03   -0.36366E-04  2552   0.107E-01    0.110E+00
DAV:  32    -0.799243178684E+03    0.66268E-02   -0.86534E-03  3984   0.235E-01    0.562E-01
DAV:  33    -0.799247497044E+03   -0.43184E-02   -0.25069E-03  3176   0.184E-01    0.108E+00
DAV:  34    -0.799244173769E+03    0.33233E-02   -0.26148E-03  3216   0.161E-01    0.651E-01
DAV:  35    -0.799244124498E+03    0.49272E-04   -0.11875E-03  2528   0.995E-02    0.744E-01
DAV:  36    -0.799240401030E+03    0.37235E-02   -0.13915E-03  3328   0.183E-01    0.483E-01
DAV:  37    -0.799239842420E+03    0.55861E-03   -0.39075E-03  3424   0.188E-01    0.627E-01
DAV:  38    -0.799238141936E+03    0.17005E-02   -0.11784E-03  3144   0.119E-01    0.311E-01
DAV:  39    -0.799238233692E+03   -0.91756E-04   -0.50673E-04  2832   0.821E-02    0.240E-01
DAV:  40    -0.799238012553E+03    0.22114E-03   -0.63030E-04  2848   0.742E-02    0.240E-01
DAV:  41    -0.799237872539E+03    0.14001E-03   -0.24446E-04  2168   0.524E-02    0.247E-01
DAV:  42    -0.799237589758E+03    0.28278E-03   -0.70096E-05  2176   0.377E-02    0.214E-01
DAV:  43    -0.799237083793E+03    0.50597E-03   -0.25317E-04  2560   0.851E-02    0.106E-01
DAV:  44    -0.799237092254E+03   -0.84611E-05   -0.45134E-04  2824   0.494E-02
   1 F= -.79923709E+03 E0= -.79923012E+03  d E =-.139444E-01

  FREE ENERGIE OF THE ION-ELECTRON SYSTEM (eV)
  ---------------------------------------------------
  free  energy   TOTEN  =      -799.23709225 eV

  energy  without entropy=     -799.22314785  energy(sigma->0) =     -799.23012005

 dipolmoment           0.000000      0.000000     -0.142237 electrons x Angstroem
```

With NH₃:

```
       N       E                     dE             d eps       ncg     rms          rms(c)
DAV:   1    -0.826133131732E+03   -0.82613E+03   -0.35959E+01  4608   0.216E+01    0.497E+00
DAV:   2    -0.824682501031E+03    0.14506E+01   -0.17032E+01  4456   0.198E+01    0.923E+00
DAV:   3    -0.822543391086E+03    0.21391E+01   -0.34628E+00  3768   0.517E+00    0.427E+00
DAV:   4    -0.822819594610E+03   -0.27620E+00   -0.95484E+00  4248   0.644E+00    0.322E+00
DAV:   5    -0.822502693615E+03    0.31690E+00   -0.29446E-01  3528   0.250E+00    0.214E+00
DAV:   6    -0.822276037877E+03    0.22666E+00   -0.25944E+00  4440   0.406E+00    0.252E+00
DAV:   7    -0.822876749345E+03   -0.60071E+00   -0.62856E+00  4136   0.553E+00    0.365E+00
DAV:   8    -0.822310436434E+03    0.56631E+00   -0.72278E-02  4040   0.408E+00    0.233E+00
DAV:   9    -0.822271556393E+03    0.38880E-01   -0.41963E-01  3792   0.114E+00    0.277E+00
DAV:  10    -0.822278597209E+03   -0.70408E-02   -0.51609E-01  3432   0.978E-01    0.217E+00
DAV:  11    -0.822266425173E+03    0.12172E-01   -0.11751E-02  3144   0.382E-01    0.212E+00
DAV:  12    -0.822234663662E+03    0.31762E-01   -0.25436E-03  2776   0.382E-01    0.156E+00
DAV:  13    -0.822223516775E+03    0.11147E-01   -0.12670E-02  3456   0.327E-01    0.114E+00
DAV:  14    -0.822210730846E+03    0.12786E-01   -0.27949E-02  4184   0.720E-01    0.616E-01
DAV:  15    -0.822220716509E+03   -0.99857E-02   -0.99180E-02  3848   0.513E-01    0.156E+00
DAV:  16    -0.822217985749E+03    0.27308E-02   -0.24989E-02  3096   0.308E-01    0.136E+00
DAV:  17    -0.822224449453E+03   -0.64637E-02   -0.52747E-03  2912   0.116E-01    0.163E+00
DAV:  18    -0.822222791787E+03    0.16577E-02   -0.59641E-03  2768   0.104E-01    0.164E+00
DAV:  19    -0.822223091137E+03   -0.29935E-03   -0.24160E-03  2280   0.786E-02    0.162E+00
DAV:  20    -0.822207317599E+03    0.15774E-01   -0.50840E-02  3832   0.384E-01    0.636E-01
DAV:  21    -0.822210292037E+03   -0.29744E-02   -0.67401E-03  2688   0.145E-01    0.284E-01
DAV:  22    -0.822210816501E+03   -0.52446E-03   -0.10036E-03  3008   0.114E-01    0.343E-01
DAV:  23    -0.822211093530E+03   -0.27703E-03   -0.10681E-02  2576   0.182E-01    0.369E-01
DAV:  24    -0.822210434880E+03    0.65865E-03   -0.45562E-03  2712   0.153E-01    0.331E-01
DAV:  25    -0.822210435143E+03   -0.26249E-06   -0.39507E-03  2368   0.631E-02    0.306E-01
DAV:  26    -0.822210086840E+03    0.34830E-03   -0.11667E-03  2064   0.722E-02    0.952E-02
DAV:  27    -0.822210227845E+03   -0.14101E-03   -0.85176E-05  1792   0.369E-02    0.968E-02
DAV:  28    -0.822210250644E+03   -0.22798E-04   -0.44123E-05  2136   0.273E-02
   1 F= -.82221025E+03 E0= -.82220257E+03  d E =-.153576E-01

  FREE ENERGIE OF THE ION-ELECTRON SYSTEM (eV)
  ---------------------------------------------------
  free  energy   TOTEN  =      -822.21025064 eV

  energy  without entropy=     -822.19489307  energy(sigma->0) =     -822.20257186

 dipolmoment           0.000000      0.000000     -0.750416 electrons x Angstroem

 POSITION                                       TOTAL-FORCE (eV/Angst)
 -----------------------------------------------------------------------------------
      1.51792      2.01105     25.90789        -0.060072      0.049753     -0.027933
      2.12346      0.76528     25.04402        -0.009138     -0.048262     -0.033114
      2.90832      2.21327     25.03284         0.080395      0.080473     -0.048818
      1.27217      3.09066      7.50297         0.425794      0.202643     -0.119601
      7.92255      2.42644      7.09367        -0.445707     -0.405745     -0.218599
      7.77017      4.32535      9.58925        -1.707232     -1.688990     -0.027895
      8.31930      5.26139      9.73865         1.485496      1.751445     -0.212900
      7.16920      6.86136     12.01755        -2.806214     -2.045778      3.857154
      7.75735      7.29827     11.20388         3.010981      2.377892     -4.331033
      4.06898      3.61039     16.81654         0.656057      1.749759     -2.501828
      3.83680      2.98925     17.68673        -0.799204     -1.766128      2.519342
      2.40445      5.47355     18.34470        -0.634222     -0.425206     -0.045955
      3.36223      5.93054     18.62398         0.713775      0.303206      0.135883
      2.60211      7.52906     20.81379         0.853740     -2.271952     -0.156180
      6.80264      0.04087     20.89541        -1.039717      2.426174      0.180594
      1.95768      1.77475     25.01671         0.128286     -0.098575      0.191735
      2.57831      0.26826      7.18769        -0.080680     -0.003261     -0.093861
      3.84664      3.95590      8.77530         0.087991     -0.026238      0.140668
      5.47561      6.45570      8.35260         0.039203      0.198987     -0.092649
      7.40091      7.96620      8.48456        -0.477624      0.179851     -0.326662
      2.90565      7.09579      9.23105         0.289871      0.143436     -0.017132
      2.52845      0.05772      9.73468         0.011506      0.015408     -0.086483
      4.30866      5.11096     10.69992        -0.032659      0.054798      0.067795
      6.70274      0.79727     10.21065         0.289557      0.142792     -0.033015
      2.66584      3.17939     10.91304        -0.019590     -0.047525      0.267105
      5.07667      2.70887     10.76333        -0.145837      0.080556      0.029717
      3.47438      7.47707     11.84781         0.033269      0.042873      0.095684
      0.91031      1.41666     11.85223         0.130254     -0.037410      0.114261
      7.23597      3.61757     12.21431         0.149379     -0.324699      0.169308
      2.28797      5.03802     12.73620         0.028457     -0.021515      0.121218
      6.18244      1.20412     13.27523         0.465072      0.082715     -1.395739
      5.02391      5.53949     13.33436         0.311506     -0.310839      1.724268
      1.95770      2.68579     13.98644        -0.066540      0.221957     -0.261631
      9.39743      7.21278     14.00828         0.300796     -0.080886     -0.206900
      1.47768      0.22111     14.35379        -0.147166     -0.021207     -0.197015
      7.84689      5.28943     14.38326         0.246494     -0.129938      0.058749
      5.54209      3.53159     14.64014         0.125277      0.045966     -0.365968
      3.71233      1.19801     14.86756        -0.147162     -0.064346     -0.193842
      2.83902      5.20230     15.18785        -0.229787      0.135937     -0.470990
      6.03315      1.15740     16.16911         0.034904     -0.077951      0.034820
      1.70791      1.74866     16.27644        -0.083739     -0.079502     -0.097307
      5.51589      5.87577     16.31150         0.236651      0.227494      0.037429
      8.01037      7.36779     16.98090        -0.050993     -0.008228      0.044277
     10.13777      8.40254     17.78005         0.031222      0.062822     -0.023366
      5.62348      8.20668     17.97168         0.120607     -0.111196      0.286361
      5.19658      0.86908     18.52492        -0.096413     -0.109711      0.436424
      6.81273      5.80446     19.08000        -0.157964      0.108813     -0.580861
      1.87389      1.67948     19.10893         0.284981     -0.256122     -0.047136
      5.39700      3.92237     19.71850         0.371121      0.055091     -0.285616
      7.76422      3.70650     20.24217        -0.247528      0.066932     -0.566436
      6.18470      8.09321     20.65648         0.146793      0.144337     -0.323976
      3.69386      2.01649     20.73037         0.207435     -0.049858     -0.462487
      2.72954      4.22895     21.25076         0.153636     -0.297651     -0.287650
      5.06820      5.72335     21.68182         0.002606      0.015734     -0.174319
      1.59049      1.78981     22.03456         0.176731     -0.060123     -0.217468
      7.62341      5.90170     21.97526        -0.245343      0.047934     -0.279934
      5.49309      3.31318     22.56973        -0.294180     -0.094116     -0.270395
      4.85980      7.90537     23.01548         0.138010      0.266371     -0.176463
      4.39523      1.03384     23.12220        -0.089925     -0.045154     -0.111870
      3.08504      6.08208     23.24666         0.199567      0.064124      0.044304
      8.17245      4.04152     23.46461         0.069840     -0.059484     -0.095569
      6.69107      1.65085     23.93932        -0.122739     -0.137557      0.002670
      5.50463      5.70893     24.05658        -0.073788      0.059173     -0.204632
      4.61311      2.79493     24.90377        -0.083207     -0.108516      0.004967
      4.02792      5.78583      8.93900        -0.279843     -0.110701      0.022039
      8.78828      7.89858      9.41534        -0.567022     -0.645402      1.010898
      0.96818      0.12991     10.47787        -0.212395     -0.054019     -0.093816
      6.52302      2.01019     11.58643        -0.038586      0.002951     -0.173125
      3.80674      5.84379     12.18921         0.138034      0.007999     -0.162093
      1.56034      3.05938     12.30877        -0.186616      0.128129     -0.261099
      0.16972      0.03349     13.19397        -0.213604      0.485377      0.338266
      6.50856      4.54850     13.50564         0.215594      0.235340     -0.485688
      5.34835      1.77640     14.70357        -0.098857      0.163056      0.200356
      4.59702      5.01965     15.17001         0.019386     -0.455884      0.765865
      6.41969      6.72192     17.46863        -0.084059     -0.011440     -0.520743
      1.45012      0.75163     17.69517        -0.026369      0.011100     -0.151963
      3.57897      0.82792     19.28406        -0.148899      0.134288     -0.243255
      1.84383      2.77091     20.46277        -0.111664      0.112188      0.992874
      6.47578      6.40504     20.70398         0.281436     -0.031121      0.258540
      4.41345      3.60969     21.08255        -0.157960      0.110997      0.264001
      3.04861      0.70916     22.00876        -0.014954     -0.041806      0.226751
      1.79651      5.16623     22.39402         0.032974      0.263625      0.264405
      0.85174      2.26774     23.52496        -0.134022      0.229396      0.055759
      6.59086      4.76666     22.99557         0.243537      0.037114      0.334742
      5.83952      7.99994      8.33223         0.334589     -0.244121      0.347903
      3.96916      3.59094     10.26203         0.057511     -0.002139     -0.261595
      9.28220      5.71186     14.12363        -0.764336     -0.152596      0.881282
      2.21055      1.45810     14.86165         0.288736      0.013087      0.331500
      5.91917      0.19781     17.35169         0.089686      0.004132     -0.093723
      6.80857      4.02258     18.99694        -0.210779     -0.139916      0.730192
      4.56647      6.42368     23.05697        -0.233857     -0.216358      0.348148
      5.24329      2.14731     23.73584         0.139453      0.074949      0.180076
 -----------------------------------------------------------------------------------
    total drift:                               -0.006242      0.012639      0.043490
```

For NH₃ alone:

```
  FREE ENERGIE OF THE ION-ELECTRON SYSTEM (eV)
  ---------------------------------------------------
  free  energy   TOTEN  =       -20.19720939 eV

  energy  without entropy=      -20.19720939  energy(sigma->0) =      -20.19720939
```

So E = −822.2026 − (−799.2301) − (−20.1972) = −2.775 eV, against PET-MAD's −2.963. The largest force on the molecule's atoms is 0.25 eV/Å.

With H₂O, split:

```
       N       E                     dE             d eps       ncg     rms          rms(c)
DAV:   1    -0.818951477405E+03   -0.81895E+03   -0.33978E+01  3512   0.204E+01    0.106E+01
DAV:   2    -0.818429228192E+03    0.52225E+00   -0.50811E+01  4184   0.156E+01    0.888E+00
DAV:   3    -0.819747268201E+03   -0.13180E+01   -0.43139E+01  3936   0.117E+01    0.879E+00
DAV:   4    -0.817536928681E+03    0.22103E+01   -0.21417E+00  3688   0.997E+00    0.573E+00
DAV:   5    -0.817285034332E+03    0.25189E+00   -0.13383E+00  3912   0.445E+00    0.581E+00
DAV:   6    -0.819613450544E+03   -0.23284E+01   -0.14219E+01  4440   0.953E+00    0.103E+01
DAV:   7    -0.818307714144E+03    0.13057E+01   -0.20566E+01  4008   0.717E+00    0.481E+00
DAV:   8    -0.817329908953E+03    0.97781E+00   -0.39385E-01  3688   0.554E+00    0.409E+00
DAV:   9    -0.817728492514E+03   -0.39858E+00   -0.15206E+01  4312   0.618E+00    0.589E+00
DAV:  10    -0.817142732926E+03    0.58576E+00   -0.18238E+00  3768   0.319E+00    0.189E+00
DAV:  11    -0.817136123132E+03    0.66098E-02   -0.24838E-01  3544   0.122E+00    0.102E+00
DAV:  12    -0.817127120948E+03    0.90022E-02   -0.19222E-01  3984   0.916E-01    0.149E+00
DAV:  13    -0.817234096228E+03   -0.10698E+00   -0.21985E+00  4000   0.180E+00    0.318E+00
DAV:  14    -0.817146917892E+03    0.87178E-01   -0.25240E-01  3280   0.101E+00    0.303E+00
DAV:  15    -0.817106840336E+03    0.40078E-01   -0.98254E-02  3320   0.452E-01    0.153E+00
DAV:  16    -0.817106897387E+03   -0.57051E-04   -0.13611E-02  3416   0.286E-01    0.122E+00
DAV:  17    -0.817102396515E+03    0.45009E-02   -0.53309E-02  4192   0.254E-01    0.488E-01
DAV:  18    -0.817106781982E+03   -0.43855E-02   -0.28371E-02  3144   0.296E-01    0.644E-01
DAV:  19    -0.817104837636E+03    0.19443E-02   -0.32884E-03  3048   0.164E-01    0.348E-01
DAV:  20    -0.817104771832E+03    0.65805E-04   -0.20009E-02  2608   0.165E-01    0.256E-01
DAV:  21    -0.817105362012E+03   -0.59018E-03   -0.18806E-03  2968   0.110E-01    0.331E-01
DAV:  22    -0.817105340798E+03    0.21213E-04   -0.14793E-04  1944   0.439E-02
   1 F= -.81710534E+03 E0= -.81709776E+03  d E =-.151678E-01

  FREE ENERGIE OF THE ION-ELECTRON SYSTEM (eV)
  ---------------------------------------------------
  free  energy   TOTEN  =      -817.10534080 eV

  energy  without entropy=     -817.09017299  energy(sigma->0) =     -817.09775689

 dipolmoment           0.000000      0.000000     -0.652863 electrons x Angstroem

 POSITION                                       TOTAL-FORCE (eV/Angst)
 -----------------------------------------------------------------------------------
      3.59506      2.40607     24.91698        -0.057373      0.027123     -0.052886
      2.02821      1.11628     25.33342         0.019547      0.002164      0.019123
      1.27217      3.09066      7.50297         0.426298      0.206095     -0.114500
      7.92255      2.42644      7.09367        -0.448692     -0.408085     -0.220366
      7.77017      4.32535      9.58925        -1.765212     -1.724221     -0.025521
      8.31930      5.26139      9.73865         1.538147      1.802667     -0.208797
      7.16920      6.86136     12.01755        -2.920680     -2.158624      4.014921
      7.75735      7.29827     11.20388         3.144645      2.457310     -4.534448
      4.06898      3.61039     16.81654         0.675803      1.829254     -2.622748
      3.83680      2.98925     17.68673        -0.827387     -1.847588      2.632977
      2.40445      5.47355     18.34470        -0.567142     -0.408512     -0.067915
      3.36223      5.93054     18.62398         0.649300      0.289002      0.134748
      2.60211      7.52906     20.81379         0.690919     -2.062167     -0.088061
      6.85081      0.06287     20.86806        -0.841770      2.207142      0.110253
      2.57831      0.26826      7.18769        -0.080825     -0.002786     -0.094636
      3.84664      3.95590      8.77530         0.088255     -0.027830      0.140229
      5.47561      6.45570      8.35260         0.042641      0.199947     -0.092121
      7.40091      7.96620      8.48456        -0.479082      0.186220     -0.329360
      2.90565      7.09579      9.23105         0.287312      0.142544     -0.018475
      2.52845      0.05772      9.73468         0.013715      0.014904     -0.086934
      4.30866      5.11096     10.69992        -0.034126      0.055062      0.068504
      6.70274      0.79727     10.21065         0.293442      0.142103     -0.038493
      2.66584      3.17939     10.91304        -0.023268     -0.046340      0.268032
      5.07667      2.70887     10.76333        -0.147116      0.080059      0.030038
      3.47438      7.47707     11.84781         0.032038      0.042985      0.093988
      0.91031      1.41666     11.85223         0.129715     -0.036957      0.111502
      7.23597      3.61757     12.21431         0.152941     -0.337194      0.166285
      2.28797      5.03802     12.73620         0.028841     -0.022476      0.120094
      6.18244      1.20412     13.27523         0.463987      0.084574     -1.397727
      5.02391      5.53949     13.33436         0.307490     -0.310692      1.727740
      1.95770      2.68579     13.98644        -0.067124      0.222157     -0.264091
      9.39743      7.21278     14.00828         0.301512     -0.081032     -0.207572
      1.47768      0.22111     14.35379        -0.148700     -0.021993     -0.197095
      7.84689      5.28943     14.38326         0.246381     -0.129203      0.061561
      5.54209      3.53159     14.64014         0.131159      0.049279     -0.372034
      3.71233      1.19801     14.86756        -0.146645     -0.067438     -0.194559
      2.83902      5.20230     15.18785        -0.229371      0.135703     -0.471063
      6.03315      1.15740     16.16911         0.034225     -0.077595      0.035023
      1.70791      1.74866     16.27644        -0.084628     -0.078933     -0.102877
      5.51589      5.87577     16.31150         0.237212      0.229944      0.042391
      8.01037      7.36779     16.98090        -0.051048     -0.012342      0.047108
     10.13777      8.40254     17.78005         0.027452      0.056753     -0.028970
      5.62348      8.20668     17.97168         0.119297     -0.122542      0.282195
      5.19658      0.86908     18.52492        -0.092278     -0.114246      0.439831
      6.81273      5.80446     19.08000        -0.170599      0.094862     -0.587526
      1.87389      1.67948     19.10893         0.296368     -0.262601     -0.089970
      5.39700      3.92237     19.71850         0.448082      0.034290     -0.381602
      7.76422      3.70650     20.24217        -0.318691      0.121507     -0.563734
      6.18470      8.09321     20.65648         0.073926      0.092635     -0.358784
      3.69386      2.01649     20.73037         0.221990     -0.018743     -0.370478
      2.73000      4.23636     21.23622         0.125651     -0.280354     -0.288397
      5.08644      5.67871     21.68642         0.002207      0.048897     -0.161616
      1.58352      1.78330     22.02881         0.163376      0.003684     -0.235165
      7.63680      5.92472     21.96609        -0.235016      0.040985     -0.267009
      5.49715      3.28597     22.56998        -0.277517     -0.123633     -0.189802
      4.88216      7.86735     23.00826         0.167245      0.252325     -0.183726
      4.49037      0.95714     23.04809        -0.051194     -0.032279     -0.088694
      3.09816      6.06031     23.25209         0.163226      0.057276      0.025330
      8.18995      4.05238     23.43076         0.063624     -0.068246     -0.060582
      6.74282      1.70010     23.98547        -0.153284     -0.100626      0.023082
      5.51078      5.65517     24.05459        -0.055083      0.084580     -0.163426
      4.58711      2.67731     24.85386         0.080214     -0.091765      0.077915
      2.12175      1.92764     24.82393         0.091434     -0.068473      0.074650
      4.02792      5.78583      8.93900        -0.287126     -0.115355      0.024577
      8.78828      7.89858      9.41534        -0.591679     -0.663933      1.051456
      0.96818      0.12991     10.47787        -0.215209     -0.052952     -0.091362
      6.52302      2.01019     11.58643        -0.044044      0.000318     -0.170197
      3.80674      5.84379     12.18921         0.140121      0.006395     -0.161349
      1.56034      3.05938     12.30877        -0.187686      0.128025     -0.258557
      0.16972      0.03349     13.19397        -0.216506      0.487013      0.339155
      6.50856      4.54850     13.50564         0.218851      0.244704     -0.500442
      5.34835      1.77640     14.70357        -0.101686      0.166685      0.203686
      4.59702      5.01965     15.17001         0.013313     -0.468761      0.777985
      6.41969      6.72192     17.46863        -0.083249     -0.003139     -0.520096
      1.45012      0.75163     17.69517        -0.019706      0.025252     -0.136314
      3.57897      0.82792     19.28406        -0.174662      0.137347     -0.209062
      1.84383      2.77091     20.46277        -0.190447     -0.027496      1.072860
      6.47578      6.40504     20.70398         0.322082      0.035849      0.161192
      4.40224      3.61586     21.06674        -0.142387      0.123999      0.275603
      3.02985      0.69365     22.01748        -0.054503     -0.004437      0.274673
      1.80382      5.17745     22.38026         0.016239      0.256706      0.249758
      0.95688      2.28797     23.58195        -0.048203      0.187878      0.093527
      6.61827      4.76528     22.96798         0.248284      0.066482      0.285782
      5.83952      7.99994      8.33223         0.331231     -0.242849      0.348654
      3.96916      3.59094     10.26203         0.061696     -0.003962     -0.260904
      9.28220      5.71186     14.12363        -0.763288     -0.153778      0.883817
      2.21055      1.45810     14.86165         0.285695      0.015297      0.335578
      5.91917      0.19781     17.35169         0.096624      0.004528     -0.086424
      6.80857      4.02258     18.99694        -0.163449     -0.131607      0.707551
      4.57897      6.39292     23.06403        -0.205633     -0.159359      0.341702
      5.31352      2.07481     23.63841         0.049560     -0.007367      0.041396
 -----------------------------------------------------------------------------------
    total drift:                                0.022679      0.011555     -0.015346
```

For H₂O alone:

```
  FREE ENERGIE OF THE ION-ELECTRON SYSTEM (eV)
  ---------------------------------------------------
  free  energy   TOTEN  =       -15.06444121 eV

  energy  without entropy=      -15.06444121  energy(sigma->0) =      -15.06444121
```

So E = −817.0978 − (−799.2301) − (−15.0644) = −2.803 eV, against PET-MAD's −2.951. The largest force on the molecule's atoms is 0.14 eV/Å.

With H₂O:

```
       N       E                     dE             d eps       ncg     rms          rms(c)
DAV:   1    -0.853662852607E+03   -0.85366E+03   -0.16925E+02  4288   0.577E+01    0.375E+01
DAV:   2    -0.349855123917E+04   -0.26449E+04   -0.12546E+04  4576   0.178E+02    0.308E+02
DAV:   3    -0.732908412079E+03    0.27656E+04   -0.40053E+03  4448   0.201E+02    0.873E+01
DAV:   4    -0.758013895037E+03   -0.25105E+02   -0.15955E+03  3904   0.749E+01    0.338E+01
DAV:   5    -0.833651120748E+03   -0.75637E+02   -0.70339E+02  3888   0.740E+01    0.196E+01
DAV:   6    -0.821174933261E+03    0.12476E+02   -0.15025E+02  3784   0.336E+01    0.121E+01
DAV:   7    -0.817794034137E+03    0.33809E+01   -0.14970E+01  3888   0.165E+01    0.902E+00
DAV:   8    -0.817518848404E+03    0.27519E+00   -0.98435E+00  3872   0.724E+00    0.643E+00
DAV:   9    -0.816878156909E+03    0.64069E+00   -0.10352E+00  4232   0.507E+00    0.540E+00
DAV:  10    -0.816874012092E+03    0.41448E-02   -0.42455E+00  3880   0.327E+00    0.565E+00
DAV:  11    -0.817042478320E+03   -0.16847E+00   -0.20648E+00  4080   0.356E+00    0.636E+00
DAV:  12    -0.817202498698E+03   -0.16002E+00   -0.29410E+00  4056   0.409E+00    0.549E+00
DAV:  13    -0.817574494168E+03   -0.37200E+00   -0.78395E-01  4056   0.503E+00    0.414E+00
DAV:  14    -0.817521939142E+03    0.52555E-01   -0.40005E-01  3808   0.212E+00    0.382E+00
DAV:  15    -0.817442816472E+03    0.79123E-01   -0.62425E-02  3888   0.833E-01    0.346E+00
DAV:  16    -0.817362687028E+03    0.80129E-01   -0.38804E-01  4112   0.952E-01    0.295E+00
DAV:  17    -0.817243160590E+03    0.11953E+00   -0.47761E-02  3888   0.987E-01    0.249E+00
DAV:  18    -0.816958630214E+03    0.28453E+00   -0.11562E-01  4112   0.170E+00    0.216E+00
DAV:  19    -0.816769606198E+03    0.18902E+00   -0.15204E-01  3984   0.124E+00    0.174E+00
DAV:  20    -0.816729909777E+03    0.39696E-01   -0.86726E-02  3600   0.483E-01    0.144E+00
DAV:  21    -0.816734599671E+03   -0.46899E-02   -0.27058E-02  2808   0.266E-01    0.269E+00
DAV:  22    -0.816723571617E+03    0.11028E-01   -0.48437E-03  2952   0.178E-01    0.287E+00
DAV:  23    -0.816743465539E+03   -0.19894E-01   -0.79815E-03  4000   0.199E-01    0.361E+00
DAV:  24    -0.816687947625E+03    0.55518E-01   -0.38322E-03  3416   0.379E-01    0.345E+00
DAV:  25    -0.816565036362E+03    0.12291E+00   -0.15926E-01  3976   0.123E+00    0.193E+00
DAV:  26    -0.816540086769E+03    0.24950E-01   -0.44167E-02  3640   0.586E-01    0.248E+00
DAV:  27    -0.816475150542E+03    0.64936E-01   -0.10738E-01  3760   0.554E-01    0.174E+00
DAV:  28    -0.816480258012E+03   -0.51075E-02   -0.85208E-02  3552   0.423E-01    0.288E+00
DAV:  29    -0.816440262418E+03    0.39996E-01   -0.64354E-03  3664   0.389E-01    0.280E+00
DAV:  30    -0.816313220748E+03    0.12704E+00   -0.64486E-02  4248   0.221E+00    0.235E+00
DAV:  31    -0.816316003702E+03   -0.27830E-02   -0.39958E-02  3480   0.386E-01    0.228E+00
DAV:  32    -0.816322192442E+03   -0.61887E-02   -0.38354E-03  3944   0.241E-01    0.233E+00
DAV:  33    -0.816284335799E+03    0.37857E-01   -0.17205E-01  4248   0.167E+00    0.349E+00
DAV:  34    -0.816265354473E+03    0.18981E-01   -0.18743E-02  3264   0.313E-01    0.346E+00
DAV:  35    -0.816256308477E+03    0.90460E-02   -0.83082E-04  3632   0.103E-01    0.345E+00
DAV:  36    -0.816256787899E+03   -0.47942E-03   -0.84613E-05  2304   0.399E-02    0.345E+00
DAV:  37    -0.816269904539E+03   -0.13117E-01   -0.21229E-04  2136   0.794E-02    0.351E+00
DAV:  38    -0.816208867310E+03    0.61037E-01   -0.84190E-03  4056   0.385E-01    0.244E+00
DAV:  39    -0.816204778113E+03    0.40892E-02   -0.47391E-02  3456   0.246E-01    0.145E+00
DAV:  40    -0.816212069336E+03   -0.72912E-02   -0.28551E-03  2920   0.160E-01    0.141E+00
DAV:  41    -0.816212296192E+03   -0.22686E-03   -0.40283E-04  2392   0.696E-02    0.135E+00
DAV:  42    -0.816208492109E+03    0.38041E-02   -0.57911E-02  4088   0.820E-01    0.220E+00
DAV:  43    -0.816226392563E+03   -0.17900E-01   -0.61076E-02  4192   0.923E-01    0.285E+00
DAV:  44    -0.816223103154E+03    0.32894E-02   -0.12164E-02  3512   0.360E-01    0.280E+00
DAV:  45    -0.816217480093E+03    0.56231E-02   -0.18052E-03  3664   0.253E-01    0.275E+00
DAV:  46    -0.816218873023E+03   -0.13929E-02   -0.14742E-04  2328   0.562E-02    0.278E+00
DAV:  47    -0.816818481464E+03   -0.59961E+00   -0.89267E+00  4160   0.283E+00    0.734E+00
DAV:  48    -0.816675738606E+03    0.14274E+00   -0.38101E-01  3520   0.151E+00    0.585E+00
DAV:  49    -0.816726619087E+03   -0.50880E-01   -0.34728E-02  3696   0.476E-01    0.581E+00
DAV:  50    -0.816645518845E+03    0.81100E-01   -0.23758E-02  4448   0.528E-01    0.543E+00
DAV:  51    -0.816671234879E+03   -0.25716E-01   -0.45169E-02  4288   0.821E-01    0.517E+00
DAV:  52    -0.816658012988E+03    0.13222E-01   -0.23872E-01  4304   0.766E-01    0.371E+00
DAV:  53    -0.816697618817E+03   -0.39606E-01   -0.16491E-02  3008   0.338E-01    0.378E+00
DAV:  54    -0.816705344236E+03   -0.77254E-02   -0.78425E-04  3192   0.918E-02    0.380E+00
DAV:  55    -0.816733376409E+03   -0.28032E-01   -0.22700E-03  3056   0.184E-01    0.394E+00
DAV:  56    -0.816752491263E+03   -0.19115E-01   -0.14708E-03  3712   0.165E-01    0.401E+00
DAV:  57    -0.816684600442E+03    0.67891E-01   -0.61579E-03  3912   0.613E-01    0.406E+00
DAV:  58    -0.816575011704E+03    0.10959E+00   -0.11382E-01  4352   0.823E-01    0.334E+00
DAV:  59    -0.816574531050E+03    0.48065E-03   -0.13654E-02  3064   0.282E-01    0.330E+00
DAV:  60    -0.816574715533E+03   -0.18448E-03   -0.89845E-04  3480   0.101E-01    0.330E+00
DAV:  61    -0.816565038925E+03    0.96766E-02   -0.15778E-03  2184   0.935E-02    0.331E+00
DAV:  62    -0.816456724044E+03    0.10831E+00   -0.14611E-01  4144   0.118E+00    0.389E+00
DAV:  63    -0.816373710601E+03    0.83013E-01   -0.18839E-02  3800   0.602E-01    0.366E+00
DAV:  64    -0.816341068550E+03    0.32642E-01   -0.10150E-02  3848   0.313E-01    0.341E+00
DAV:  65    -0.816352951276E+03   -0.11883E-01   -0.54351E-02  4096   0.528E-01    0.356E+00
DAV:  66    -0.816243301351E+03    0.10965E+00   -0.91980E-02  4104   0.127E+00    0.270E+00
DAV:  67    -0.816290505286E+03   -0.47204E-01   -0.11166E-01  3576   0.690E-01    0.326E+00
DAV:  68    -0.816281741664E+03    0.87636E-02   -0.40942E-02  3664   0.389E-01    0.333E+00
DAV:  69    -0.816287056289E+03   -0.53146E-02   -0.40360E-02  3592   0.254E-01    0.376E+00
DAV:  70    -0.816298283199E+03   -0.11227E-01   -0.55970E-03  3416   0.335E-01    0.381E+00
DAV:  71    -0.816311986111E+03   -0.13703E-01   -0.43015E-03  4120   0.270E-01    0.375E+00
DAV:  72    -0.816329726434E+03   -0.17740E-01   -0.21158E-02  3960   0.339E-01    0.352E+00
DAV:  73    -0.816332169868E+03   -0.24434E-02   -0.40720E-03  3576   0.159E-01    0.340E+00
DAV:  74    -0.816335353437E+03   -0.31836E-02   -0.25650E-04  2232   0.521E-02    0.340E+00
DAV:  75    -0.816336145939E+03   -0.79250E-03   -0.28233E-05  2120   0.246E-02    0.339E+00
DAV:  76    -0.816336513467E+03   -0.36753E-03   -0.76144E-05  1856   0.314E-02    0.340E+00
DAV:  77    -0.816240421293E+03    0.96092E-01   -0.28539E-02  4168   0.804E-01    0.304E+00
DAV:  78    -0.816241997909E+03   -0.15766E-02   -0.37742E-03  3168   0.135E-01    0.298E+00
DAV:  79    -0.816250847271E+03   -0.88494E-02   -0.12311E-03  2280   0.135E-01    0.308E+00
DAV:  80    -0.816246238449E+03    0.46088E-02   -0.16699E-03  3760   0.161E-01    0.302E+00
DAV:  81    -0.816243787614E+03    0.24508E-02   -0.12896E-03  3776   0.111E-01    0.305E+00
DAV:  82    -0.816258761207E+03   -0.14974E-01   -0.67042E-02  4296   0.701E-01    0.332E+00
DAV:  83    -0.816263384541E+03   -0.46233E-02   -0.95810E-03  3296   0.215E-01    0.336E+00
DAV:  84    -0.816239400385E+03    0.23984E-01   -0.12217E-03  3536   0.173E-01    0.334E+00
DAV:  85    -0.816223715809E+03    0.15685E-01   -0.17666E-03  3736   0.103E-01    0.328E+00
DAV:  86    -0.816192971092E+03    0.30745E-01   -0.10368E-02  3760   0.205E-01    0.294E+00
DAV:  87    -0.816161340692E+03    0.31630E-01   -0.16370E-01  3928   0.593E-01    0.122E+00
DAV:  88    -0.816199072801E+03   -0.37732E-01   -0.23985E-01  3784   0.102E+00    0.256E+00
DAV:  89    -0.816185397071E+03    0.13676E-01   -0.15908E-02  3184   0.286E-01    0.245E+00
DAV:  90    -0.816189594684E+03   -0.41976E-02   -0.37123E-03  3640   0.126E-01    0.270E+00
DAV:  91    -0.816201761998E+03   -0.12167E-01   -0.90732E-03  3088   0.117E-01    0.321E+00
DAV:  92    -0.816212402887E+03   -0.10641E-01   -0.73391E-03  3728   0.183E-01    0.325E+00
DAV:  93    -0.816235043945E+03   -0.22641E-01   -0.71439E-03  3600   0.247E-01    0.331E+00
DAV:  94    -0.816231606636E+03    0.34373E-02   -0.16002E-03  3528   0.146E-01    0.326E+00
DAV:  95    -0.816238229370E+03   -0.66227E-02   -0.73324E-04  3616   0.844E-02    0.328E+00
DAV:  96    -0.816237455826E+03    0.77354E-03   -0.74160E-05  2088   0.382E-02    0.329E+00
DAV:  97    -0.816238545779E+03   -0.10900E-02   -0.16608E-02  4120   0.527E-01    0.296E+00
DAV:  98    -0.816219863242E+03    0.18683E-01   -0.21721E-02  3544   0.216E-01    0.244E+00
DAV:  99    -0.816206000177E+03    0.13863E-01   -0.95337E-03  3960   0.463E-01    0.253E+00
DAV: 100    -0.816192700921E+03    0.13299E-01   -0.72023E-03  4168   0.271E-01    0.232E+00
DAV: 101    -0.816180705560E+03    0.11995E-01   -0.85499E-03  3720   0.159E-01    0.193E+00
DAV: 102    -0.816166127904E+03    0.14578E-01   -0.46422E-02  3600   0.440E-01    0.939E-01
DAV: 103    -0.816178691619E+03   -0.12564E-01   -0.19303E-02  3616   0.299E-01    0.147E+00
DAV: 104    -0.816162247179E+03    0.16444E-01   -0.16201E-02  3976   0.395E-01    0.707E-01
DAV: 105    -0.816168127725E+03   -0.58805E-02   -0.18145E-02  4312   0.553E-01    0.947E-01
DAV: 106    -0.816167321189E+03    0.80654E-03   -0.47927E-02  3544   0.219E-01    0.741E-01
DAV: 107    -0.816164750545E+03    0.25706E-02   -0.11664E-02  3280   0.423E-01    0.309E-01
DAV: 108    -0.816165539453E+03   -0.78891E-03   -0.44081E-03  3456   0.144E-01    0.456E-01
DAV: 109    -0.816165678564E+03   -0.13911E-03   -0.15923E-03  3152   0.111E-01    0.433E-01
DAV: 110    -0.816166396467E+03   -0.71790E-03   -0.11499E-03  3120   0.720E-02    0.482E-01
DAV: 111    -0.816167161757E+03   -0.76529E-03   -0.95319E-04  2072   0.521E-02    0.558E-01
DAV: 112    -0.816166989221E+03    0.17254E-03   -0.12908E-02  2464   0.106E-01    0.748E-01
DAV: 113    -0.816167436427E+03   -0.44721E-03   -0.11774E-03  2696   0.994E-02    0.879E-01
DAV: 114    -0.816166407678E+03    0.10287E-02   -0.96297E-04  2064   0.847E-02    0.676E-01
DAV: 115    -0.816167902679E+03   -0.14950E-02   -0.16190E-03  3368   0.111E-01    0.698E-01
DAV: 116    -0.816167790651E+03    0.11203E-03   -0.32165E-04  2664   0.774E-02    0.664E-01
DAV: 117    -0.816166949842E+03    0.84081E-03   -0.23389E-02  3752   0.371E-01    0.829E-01
DAV: 118    -0.816163992165E+03    0.29577E-02   -0.63082E-03  3304   0.175E-01    0.354E-01
DAV: 119    -0.816164558112E+03   -0.56595E-03   -0.85805E-04  2600   0.903E-02    0.205E-01
DAV: 120    -0.816165031023E+03   -0.47291E-03   -0.52684E-04  2112   0.541E-02    0.327E-01
DAV: 121    -0.816164935711E+03    0.95312E-04   -0.51931E-04  2272   0.714E-02    0.239E-01
DAV: 122    -0.816169300655E+03   -0.43649E-02   -0.13906E-02  3552   0.154E-01    0.106E+00
DAV: 123    -0.816165741224E+03    0.35594E-02   -0.21639E-03  2696   0.117E-01    0.847E-01
DAV: 124    -0.816164644358E+03    0.10969E-02   -0.99165E-04  2352   0.435E-02    0.621E-01
DAV: 125    -0.816164426472E+03    0.21789E-03   -0.59984E-04  1992   0.517E-02    0.441E-01
DAV: 126    -0.816164435799E+03   -0.93269E-05   -0.44324E-04  2264   0.464E-02
   1 F= -.81616444E+03 E0= -.81615645E+03  d E =-.159702E-01

  FREE ENERGIE OF THE ION-ELECTRON SYSTEM (eV)
  ---------------------------------------------------
  free  energy   TOTEN  =      -816.16443580 eV

  energy  without entropy=     -816.14846558  energy(sigma->0) =     -816.15645069

 dipolmoment           0.000000      0.000000     -0.650703 electrons x Angstroem

 POSITION                                       TOTAL-FORCE (eV/Angst)
 -----------------------------------------------------------------------------------
      7.05902      2.08344     25.35859         0.042788     -0.053060      0.025157
      1.18501      2.36882     25.79170         0.207041      0.085189      0.000216
      1.27217      3.09066      7.50297         0.430553      0.207905     -0.117682
      7.92255      2.42644      7.09367        -0.451511     -0.409654     -0.221148
      7.77017      4.32535      9.58925        -1.648008     -1.647276     -0.031025
      8.31930      5.26139      9.73865         1.428318      1.696192     -0.225265
      7.16920      6.86136     12.01755        -2.717201     -1.958164      3.736234
      7.75735      7.29827     11.20388         2.908316      2.301831     -4.181887
      4.06898      3.61039     16.81654         0.670477      1.819996     -2.601214
      3.83680      2.98925     17.68673        -0.813259     -1.834860      2.613590
      2.40445      5.47355     18.34470        -0.641539     -0.435117     -0.076048
      3.36223      5.93054     18.62398         0.717043      0.315469      0.165334
      2.60211      7.52906     20.81379         0.257820     -2.031748      0.339125
      7.02049      0.09105     20.60011        -0.434119      2.028279     -0.350771
      2.57831      0.26826      7.18769        -0.081091     -0.000457     -0.097853
      3.84664      3.95590      8.77530         0.081507     -0.021187      0.133129
      5.47561      6.45570      8.35260         0.043418      0.193943     -0.094067
      7.40091      7.96620      8.48456        -0.469944      0.172326     -0.326760
      2.90565      7.09579      9.23105         0.284183      0.134372     -0.021785
      2.52845      0.05772      9.73468         0.009930      0.017383     -0.089644
      4.30866      5.11096     10.69992        -0.032795      0.057813      0.065504
      6.70274      0.79727     10.21065         0.286917      0.144082     -0.035486
      2.66584      3.17939     10.91304        -0.029411     -0.045141      0.266533
      5.07667      2.70887     10.76333        -0.139869      0.080240      0.024971
      3.47438      7.47707     11.84781         0.033249      0.042859      0.093738
      0.91031      1.41666     11.85223         0.132067     -0.035768      0.111872
      7.23597      3.61757     12.21431         0.147290     -0.311260      0.158566
      2.28797      5.03802     12.73620         0.028840     -0.024292      0.120799
      6.18244      1.20412     13.27523         0.465084      0.084225     -1.394127
      5.02391      5.53949     13.33436         0.313029     -0.315053      1.725960
      1.95770      2.68579     13.98644        -0.065534      0.220785     -0.259639
      9.39743      7.21278     14.00828         0.302955     -0.080915     -0.201499
      1.47768      0.22111     14.35379        -0.145607     -0.021821     -0.192567
      7.84689      5.28943     14.38326         0.246274     -0.132004      0.063151
      5.54209      3.53159     14.64014         0.128532      0.047311     -0.360832
      3.71233      1.19801     14.86756        -0.145191     -0.067614     -0.188067
      2.83902      5.20230     15.18785        -0.226256      0.136415     -0.461706
      6.03315      1.15740     16.16911         0.035339     -0.086603      0.049630
      1.70791      1.74866     16.27644        -0.083886     -0.082701     -0.096098
      5.51589      5.87577     16.31150         0.242054      0.239283      0.050497
      8.01037      7.36779     16.98090        -0.044700     -0.015884      0.055194
     10.13777      8.40254     17.78005         0.034624      0.042652     -0.107801
      5.62348      8.20668     17.97168         0.113050     -0.131004      0.301362
      5.19658      0.86908     18.52492        -0.121940     -0.131190      0.383915
      6.81273      5.80446     19.08000        -0.146247      0.130589     -0.571562
      1.87389      1.67948     19.10893         0.337385     -0.259614     -0.139091
      5.39700      3.92237     19.71850         0.317799      0.032000     -0.180541
      7.76422      3.70650     20.24217        -0.375574      0.103244     -0.603432
      6.18470      8.09321     20.65648         0.233056      0.308881     -0.106929
      3.69386      2.01649     20.73037         0.530743     -0.102171     -0.381436
      2.70387      4.24488     21.21522         0.155291     -0.251849     -0.326964
      5.05508      5.71957     21.68449        -0.032972      0.028859     -0.202895
      1.62042      1.80429     22.00990         0.084478     -0.093863     -0.521749
      7.59086      5.92099     22.00085        -0.169422      0.137157     -0.345968
      5.31775      3.38553     22.64906        -0.266033     -0.041436     -0.295052
      4.77857      7.91439     22.96276         0.114371      0.182508     -0.148905
      4.07426      1.25246     23.35871         0.025871     -0.080627     -0.166810
      3.03961      6.04720     23.24243         0.184508      0.110553     -0.097135
      8.07874      3.97430     23.38258        -0.023397     -0.018061     -0.207576
      6.57812      1.31680     23.07220        -0.123276     -0.060811     -0.065482
      5.45048      5.74902     24.06850        -0.109935      0.130628     -0.234060
      5.59767      2.52577     25.00933        -0.052899     -0.062999     -0.110659
      0.64854      1.85262     25.17530        -0.289854     -0.103650      0.075614
      4.02792      5.78583      8.93900        -0.274581     -0.112377      0.020498
      8.78828      7.89858      9.41534        -0.547278     -0.622032      0.982737
      0.96818      0.12991     10.47787        -0.211273     -0.053660     -0.092855
      6.52302      2.01019     11.58643        -0.038663      0.004172     -0.171473
      3.80674      5.84379     12.18921         0.137348      0.007825     -0.162431
      1.56034      3.05938     12.30877        -0.184451      0.126005     -0.258850
      0.16972      0.03349     13.19397        -0.211665      0.487233      0.337099
      6.50856      4.54850     13.50564         0.212093      0.226262     -0.477108
      5.34835      1.77640     14.70357        -0.102362      0.169087      0.196936
      4.59702      5.01965     15.17001         0.012744     -0.473309      0.771273
      6.41969      6.72192     17.46863        -0.082312     -0.011914     -0.535533
      1.45012      0.75163     17.69517        -0.009265      0.064530     -0.145082
      3.57897      0.82792     19.28406        -0.169638      0.219462     -0.205324
      1.84383      2.77091     20.46277        -0.122737      0.099762      0.717123
      6.47578      6.40504     20.70398         0.087527     -0.072770      0.363697
      4.38172      3.63080     21.06895        -0.135718      0.130306      0.340558
      3.01953      0.70667     22.02033        -0.053679      0.025461      0.404800
      1.74810      5.14468     22.36867        -0.016537      0.074671      0.521680
      8.07580      2.18692     23.35963         0.232236      0.168486      0.321565
      6.51820      4.79125     23.01045         0.238462     -0.034946      0.371170
      5.83952      7.99994      8.33223         0.329561     -0.242154      0.348487
      3.96916      3.59094     10.26203         0.061619     -0.002389     -0.260643
      9.28220      5.71186     14.12363        -0.764705     -0.152818      0.876078
      2.21055      1.45810     14.86165         0.287372      0.017437      0.328130
      5.91917      0.19781     17.35169         0.072475      0.036108     -0.111399
      6.80857      4.02258     18.99694        -0.209992     -0.175715      0.759195
      4.50998      6.43505     23.04902        -0.166590     -0.227790      0.388116
      5.34209      2.04899     23.61506        -0.062723      0.039950      0.250684
 -----------------------------------------------------------------------------------
    total drift:                               -0.019273      0.009084      0.053918
```

So E = −816.1565 − (−799.2301) − (−15.0644) = −1.862 eV, against PET-MAD's −1.956. The largest force on the molecule's atoms is 0.32 eV/Å.

With CO₂:

```
       N       E                     dE             d eps       ncg     rms          rms(c)
DAV:   1    -0.828982479657E+03   -0.82898E+03   -0.84818E+00  4624   0.145E+01    0.604E+00
DAV:   2    -0.827863425866E+03    0.11191E+01   -0.17851E+00  4456   0.198E+01    0.711E+00
DAV:   3    -0.826005733587E+03    0.18577E+01   -0.76654E+00  4360   0.107E+01    0.562E+00
DAV:   4    -0.825839121995E+03    0.16661E+00   -0.11709E+00  3808   0.310E+00    0.304E+00
DAV:   5    -0.826036583603E+03   -0.19746E+00   -0.24169E-01  4168   0.476E+00    0.581E+00
DAV:   6    -0.825767300775E+03    0.26928E+00   -0.23730E+00  3936   0.409E+00    0.208E+00
DAV:   7    -0.825772132698E+03   -0.48319E-02   -0.15092E-01  3544   0.123E+00    0.214E+00
DAV:   8    -0.825821689726E+03   -0.49557E-01   -0.32680E-02  3992   0.114E+00    0.234E+00
DAV:   9    -0.825647349870E+03    0.17434E+00   -0.21582E-02  4040   0.158E+00    0.141E+00
DAV:  10    -0.825603540227E+03    0.43810E-01   -0.73413E-02  4272   0.951E-01    0.125E+00
DAV:  11    -0.825668727462E+03   -0.65187E-01   -0.11174E-01  3840   0.107E+00    0.230E+00
DAV:  12    -0.825611528003E+03    0.57199E-01   -0.13826E-02  3328   0.724E-01    0.154E+00
DAV:  13    -0.825652798791E+03   -0.41271E-01   -0.11574E-02  4104   0.505E-01    0.237E+00
DAV:  14    -0.825588247580E+03    0.64551E-01   -0.10138E-02  4032   0.802E-01    0.101E+00
DAV:  15    -0.825598360905E+03   -0.10113E-01   -0.10183E-02  3232   0.337E-01    0.837E-01
DAV:  16    -0.825597410446E+03    0.95046E-03   -0.14032E-03  3336   0.934E-02    0.769E-01
DAV:  17    -0.825596014574E+03    0.13959E-02   -0.14705E-02  3376   0.259E-01    0.802E-01
DAV:  18    -0.825594623603E+03    0.13910E-02   -0.39916E-03  3088   0.197E-01    0.373E-01
DAV:  19    -0.825594679131E+03   -0.55528E-04   -0.43936E-04  2568   0.578E-02
   1 F= -.82559468E+03 E0= -.82558701E+03  d E =-.153467E-01

  FREE ENERGIE OF THE ION-ELECTRON SYSTEM (eV)
  ---------------------------------------------------
  free  energy   TOTEN  =      -825.59467913 eV

  energy  without entropy=     -825.57933239  energy(sigma->0) =     -825.58700576

 dipolmoment           0.000000      0.000000     -0.636454 electrons x Angstroem

 POSITION                                       TOTAL-FORCE (eV/Angst)
 -----------------------------------------------------------------------------------
      2.56044      1.44825     25.77069         0.499676      0.023509      0.007649
      1.27217      3.09066      7.50297         0.426757      0.204363     -0.117742
      7.92255      2.42644      7.09367        -0.447388     -0.406832     -0.218882
      7.77017      4.32535      9.58925        -1.693465     -1.675918     -0.029182
      8.31930      5.26139      9.73865         1.476435      1.736364     -0.217529
      7.16920      6.86136     12.01755        -2.785479     -2.023085      3.827338
      7.75735      7.29827     11.20388         2.984871      2.356588     -4.294390
      4.06898      3.61039     16.81654         0.640930      1.722798     -2.461772
      3.83680      2.98925     17.68673        -0.779395     -1.736236      2.475726
      2.40445      5.47355     18.34470        -0.626350     -0.421402     -0.046946
      3.36223      5.93054     18.62398         0.704315      0.301747      0.141833
      2.60211      7.52906     20.81379         0.766919     -2.304606     -0.138723
      6.83614      0.05589     20.88385        -0.977891      2.439478      0.156897
      2.57831      0.26826      7.18769        -0.080570     -0.003410     -0.092842
      3.84664      3.95590      8.77530         0.086739     -0.026595      0.139224
      5.47561      6.45570      8.35260         0.041811      0.198677     -0.090834
      7.40091      7.96620      8.48456        -0.476204      0.177326     -0.327517
      2.90565      7.09579      9.23105         0.286255      0.142380     -0.017065
      2.52845      0.05772      9.73468         0.010596      0.015796     -0.088471
      4.30866      5.11096     10.69992        -0.033057      0.054527      0.064121
      6.70274      0.79727     10.21065         0.290159      0.145193     -0.035716
      2.66584      3.17939     10.91304        -0.022918     -0.046119      0.262982
      5.07667      2.70887     10.76333        -0.145227      0.080534      0.027267
      3.47438      7.47707     11.84781         0.034608      0.044081      0.090294
      0.91031      1.41666     11.85223         0.131210     -0.037259      0.107358
      7.23597      3.61757     12.21431         0.150478     -0.322933      0.161361
      2.28797      5.03802     12.73620         0.030025     -0.023548      0.116067
      6.18244      1.20412     13.27523         0.467242      0.083411     -1.402025
      5.02391      5.53949     13.33436         0.309915     -0.311255      1.720508
      1.95770      2.68579     13.98644        -0.067309      0.225269     -0.268728
      9.39743      7.21278     14.00828         0.302612     -0.080859     -0.209316
      1.47768      0.22111     14.35379        -0.149088     -0.023840     -0.202700
      7.84689      5.28943     14.38326         0.246580     -0.130963      0.056205
      5.54209      3.53159     14.64014         0.121626      0.046647     -0.364246
      3.71233      1.19801     14.86756        -0.145408     -0.063308     -0.195574
      2.83902      5.20230     15.18785        -0.228647      0.135035     -0.471095
      6.03315      1.15740     16.16911         0.034488     -0.075711      0.030966
      1.70791      1.74866     16.27644        -0.079837     -0.078020     -0.103396
      5.51589      5.87577     16.31150         0.231123      0.223438      0.034263
      8.01037      7.36779     16.98090        -0.049122     -0.011079      0.043146
     10.13777      8.40254     17.78005         0.031621      0.056003     -0.021992
      5.62348      8.20668     17.97168         0.119492     -0.114572      0.287647
      5.19658      0.86908     18.52492        -0.092964     -0.112870      0.434508
      6.81273      5.80446     19.08000        -0.153416      0.117054     -0.587646
      1.87389      1.67948     19.10893         0.279486     -0.257497     -0.069734
      5.39700      3.92237     19.71850         0.322040      0.031486     -0.207818
      7.76422      3.70650     20.24217        -0.232640      0.042494     -0.547876
      6.18470      8.09321     20.65648         0.155836      0.101373     -0.311818
      3.69386      2.01649     20.73037         0.192000     -0.094383     -0.413371
      2.72624      4.22685     21.24733         0.162203     -0.286658     -0.220741
      5.06584      5.71893     21.68367         0.008220      0.012206     -0.130194
      1.58867      1.77817     22.02207         0.177071     -0.042760     -0.235887
      7.61930      5.89828     21.97418        -0.250203      0.060864     -0.211153
      5.49261      3.30057     22.58110        -0.326831     -0.027772     -0.264841
      4.83800      7.90686     23.00714         0.158836      0.224920     -0.181076
      4.37641      1.03109     23.13429        -0.088300     -0.079013     -0.089109
      3.07520      6.07462     23.24539         0.211821      0.079293      0.049772
      8.15528      4.02650     23.44933         0.073143      0.018165     -0.070875
      6.68405      1.59597     23.91413        -0.177503     -0.126463      0.029354
      5.49309      5.71287     24.05813        -0.078726      0.091613     -0.165431
      4.64710      2.77336     24.93865        -0.049201     -0.015411      0.069542
      1.88677      1.86487     24.89737        -0.230197      0.031892     -0.043527
      3.11965      0.99983     26.65987        -0.101584     -0.110424      0.155422
      4.02792      5.78583      8.93900        -0.280659     -0.111328      0.018947
      8.78828      7.89858      9.41534        -0.561845     -0.640570      1.001480
      0.96818      0.12991     10.47787        -0.213269     -0.054230     -0.092464
      6.52302      2.01019     11.58643        -0.037510      0.002808     -0.168481
      3.80674      5.84379     12.18921         0.137928      0.007606     -0.157718
      1.56034      3.05938     12.30877        -0.185658      0.127809     -0.254032
      0.16972      0.03349     13.19397        -0.213200      0.485504      0.344909
      6.50856      4.54850     13.50564         0.213896      0.233609     -0.476934
      5.34835      1.77640     14.70357        -0.097387      0.159598      0.204839
      4.59702      5.01965     15.17001         0.022813     -0.449767      0.764997
      6.41969      6.72192     17.46863        -0.081341     -0.012650     -0.512741
      1.45012      0.75163     17.69517        -0.025921      0.017514     -0.143302
      3.57897      0.82792     19.28406        -0.155865      0.162782     -0.192228
      1.84383      2.77091     20.46277        -0.018098      0.107203      0.836387
      6.47578      6.40504     20.70398         0.224816     -0.061921      0.252628
      4.41571      3.60637     21.09127        -0.127147      0.105549      0.180012
      3.04789      0.69673     22.01754        -0.065791      0.018435      0.172384
      1.79043      5.16256     22.39185         0.036544      0.252092      0.211953
      0.78389      2.26816     23.45258        -0.136912      0.161554      0.074164
      6.57354      4.77185     22.99870         0.221417     -0.008367      0.279976
      5.83952      7.99994      8.33223         0.334410     -0.243135      0.343328
      3.96916      3.59094     10.26203         0.057697     -0.001800     -0.263900
      9.28220      5.71186     14.12363        -0.765491     -0.152061      0.887370
      2.21055      1.45810     14.86165         0.287321      0.012810      0.340653
      5.91917      0.19781     17.35169         0.089084      0.003470     -0.088613
      6.80857      4.02258     18.99694        -0.249232     -0.141124      0.737856
      4.55471      6.42549     23.05881        -0.228429     -0.206049      0.301761
      5.23438      2.13095     23.75707         0.219609      0.070936      0.075098
 -----------------------------------------------------------------------------------
    total drift:                               -0.011335      0.009864      0.070950
```

For CO₂ alone:

```
  FREE ENERGIE OF THE ION-ELECTRON SYSTEM (eV)
  ---------------------------------------------------
  free  energy   TOTEN  =       -25.19075556 eV

  energy  without entropy=      -25.19075556  energy(sigma->0) =      -25.19075556
```

So E = −825.5870 − (−799.2301) − (−25.1908) = −1.166 eV, against PET-MAD's −1.754. The largest force on the molecule's atoms is 0.50 eV/Å.

### Result

| Molecule | PET-MAD (eV) | DFT at that geometry, where checked (eV) | Closest contacts (Å) |
| --- | --- | --- | --- |
| NH₃ | −2.96 | −2.78 | H–O 1.81, N–Al 1.92 |
| H₂O, split | −2.95 | −2.80 | H–O 1.03, O–Al 1.74 |
| H₂O | −1.96 | −1.86 | H–O 1.57, O–Al 1.85 |
| CO₂ | −1.75 | −1.17 | O–Al 1.86, C–O 2.61 |
| CO | −1.64 |  | C–Al 2.04, O–O 3.12 |

DFT differs from PET-MAD by +0.19, +0.15, +0.09 and +0.59 eV. The largest in size, 0.59 eV, is taken as PET-MAD's error bar for the molecules that were checked.

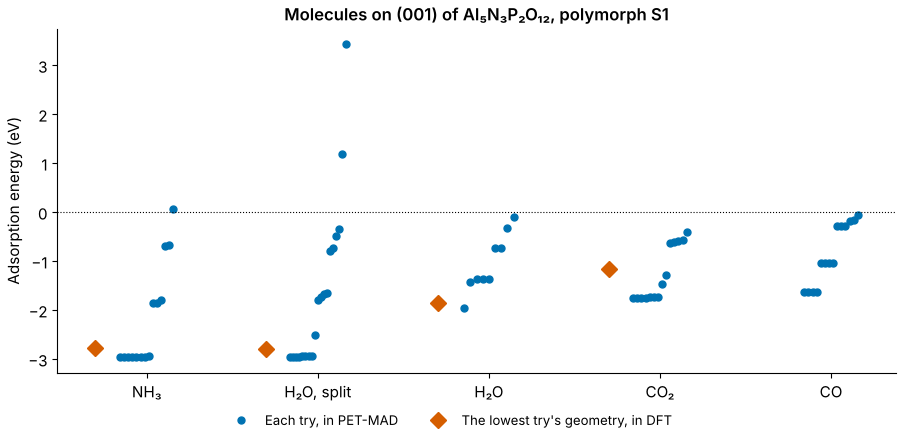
The adsorption energy at the end of each try that counts. Below zero the molecule is bound.

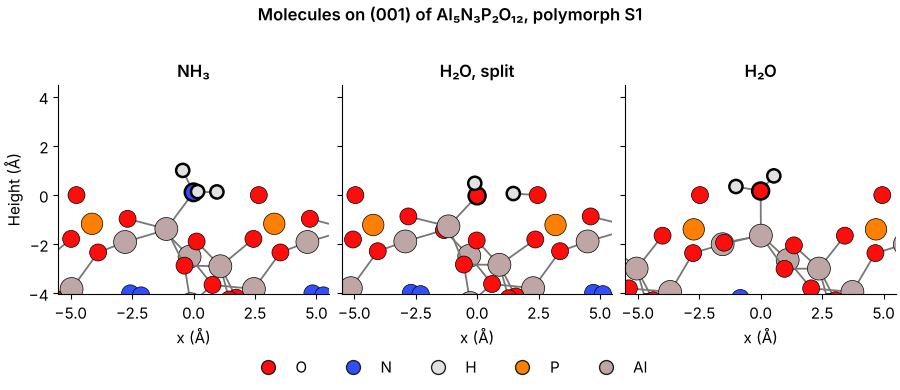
The geometries of the most strongly bound molecules in PET-MAD, seen along y, with a slice of the slab 7.2 Å deep. The molecule's atoms have heavy outlines and are drawn in front, and heights are from the face's outermost atom, which can lie outside the slice.

### Limits

These are static energies at 0 K for one molecule in each cell, with no zero-point energy or entropy. No barrier to splitting was calculated, and a search from random starts can miss the lowest site. Molecules with a spin, such as O₂, were left out, as PET-MAD has none. CO₂ was only started straight, and its lowest try stayed nearly so. Bent and bonded to the face, it might bind far more strongly.

## Native point defects in polymorph S1 of Al₅N₃P₂O₁₂

### The set-up

The host is state S1. Its space group is P1, with 44 atoms in its smallest cell.

Each defect is put in a supercell of 88 atoms, whose edges are 9.67, 9.90 and 13.26 Å and whose angles are 108.1°, 101.1° and 106.3°. A defect lies 9.67 Å from its nearest image. The supercell's vectors are the rows (−1, 1, 0), (1, 0, −1) and (−1, −1, 0) in the small cell's. The cell is held at the perfect crystal's size and shape, as suits a dilute defect, and all the atoms move, with no symmetry imposed.

The energies are from VASP in r²SCAN+rVV10, with plane waves to 420 eV and lighter PAW datasets than the crystal's own relaxation had, as is usual for supercells. The supercell has one k-point, (0.230, −0.230, −0.458), chosen so that the waves of the shortest lattice vectors are small there, which is meant to average a defect level's dispersion. A second point, (0.230, −0.313, 0.083), is used to measure the error of that choice. VASP's output for the small cell, with these settings, ended as follows.

```
       N       E                     dE             d eps       ncg     rms          rms(c)
DAV:   1    -0.405341388891E+03   -0.40534E+03   -0.72555E+00  6183   0.822E+00    0.521E+00
DAV:   2    -0.405304590019E+03    0.36799E-01   -0.38965E-01  7011   0.181E+00    0.481E+00
DAV:   3    -0.405300762404E+03    0.38276E-02   -0.76676E-02  6777   0.791E-01    0.278E+00
DAV:   4    -0.405301267222E+03   -0.50482E-03   -0.11925E-02  6840   0.441E-01    0.452E-01
DAV:   5    -0.405301193451E+03    0.73771E-04   -0.29581E-03  7011   0.159E-01    0.366E-01
DAV:   6    -0.405301140179E+03    0.53272E-04   -0.36706E-04  6795   0.655E-02    0.165E-01
DAV:   7    -0.405301053564E+03    0.86614E-04   -0.25334E-04  6849   0.503E-02    0.262E-02
DAV:   8    -0.405301034385E+03    0.19179E-04   -0.60410E-05  5247   0.265E-02
   1 F= -.40530103E+03 E0= -.40530103E+03  d E =-.383347E-19

  free  energy   TOTEN  =      -405.30103439 eV
  energy  without entropy=     -405.30103439  energy(sigma->0) =     -405.30103439
```

The perfect supercell's runs took 2 min of wall time on 16 CPU cores. VASP's last iterations for it, and its energy in eV, were these.

```
       N       E                     dE             d eps       ncg     rms          rms(c)
DAV:   1    -0.810753054365E+03   -0.81075E+03   -0.18619E+01   496   0.107E+01    0.782E+00
DAV:   2    -0.810699044208E+03    0.54010E-01   -0.89284E-01   504   0.237E+00    0.669E+00
DAV:   3    -0.810695271151E+03    0.37731E-02   -0.36312E-01   496   0.155E+00    0.243E+00
DAV:   4    -0.810691112144E+03    0.41590E-02   -0.59805E-02   504   0.691E-01    0.743E-01
DAV:   5    -0.810689832812E+03    0.12793E-02   -0.15051E-02   504   0.325E-01    0.490E-01
DAV:   6    -0.810689826747E+03    0.60646E-05   -0.14207E-03   496   0.100E-01
   1 F= -.81068983E+03 E0= -.81068983E+03  d E =-.562469E-21

  free  energy   TOTEN  =      -810.68982675 eV
  energy  without entropy=     -810.68982675  energy(sigma->0) =     -810.68982675
```

With the second sampling of k, which measures the error of the first, it gave this.

```
   1 F= -.81068495E+03 E0= -.81068495E+03  d E =-.199412E-15
```

Its levels round the gap, in eV, were these.

```
 k-point     1 :       0.2300   -0.2300   -0.4580
  band No.  band energies     occupation
    219       0.8977      2.00000
    220       0.9181      2.00000
    221       0.9848      2.00000
    222       0.9986      2.00000
    223       2.0956      2.00000
    224       2.0963      2.00000
    225       5.5211      0.00000
    226       5.5291      0.00000
    227       5.8537      0.00000
    228       5.8658      0.00000
    229       6.2927      0.00000
    230       6.2931      0.00000
```

It printed this electrostatic potential at each atom, as an electron's energy in eV. Its atoms are N 1 to 12, O 13 to 60, Al 61 to 80 and P 81 to 88.

```
       1 -71.6607       2 -70.4768       3 -70.7280       4 -70.7242       5 -70.5173
       6 -71.5574       7 -71.6607       8 -70.4768       9 -70.7280      10 -70.7242
      11 -70.5173      12 -71.5574      13 -76.2985      14 -75.9435      15 -76.4035
      16 -76.8821      17 -76.2811      18 -76.1944      19 -75.8654      20 -76.6476
      21 -75.8011      22 -76.5644      23 -75.4592      24 -76.3302      25 -75.4624
      26 -76.2609      27 -75.9104      28 -75.7063      29 -75.3483      30 -75.9098
      31 -76.3888      32 -75.9167      33 -76.0719      34 -76.0795      35 -74.4418
      36 -76.1313      37 -76.2988      38 -75.9437      39 -76.4034      40 -76.8820
      41 -76.2810      42 -76.1944      43 -75.8654      44 -76.6473      45 -75.8012
      46 -76.5645      47 -75.4590      48 -76.3301      49 -75.4626      50 -76.2608
      51 -75.9107      52 -75.7065      53 -75.3483      54 -75.9098      55 -76.3888
      56 -75.9168      57 -76.0719      58 -76.0795      59 -74.4416      60 -76.1313
      61 -79.2372      62 -79.3375      63 -79.4655      64 -79.1490      65 -78.9642
      66 -79.2484      67 -79.1773      68 -79.7554      69 -79.5990      70 -79.0463
      71 -79.2372      72 -79.3375      73 -79.4654      74 -79.1489      75 -78.9642
      76 -79.2484      77 -79.1773      78 -79.7553      79 -79.5990      80 -79.0465
      81 -89.0794      82 -90.6212      83 -90.5304      84 -90.8395      85 -89.0794
      86 -90.6212      87 -90.5305      88 -90.8395
```

With these settings the largest force in the small cell was 2.258 eV/Å, so its atoms were relaxed again, which left 0.018 eV/Å on a 4×3×3 mesh. All the work on the small cell took 11 min of wall time on 60 CPU cores. The perfect supercell's energy is −810.6898 eV, or −9.2124 eV per atom, against −405.3010/44 = −9.2114 from the small cell on that mesh. Defects are compared with the perfect supercell, and the second sampling shows how much of that difference cancels.

A defect's formation energy is

E_f = E_defect − E_perfect + E_corr − Σ n_i μ_i + q (E_v + E_F),

where n_i atoms of element i are added from a reservoir at the chemical potential μ_i, q is the defect's charge, E_v is the top of the valence band, E_F is the Fermi level above it, and E_corr removes what the charge owes to the cell's finite size. The sections that follow find each term.

### The band edges and the screening

These are the small cell's levels, in eV, at the k-points that hold the valence band's top and the conduction band's bottom.

```
 k-point     1 :       0.5000   -0.3333    0.3333
  band No.  band energies     occupation
    109       0.6851      2.00000
    110       0.9004      2.00000
    111       0.9808      2.00000
    112       2.1201      2.00000
    113       5.5270      0.00000
    114       5.8497      0.00000
    115       6.3073      0.00000

 k-point     4 :       0.0000    0.3333    0.0000
  band No.  band energies     occupation
    110       0.9237      2.00000
    111       0.9996      2.00000
    112       2.0775      2.00000
    113       5.5083      0.00000
    114       5.8623      0.00000
    115       6.2802      0.00000
    116       6.5068      0.00000
```

In the small cell the valence band's top is at 2.120 eV and the conduction band's bottom at 5.508 eV, from the cell's mean electrostatic potential. That is a gap of 3.39 eV, against 3.56 eV with the fuller PAW datasets and cutoff of the crystal's own relaxation.

A semilocal gap is too narrow, and it's mostly the edges that are wrong, while a localised level stays nearly put against the mean potential. So the edges were also calculated in HSE06, at the same geometry, and both functionals were given the same 2×2×2 mesh. Together the two took 30 min of wall time on 60 CPU cores.

r²SCAN+rVV10 gave these levels at the two edges.

```
 k-point     8 :       0.5000    0.5000    0.5000
  band No.  band energies     occupation
    109       0.7028      2.00000
    110       0.8934      2.00000
    111       0.9833      2.00000
    112       2.1268      2.00000
    113       5.5208      0.00000
    114       5.8485      0.00000
    115       6.3137      0.00000

 k-point     3 :       0.0000    0.5000    0.0000
  band No.  band energies     occupation
    110       0.9318      2.00000
    111       1.0064      2.00000
    112       2.0852      2.00000
    113       5.5058      0.00000
    114       5.8597      0.00000
    115       6.2835      0.00000
    116       6.5054      0.00000
```

HSE06 gave these levels at the two edges.

```
 k-point     8 :       0.5000    0.5000    0.5000
  band No.  band energies     occupation
    109      -0.1524      2.00000
    110       0.0728      2.00000
    111       0.1525      2.00000
    112       1.5160      2.00000
    113       6.2040      0.00000
    114       6.5404      0.00000
    115       7.0528      0.00000

 k-point     3 :       0.0000    0.5000    0.0000
  band No.  band energies     occupation
    110       0.1103      2.00000
    111       0.1758      2.00000
    112       1.4739      2.00000
    113       6.1865      0.00000
    114       6.5567      0.00000
    115       7.0082      0.00000
    116       7.2692      0.00000
```

| Edge on that mesh | r²SCAN+rVV10 (eV) | HSE06 (eV) | Shift (eV) |
|---|---|---|---|
| Valence top | 2.127 | 1.516 | −0.611 |
| Conduction bottom | 5.506 | 6.186 | +0.681 |

With those shifts E_v = 2.120 + (−0.611) = 1.509 eV, and the gap is 5.508 + (0.681) − (1.509) = 4.68 eV. All Fermi levels and transition levels below are measured from this E_v. The defects' own energies stay those of r²SCAN+rVV10. Spin–orbit coupling is left out.

A charged defect is screened by both the electrons and the relaxed ions, so its correction needs the static permittivity.

The tensor is the one that DFT gave for this polymorph's dielectric response, and its principal values are 4.6, 4.8 and 5.7.

| Static permittivity | x | y | z |
|---|---|---|---|
| x | 4.76 | 0.15 | 0.06 |
| y | 0.15 | 5.66 | −0.17 |
| z | 0.06 | −0.17 | 4.72 |

### The chemical potentials

The potentials must add up to the crystal's energy, and mustn't be so high that another phase would grow instead. From the competing phases that the structure search had relaxed in its learned potential, those that bound this region were picked, with the pure elements, and calculated with the supercells' settings. Each takes the form that that potential puts lowest at 0 K, or a nearly equal one, so molecular elements are solids or lone molecules with no thermal energy. A phase whose cell had already been relaxed in DFT, for the crystal's stability, keeps that cell, and only its atoms move.

VASP's last line for each phase is this, with the cell that it's for.

```
P4              1 F= -.35576741E+02 E0= -.35576741E+02  d E =-.107601E-21
O6Al4           1 F= -.95180504E+02 E0= -.95180504E+02  d E =-.672310E-20
P6N10           1 F= -.15101498E+03 E0= -.15101498E+03  d E =-.328980E-39
O12Al3P3        1 F= -.16811175E+03 E0= -.16811175E+03  d E =-.133587E-29
Al1             1 F= -.66687393E+01 E0= -.66677537E+01  d E =-.197128E-02
O2              1 F= -.11352063E+02 E0= -.11352063E+02  d E =-.307837E-23  mag=     2.0000
N8              1 F= -.71353963E+02 E0= -.71353963E+02  d E =-.110970E-37
```

A phase's energy is its E0 over its atoms, and its formation energy is that less the pure elements' in the same proportions. For the crystal that is −9.2114 − (0.2273 × (−6.6678) + 0.1364 × (−8.9192) + 0.0909 × (−8.8942) + 0.5455 × (−5.6760)) = −2.575 eV per atom.

| Phase | Space group | Energy (eV/atom) | Formation energy (eV/atom) | In the learned potential | Source |
|---|---|---|---|---|---|
| P | Cmce | −8.8942 | 0.000 | 0.000 | DFT |
| Al₂O₃ | R-3c | −9.5181 | −3.445 | −3.459 | DFT |
| P₃N₅ | C2/c | −9.4384 | −0.529 | −0.290 | DFT |
| AlPO₄ | P3_121 | −9.3395 | −2.962 | −2.981 | DFT |
| Al | Fm-3m | −6.6678 | 0.000 | 0.000 | DFT |
| O | a lone molecule | −5.6760 | 0.000 | 0.000 | DFT |
| N | P2_13 | −8.9192 | 0.000 | 0.000 | DFT |
| Al₅N₃P₂O₁₂ | P1 | −9.2114 | −2.575 |  | DFT |

With these settings the crystal lies 145 meV per atom above a mixture of Al₂O₃, P₃N₅, AlPO₄ and N, so no chemical potentials make it stable. A choice has to be made, and the one made here is to raise every other phase by those 145 meV per atom. The crystal then just touches that mixture, and the potentials can move only as far as the mixture's own can. This describes a metastable crystal that is kept from splitting, and a potential can exceed its pure element's by that much.

Writing Δμ for a potential less the pure element's, the crystal requires 0.2273 Δμ(Al) + 0.1364 Δμ(N) + 0.0909 Δμ(P) + 0.5455 Δμ(O) = −2.575 eV. The region's corners are these, in eV.

| Δμ(Al) | Δμ(N) | Δμ(P) | Δμ(O) | Phases that it touches |
|---|---|---|---|---|
| −3.82 | 0.14 | −1.27 | −2.95 | Al₂O₃, P₃N₅, AlPO₄, N |

So the neighbouring phases leave the potentials no room, and there is only one condition, fixed by those rival phases.

### Choosing each defect's site

The small cell has 44 distinct sites, and the widest corners of the atoms' Voronoi cells give 8 distinct voids. Its vectors are (7.417, −0.004, 0.007), (2.782, 8.485, 0.004) and (2.850, 0.666, 8.764) Å.

| Site | Fractional coordinates | In the small cell | Nearest atom (Å) |
|---|---|---|---|
| Al1 | 0.177 0.106 0.308 | 1 |  |
| Al2 | 0.709 0.274 0.034 | 1 |  |
| Al3 | 0.914 0.484 0.361 | 1 |  |
| Al4 | 0.426 0.174 0.968 | 1 |  |
| Al5 | 0.991 0.664 0.623 | 1 |  |
| Al6 | 0.617 0.914 0.135 | 1 |  |
| Al7 | 0.795 0.953 0.830 | 1 |  |
| Al8 | 0.906 0.597 0.002 | 1 |  |
| Al9 | 0.260 0.444 0.171 | 1 |  |
| Al10 | 0.576 0.959 0.649 | 1 |  |
| N1 | 0.838 0.303 0.549 | 1 |  |
| N2 | 0.470 0.509 0.723 | 1 |  |
| N3 | 0.262 0.776 0.012 | 1 |  |
| N4 | 0.167 0.898 0.019 | 1 |  |
| N5 | 0.567 0.560 0.755 | 1 |  |
| N6 | 0.799 0.222 0.648 | 1 |  |
| P1 | 0.101 0.332 0.798 | 1 |  |
| P2 | 0.762 0.067 0.326 | 1 |  |
| P3 | 0.217 0.896 0.610 | 1 |  |
| P4 | 0.558 0.575 0.241 | 1 |  |
| O1 | 0.406 0.859 0.659 | 1 |  |
| O2 | 0.129 0.314 0.300 | 1 |  |
| O3 | 0.668 0.505 0.363 | 1 |  |
| O4 | 0.703 0.507 0.085 | 1 |  |
| O5 | 0.624 0.089 0.487 | 1 |  |
| O6 | 0.738 0.926 0.268 | 1 |  |
| O7 | 0.893 0.303 0.871 | 1 |  |
| O8 | 0.020 0.541 0.807 | 1 |  |
| O9 | 0.373 0.052 0.145 | 1 |  |
| O10 | 0.372 0.523 0.271 | 1 |  |
| O11 | 0.534 0.055 0.810 | 1 |  |
| O12 | 0.709 0.220 0.226 | 1 |  |
| O13 | 0.798 0.834 0.681 | 1 |  |
| O14 | 0.238 0.020 0.475 | 1 |  |
| O15 | 0.023 0.562 0.151 | 1 |  |
| O16 | 0.790 0.798 0.982 | 1 |  |
| O17 | 0.700 0.084 0.988 | 1 |  |
| O18 | 0.191 0.289 0.939 | 1 |  |
| O19 | 0.976 0.037 0.326 | 1 |  |
| O20 | 0.457 0.348 0.028 | 1 |  |
| O21 | 0.197 0.745 0.568 | 1 |  |
| O22 | 0.042 0.965 0.744 | 1 |  |
| O23 | 0.954 0.575 0.491 | 1 |  |
| O24 | 0.512 0.753 0.228 | 1 |  |
| void 1 | 0.371 0.369 0.541 | 1 | 2.64 |
| void 2 | 0.299 0.322 0.508 | 1 | 2.63 |
| void 3 | 0.085 0.755 0.283 | 1 | 2.45 |
| void 4 | 0.432 0.282 0.657 | 1 | 2.33 |
| void 5 | 0.162 0.275 0.547 | 1 | 2.33 |
| void 6 | 0.176 0.778 0.318 | 1 | 2.32 |
| void 7 | 0.655 0.735 0.458 | 1 | 2.32 |
| void 8 | 0.275 0.463 0.597 | 1 | 2.28 |

Every vacancy, interstitial and antisite was first relaxed, shaken and neutral, in the potential PET-MAD, with the far atoms held, and the lowest site of each kind went on to DFT. Cations and anions were put on one another's sites only where their electronegativities are close. Such a potential knows no charge states, so a charged defect may prefer another site. The table gives the energy that it returned for each, in eV, with a star where the relaxation hadn't ended. The perfect supercell's was −724.801.

| Defect | Sites | Chosen |
|---|---|---|
| Al vacancy | Al1 −706.040; Al2 −711.039*; Al3 −711.943*; Al4 −708.869*; Al5 −707.563*; Al6 −713.140*; Al7 −710.510; Al8 −712.636*; Al9 −708.729*; Al10 −707.128* | Al6 |
| Al interstitial | void 1 −727.896; void 2 −728.028*; void 3 −728.026*; void 4 −727.850; void 5 −728.559*; void 6 −727.994*; void 7 −727.483*; void 8 −727.897 | void 5 |
| Al-on-N antisite | N1 −717.537; N2 −717.080*; N3 −716.713*; N4 −717.803; N5 −716.858*; N6 −720.317* | N6 |
| Al-on-P antisite | P1 −723.924; P2 −718.330; P3 −718.354; P4 −719.689* | P1 |
| N vacancy | N1 −710.676; N2 −709.384; N3 −709.391*; N4 −711.792; N5 −707.474*; N6 −713.758* | N6 |
| N interstitial | void 1 −731.267; void 2 −731.267; void 3 −729.201*; void 4 −731.268; void 5 −731.268; void 6 −727.291; void 7 −729.557*; void 8 −731.905 | void 8 |
| N-on-Al antisite | Al1 −716.362; Al2 −718.196; Al3 −718.467; Al4 −716.931; Al5 −719.323; Al6 −716.686; Al7 −717.568*; Al8 −719.303; Al9 −717.751; Al10 −716.707 | Al5 |
| N-on-O antisite | O1 −722.400; O2 −722.560; O3 −722.683; O4 −723.446; O5 −722.471; O6 −722.487; O7 −723.132; O8 −724.336; O9 −722.401; O10 −722.684; O11 −722.272; O12 −722.522; O13 −722.143; O14 −722.480; O15 −722.811; O16 −722.194; O17 −722.040; O18 −723.500; O19 −722.543; O20 −722.411; O21 −722.468; O22 −722.532; O23 −722.062; O24 −722.475 | O8 |
| P vacancy | P1 −712.095*; P2 −698.920*; P3 −705.168; P4 −705.654* | P1 |
| P interstitial | void 1 −729.192; void 2 −729.159; void 3 −726.803; void 4 −728.457; void 5 −729.150; void 6 −726.323; void 7 −727.128; void 8 −728.481* | void 1 |
| P-on-Al antisite | Al1 −721.540; Al2 −721.865; Al3 −721.366*; Al4 −721.500; Al5 −722.827; Al6 −721.074; Al7 −721.474; Al8 −722.679; Al9 −721.667; Al10 −722.075 | Al5 |
| P-on-O antisite | O1 −717.716*; O2 −717.072; O3 −718.552; O4 −717.775; O5 −718.498; O6 −718.089; O7 −717.699*; O8 −718.773; O9 −716.800; O10 −718.768; O11 −719.716*; O12 −717.508; O13 −716.654*; O14 −717.793; O15 −717.932; O16 −716.709; O17 −717.405; O18 −718.623; O19 −718.043; O20 −716.783*; O21 −718.386*; O22 −718.337*; O23 −717.780; O24 −717.757 | O11 |
| O vacancy | O1 −714.088; O2 −712.359; O3 −714.034; O4 −713.925; O5 −714.083; O6 −714.177; O7 −714.462; O8 −713.846; O9 −712.110; O10 −713.806; O11 −712.833; O12 −714.088; O13 −712.424; O14 −714.231*; O15 −712.607; O16 −712.218; O17 −714.764; O18 −714.151; O19 −714.097; O20 −712.322; O21 −713.816; O22 −713.950; O23 −712.865; O24 −714.211 | O17 |
| O interstitial | void 1 −733.996; void 2 −733.997; void 3 −725.176*; void 4 −733.996; void 5 −733.997; void 6 −727.734; void 7 −729.088*; void 8 −733.999 | void 8 |
| O-on-N antisite | N1 −720.637; N2 −720.617; N3 −720.462; N4 −720.430; N5 −720.525; N6 −720.532 | N1 |
| O-on-P antisite | P1 −717.515; P2 −709.598; P3 −708.989*; P4 −710.251 | P1 |

Together these 164 relaxations took 8 min of wall time on 60 CPU cores.

### How a charged supercell is read

A charged supercell has a neutralising background, and its charge meets its own images. The correction is that of Kumagai and Oba: the energy of a point charge's lattice in the permittivity above is taken away, and so is q times the constant by which the potential at the far atoms differs from that point charge's. The scatter about that constant, to which strain, shifted layers and any carrier held far from the defect also add, goes into the error bar. One thing is added to their method. A host atom whose potential misses the far atoms' median by over 1.5 V, and five times their median miss, has usually changed its charge or its bonds. So it and its nearest neighbours aren't counted among the far atoms.

Each defect's orbitals are measured from the perfect supercell's highest filled level, 2.096 eV, after aligning the two cells' mean potentials. Those well inside its gap, which ends at 3.42 eV on this scale, are listed, with the last filled and first empty ones. That highest level isn't E_v, since the supercell's one k-point misses the true band edges. In the same functional those lie at 0.02 and 3.41 eV on this scale. Atoms are numbered as in each supercell.

An orbital spans 1/Σw² atoms, where w are its shares in the atoms' spheres. The perfect supercell's highest filled and lowest empty orbitals span 7.9 and 4.8. A carrier counts as gone to a band if its orbital spans over 40% as many atoms as that band's, and lies no more than 0.35 eV into the gap from it. If the orbital closely resembles the band's own, twice that depth is allowed. An orbital that spans at most 12 atoms, and is centred within 3.2 Å of the defect, always counts as the defect's own. So does one that is mostly on a single ion, or whose band's edge is itself a level of single ions.

### The defects, one by one

Each energy's error bar adds these in quadrature, in this order: its change with the second sampling of k, the charge times the scatter of the far atoms' potentials, and the energy that the optimiser still expected to gain, or that of the last three steps where a large force was left. The sum goes up to the next 0.01 eV, unless it's within 0.003 eV of the one below, and is never under 0.01 eV. In VASP's lines F is the free energy and E0 the energy without smearing, which is the one used, and the count of steps starts again whenever the program did. Each defect's first charges were guessed from its ions' nominal charges or valence electrons, and go up to three steps towards neutral or just past it. The cheaper defects at least got a further charge where the last had a half-filled level or lost a carrier to a band, and some a second start where two charges had relaxed to different structures. A transition level's error bar is found in the same way, from the difference of its two states' changes with k and from their other parts, over the change of charge.

The nominal charges, +3 for Al, +5 for N, −3 for P and −2 for O, balance the formula and choose the charges and dopants that are tried. They needn't be the ions' real ones.

#### The Al vacancy, on site Al6

##### Charge 0

VASP printed this energy after each step of the relaxation, in eV, and then these last iterations.

```
   1 F= -.79387793E+03 E0= -.79387734E+03  d E =-.118224E-02  mag=     0.9999
   1 F= -.79513484E+03 E0= -.79513117E+03  d E =-.795135E+03  mag=     1.0002
   2 F= -.79578826E+03 E0= -.79578826E+03  d E =-.795788E+03  mag=     1.0006
   1 F= -.79554149E+03 E0= -.79554149E+03  d E =-.127867E-30  mag=     1.0000
   1 F= -.79683903E+03 E0= -.79683903E+03  d E =-.111088E-37  mag=     1.0000
   1 F= -.79609337E+03 E0= -.79609337E+03  d E =-.129482E-18  mag=     1.0000
   1 F= -.79726864E+03 E0= -.79726864E+03  d E =-.232872E-19  mag=     1.0000
   1 F= -.79689432E+03 E0= -.79689432E+03  d E =-.897976E-22  mag=     0.9999
   1 F= -.79741871E+03 E0= -.79741871E+03  d E =-.225127E-20  mag=     1.0000
   1 F= -.79733499E+03 E0= -.79733499E+03  d E =-.165249E-19  mag=     1.0000
   1 F= -.79749554E+03 E0= -.79749554E+03  d E =-.463424E-11  mag=     1.0000
   1 F= -.79749206E+03 E0= -.79749206E+03  d E =-.559159E-18  mag=     1.0000
   1 F= -.79750684E+03 E0= -.79750684E+03  d E =-.790398E-23  mag=     1.0000
   1 F= -.79747991E+03 E0= -.79747991E+03  d E =-.532282E-12  mag=     1.0000
   1 F= -.79755677E+03 E0= -.79755677E+03  d E =-.250741E-15  mag=     1.0000
   1 F= -.79757874E+03 E0= -.79757874E+03  d E =-.353237E-18  mag=     1.0000
   1 F= -.79757840E+03 E0= -.79757840E+03  d E =-.865526E-29  mag=     1.0000
   1 F= -.79759851E+03 E0= -.79759851E+03  d E =-.120722E-15  mag=     1.0000
   1 F= -.79759201E+03 E0= -.79759201E+03  d E =-.139226E-12  mag=     1.0000
   1 F= -.79761953E+03 E0= -.79761953E+03  d E =-.141850E-20  mag=     1.0000
   1 F= -.79760007E+03 E0= -.79760007E+03  d E =-.179550E-29  mag=     1.0000
   1 F= -.79762948E+03 E0= -.79762948E+03  d E =-.111129E-12  mag=     1.0000
   1 F= -.79759211E+03 E0= -.79759211E+03  d E =-.129941E-28  mag=     1.0000
   1 F= -.79763854E+03 E0= -.79763854E+03  d E =-.321778E-11  mag=     1.0000
   1 F= -.79764646E+03 E0= -.79764646E+03  d E =-.112549E-24  mag=     1.0000
   1 F= -.79764988E+03 E0= -.79764988E+03  d E =-.222156E-27  mag=     1.0000
   1 F= -.79765170E+03 E0= -.79765170E+03  d E =-.726428E-22  mag=     1.0000
   1 F= -.79765062E+03 E0= -.79765062E+03  d E =-.106130E-18  mag=     1.0000
   1 F= -.79765281E+03 E0= -.79765281E+03  d E =-.999669E-23  mag=     1.0000
   1 F= -.79765139E+03 E0= -.79765139E+03  d E =-.127466E-13  mag=     1.0000
   1 F= -.79765637E+03 E0= -.79765637E+03  d E =-.124022E-19  mag=     1.0000
   1 F= -.79765417E+03 E0= -.79765417E+03  d E =-.254159E-18  mag=     1.0000
   1 F= -.79765815E+03 E0= -.79765815E+03  d E =-.575718E-18  mag=     1.0000
   1 F= -.79765474E+03 E0= -.79765474E+03  d E =-.587421E-21  mag=     1.0000
   1 F= -.79765988E+03 E0= -.79765988E+03  d E =-.315084E-13  mag=     1.0000
   1 F= -.79765423E+03 E0= -.79765423E+03  d E =-.717655E-20  mag=     1.0000
   1 F= -.79766238E+03 E0= -.79766238E+03  d E =-.132637E-19  mag=     1.0000
   1 F= -.79765732E+03 E0= -.79765732E+03  d E =-.191077E-14  mag=     1.0000
   1 F= -.79766384E+03 E0= -.79766384E+03  d E =-.142661E-15  mag=     1.0000

       N       E                     dE             d eps       ncg     rms          rms(c)
...
DAV:   4    -0.797664579558E+03    0.17142E-01   -0.11892E-01   976   0.116E+00    0.307E-01
DAV:   5    -0.797665287789E+03   -0.70823E-03   -0.26033E-02   992   0.427E-01    0.277E-01
DAV:   6    -0.797664801254E+03    0.48653E-03   -0.22053E-03   992   0.120E-01    0.186E-01
DAV:   7    -0.797664142538E+03    0.65872E-03   -0.13619E-03   992   0.924E-02    0.709E-02
DAV:   8    -0.797663891057E+03    0.25148E-03   -0.43426E-04   568   0.996E-02    0.349E-02
DAV:   9    -0.797663837478E+03    0.53580E-04   -0.76307E-04   736   0.113E-01
   1 F= -.79766384E+03 E0= -.79766384E+03  d E =-.142661E-15  mag=     1.0000

  free  energy   TOTEN  =      -797.66383748 eV
  energy  without entropy=     -797.66383748  energy(sigma->0) =     -797.66383748
```

It has 3 holes more than the nominal charges would give. It started from PET-MAD's structure, with the bonds round one or two ions bent to hold the extra charge, slightly shaken. In 39 steps F fell by 3.79 eV, E0 ended at −797.6638 eV, and the largest force ended at 0.205 eV/Å. The cell's moment is 1.00 μB. The relaxation and the second sampling of k took 82 min of wall time on 16 CPU cores.

Its atoms are N 1 to 12, O 13 to 60, Al 61 to 79 and P 80 to 87. These are the relaxed atoms nearest to the defect, and any others that moved far or hold much spin, with the moments that VASP found in their spheres.

| Atom | From the defect (Å) | Offset x, y, z (Å) | Moved (Å) | Moment (μB) |
|---|---|---|---|---|
| O60 | 1.61 | −0.28 −1.43 0.69 | 0.72 | 0.00 |
| Al77 | 1.92 | 1.47 −1.22 0.26 | 2.23 | 0.00 |
| O21 | 2.21 | −1.85 1.21 −0.11 | 0.48 | 0.00 |
| O53 | 2.24 | 0.58 1.41 −1.65 | 0.40 | 0.00 |
| O42 | 2.37 | 2.03 0.11 1.21 | 0.75 | 0.00 |
| O28 | 2.41 | 1.53 −1.21 −1.42 | 1.04 | 0.00 |
| Al74 | 2.69 | −1.15 1.93 −1.47 | 0.12 | 0.00 |
| Al67 | 2.73 | 1.05 −0.02 −2.52 | 0.54 | 0.00 |
| O24 | 3.04 | 1.57 2.52 0.65 | 0.26 | 0.00 |
| P87 | 3.06 | −0.78 −2.84 0.82 | 0.35 | 0.00 |
| P81 | 3.14 | 2.18 1.56 1.64 | 0.25 | 0.00 |
| Al61 | 3.22 | −2.34 1.72 1.41 | 0.14 | 0.00 |
| O26 | 3.33 | −1.51 1.03 2.78 | 0.22 | 0.00 |
| Al62 | 3.36 | 1.22 2.97 −1.00 | 0.20 | 0.01 |
| O27 | 3.61 | 2.34 −2.58 0.93 | 0.93 | 0.00 |
| O25 | 3.73 | −0.21 −0.68 −3.67 | 0.46 | 0.00 |
| O47 | 3.85 | −1.89 1.60 −2.96 | 0.99 | 0.00 |
| O46 | 3.88 | −2.29 −2.98 0.97 | 0.45 | 0.00 |
| O58 | 4.33 | 2.45 0.37 −3.55 | 0.42 | 0.00 |
| Al70 | 4.36 | −1.66 0.31 −4.02 | 0.39 | 0.00 |
| O31 | 4.46 | 3.66 1.89 1.71 | 0.78 | 0.00 |
| P84 | 4.47 | 0.56 −4.07 −1.75 | 1.70 | 0.00 |
| N4 | 4.48 | 4.23 −0.60 −1.34 | 0.74 | 0.00 |
| O44 | 4.48 | 0.41 −3.30 −3.01 | 0.61 | 0.00 |
| O30 | 5.82 | 4.71 2.89 −1.83 | 0.16 | 0.12 |
| P80 | 5.82 | 3.71 3.48 −2.83 | 0.24 | 0.30 |

VASP's levels round the last filled one were these, in eV.

```
 spin component 1
 k-point     1 :       0.2300   -0.2300   -0.4580
  band No.  band energies     occupation
    218       1.0326      1.00000
    219       1.1872      1.00000
    220       1.2503      1.00000
    221       1.3602      1.00000
    222       1.4765      1.00000
    223       1.8039      1.00000
    224       5.2159      0.00000
    225       5.4138      0.00000
    226       5.6215      0.00000
    227       5.8489      0.00000
    228       6.0227      0.00000
    229       6.1298      0.00000
 spin component 2
 k-point     1 :       0.2300   -0.2300   -0.4580
  band No.  band energies     occupation
    217       1.0338      1.00000
    218       1.1877      1.00000
    219       1.2499      1.00000
    220       1.3600      1.00000
    221       1.4768      1.00000
    222       1.8044      1.00000
    223       3.1214      0.00000
    224       5.2161      0.00000
    225       5.4147      0.00000
    226       5.6219      0.00000
    227       5.8540      0.00000
    228       6.0234      0.00000
```

The mean potential at the atoms differs from the perfect cell's so that +0.239 eV is added to each, and the perfect cell's highest filled level, 2.096 eV, is taken away. The shares are from VASP's projections on the atoms.

| Spin | Band | Level (eV) | Filling | Atoms spanned | Largest shares |
|---|---|---|---|---|---|
| up | 223 | −0.05 | 1.00 | 2.7 | O21 47%, O47 37%, O53 5% |
| up | 224 | 3.36 | 0.00 | 2.4 | N6 46%, N1 45% |
| down | 222 | −0.05 | 1.00 | 2.7 | O21 47%, O47 37%, O53 5% |
| down | 223 | 1.26 | 0.00 | 3.7 | P80 46%, O30 17%, O43 12% |

An extra carrier sits on P80, 5.8 Å away, so this state is a polaron at a distance from the defect, and a nearer ion might bind it more strongly.

E_defect − E_perfect = −797.6638 − (−810.6898) = 13.026 eV.

With the second sampling of k the same atoms gave this.

```
   1 F= -.79765851E+03 E0= -.79765851E+03  d E =-.458121E-29  mag=     1.0000
```

There the difference is −797.6585 − (−810.6849) = 13.026 eV. The error bar is √(0.000² + 0.004²), which is rounded to 0.01 eV.

Against the pure elements, with E_F = 0, E_f = 13.026 + (−6.668) = 6.36 ± 0.01 eV. It becomes 6.36 + (−3.82) = 2.54 eV when fixed by the rival phases.

##### Charge −2

VASP printed this energy after each step of the relaxation, in eV, and then these last iterations.

```
   1 F= -.78328169E+03 E0= -.78327799E+03  d E =-.741165E-02  mag=     1.0000
   1 F= -.78618156E+03 E0= -.78617960E+03  d E =-.786182E+03  mag=     1.0000
   2 F= -.78604912E+03 E0= -.78604912E+03  d E =-.786049E+03  mag=     0.9938
   3 F= -.78655661E+03 E0= -.78655661E+03  d E =-.786557E+03  mag=     0.1309
   4 F= -.78673247E+03 E0= -.78673247E+03  d E =-.786732E+03  mag=     1.0004
   5 F= -.78684467E+03 E0= -.78684467E+03  d E =-.786845E+03  mag=     1.0005
   6 F= -.78683698E+03 E0= -.78683698E+03  d E =-.786837E+03  mag=     0.9986
   7 F= -.78667935E+03 E0= -.78667935E+03  d E =-.786679E+03  mag=     0.9996
   8 F= -.78720442E+03 E0= -.78720442E+03  d E =-.787204E+03  mag=     0.9990
   9 F= -.78716037E+03 E0= -.78716037E+03  d E =-.787160E+03  mag=     1.0001
  10 F= -.78734864E+03 E0= -.78734864E+03  d E =-.787349E+03  mag=     0.9998
  11 F= -.78739767E+03 E0= -.78739767E+03  d E =-.787398E+03  mag=     1.0000
  12 F= -.78737768E+03 E0= -.78737768E+03  d E =-.787378E+03  mag=     0.9999
  13 F= -.78742002E+03 E0= -.78742002E+03  d E =-.787420E+03  mag=     0.9997
  14 F= -.78735716E+03 E0= -.78735716E+03  d E =-.787357E+03  mag=     1.0000
  15 F= -.78750159E+03 E0= -.78750159E+03  d E =-.787502E+03  mag=     1.0002
  16 F= -.78755796E+03 E0= -.78755796E+03  d E =-.787558E+03  mag=     1.0001
  17 F= -.78758166E+03 E0= -.78758166E+03  d E =-.787582E+03  mag=     0.9999
  18 F= -.78770132E+03 E0= -.78770132E+03  d E =-.787701E+03  mag=     1.0001
  19 F= -.78779521E+03 E0= -.78779521E+03  d E =-.787795E+03  mag=     0.9999
  20 F= -.78782421E+03 E0= -.78782421E+03  d E =-.787824E+03  mag=     1.0000
  21 F= -.78797830E+03 E0= -.78797830E+03  d E =-.787978E+03  mag=     1.0000
  22 F= -.78755202E+03 E0= -.78755202E+03  d E =-.787552E+03  mag=     1.0002
  23 F= -.78821782E+03 E0= -.78821782E+03  d E =-.788218E+03  mag=     1.0001
  24 F= -.78831613E+03 E0= -.78831613E+03  d E =-.788316E+03  mag=     1.0001
  25 F= -.78822784E+03 E0= -.78822784E+03  d E =-.788228E+03  mag=     1.0000
  26 F= -.78845264E+03 E0= -.78845264E+03  d E =-.788453E+03  mag=     1.0001
  27 F= -.78854684E+03 E0= -.78854684E+03  d E =-.788547E+03  mag=     1.0001
  28 F= -.78859935E+03 E0= -.78859935E+03  d E =-.788599E+03  mag=     1.0000
  29 F= -.78880678E+03 E0= -.78880678E+03  d E =-.788807E+03  mag=     1.0001
  30 F= -.78924627E+03 E0= -.78924627E+03  d E =-.789246E+03  mag=     1.0000
  31 F= -.78960503E+03 E0= -.78960503E+03  d E =-.789605E+03  mag=     1.0000
  32 F= -.78956951E+03 E0= -.78956951E+03  d E =-.789570E+03  mag=     1.0000
  33 F= -.78993595E+03 E0= -.78993595E+03  d E =-.789936E+03  mag=     1.0000
  34 F= -.78995110E+03 E0= -.78995110E+03  d E =-.789951E+03  mag=     1.0000
  35 F= -.78992822E+03 E0= -.78992822E+03  d E =-.789928E+03  mag=     1.0000
  36 F= -.79023077E+03 E0= -.79023077E+03  d E =-.790231E+03  mag=     1.0000
  37 F= -.79045585E+03 E0= -.79045585E+03  d E =-.790456E+03  mag=     1.0000
  38 F= -.79019913E+03 E0= -.79019913E+03  d E =-.790199E+03  mag=     1.0000
  39 F= -.79059450E+03 E0= -.79059450E+03  d E =-.790594E+03  mag=     1.0000
  40 F= -.79051077E+03 E0= -.79051077E+03  d E =-.790511E+03  mag=     1.0000
  41 F= -.79067005E+03 E0= -.79067005E+03  d E =-.790670E+03  mag=     1.0000
  42 F= -.79063496E+03 E0= -.79063496E+03  d E =-.790635E+03  mag=     1.0000
  43 F= -.79070888E+03 E0= -.79070888E+03  d E =-.790709E+03  mag=     1.0000
  44 F= -.79073405E+03 E0= -.79073405E+03  d E =-.790734E+03  mag=     1.0000
  45 F= -.79072586E+03 E0= -.79072586E+03  d E =-.790726E+03  mag=     1.0000
  46 F= -.79074972E+03 E0= -.79074972E+03  d E =-.790750E+03  mag=     1.0000
  47 F= -.79072826E+03 E0= -.79072826E+03  d E =-.790728E+03  mag=     1.0000
  48 F= -.79077051E+03 E0= -.79077051E+03  d E =-.790771E+03  mag=     1.0000
  49 F= -.79076386E+03 E0= -.79076386E+03  d E =-.790764E+03  mag=     1.0000
  50 F= -.79078496E+03 E0= -.79078496E+03  d E =-.790785E+03  mag=     1.0000
  51 F= -.79076738E+03 E0= -.79076738E+03  d E =-.790767E+03  mag=     1.0000
  52 F= -.79078809E+03 E0= -.79078809E+03  d E =-.790788E+03  mag=     1.0000
  53 F= -.79076222E+03 E0= -.79076222E+03  d E =-.790762E+03  mag=     1.0000
  54 F= -.79079359E+03 E0= -.79079359E+03  d E =-.790794E+03  mag=     1.0000
  55 F= -.79079065E+03 E0= -.79079065E+03  d E =-.790791E+03  mag=     1.0000
  56 F= -.79079691E+03 E0= -.79079691E+03  d E =-.790797E+03  mag=     1.0000
  57 F= -.79079308E+03 E0= -.79079308E+03  d E =-.790793E+03  mag=     1.0000
  58 F= -.79079924E+03 E0= -.79079924E+03  d E =-.790799E+03  mag=     1.0000
  59 F= -.79079520E+03 E0= -.79079520E+03  d E =-.790795E+03  mag=     1.0000
   1 F= -.79079517E+03 E0= -.79079517E+03  d E =-.395852E-18  mag=     1.0000

       N       E                     dE             d eps       ncg     rms          rms(c)
DAV:   1    -0.790795249192E+03   -0.79080E+03   -0.13656E-03   824   0.135E-01    0.555E-02
DAV:   2    -0.790795166232E+03    0.82960E-04   -0.34336E-04   512   0.699E-02    0.317E-02
DAV:   3    -0.790795182837E+03   -0.16605E-04   -0.63806E-04   744   0.670E-02    0.271E-02
DAV:   4    -0.790795169357E+03    0.13481E-04   -0.84259E-05   472   0.352E-02
   1 F= -.79079517E+03 E0= -.79079517E+03  d E =-.395852E-18  mag=     1.0000

  free  energy   TOTEN  =      -790.79516936 eV
  energy  without entropy=     -790.79516936  energy(sigma->0) =     -790.79516936
```

It has 1 hole more than the nominal charges would give. It started from the perfect crystal's positions, with the bonds round one or two ions bent to hold the extra charge, slightly shaken. In 61 steps F fell by 7.51 eV, E0 ended at −790.7952 eV, and the largest force ended at 0.263 eV/Å. The cell's moment is 1.00 μB. The relaxation and the second sampling of k took 70 min of wall time on 16 CPU cores.

Its atoms are N 1 to 12, O 13 to 60, Al 61 to 79 and P 80 to 87. These are the relaxed atoms nearest to the defect, and any others that moved far or hold much spin, with the moments that VASP found in their spheres.

| Atom | From the defect (Å) | Offset x, y, z (Å) | Moved (Å) | Moment (μB) |
|---|---|---|---|---|
| O60 | 1.74 | −0.46 −1.60 0.52 | 0.67 | 0.00 |
| Al77 | 1.83 | 1.23 −1.36 −0.01 | 1.88 | 0.00 |
| O42 | 1.94 | 1.67 0.03 0.99 | 0.46 | 0.00 |
| O53 | 2.20 | 0.60 1.46 −1.53 | 0.28 | 0.00 |
| O21 | 2.41 | −1.99 1.36 −0.12 | 0.63 | 0.00 |
| O28 | 2.44 | 1.29 −1.22 −1.68 | 0.88 | 0.00 |
| Al67 | 2.70 | 0.57 0.01 −2.64 | 0.12 | 0.00 |
| Al74 | 2.71 | −1.17 1.93 −1.50 | 0.17 | 0.00 |
| P81 | 2.96 | 2.13 1.34 1.56 | 0.18 | 0.00 |
| O47 | 3.07 | −1.25 0.62 −2.74 | 0.37 | 0.00 |
| O24 | 3.19 | 1.77 2.55 0.71 | 0.14 | 0.00 |
| P87 | 3.25 | −0.94 −3.02 0.77 | 0.31 | 0.00 |
| O26 | 3.27 | −1.46 1.03 2.73 | 0.29 | 0.00 |
| Al61 | 3.30 | −2.36 1.78 1.45 | 0.13 | 0.00 |
| O27 | 3.55 | 2.20 −2.72 0.62 | 0.56 | 0.00 |
| O40 | 3.96 | −0.61 −3.89 −0.43 | 0.39 | 0.00 |
| N4 | 4.07 | 3.90 −0.14 −1.19 | 0.30 | 0.00 |
| O58 | 4.29 | 1.92 0.45 −3.81 | 0.55 | 0.00 |
| O54 | 4.51 | −2.28 3.09 −2.36 | 0.77 | 0.12 |
| O37 | 4.70 | −0.35 0.15 4.69 | 0.31 | 0.00 |
| N12 | 4.85 | 0.13 2.73 −4.01 | 0.84 | 0.00 |
| O59 | 5.00 | 2.37 −2.74 3.44 | 0.36 | 0.00 |
| O44 | 5.24 | 0.84 −3.80 −3.52 | 0.78 | 0.11 |
| N5 | 5.56 | −2.72 −3.45 −3.41 | 0.34 | 0.00 |
| P84 | 5.74 | −3.62 3.27 −3.03 | 0.10 | 0.25 |

VASP's levels round the last filled one were these, in eV.

```
 spin component 1
 k-point     1 :       0.2300   -0.2300   -0.4580
  band No.  band energies     occupation
    219       1.3609      1.00000
    220       1.5179      1.00000
    221       1.5354      1.00000
    222       1.6547      1.00000
    223       1.7350      1.00000
    224       2.3650      1.00000
    225       4.8518      0.00000
    226       5.1455      0.00000
    227       5.5985      0.00000
    228       5.8360      0.00000
    229       5.8725      0.00000
    230       5.9797      0.00000
 spin component 2
 k-point     1 :       0.2300   -0.2300   -0.4580
  band No.  band energies     occupation
    218       1.0504      1.00000
    219       1.3721      1.00000
    220       1.5300      1.00000
    221       1.5442      1.00000
    222       1.6560      1.00000
    223       1.7442      1.00000
    224       4.8541      0.00000
    225       4.9386      0.00000
    226       5.1704      0.00000
    227       5.6000      0.00000
    228       5.8374      0.00000
    229       5.8764      0.00000
```

The mean potential at the atoms differs from the perfect cell's so that +0.135 eV is added to each, and the perfect cell's highest filled level, 2.096 eV, is taken away. The shares are from VASP's projections on the atoms.

| Spin | Band | Level (eV) | Filling | Atoms spanned | Largest shares |
|---|---|---|---|---|---|
| up | 224 | 0.40 | 1.00 | 4.7 | P84 31%, O54 22%, O44 21% |
| up | 225 | 2.89 | 0.00 | 2.4 | N6 47%, N1 45% |
| up | 226 | 3.18 | 0.00 | 2.3 | N6 48%, N1 45% |
| down | 223 | −0.22 | 1.00 | 1.8 | O28 75%, O53 7%, O25 3% |
| down | 224 | 2.89 | 0.00 | 2.4 | N6 47%, N1 44% |
| down | 225 | 2.98 | 0.00 | 4.4 | P84 39%, O54 17%, O44 17% |
| down | 226 | 3.21 | 0.00 | 2.6 | N6 44%, N1 44% |

VASP's potentials at the atoms were these, in eV.

```
       1 -72.3516       2 -71.1179       3 -71.1545       4 -71.1948       5 -71.1468
       6 -72.2335       7 -71.5121       8 -70.7111       9 -70.7757      10 -70.7992
      11 -70.7443      12 -71.3619      13 -76.7610      14 -75.9610      15 -76.9298
      16 -77.1926      17 -76.7841      18 -76.4677      19 -76.4996      20 -77.0341
      21 -73.7638      22 -76.9436      23 -76.1108      24 -76.6002      25 -75.0924
      26 -76.0734      27 -75.8266      28 -73.6699      29 -75.7873      30 -76.3683
      31 -76.8265      32 -75.4239      33 -76.7219      34 -76.7857      35 -74.5098
      36 -76.5640      37 -76.4782      38 -76.5112      39 -76.3077      40 -75.8944
      41 -76.4404      42 -76.5502      43 -76.2380      44 -76.4490      45 -76.4160
      46 -76.5736      47 -74.8172      48 -76.4271      49 -76.0485      50 -76.9056
      51 -76.4695      52 -76.3284      53 -74.5673      54 -76.2094      55 -76.4985
      56 -76.2521      57 -76.0716      58 -75.7796      59 -74.7989      60 -76.0009
      61 -78.5141      62 -79.1585      63 -79.7516      64 -79.6600      65 -78.6093
      66 -79.8003      67 -78.3099      68 -80.1416      69 -79.6623      70 -78.8669
      71 -79.8054      72 -79.5657      73 -79.2576      74 -78.1645      75 -79.3513
      76 -79.7669      77 -78.6314      78 -80.1092      79 -79.6675      80 -89.5773
      81 -91.0436      82 -91.1681      83 -91.2721      84 -89.9983      85 -90.7890
      86 -90.4805      87 -90.5623
```

The point-charge model gives +1.554 eV for the images. Beyond 4.84 Å the 48 far atoms' potentials differ from the model's by +0.104 V, with a scatter of 0.214 V. So E_corr = 1.554 − (−2)(0.104) = +1.762 eV.

E_defect − E_perfect = −790.7952 − (−810.6898) = 19.895 eV.

With the second sampling of k the same atoms gave this.

```
   1 F= -.79078734E+03 E0= -.79078734E+03  d E =-.255713E-12  mag=     1.0000
```

There the difference is −790.7873 − (−810.6849) = 19.898 eV. The error bar is √(0.003² + 0.428² + 0.031²), which is rounded to 0.43 eV.

Against the pure elements, with E_F = 0, E_f = 19.895 + (1.762) + (−6.668) + (−2)(1.509) = 11.97 ± 0.43 eV. It becomes 11.97 + (−3.82) = 8.15 eV when fixed by the rival phases.

##### Charge −3

VASP printed this energy after each step of the relaxation, in eV, and then these last iterations.

```
   1 F= -.78044141E+03 E0= -.78044141E+03  d E =-.342061E-22
   1 F= -.78409196E+03 E0= -.78409196E+03  d E =-.784092E+03
   2 F= -.78388519E+03 E0= -.78388519E+03  d E =-.783885E+03
   3 F= -.78447377E+03 E0= -.78447377E+03  d E =-.784474E+03
   4 F= -.78448115E+03 E0= -.78448115E+03  d E =-.784481E+03
   5 F= -.78448135E+03 E0= -.78448135E+03  d E =-.784481E+03
   6 F= -.78435289E+03 E0= -.78435289E+03  d E =-.784353E+03
   7 F= -.78472980E+03 E0= -.78472980E+03  d E =-.784730E+03
   8 F= -.78458074E+03 E0= -.78458074E+03  d E =-.784581E+03
   9 F= -.78481158E+03 E0= -.78481158E+03  d E =-.784812E+03
  10 F= -.78476523E+03 E0= -.78476523E+03  d E =-.784765E+03
  11 F= -.78486139E+03 E0= -.78486139E+03  d E =-.784861E+03
  12 F= -.78485905E+03 E0= -.78485905E+03  d E =-.784859E+03
  13 F= -.78487926E+03 E0= -.78487926E+03  d E =-.784879E+03
  14 F= -.78487882E+03 E0= -.78487882E+03  d E =-.784879E+03
  15 F= -.78490315E+03 E0= -.78490315E+03  d E =-.784903E+03
  16 F= -.78489357E+03 E0= -.78489357E+03  d E =-.784894E+03
  17 F= -.78492617E+03 E0= -.78492617E+03  d E =-.784926E+03
  18 F= -.78490367E+03 E0= -.78490367E+03  d E =-.784904E+03
  19 F= -.78494528E+03 E0= -.78494528E+03  d E =-.784945E+03
  20 F= -.78496141E+03 E0= -.78496141E+03  d E =-.784961E+03
  21 F= -.78496881E+03 E0= -.78496881E+03  d E =-.784969E+03
  22 F= -.78498019E+03 E0= -.78498019E+03  d E =-.784980E+03
  23 F= -.78497400E+03 E0= -.78497400E+03  d E =-.784974E+03
  24 F= -.78498622E+03 E0= -.78498622E+03  d E =-.784986E+03
  25 F= -.78497278E+03 E0= -.78497278E+03  d E =-.784973E+03
  26 F= -.78500328E+03 E0= -.78500328E+03  d E =-.785003E+03
  27 F= -.78499271E+03 E0= -.78499271E+03  d E =-.784993E+03
  28 F= -.78503090E+03 E0= -.78503090E+03  d E =-.785031E+03
  29 F= -.78501535E+03 E0= -.78501535E+03  d E =-.785015E+03
  30 F= -.78504154E+03 E0= -.78504154E+03  d E =-.785042E+03
  31 F= -.78502000E+03 E0= -.78502000E+03  d E =-.785020E+03
  32 F= -.78506251E+03 E0= -.78506251E+03  d E =-.785063E+03
  33 F= -.78504670E+03 E0= -.78504670E+03  d E =-.785047E+03
  34 F= -.78506751E+03 E0= -.78506751E+03  d E =-.785068E+03
  35 F= -.78504803E+03 E0= -.78504803E+03  d E =-.785048E+03
  36 F= -.78507577E+03 E0= -.78507577E+03  d E =-.785076E+03
  37 F= -.78505067E+03 E0= -.78505067E+03  d E =-.785051E+03
  38 F= -.78508590E+03 E0= -.78508590E+03  d E =-.785086E+03
  39 F= -.78508407E+03 E0= -.78508407E+03  d E =-.785084E+03
  40 F= -.78509250E+03 E0= -.78509250E+03  d E =-.785092E+03
  41 F= -.78508941E+03 E0= -.78508941E+03  d E =-.785089E+03
  42 F= -.78509962E+03 E0= -.78509962E+03  d E =-.785100E+03
  43 F= -.78509233E+03 E0= -.78509233E+03  d E =-.785092E+03
  44 F= -.78510745E+03 E0= -.78510745E+03  d E =-.785107E+03
  45 F= -.78509897E+03 E0= -.78509897E+03  d E =-.785099E+03
  46 F= -.78510768E+03 E0= -.78510768E+03  d E =-.785108E+03
  47 F= -.78505415E+03 E0= -.78505415E+03  d E =-.785054E+03
  48 F= -.78511728E+03 E0= -.78511728E+03  d E =-.785117E+03
  49 F= -.78511438E+03 E0= -.78511438E+03  d E =-.785114E+03
  50 F= -.78512470E+03 E0= -.78512470E+03  d E =-.785125E+03
  51 F= -.78511136E+03 E0= -.78511136E+03  d E =-.785111E+03
  52 F= -.78513065E+03 E0= -.78513065E+03  d E =-.785131E+03
  53 F= -.78511354E+03 E0= -.78511354E+03  d E =-.785114E+03
  54 F= -.78513371E+03 E0= -.78513371E+03  d E =-.785134E+03
  55 F= -.78511129E+03 E0= -.78511129E+03  d E =-.785111E+03
  56 F= -.78513781E+03 E0= -.78513781E+03  d E =-.785138E+03
  57 F= -.78513553E+03 E0= -.78513553E+03  d E =-.785136E+03
  58 F= -.78514121E+03 E0= -.78514121E+03  d E =-.785141E+03
  59 F= -.78513796E+03 E0= -.78513796E+03  d E =-.785138E+03
   1 F= -.78513794E+03 E0= -.78513794E+03  d E =-.407912E-14

       N       E                     dE             d eps       ncg     rms          rms(c)
DAV:   1    -0.785137998610E+03   -0.78514E+03   -0.10626E-03   444   0.118E-01    0.487E-02
DAV:   2    -0.785137945188E+03    0.53421E-04   -0.26685E-04   252   0.589E-02    0.264E-02
DAV:   3    -0.785137949461E+03   -0.42728E-05   -0.35536E-04   276   0.519E-02    0.173E-02
DAV:   4    -0.785137938783E+03    0.10679E-04   -0.41623E-05   236   0.226E-02
   1 F= -.78513794E+03 E0= -.78513794E+03  d E =-.407912E-14

  free  energy   TOTEN  =      -785.13793878 eV
  energy  without entropy=     -785.13793878  energy(sigma->0) =     -785.13793878
```

At this charge every ion could keep its nominal one. It started from the perfect crystal's positions, slightly shaken. In 61 steps F fell by 4.70 eV, E0 ended at −785.1379 eV, and the largest force ended at 0.754 eV/Å. Its electrons are even in number, and this run had no unpaired spins. The relaxation and the second sampling of k took 82 min of wall time on 16 CPU cores.

Its atoms are N 1 to 12, O 13 to 60, Al 61 to 79 and P 80 to 87. These are the relaxed atoms nearest to the defect, and any others that moved far.

| Atom | From the defect (Å) | Offset x, y, z (Å) | Moved (Å) |
|---|---|---|---|
| O60 | 1.65 | −0.94 −1.34 0.27 | 0.57 |
| O53 | 2.05 | 0.59 1.28 −1.49 | 0.25 |
| O42 | 2.13 | 1.62 −0.08 1.38 | 0.47 |
| O21 | 2.46 | −1.98 1.46 −0.07 | 0.66 |
| O28 | 2.61 | 1.18 −1.39 −1.86 | 0.92 |
| Al67 | 2.69 | 0.49 −0.05 −2.64 | 0.20 |
| Al74 | 2.71 | −1.16 1.95 −1.49 | 0.17 |
| P87 | 2.99 | −0.99 −2.73 0.67 | 0.31 |
| P81 | 2.99 | 2.09 1.26 1.73 | 0.19 |
| Al62 | 3.14 | 1.35 2.69 −0.88 | 0.32 |
| O24 | 3.14 | 1.81 2.45 0.77 | 0.23 |
| O47 | 3.17 | −1.28 0.74 −2.81 | 0.28 |
| O26 | 3.28 | −1.46 0.96 2.78 | 0.30 |
| Al61 | 3.30 | −2.32 1.79 1.52 | 0.08 |
| Al77 | 3.42 | 1.09 −2.96 −1.32 | 0.35 |
| N4 | 3.64 | 3.50 0.12 −0.96 | 0.36 |
| O40 | 3.76 | −0.47 −3.68 −0.57 | 0.31 |
| N3 | 4.16 | 3.99 −0.86 −0.78 | 0.48 |
| O58 | 4.25 | 1.86 0.45 −3.80 | 0.57 |
| O54 | 4.50 | −2.35 3.19 −2.14 | 0.56 |
| O37 | 4.79 | −0.38 0.15 4.78 | 0.34 |
| O44 | 4.85 | 0.85 −3.64 −3.08 | 0.39 |
| N12 | 4.91 | 0.11 2.94 −3.93 | 1.01 |
| N8 | 5.78 | 4.09 −3.01 −2.77 | 1.06 |

VASP's levels round the last filled one were these, in eV.

```
 k-point     1 :       0.2300   -0.2300   -0.4580
  band No.  band energies     occupation
    219       1.5502      2.00000
    220       1.5919      2.00000
    221       1.6256      2.00000
    222       1.7195      2.00000
    223       1.8772      2.00000
    224       2.3253      2.00000
    225       4.9569      0.00000
    226       5.2545      0.00000
    227       5.6942      0.00000
    228       5.8145      0.00000
    229       5.8584      0.00000
    230       5.9184      0.00000
```

The mean potential at the atoms differs from the perfect cell's so that +0.111 eV is added to each, and the perfect cell's highest filled level, 2.096 eV, is taken away. The shares are from VASP's projections on the atoms.

| Band | Level (eV) | Filling | Atoms spanned | Largest shares |
|---|---|---|---|---|
| 224 | 0.34 | 1.00 | 5.8 | P84 28%, O28 21%, O54 16% |
| 225 | 2.97 | 0.00 | 2.4 | N6 47%, N1 44% |
| 226 | 3.27 | 0.00 | 2.6 | N6 45%, N1 42%, N5 4% |

VASP's potentials at the atoms were these, in eV.

```
       1 -72.2080       2 -71.3106       3 -70.8650       4 -70.9120       5 -71.3495
       6 -72.0858       7 -71.3393       8 -71.0962       9 -70.8643      10 -70.8478
      11 -71.0659      12 -71.2925      13 -76.8197      14 -75.8049      15 -77.0210
      16 -77.0813      17 -76.0824      18 -76.7243      19 -75.8831      20 -77.2578
      21 -73.6530      22 -76.9942      23 -76.0999      24 -76.1043      25 -75.2702
      26 -76.0772      27 -75.9445      28 -73.6714      29 -75.8546      30 -76.6030
      31 -76.2020      32 -75.4940      33 -76.8254      34 -76.8583      35 -74.8214
      36 -76.6661      37 -76.5226      38 -76.6243      39 -76.2810      40 -76.8670
      41 -76.6040      42 -74.1746      43 -76.4429      44 -76.5912      45 -76.5197
      46 -76.5141      47 -74.9756      48 -76.7523      49 -76.0589      50 -76.8822
      51 -76.6391      52 -76.4678      53 -74.4994      54 -75.5702      55 -76.5687
      56 -76.4948      57 -76.1634      58 -75.7800      59 -74.8250      60 -74.3161
      61 -78.5527      62 -78.9227      63 -80.0390      64 -79.7761      65 -78.9737
      66 -79.9843      67 -78.2963      68 -80.3312      69 -79.6204      70 -79.0331
      71 -79.7158      72 -79.8685      73 -79.4821      74 -78.1325      75 -79.5366
      76 -79.8809      77 -79.4622      78 -80.1643      79 -79.5467      80 -89.7828
      81 -89.8604      82 -91.2329      83 -91.3454      84 -88.9756      85 -91.0195
      86 -90.5409      87 -90.1613
```

The point-charge model gives +3.498 eV for the images. Beyond 4.84 Å the 48 far atoms' potentials differ from the model's by +0.037 V, with a scatter of 0.190 V. So E_corr = 3.498 − (−3)(0.037) = +3.610 eV.

E_defect − E_perfect = −785.1379 − (−810.6898) = 25.552 eV.

With the second sampling of k the same atoms gave this.

```
   1 F= -.78513153E+03 E0= -.78513153E+03  d E =-.472337E-14
```

There the difference is −785.1315 − (−810.6849) = 25.553 eV. The error bar is √(0.002² + 0.569² + 0.042²), which is rounded to 0.57 eV.

Against the pure elements, with E_F = 0, E_f = 25.552 + (3.610) + (−6.668) + (−3)(1.509) = 17.97 ± 0.57 eV. It becomes 17.97 + (−3.82) = 14.15 eV when fixed by the rival phases.

##### Its transition levels

Its lowest states cross where E_F = (11.97 − (6.36))/2 = 2.81 eV, from 0 to −2. This leaves out charges −1 and +1, for which no run reached a usable energy, and which could add a level or replace one.

#### The Al interstitial, from void 5

##### Charge +3

VASP printed this energy after each step of the relaxation, in eV, and then these last iterations.

```
   1 F= -.82863411E+03 E0= -.82863411E+03  d E =-.912206E-28
   1 F= -.82803535E+03 E0= -.82803535E+03  d E =-.828035E+03
   2 F= -.82931082E+03 E0= -.82931082E+03  d E =-.829311E+03
   3 F= -.82865822E+03 E0= -.82865822E+03  d E =-.828658E+03
   4 F= -.82952920E+03 E0= -.82952920E+03  d E =-.829529E+03
   5 F= -.82935405E+03 E0= -.82935405E+03  d E =-.829354E+03
   6 F= -.82961562E+03 E0= -.82961562E+03  d E =-.829616E+03
   7 F= -.82947321E+03 E0= -.82947321E+03  d E =-.829473E+03
   8 F= -.82963253E+03 E0= -.82963253E+03  d E =-.829633E+03
   9 F= -.82963160E+03 E0= -.82963160E+03  d E =-.829632E+03
  10 F= -.82965864E+03 E0= -.82965864E+03  d E =-.829659E+03
  11 F= -.82964509E+03 E0= -.82964509E+03  d E =-.829645E+03
  12 F= -.82967687E+03 E0= -.82967687E+03  d E =-.829677E+03
  13 F= -.82966338E+03 E0= -.82966338E+03  d E =-.829663E+03
  14 F= -.82968506E+03 E0= -.82968506E+03  d E =-.829685E+03
  15 F= -.82967102E+03 E0= -.82967102E+03  d E =-.829671E+03
  16 F= -.82969089E+03 E0= -.82969089E+03  d E =-.829691E+03
  17 F= -.82967998E+03 E0= -.82967998E+03  d E =-.829680E+03
  18 F= -.82969518E+03 E0= -.82969518E+03  d E =-.829695E+03
  19 F= -.82968807E+03 E0= -.82968807E+03  d E =-.829688E+03
  20 F= -.82969861E+03 E0= -.82969861E+03  d E =-.829699E+03
  21 F= -.82969667E+03 E0= -.82969667E+03  d E =-.829697E+03
  22 F= -.82970198E+03 E0= -.82970198E+03  d E =-.829702E+03
  23 F= -.82969921E+03 E0= -.82969921E+03  d E =-.829699E+03
  24 F= -.82970463E+03 E0= -.82970463E+03  d E =-.829705E+03
  25 F= -.82970022E+03 E0= -.82970022E+03  d E =-.829700E+03
  26 F= -.82970633E+03 E0= -.82970633E+03  d E =-.829706E+03
  27 F= -.82970197E+03 E0= -.82970197E+03  d E =-.829702E+03
  28 F= -.82970871E+03 E0= -.82970871E+03  d E =-.829709E+03
  29 F= -.82970676E+03 E0= -.82970676E+03  d E =-.829707E+03
  30 F= -.82971008E+03 E0= -.82971008E+03  d E =-.829710E+03
  31 F= -.82970698E+03 E0= -.82970698E+03  d E =-.829707E+03
   1 F= -.82971089E+03 E0= -.82971089E+03  d E =-.511441E-30

       N       E                     dE             d eps       ncg     rms          rms(c)
...
DAV:   4    -0.829712444553E+03    0.66149E-02   -0.72232E-02   512   0.905E-01    0.239E-01
DAV:   5    -0.829712160389E+03    0.28416E-03   -0.12591E-02   496   0.307E-01    0.176E-01
DAV:   6    -0.829711510053E+03    0.65034E-03   -0.24972E-03   496   0.126E-01    0.805E-02
DAV:   7    -0.829711142381E+03    0.36767E-03   -0.46782E-04   280   0.894E-02    0.417E-02
DAV:   8    -0.829710855455E+03    0.28693E-03   -0.78674E-04   376   0.172E-01    0.333E-02
DAV:   9    -0.829710888593E+03   -0.33138E-04   -0.11191E-03   432   0.103E-01
   1 F= -.82971089E+03 E0= -.82971089E+03  d E =-.511441E-30

  free  energy   TOTEN  =      -829.71088859 eV
  energy  without entropy=     -829.71088859  energy(sigma->0) =     -829.71088859
```

At this charge every ion could keep its nominal one. It started from PET-MAD's structure, slightly shaken. In 33 steps F fell by 1.08 eV, E0 ended at −829.7109 eV, and the largest force ended at 0.113 eV/Å. Its electrons are even in number, and this run had no unpaired spins. The relaxation and the second sampling of k took 23 min of wall time on 16 CPU cores.

Its atoms are N 1 to 12, O 13 to 60, Al 61 to 81 and P 82 to 89. These are the relaxed atoms nearest to the defect, and any others that moved far.

| Atom | From the defect (Å) | Offset x, y, z (Å) | Moved (Å) |
|---|---|---|---|
| Al81 (the defect's) | 0.00 | 0.00 0.00 0.00 |  |
| O38 | 1.89 | −0.43 0.01 −1.85 | 0.21 |
| O35 | 1.90 | −0.34 1.85 −0.22 | 0.46 |
| O50 | 1.93 | −0.04 −1.90 −0.35 | 0.59 |
| N1 | 2.08 | −2.01 −0.14 0.55 | 0.45 |
| P86 | 2.46 | 0.70 0.46 2.31 | 0.12 |
| Al63 | 2.75 | −1.41 1.68 −1.67 | 0.31 |
| Al71 | 2.84 | −0.75 −1.83 −2.04 | 0.12 |
| O19 | 3.02 | −0.65 0.18 2.94 | 0.08 |
| N6 | 3.18 | −3.08 0.02 0.76 | 1.17 |
| P84 | 3.22 | −0.16 −3.13 0.72 | 0.30 |
| Al65 | 3.23 | 0.47 3.09 0.81 | 0.05 |
| O34 | 3.24 | −0.90 −2.49 1.87 | 0.29 |
| O44 | 3.29 | 0.80 2.11 2.39 | 0.09 |
| O54 | 3.70 | 1.80 −0.03 3.23 | 0.35 |
| N5 | 4.02 | −2.34 2.51 2.09 | 0.36 |
| O33 | 4.44 | −0.84 −4.36 0.16 | 0.41 |
| N2 | 4.74 | −3.45 2.53 2.03 | 0.77 |

VASP's levels round the last filled one were these, in eV.

```
 k-point     1 :       0.2300   -0.2300   -0.4580
  band No.  band energies     occupation
    219       1.0175      2.00000
    220       1.0872      2.00000
    221       1.1087      2.00000
    222       1.5763      2.00000
    223       1.6398      2.00000
    224       2.5613      2.00000
    225       4.9307      0.00000
    226       5.1345      0.00000
    227       6.1694      0.00000
    228       6.2101      0.00000
    229       6.4931      0.00000
    230       6.5158      0.00000
```

The mean potential at the atoms differs from the perfect cell's so that −0.150 eV is added to each, and the perfect cell's highest filled level, 2.096 eV, is taken away. The shares are from VASP's projections on the atoms.

| Band | Level (eV) | Filling | Atoms spanned | Largest shares |
|---|---|---|---|---|
| 224 | 0.31 | 1.00 | 3.9 | P82 42%, O30 18%, O43 17% |
| 225 | 2.68 | 0.00 | 2.4 | N6 53%, N1 37% |
| 226 | 2.89 | 0.00 | 2.5 | N6 52%, N1 36%, O35 3% |

VASP's potentials at the atoms were these, in eV.

```
       1 -72.2678       2 -70.3803       3 -69.9804       4 -69.9699       5 -70.3699
       6 -72.0276       7 -71.0115       8 -69.6880       9 -70.3243      10 -70.2992
      11 -69.7061      12 -70.8802      13 -76.5539      14 -75.2569      15 -76.5616
      16 -76.4487      17 -75.7909      18 -75.9626      19 -76.5253      20 -76.1419
      21 -75.2449      22 -76.1198      23 -75.2221      24 -75.8619      25 -75.3934
      26 -75.6388      27 -75.3592      28 -75.3896      29 -75.0810      30 -75.5290
      31 -76.2706      32 -75.4055      33 -76.2050      34 -76.3701      35 -76.8897
      36 -75.7924      37 -75.6710      38 -77.5432      39 -75.9450      40 -76.6314
      41 -76.0193      42 -75.6615      43 -75.3507      44 -77.5341      45 -75.8611
      46 -76.5877      47 -75.0937      48 -76.0276      49 -74.9815      50 -77.7827
      51 -76.6521      52 -75.3848      53 -74.8934      54 -76.5005      55 -75.9332
      56 -75.9047      57 -75.8264      58 -75.6049      59 -73.7615      60 -75.7345
      61 -78.6071      62 -78.8018      63 -80.6704      64 -78.8940      65 -79.6600
      66 -78.9490      67 -78.7500      68 -79.5908      69 -78.9608      70 -78.7404
      71 -79.9555      72 -79.1628      73 -78.7954      74 -78.7989      75 -78.5695
      76 -78.7631      77 -78.6635      78 -79.5930      79 -80.1517      80 -78.5165
      81 -81.6515      82 -88.5652      83 -90.1423      84 -90.9473      85 -90.5186
      86 -90.4979      87 -90.2320      88 -89.9760      89 -90.5094
```

The point-charge model gives +3.498 eV for the images. Beyond 4.84 Å the 49 far atoms' potentials differ from the model's by −0.042 V, with a scatter of 0.111 V. So E_corr = 3.498 − (+3)(−0.042) = +3.624 eV.

E_defect − E_perfect = −829.7109 − (−810.6898) = −19.021 eV.

With the second sampling of k the same atoms gave this.

```
   1 F= -.82970670E+03 E0= -.82970670E+03  d E =-.501087E-29
```

There the difference is −829.7067 − (−810.6849) = −19.022 eV. The error bar is √(0.001² + 0.333² + 0.002²), which is rounded to 0.33 eV.

Against the pure elements, with E_F = 0, E_f = −19.021 + (3.624) − (−6.668) + (+3)(1.509) = −4.20 ± 0.33 eV. It becomes −4.20 − (−3.82) = −0.38 eV when fixed by the rival phases.

##### Charge +2

VASP printed this energy after each step of the relaxation, in eV, and then these last iterations.

```
   1 F= -.82257387E+03 E0= -.82257379E+03  d E =-.156234E-03  mag=     1.0001
   1 F= -.82290326E+03 E0= -.82290326E+03  d E =-.822903E+03  mag=     1.0000
   2 F= -.82395492E+03 E0= -.82395492E+03  d E =-.823955E+03  mag=     1.0000
   3 F= -.82331661E+03 E0= -.82331661E+03  d E =-.823317E+03  mag=     1.0000
   4 F= -.82450813E+03 E0= -.82450813E+03  d E =-.824508E+03  mag=     1.0000
   5 F= -.82481490E+03 E0= -.82481490E+03  d E =-.824815E+03  mag=     1.0000
   6 F= -.82472756E+03 E0= -.82472756E+03  d E =-.824728E+03  mag=     1.0000
   7 F= -.82499045E+03 E0= -.82499045E+03  d E =-.824990E+03  mag=     1.0000
   8 F= -.82500897E+03 E0= -.82500897E+03  d E =-.825009E+03  mag=     1.0000
   9 F= -.82501270E+03 E0= -.82501270E+03  d E =-.825013E+03  mag=     1.0000
  10 F= -.82498235E+03 E0= -.82498235E+03  d E =-.824982E+03  mag=     1.0000
  11 F= -.82510891E+03 E0= -.82510891E+03  d E =-.825109E+03  mag=     1.0000
  12 F= -.82503413E+03 E0= -.82503413E+03  d E =-.825034E+03  mag=     1.0000
  13 F= -.82514867E+03 E0= -.82514867E+03  d E =-.825149E+03  mag=     1.0000
  14 F= -.82514431E+03 E0= -.82514431E+03  d E =-.825144E+03  mag=     1.0000
  15 F= -.82516167E+03 E0= -.82516167E+03  d E =-.825162E+03  mag=     1.0000
  16 F= -.82514850E+03 E0= -.82514850E+03  d E =-.825149E+03  mag=     1.0000
  17 F= -.82517305E+03 E0= -.82517305E+03  d E =-.825173E+03  mag=     1.0000
  18 F= -.82515543E+03 E0= -.82515543E+03  d E =-.825155E+03  mag=     1.0000
  19 F= -.82518081E+03 E0= -.82518081E+03  d E =-.825181E+03  mag=     1.0000
  20 F= -.82516607E+03 E0= -.82516607E+03  d E =-.825166E+03  mag=     1.0000
  21 F= -.82518783E+03 E0= -.82518783E+03  d E =-.825188E+03  mag=     1.0000
  22 F= -.82517264E+03 E0= -.82517264E+03  d E =-.825173E+03  mag=     1.0000
  23 F= -.82519200E+03 E0= -.82519200E+03  d E =-.825192E+03  mag=     1.0000
  24 F= -.82518051E+03 E0= -.82518051E+03  d E =-.825181E+03  mag=     1.0000
  25 F= -.82519509E+03 E0= -.82519509E+03  d E =-.825195E+03  mag=     1.0000
  26 F= -.82518801E+03 E0= -.82518801E+03  d E =-.825188E+03  mag=     1.0000
  27 F= -.82519712E+03 E0= -.82519712E+03  d E =-.825197E+03  mag=     1.0000
  28 F= -.82519336E+03 E0= -.82519336E+03  d E =-.825193E+03  mag=     1.0000
  29 F= -.82519890E+03 E0= -.82519890E+03  d E =-.825199E+03  mag=     1.0000
   1 F= -.82519662E+03 E0= -.82519662E+03  d E =-.773320E-29  mag=     1.0000

       N       E                     dE             d eps       ncg     rms          rms(c)
...
DAV:   4    -0.825197463730E+03    0.72180E-02   -0.83638E-02  1072   0.867E-01    0.280E-01
DAV:   5    -0.825197439862E+03    0.23868E-04   -0.12909E-02  1016   0.315E-01    0.215E-01
DAV:   6    -0.825197110890E+03    0.32897E-03   -0.19640E-03  1032   0.106E-01    0.117E-01
DAV:   7    -0.825196799712E+03    0.31118E-03   -0.39886E-04   592   0.799E-02    0.476E-02
DAV:   8    -0.825196611143E+03    0.18857E-03   -0.49394E-04   680   0.109E-01    0.280E-02
DAV:   9    -0.825196620878E+03   -0.97353E-05   -0.59169E-04   680   0.822E-02
   1 F= -.82519662E+03 E0= -.82519662E+03  d E =-.773320E-29  mag=     1.0000

  free  energy   TOTEN  =      -825.19662088 eV
  energy  without entropy=     -825.19662088  energy(sigma->0) =     -825.19662088
```

It has 1 electron more than the nominal charges would give. It started from PET-MAD's structure, with the bonds round one or two ions bent to hold the extra charge, slightly shaken. In 31 steps F fell by 2.62 eV, E0 ended at −825.1966 eV, and the largest force ended at 0.144 eV/Å. The cell's moment is 1.00 μB. The relaxation and the second sampling of k took 35 min of wall time on 16 CPU cores.

Its atoms are N 1 to 12, O 13 to 60, Al 61 to 81 and P 82 to 89. These are the relaxed atoms nearest to the defect, and any others that moved far or hold much spin, with the moments that VASP found in their spheres.

| Atom | From the defect (Å) | Offset x, y, z (Å) | Moved (Å) | Moment (μB) |
|---|---|---|---|---|
| Al81 (the defect's) | 0.00 | 0.00 0.00 0.00 |  | 0.04 |
| O38 | 1.89 | −0.28 −0.04 −1.87 | 0.27 | 0.00 |
| N1 | 1.92 | −1.91 0.11 0.12 | 0.05 | 0.06 |
| O35 | 1.93 | −0.25 1.89 −0.30 | 0.51 | 0.00 |
| O50 | 2.00 | 0.02 −1.96 −0.38 | 0.48 | 0.01 |
| P86 | 2.45 | 0.73 0.50 2.28 | 0.10 | 0.01 |
| Al63 | 2.62 | −1.56 1.45 −1.52 | 0.17 | 0.03 |
| Al71 | 2.83 | −0.67 −1.83 −2.05 | 0.07 | 0.00 |
| N6 | 2.95 | −2.82 0.00 0.86 | 0.89 | 0.45 |
| O19 | 3.03 | −0.60 0.24 2.96 | 0.06 | 0.00 |
| O34 | 3.22 | −0.84 −2.49 1.86 | 0.22 | 0.00 |
| P84 | 3.23 | −0.11 −3.15 0.71 | 0.23 | 0.00 |
| Al65 | 3.24 | 0.50 3.12 0.73 | 0.08 | 0.00 |
| O44 | 3.30 | 0.83 2.16 2.35 | 0.09 | 0.00 |
| O54 | 3.69 | 1.84 0.04 3.20 | 0.34 | 0.00 |
| N5 | 4.01 | −2.32 2.54 2.06 | 0.36 | 0.00 |
| O33 | 4.45 | −0.80 −4.38 0.16 | 0.31 | 0.00 |
| N2 | 4.68 | −3.43 2.48 1.99 | 0.69 | 0.00 |

VASP's levels round the last filled one were these, in eV.

```
 spin component 1
 k-point     1 :       0.2300   -0.2300   -0.4580
  band No.  band energies     occupation
    220       0.9667      1.00000
    221       1.0894      1.00000
    222       1.3982      1.00000
    223       1.4848      1.00000
    224       2.5574      1.00000
    225       3.9060      1.00000
    226       5.7152      0.00000
    227       5.9903      0.00000
    228       6.2751      0.00000
    229       6.4160      0.00000
    230       6.4830      0.00000
    231       6.6855      0.00000
 spin component 2
 k-point     1 :       0.2300   -0.2300   -0.4580
  band No.  band energies     occupation
    219       0.9261      1.00000
    220       0.9714      1.00000
    221       1.0919      1.00000
    222       1.3983      1.00000
    223       1.4849      1.00000
    224       2.5591      1.00000
    225       5.9264      0.00000
    226       5.9893      0.00000
    227       6.0346      0.00000
    228       6.2759      0.00000
    229       6.4374      0.00000
    230       6.5065      0.00000
```

The mean potential at the atoms differs from the perfect cell's so that −0.178 eV is added to each, and the perfect cell's highest filled level, 2.096 eV, is taken away. The shares are from VASP's projections on the atoms.

| Spin | Band | Level (eV) | Filling | Atoms spanned | Largest shares |
|---|---|---|---|---|---|
| up | 224 | 0.28 | 1.00 | 3.9 | P82 42%, O30 19%, O43 15% |
| up | 225 | 1.63 | 1.00 | 2.7 | N6 54%, N1 25%, Al81 6% |
| up | 226 | 3.44 | 0.00 | 2.7 | N6 52%, N1 33%, O35 4% |
| down | 224 | 0.29 | 1.00 | 3.9 | P82 42%, O30 19%, O43 15% |
| down | 225 | 3.65 | 0.00 | 3.2 | N6 53%, N1 14%, Al81 8% |

VASP's potentials at the atoms were these, in eV.

```
       1 -69.7917       2 -70.2883       3 -70.0797       4 -70.0743       5 -70.2696
       6 -69.2429       7 -71.2337       8 -69.9178       9 -70.5325      10 -70.5085
      11 -69.9413      12 -71.1057      13 -76.5558      14 -75.5178      15 -76.2022
      16 -76.4357      17 -75.8026      18 -75.9997      19 -76.4445      20 -76.1884
      21 -75.4525      22 -76.1340      23 -74.9896      24 -75.9973      25 -75.5080
      26 -75.8427      27 -75.5560      28 -75.5585      29 -75.0984      30 -75.4894
      31 -76.2899      32 -75.6011      33 -76.2173      34 -76.3005      35 -76.2604
      36 -75.7642      37 -75.8052      38 -77.1015      39 -76.0879      40 -76.7394
      41 -76.1564      42 -75.7702      43 -75.4044      44 -77.5066      45 -75.6709
      46 -76.4958      47 -75.2730      48 -76.1133      49 -75.0183      50 -77.5743
      51 -76.2033      52 -75.3684      53 -75.0698      54 -76.5196      55 -76.1101
      56 -75.6816      57 -75.9578      58 -75.8110      59 -73.9393      60 -75.8608
      61 -78.8440      62 -78.9634      63 -80.2941      64 -78.7906      65 -79.5879
      66 -78.9091      67 -78.9728      68 -79.5997      69 -79.0863      70 -78.8913
      71 -79.7770      72 -79.1738      73 -79.0390      74 -78.9420      75 -78.6857
      76 -78.9311      77 -78.7230      78 -79.7098      79 -79.8066      80 -78.5136
      81 -80.8745      82 -88.5785      83 -90.2438      84 -90.9014      85 -90.4151
      86 -90.4356      87 -90.3679      88 -90.1571      89 -90.5925
```

The point-charge model gives +1.554 eV for the images. Beyond 4.84 Å the 49 far atoms' potentials differ from the model's by −0.076 V, with a scatter of 0.111 V. So E_corr = 1.554 − (+2)(−0.076) = +1.706 eV.

E_defect − E_perfect = −825.1966 − (−810.6898) = −14.507 eV.

With the second sampling of k the same atoms gave this.

```
   1 F= -.82518927E+03 E0= -.82518927E+03  d E =-.110481E-29  mag=     1.0000
```

There the difference is −825.1893 − (−810.6849) = −14.504 eV. The error bar is √(0.002² + 0.223² + 0.006²), which is rounded to 0.22 eV.

Against the pure elements, with E_F = 0, E_f = −14.507 + (1.706) − (−6.668) + (+2)(1.509) = −3.11 ± 0.22 eV. It becomes −3.11 − (−3.82) = 0.71 eV when fixed by the rival phases.

##### Charge +1

VASP printed this energy after each step of the relaxation, in eV, and then these last iterations.

```
   1 F= -.81751315E+03 E0= -.81751021E+03  d E =-.587767E-02
   1 F= -.81778108E+03 E0= -.81777854E+03  d E =-.817781E+03
   2 F= -.81768253E+03 E0= -.81768007E+03  d E =-.817683E+03
   3 F= -.81834480E+03 E0= -.81834179E+03  d E =-.818345E+03
   4 F= -.81842933E+03 E0= -.81842554E+03  d E =-.818429E+03
   5 F= -.81807445E+03 E0= -.81807275E+03  d E =-.818074E+03
   6 F= -.81873014E+03 E0= -.81872762E+03  d E =-.818730E+03
   7 F= -.81857198E+03 E0= -.81857198E+03  d E =-.818572E+03
   8 F= -.81901365E+03 E0= -.81901172E+03  d E =-.819014E+03
   9 F= -.81901891E+03 E0= -.81901891E+03  d E =-.819019E+03
  10 F= -.81882280E+03 E0= -.81882280E+03  d E =-.818823E+03
  11 F= -.81918900E+03 E0= -.81918900E+03  d E =-.819189E+03
  12 F= -.81925069E+03 E0= -.81925069E+03  d E =-.819251E+03
  13 F= -.81927487E+03 E0= -.81927487E+03  d E =-.819275E+03
  14 F= -.81930410E+03 E0= -.81930410E+03  d E =-.819304E+03
  15 F= -.81930747E+03 E0= -.81930747E+03  d E =-.819307E+03
  16 F= -.81933064E+03 E0= -.81933064E+03  d E =-.819331E+03
  17 F= -.81931968E+03 E0= -.81931968E+03  d E =-.819320E+03
  18 F= -.81935229E+03 E0= -.81935229E+03  d E =-.819352E+03
  19 F= -.81931860E+03 E0= -.81931860E+03  d E =-.819319E+03
  20 F= -.81938908E+03 E0= -.81938908E+03  d E =-.819389E+03
  21 F= -.81935924E+03 E0= -.81935924E+03  d E =-.819359E+03
  22 F= -.81940326E+03 E0= -.81940326E+03  d E =-.819403E+03
  23 F= -.81940654E+03 E0= -.81940654E+03  d E =-.819407E+03
  24 F= -.81941344E+03 E0= -.81941344E+03  d E =-.819413E+03
  25 F= -.81941421E+03 E0= -.81941421E+03  d E =-.819414E+03
  26 F= -.81942318E+03 E0= -.81942318E+03  d E =-.819423E+03
  27 F= -.81942772E+03 E0= -.81942772E+03  d E =-.819428E+03
  28 F= -.81943519E+03 E0= -.81943519E+03  d E =-.819435E+03
  29 F= -.81943782E+03 E0= -.81943782E+03  d E =-.819438E+03
  30 F= -.81944262E+03 E0= -.81944262E+03  d E =-.819443E+03
  31 F= -.81944156E+03 E0= -.81944156E+03  d E =-.819442E+03
  32 F= -.81944412E+03 E0= -.81944412E+03  d E =-.819444E+03
  33 F= -.81944511E+03 E0= -.81944511E+03  d E =-.819445E+03
  34 F= -.81944838E+03 E0= -.81944838E+03  d E =-.819448E+03
  35 F= -.81944199E+03 E0= -.81944199E+03  d E =-.819442E+03
  36 F= -.81945120E+03 E0= -.81945120E+03  d E =-.819451E+03
  37 F= -.81942340E+03 E0= -.81942340E+03  d E =-.819423E+03
  38 F= -.81945210E+03 E0= -.81945210E+03  d E =-.819452E+03
  39 F= -.81945025E+03 E0= -.81945025E+03  d E =-.819450E+03
  40 F= -.81945352E+03 E0= -.81945352E+03  d E =-.819454E+03
  41 F= -.81945054E+03 E0= -.81945054E+03  d E =-.819451E+03
   1 F= -.81945089E+03 E0= -.81945089E+03  d E =-.341354E-23

       N       E                     dE             d eps       ncg     rms          rms(c)
DAV:   1    -0.819450887599E+03   -0.81945E+03   -0.66253E-06   240   0.487E-03    0.268E-03
DAV:   2    -0.819450888848E+03   -0.12483E-05   -0.12702E-06   240   0.216E-03    0.311E-03
DAV:   3    -0.819450888794E+03    0.53333E-07   -0.41234E-07   240   0.953E-04
   1 F= -.81945089E+03 E0= -.81945089E+03  d E =-.341354E-23

  free  energy   TOTEN  =      -819.45088879 eV
  energy  without entropy=     -819.45088879  energy(sigma->0) =     -819.45088879
```

It has 2 electrons more than the nominal charges would give. It started from PET-MAD's structure, slightly shaken. In 43 steps F fell by 1.94 eV, E0 ended at −819.4509 eV, and the largest force ended at 0.267 eV/Å. Its electrons are even in number, and this run had no unpaired spins. The relaxation and the second sampling of k took 109 min of wall time on 16 CPU cores.

Its atoms are N 1 to 12, O 13 to 60, Al 61 to 81 and P 82 to 89. These are the relaxed atoms nearest to the defect, and any others that moved far.

| Atom | From the defect (Å) | Offset x, y, z (Å) | Moved (Å) |
|---|---|---|---|
| Al81 (the defect's) | 0.00 | 0.00 0.00 0.00 |  |
| O35 | 1.89 | −0.34 1.84 −0.31 | 0.48 |
| N1 | 1.92 | −1.92 −0.09 0.06 | 0.13 |
| O38 | 1.93 | −0.28 −0.20 −1.89 | 0.36 |
| P86 | 2.48 | 0.71 0.52 2.32 | 0.15 |
| Al63 | 2.58 | −1.70 1.27 −1.47 | 0.24 |
| O50 | 2.67 | 0.03 −2.59 −0.66 | 0.16 |
| N6 | 2.93 | −2.79 −0.39 0.82 | 0.61 |
| Al71 | 2.97 | −0.72 −1.98 −2.09 | 0.12 |
| O19 | 2.99 | −0.67 0.22 2.91 | 0.06 |
| Al65 | 3.18 | 0.38 3.07 0.74 | 0.06 |
| O34 | 3.28 | −0.90 −2.67 1.68 | 0.15 |
| Al79 | 3.33 | 0.43 0.91 −3.18 | 0.06 |
| O46 | 3.35 | 1.76 1.67 −2.30 | 0.07 |

VASP's levels round the last filled one were these, in eV.

```
 k-point     1 :       0.2300   -0.2300   -0.4580
  band No.  band energies     occupation
    220       0.9669      2.00000
    221       1.0849      2.00000
    222       1.2573      2.00000
    223       1.3460      2.00000
    224       2.5030      2.00000
    225       5.1870      2.00000
    226       5.7468      0.00000
    227       5.9929      0.00000
    228       6.0446      0.00000
    229       6.2400      0.00000
    230       6.4713      0.00000
    231       6.6326      0.00000
```

The mean potential at the atoms differs from the perfect cell's so that −0.196 eV is added to each, and the perfect cell's highest filled level, 2.096 eV, is taken away. The shares are from VASP's projections on the atoms.

| Band | Level (eV) | Filling | Atoms spanned | Largest shares |
|---|---|---|---|---|
| 224 | 0.21 | 1.00 | 3.9 | P82 43%, O30 19%, O43 15% |
| 225 | 2.90 | 1.00 | 3.7 | N6 48%, Al81 16%, N1 10% |
| 226 | 3.46 | 0.00 | 2.4 | N12 47%, N7 44% |

VASP's potentials at the atoms were these, in eV.

```
       1 -69.0400       2 -69.9589       3 -70.2783       4 -70.2731       5 -69.9457
       6 -67.8948       7 -71.4750       8 -70.2281       9 -70.6441      10 -70.6274
      11 -70.2573      12 -71.3714      13 -76.1040      14 -75.6818      15 -76.2208
      16 -76.6417      17 -75.8246      18 -76.0450      19 -76.2924      20 -76.2851
      21 -75.6252      22 -76.2954      23 -74.8309      24 -76.0309      25 -75.5756
      26 -76.0427      27 -75.7508      28 -75.6711      29 -75.1232      30 -75.5320
      31 -76.1799      32 -75.6919      33 -75.8497      34 -75.8251      35 -76.1835
      36 -75.8506      37 -75.9712      38 -76.7059      39 -76.2295      40 -76.7882
      41 -76.2211      42 -75.8769      43 -75.4689      44 -77.3769      45 -75.4630
      46 -76.5784      47 -75.3715      48 -76.1648      49 -74.9921      50 -76.3265
      51 -76.1616      52 -75.3486      53 -75.1661      54 -76.4703      55 -76.2141
      56 -75.6486      57 -76.0696      58 -75.9332      59 -74.0800      60 -76.0145
      61 -79.0316      62 -79.0526      63 -80.1491      64 -78.7404      65 -79.6608
      66 -78.9354      67 -79.1674      68 -79.6961      69 -79.2857      70 -78.9276
      71 -79.2680      72 -79.2481      73 -79.1888      74 -79.0406      75 -78.5514
      76 -79.0188      77 -78.7847      78 -79.6980      79 -79.6971      80 -78.5259
      81 -79.7809      82 -88.6288      83 -90.2685      84 -90.3247      85 -90.5454
      86 -90.0849      87 -90.4590      88 -90.3300      89 -90.7188
```

The point-charge model gives +0.389 eV for the images. Beyond 4.84 Å the 51 far atoms' potentials differ from the model's by −0.121 V, with a scatter of 0.131 V. So E_corr = 0.389 − (+1)(−0.121) = +0.510 eV.

E_defect − E_perfect = −819.4509 − (−810.6898) = −8.761 eV.

With the second sampling of k the same atoms gave this.

```
   1 F= -.81944958E+03 E0= -.81944958E+03  d E =-.127851E-11
```

There the difference is −819.4496 − (−810.6849) = −8.765 eV. The error bar is √(0.004² + 0.131² + 0.009²), which is rounded to 0.13 eV.

Against the pure elements, with E_F = 0, E_f = −8.761 + (0.510) − (−6.668) + (+1)(1.509) = −0.07 ± 0.13 eV. It becomes −0.07 − (−3.82) = 3.75 eV when fixed by the rival phases.

##### Its transition levels

Its lowest states cross where E_F = (−3.11 − (−4.20))/1 = 1.09 eV, from +3 to +2 and E_F = (−0.07 − (−3.11))/1 = 3.04 eV, from +2 to +1.

#### The Al-on-N antisite, on site N6

##### Charge 0

VASP printed this energy after each step of the relaxation, in eV, and then these last iterations.

```
   1 F= -.80678171E+03 E0= -.80678171E+03  d E =-.101544E-36  mag=    -0.0002
   1 F= -.80857350E+03 E0= -.80857350E+03  d E =-.808573E+03  mag=    -0.0000
   2 F= -.80776118E+03 E0= -.80776118E+03  d E =-.807761E+03  mag=     0.0000
   3 F= -.80872911E+03 E0= -.80872911E+03  d E =-.808729E+03  mag=    -0.0000
   4 F= -.80867360E+03 E0= -.80867360E+03  d E =-.808674E+03  mag=    -0.0000
   5 F= -.80880908E+03 E0= -.80880908E+03  d E =-.808809E+03  mag=    -0.0000
   6 F= -.80876798E+03 E0= -.80876798E+03  d E =-.808768E+03  mag=     0.0000
   7 F= -.80886046E+03 E0= -.80886046E+03  d E =-.808860E+03  mag=     0.0000
   8 F= -.80883586E+03 E0= -.80883586E+03  d E =-.808836E+03  mag=     0.0000
   9 F= -.80887753E+03 E0= -.80887753E+03  d E =-.808878E+03  mag=     0.0000
  10 F= -.80886526E+03 E0= -.80886526E+03  d E =-.808865E+03  mag=    -0.0000
  11 F= -.80888140E+03 E0= -.80888140E+03  d E =-.808881E+03  mag=     0.0000
  12 F= -.80886826E+03 E0= -.80886826E+03  d E =-.808868E+03  mag=    -0.0000
  13 F= -.80888718E+03 E0= -.80888718E+03  d E =-.808887E+03  mag=    -0.0000
  14 F= -.80887458E+03 E0= -.80887458E+03  d E =-.808875E+03  mag=    -0.0000
  15 F= -.80889048E+03 E0= -.80889048E+03  d E =-.808890E+03  mag=     0.0000
  16 F= -.80888709E+03 E0= -.80888709E+03  d E =-.808887E+03  mag=    -0.0000
  17 F= -.80889211E+03 E0= -.80889211E+03  d E =-.808892E+03  mag=    -0.0000
  18 F= -.80889081E+03 E0= -.80889081E+03  d E =-.808891E+03  mag=    -0.0000
  19 F= -.80889353E+03 E0= -.80889353E+03  d E =-.808894E+03  mag=     0.0000
  20 F= -.80889046E+03 E0= -.80889046E+03  d E =-.808890E+03  mag=     0.0000
  21 F= -.80889462E+03 E0= -.80889462E+03  d E =-.808895E+03  mag=     0.0000
  22 F= -.80889140E+03 E0= -.80889140E+03  d E =-.808891E+03  mag=     0.0000
   1 F= -.80889540E+03 E0= -.80889540E+03  d E =-.115237E-18  mag=     0.0000

       N       E                     dE             d eps       ncg     rms          rms(c)
...
DAV:   2    -0.808935025720E+03    0.67832E-01   -0.25739E-01   952   0.139E+00    0.105E+00
DAV:   3    -0.808899965065E+03    0.35061E-01   -0.61878E-02   960   0.841E-01    0.476E-01
DAV:   4    -0.808895739958E+03    0.42251E-02   -0.53200E-02   992   0.691E-01    0.207E-01
DAV:   5    -0.808895743080E+03   -0.31217E-05   -0.81418E-03   992   0.246E-01    0.162E-01
DAV:   6    -0.808895538895E+03    0.20418E-03   -0.14362E-03   944   0.908E-02    0.857E-02
DAV:   7    -0.808895395750E+03    0.14315E-03   -0.60248E-04   704   0.733E-02
   1 F= -.80889540E+03 E0= -.80889540E+03  d E =-.115237E-18  mag=     0.0000

  free  energy   TOTEN  =      -808.89539575 eV
  energy  without entropy=     -808.89539575  energy(sigma->0) =     -808.89539575
```

It has 2 holes more than the nominal charges would give. It started from PET-MAD's structure, with the bonds round one or two ions bent to hold the extra charge, slightly shaken. In 24 steps F fell by 2.11 eV, E0 ended at −808.8954 eV, and the largest force ended at 0.045 eV/Å. The cell's moment is 0.00 μB. The relaxation and the second sampling of k took 50 min of wall time on 16 CPU cores.

Its atoms are N 1 to 11, O 12 to 59, Al 60 to 80 and P 81 to 88. These are the relaxed atoms nearest to the defect, and any others that moved far or hold much spin, with the moments that VASP found in their spheres.

| Atom | From the defect (Å) | Offset x, y, z (Å) | Moved (Å) | Moment (μB) |
|---|---|---|---|---|
| Al70 (the defect's) | 0.00 | 0.00 0.00 0.00 | 1.26 | 0.00 |
| N7 | 1.71 | −0.41 0.32 −1.63 | 0.67 | 0.00 |
| O42 | 1.80 | 0.76 1.25 1.05 | 0.26 | 0.00 |
| O52 | 1.82 | −0.91 −0.35 1.54 | 0.77 | 0.00 |
| O57 | 1.85 | 0.38 −1.81 0.00 | 0.08 | 0.00 |
| Al66 | 2.61 | −1.45 −1.97 0.92 | 0.26 | 0.00 |
| P81 | 2.82 | 2.29 1.56 0.52 | 0.39 | 0.00 |
| Al61 | 2.83 | −0.40 1.17 2.54 | 0.20 | 0.00 |
| P87 | 3.08 | 1.17 −2.62 −1.12 | 0.12 | 0.00 |
| Al73 | 3.16 | −0.26 1.86 −2.54 | 0.85 | 0.00 |
| Al60 | 3.16 | 0.24 −0.61 −3.10 | 0.78 | 0.00 |
| O25 | 3.29 | 1.33 −1.82 −2.39 | 0.30 | 0.00 |
| O46 | 3.32 | −3.06 −1.07 0.69 | 0.14 | 0.00 |
| N11 | 3.47 | −1.58 3.08 0.18 | 0.20 | 0.00 |
| N3 | 4.50 | 2.41 −2.97 2.36 | 0.34 | 0.00 |
| Al76 | 4.84 | −2.04 −2.17 3.81 | 0.43 | 0.00 |
| O26 | 5.75 | 0.52 −4.79 3.14 | 0.60 | 0.00 |
| O59 | 6.13 | 1.74 −4.16 −4.16 | 0.34 | 0.00 |
| O45 | 6.27 | −4.31 2.35 −3.90 | 0.30 | 0.00 |

These pairs are much closer than any of their kind in the perfect crystal: N–Al at 1.71 Å, N–Al at 1.79 Å and Al–N at 1.85 Å.

VASP's levels round the last filled one were these, in eV. The second spin's were the same.

```
 spin component 1
 k-point     1 :       0.2300   -0.2300   -0.4580
  band No.  band energies     occupation
    218       1.3057      1.00000
    219       1.4378      1.00000
    220       1.4535      1.00000
    221       1.8259      1.00000
    222       2.3195      1.00000
    223       2.8276      1.00000
    224       5.4306      0.00000
    225       5.7244      0.00000
    226       6.2931      0.00000
    227       6.5171      0.00000
    228       6.5917      0.00000
    229       6.6361      0.00000
```

The mean potential at the atoms differs from the perfect cell's so that −0.112 eV is added to each, and the perfect cell's highest filled level, 2.096 eV, is taken away. The shares are from VASP's projections on the atoms.

| Band | Level (eV) | Filling | Atoms spanned | Largest shares |
|---|---|---|---|---|
| 222 | 0.11 | 1.00 | 4 | P85 40%, O53 22%, O18 13% |
| 223 | 0.62 | 1.00 | 1.9 | N7 72%, O13 6%, O58 3% |
| 224 | 3.22 | 0.00 | 2.4 | N6 47%, N1 45% |

But the nominal charges don't describe this state. The highest filled orbital is led by N7, where an electron's potential energy has changed by +6.4 eV, so that ion has been reduced.

E_defect − E_perfect = −808.8954 − (−810.6898) = 1.794 eV.

With the second sampling of k the same atoms gave this.

```
   1 F= -.80889422E+03 E0= -.80889422E+03  d E =-.773414E-18  mag=    -0.0000
```

There the difference is −808.8942 − (−810.6849) = 1.791 eV. The error bar is √(0.004² + 0.003²), which is rounded to 0.01 eV.

Against the pure elements, with E_F = 0, E_f = 1.794 − (−6.668) + (−8.919) = −0.46 ± 0.01 eV. It becomes −0.46 − (−3.82) + (0.14) = 3.51 eV when fixed by the rival phases.

##### Charge −1

VASP printed this energy after each step of the relaxation, in eV, and then these last iterations.

```
   1 F= -.78001649E+03 E0= -.78001469E+03  d E =-.360509E-02  mag=     0.5865
   1 F= -.79509910E+03 E0= -.79509910E+03  d E =-.795099E+03  mag=     1.0000
   2 F= -.79781003E+03 E0= -.79781003E+03  d E =-.797810E+03  mag=     1.0000
   3 F= -.79811157E+03 E0= -.79811157E+03  d E =-.798112E+03  mag=     1.0000
   4 F= -.80018107E+03 E0= -.80018107E+03  d E =-.800181E+03  mag=     1.0000
   5 F= -.80063546E+03 E0= -.80063546E+03  d E =-.800635E+03  mag=     1.0000
   6 F= -.80027637E+03 E0= -.80027637E+03  d E =-.800276E+03  mag=     1.0000
   7 F= -.80135356E+03 E0= -.80135356E+03  d E =-.801354E+03  mag=     1.0000
   8 F= -.80139723E+03 E0= -.80139723E+03  d E =-.801397E+03  mag=     1.0000
   9 F= -.80144580E+03 E0= -.80144580E+03  d E =-.801446E+03  mag=     1.0000
  10 F= -.80123083E+03 E0= -.80123083E+03  d E =-.801231E+03  mag=     1.0000
  11 F= -.80186738E+03 E0= -.80186738E+03  d E =-.801867E+03  mag=     1.0000
  12 F= -.80139981E+03 E0= -.80139981E+03  d E =-.801400E+03  mag=     1.0000
  13 F= -.80219715E+03 E0= -.80219715E+03  d E =-.802197E+03  mag=     1.0000
  14 F= -.80182807E+03 E0= -.80182807E+03  d E =-.801828E+03  mag=     1.0000
  15 F= -.80231526E+03 E0= -.80231526E+03  d E =-.802315E+03  mag=     1.0000
  16 F= -.80217091E+03 E0= -.80217091E+03  d E =-.802171E+03  mag=     1.0000
  17 F= -.80237227E+03 E0= -.80237227E+03  d E =-.802372E+03  mag=     1.0000
  18 F= -.80235622E+03 E0= -.80235622E+03  d E =-.802356E+03  mag=     1.0000
  19 F= -.80238009E+03 E0= -.80238009E+03  d E =-.802380E+03  mag=     1.0000
  20 F= -.80234073E+03 E0= -.80234073E+03  d E =-.802341E+03  mag=     1.0000
  21 F= -.80241777E+03 E0= -.80241777E+03  d E =-.802418E+03  mag=     1.0000
  22 F= -.80240023E+03 E0= -.80240023E+03  d E =-.802400E+03  mag=     1.0000
  23 F= -.80242667E+03 E0= -.80242667E+03  d E =-.802427E+03  mag=     1.0000
  24 F= -.80238842E+03 E0= -.80238842E+03  d E =-.802388E+03  mag=     1.0000
  25 F= -.80243612E+03 E0= -.80243612E+03  d E =-.802436E+03  mag=     1.0000
  26 F= -.80242710E+03 E0= -.80242710E+03  d E =-.802427E+03  mag=     1.0000
  27 F= -.80244037E+03 E0= -.80244037E+03  d E =-.802440E+03  mag=     1.0000
  28 F= -.80242550E+03 E0= -.80242550E+03  d E =-.802425E+03  mag=     1.0000
  29 F= -.80244896E+03 E0= -.80244896E+03  d E =-.802449E+03  mag=     1.0000
  30 F= -.80243432E+03 E0= -.80243432E+03  d E =-.802434E+03  mag=     1.0000
  31 F= -.80245852E+03 E0= -.80245852E+03  d E =-.802459E+03  mag=     1.0000
  32 F= -.80244219E+03 E0= -.80244219E+03  d E =-.802442E+03  mag=     1.0000
  33 F= -.80246265E+03 E0= -.80246265E+03  d E =-.802463E+03  mag=     1.0000
  34 F= -.80244205E+03 E0= -.80244205E+03  d E =-.802442E+03  mag=     1.0000
  35 F= -.80246623E+03 E0= -.80246623E+03  d E =-.802466E+03  mag=     1.0000
  36 F= -.80246328E+03 E0= -.80246328E+03  d E =-.802463E+03  mag=     1.0000
  37 F= -.80246980E+03 E0= -.80246980E+03  d E =-.802470E+03  mag=     1.0000
  38 F= -.80246635E+03 E0= -.80246635E+03  d E =-.802466E+03  mag=     1.0000
  39 F= -.80247230E+03 E0= -.80247230E+03  d E =-.802472E+03  mag=     1.0000
  40 F= -.80246547E+03 E0= -.80246547E+03  d E =-.802465E+03  mag=     1.0000
  41 F= -.80247379E+03 E0= -.80247379E+03  d E =-.802474E+03  mag=     1.0000
  42 F= -.80246477E+03 E0= -.80246477E+03  d E =-.802465E+03  mag=     1.0000
  43 F= -.80247411E+03 E0= -.80247411E+03  d E =-.802474E+03  mag=     1.0000
  44 F= -.80245735E+03 E0= -.80245735E+03  d E =-.802457E+03  mag=     1.0000
   1 F= -.80245750E+03 E0= -.80245750E+03  d E =-.468853E-34  mag=     1.0000
   1 F= -.80247425E+03 E0= -.80247425E+03  d E =-.182831E-37  mag=     1.0000

       N       E                     dE             d eps       ncg     rms          rms(c)
DAV:   1    -0.802474245526E+03   -0.80247E+03   -0.70915E-05   544   0.213E-02    0.476E-03
DAV:   2    -0.802474248811E+03   -0.32849E-05   -0.12099E-05   496   0.819E-03    0.631E-03
DAV:   3    -0.802474248462E+03    0.34881E-06   -0.34904E-06   496   0.384E-03
   1 F= -.80247425E+03 E0= -.80247425E+03  d E =-.182831E-37  mag=     1.0000

  free  energy   TOTEN  =      -802.47424846 eV
  energy  without entropy=     -802.47424846  energy(sigma->0) =     -802.47424846
```

It has 1 hole more than the nominal charges would give. It started from the perfect crystal's positions, with the bonds round one or two ions bent to hold the extra charge, slightly shaken. In 47 steps F fell by 22.46 eV, E0 ended at −802.4742 eV, and the largest force ended at 0.063 eV/Å. The cell's moment is 1.00 μB. The relaxation and the second sampling of k took 78 min of wall time on 16 CPU cores.

Its atoms are N 1 to 11, O 12 to 59, Al 60 to 80 and P 81 to 88. These are the relaxed atoms nearest to the defect, and any others that moved far or hold much spin, with the moments that VASP found in their spheres.

| Atom | From the defect (Å) | Offset x, y, z (Å) | Moved (Å) | Moment (μB) |
|---|---|---|---|---|
| Al70 (the defect's) | 0.00 | 0.00 0.00 0.00 | 1.00 | 0.14 |
| N7 | 1.70 | −0.01 0.41 −1.65 | 0.89 | 0.06 |
| O57 | 1.85 | 0.68 −1.70 0.28 | 0.18 | 0.05 |
| O42 | 1.89 | 0.73 1.06 1.39 | 0.20 | 0.02 |
| Al66 | 2.52 | −1.30 −1.76 1.26 | 0.25 | 0.06 |
| P81 | 2.83 | 2.27 1.45 0.88 | 0.12 | 0.00 |
| O52 | 2.88 | −1.00 −0.60 2.64 | 0.12 | 0.05 |
| P87 | 3.02 | 1.38 −2.54 −0.86 | 0.18 | 0.01 |
| Al61 | 3.14 | −0.31 1.05 2.94 | 0.08 | 0.00 |
| Al73 | 3.15 | −0.02 1.97 −2.46 | 0.66 | 0.00 |
| O25 | 3.18 | 1.54 −1.77 −2.14 | 0.39 | 0.00 |
| Al60 | 3.25 | 0.58 −0.59 −3.14 | 0.40 | 0.00 |
| O46 | 3.34 | −3.00 −0.96 1.12 | 0.27 | 0.05 |
| O24 | 3.37 | −1.83 −2.83 −0.15 | 0.07 | 0.01 |
| N11 | 3.39 | −1.41 3.07 0.33 | 0.34 | 0.00 |
| N8 | 3.45 | −2.33 2.54 0.00 | 0.40 | 0.00 |
| O13 | 4.10 | 0.77 1.13 −3.87 | 0.44 | 0.01 |
| N3 | 4.62 | 2.62 −2.78 2.61 | 0.46 | 0.00 |
| Al68 | 5.55 | −2.81 2.80 3.88 | 0.33 | 0.00 |
| O26 | 5.64 | 0.74 −4.57 3.23 | 0.86 | 0.00 |

These pairs are much closer than any of their kind in the perfect crystal: N–Al at 1.70 Å and N–Al at 1.76 Å.

VASP's levels round the last filled one were these, in eV.

```
 spin component 1
 k-point     1 :       0.2300   -0.2300   -0.4580
  band No.  band energies     occupation
    219       1.4280      1.00000
    220       1.7195      1.00000
    221       2.2252      1.00000
    222       2.3185      1.00000
    223       3.1606      1.00000
    224       4.4713      1.00000
    225       5.2665      0.00000
    226       5.5796      0.00000
    227       6.1360      0.00000
    228       6.3756      0.00000
    229       6.5118      0.00000
    230       6.6407      0.00000
 spin component 2
 k-point     1 :       0.2300   -0.2300   -0.4580
  band No.  band energies     occupation
    218       1.3249      1.00000
    219       1.4368      1.00000
    220       1.7986      1.00000
    221       2.2696      1.00000
    222       2.3211      1.00000
    223       3.3761      1.00000
    224       5.2666      0.00000
    225       5.5795      0.00000
    226       6.1319      0.00000
    227       6.3699      0.00000
    228       6.5037      0.00000
    229       6.5709      0.00000
```

The mean potential at the atoms differs from the perfect cell's so that −0.143 eV is added to each, and the perfect cell's highest filled level, 2.096 eV, is taken away. The shares are from VASP's projections on the atoms.

| Spin | Band | Level (eV) | Filling | Atoms spanned | Largest shares |
|---|---|---|---|---|---|
| up | 223 | 0.92 | 1.00 | 2.3 | N7 64%, Al70 8%, O13 4% |
| up | 224 | 2.23 | 1.00 | 7.5 | N7 23%, Al70 20%, O52 11% |
| up | 225 | 3.03 | 0.00 | 2.4 | N6 47%, N1 44% |
| down | 223 | 1.14 | 1.00 | 1.9 | N7 73%, O13 6%, Al70 4% |
| down | 224 | 3.03 | 0.00 | 2.4 | N6 47%, N1 44% |

VASP's potentials at the atoms were these, in eV.

```
       1 -71.9468       2 -70.8499       3 -70.4196       4 -70.3787       5 -70.8788
       6 -71.8645       7 -64.5835       8 -70.3632       9 -70.6948      10 -70.6953
      11 -70.3793      12 -76.4051      13 -74.6691      14 -76.5969      15 -77.1726
      16 -76.3856      17 -75.9430      18 -75.7102      19 -77.5107      20 -74.7760
      21 -76.4374      22 -75.7136      23 -76.3922      24 -75.5398      25 -75.7337
      26 -73.9510      27 -75.3362      28 -75.5447      29 -76.6078      30 -76.4651
      31 -75.4786      32 -76.3490      33 -76.2768      34 -74.5806      35 -76.3034
      36 -76.3912      37 -76.1551      38 -75.8545      39 -76.6912      40 -75.9640
      41 -76.0466      42 -77.3523      43 -76.4230      44 -75.9843      45 -76.3704
      46 -75.2899      47 -76.0239      48 -75.7972      49 -76.4771      50 -76.1880
      51 -75.9549      52 -75.1541      53 -75.6203      54 -75.4600      55 -76.0722
      56 -76.1938      57 -76.6367      58 -74.1046      59 -75.7676      60 -78.2496
      61 -79.7336      62 -79.6561      63 -79.5134      64 -78.9448      65 -79.3519
      66 -78.9254      67 -80.1379      68 -78.2310      69 -79.0346      70 -78.2835
      71 -79.4496      72 -79.3801      73 -77.5482      74 -78.9115      75 -79.1090
      76 -78.9685      77 -79.4809      78 -78.7831      79 -79.8452      80 -79.3355
      81 -89.9920      82 -90.6657      83 -90.7280      84 -90.9689      85 -88.9010
      86 -90.1791      87 -90.5585      88 -90.5374
```

O26, 5.6 Å away, lies 2.0 V from the far atoms' median. So the alignment leaves out O26, Al68 and Al78.

The point-charge model gives +0.389 eV for the images. Beyond 4.84 Å the 46 remaining far atoms' potentials differ from the model's by −0.094 V, with a scatter of 0.238 V. So E_corr = 0.389 − (−1)(−0.094) = +0.295 eV.

E_defect − E_perfect = −802.4742 − (−810.6898) = 8.216 eV.

With the second sampling of k the same atoms gave this.

```
   1 F= -.80247278E+03 E0= -.80247278E+03  d E =-.349452E-33  mag=     1.0000
```

There the difference is −802.4728 − (−810.6849) = 8.212 eV. The error bar is √(0.003² + 0.238² + 0.002²), which is rounded to 0.24 eV.

Against the pure elements, with E_F = 0, E_f = 8.216 + (0.295) − (−6.668) + (−8.919) + (−1)(1.509) = 4.75 ± 0.24 eV. It becomes 4.75 − (−3.82) + (0.14) = 8.72 eV when fixed by the rival phases.

##### Charge −2

VASP printed this energy after each step of the relaxation, in eV, and then these last iterations.

```
   1 F= -.77405499E+03 E0= -.77404558E+03  d E =-.188270E-01
   1 F= -.78879433E+03 E0= -.78878877E+03  d E =-.788794E+03
   2 F= -.79090499E+03 E0= -.79089969E+03  d E =-.790905E+03
   3 F= -.79164049E+03 E0= -.79163709E+03  d E =-.791640E+03
   4 F= -.79319369E+03 E0= -.79319369E+03  d E =-.793194E+03
   5 F= -.79338057E+03 E0= -.79338057E+03  d E =-.793381E+03
   6 F= -.79433986E+03 E0= -.79433986E+03  d E =-.794340E+03
   7 F= -.79512916E+03 E0= -.79512916E+03  d E =-.795129E+03
   8 F= -.79521751E+03 E0= -.79521751E+03  d E =-.795218E+03
   9 F= -.79538311E+03 E0= -.79538311E+03  d E =-.795383E+03
  10 F= -.79547165E+03 E0= -.79547165E+03  d E =-.795472E+03
  11 F= -.79554379E+03 E0= -.79554379E+03  d E =-.795544E+03
  12 F= -.79569726E+03 E0= -.79569726E+03  d E =-.795697E+03
  13 F= -.79553726E+03 E0= -.79553726E+03  d E =-.795537E+03
  14 F= -.79618639E+03 E0= -.79618639E+03  d E =-.796186E+03
  15 F= -.79615485E+03 E0= -.79615485E+03  d E =-.796155E+03
  16 F= -.79641485E+03 E0= -.79641485E+03  d E =-.796415E+03
  17 F= -.79618996E+03 E0= -.79618996E+03  d E =-.796190E+03
  18 F= -.79650325E+03 E0= -.79650325E+03  d E =-.796503E+03
  19 F= -.79645477E+03 E0= -.79645477E+03  d E =-.796455E+03
  20 F= -.79655359E+03 E0= -.79655359E+03  d E =-.796554E+03
  21 F= -.79659241E+03 E0= -.79659241E+03  d E =-.796592E+03
  22 F= -.79662709E+03 E0= -.79662709E+03  d E =-.796627E+03
  23 F= -.79669219E+03 E0= -.79669219E+03  d E =-.796692E+03
  24 F= -.79671202E+03 E0= -.79671202E+03  d E =-.796712E+03
  25 F= -.79671768E+03 E0= -.79671768E+03  d E =-.796718E+03
  26 F= -.79673276E+03 E0= -.79673276E+03  d E =-.796733E+03
  27 F= -.79675763E+03 E0= -.79675763E+03  d E =-.796758E+03
  28 F= -.79675096E+03 E0= -.79675096E+03  d E =-.796751E+03
  29 F= -.79677294E+03 E0= -.79677294E+03  d E =-.796773E+03
  30 F= -.79676825E+03 E0= -.79676825E+03  d E =-.796768E+03
  31 F= -.79679417E+03 E0= -.79679417E+03  d E =-.796794E+03
  32 F= -.79679087E+03 E0= -.79679087E+03  d E =-.796791E+03
  33 F= -.79681294E+03 E0= -.79681294E+03  d E =-.796813E+03
  34 F= -.79680339E+03 E0= -.79680339E+03  d E =-.796803E+03
  35 F= -.79682542E+03 E0= -.79682542E+03  d E =-.796825E+03
  36 F= -.79681094E+03 E0= -.79681094E+03  d E =-.796811E+03
  37 F= -.79683572E+03 E0= -.79683572E+03  d E =-.796836E+03
  38 F= -.79681788E+03 E0= -.79681788E+03  d E =-.796818E+03
  39 F= -.79684093E+03 E0= -.79684093E+03  d E =-.796841E+03
  40 F= -.79682918E+03 E0= -.79682918E+03  d E =-.796829E+03
  41 F= -.79684348E+03 E0= -.79684348E+03  d E =-.796843E+03
  42 F= -.79683159E+03 E0= -.79683159E+03  d E =-.796832E+03
  43 F= -.79684515E+03 E0= -.79684515E+03  d E =-.796845E+03
  44 F= -.79682720E+03 E0= -.79682720E+03  d E =-.796827E+03
  45 F= -.79684818E+03 E0= -.79684818E+03  d E =-.796848E+03
  46 F= -.79683181E+03 E0= -.79683181E+03  d E =-.796832E+03
  47 F= -.79684892E+03 E0= -.79684892E+03  d E =-.796849E+03
  48 F= -.79683567E+03 E0= -.79683567E+03  d E =-.796836E+03
   1 F= -.79683579E+03 E0= -.79683579E+03  d E =-.656981E-39

       N       E                     dE             d eps       ncg     rms          rms(c)
DAV:   1    -0.796835787767E+03   -0.79684E+03   -0.38191E-06   248   0.326E-03    0.183E-03
DAV:   2    -0.796835786955E+03    0.81199E-06   -0.46882E-07   236   0.141E-03    0.199E-03
DAV:   3    -0.796835787190E+03   -0.23467E-06   -0.12342E-07   236   0.655E-04
   1 F= -.79683579E+03 E0= -.79683579E+03  d E =-.656981E-39

  free  energy   TOTEN  =      -796.83578719 eV
  energy  without entropy=     -796.83578719  energy(sigma->0) =     -796.83578719
```

At this charge every ion could keep its nominal one. It started from the perfect crystal's positions, slightly shaken. In 50 steps F fell by 22.78 eV, E0 ended at −796.8358 eV, and the largest force ended at 0.241 eV/Å. Its electrons are even in number, and this run had no unpaired spins. The relaxation and the second sampling of k took 93 min of wall time on 16 CPU cores.

Its atoms are N 1 to 11, O 12 to 59, Al 60 to 80 and P 81 to 88. These are the relaxed atoms nearest to the defect, and any others that moved far.

| Atom | From the defect (Å) | Offset x, y, z (Å) | Moved (Å) |
|---|---|---|---|
| Al70 (the defect's) | 0.00 | 0.00 0.00 0.00 | 0.55 |
| N7 | 1.70 | 0.70 0.34 −1.52 | 1.03 |
| O42 | 2.10 | 1.14 0.91 1.51 | 0.19 |
| O57 | 2.22 | 1.01 −1.93 0.45 | 0.05 |
| Al66 | 2.45 | −0.79 −1.91 1.32 | 0.18 |
| N8 | 2.94 | −1.56 2.48 0.22 | 0.35 |
| O52 | 2.96 | −0.58 −0.80 2.79 | 0.20 |
| Al73 | 3.06 | 0.49 1.85 −2.39 | 0.63 |
| P81 | 3.08 | 2.65 1.23 0.97 | 0.06 |
| Al61 | 3.13 | 0.13 0.82 3.02 | 0.14 |
| O40 | 3.24 | −2.55 −1.01 −1.72 | 0.07 |
| N11 | 3.27 | −0.73 3.14 0.55 | 0.12 |
| Al60 | 3.28 | 1.07 −0.73 −3.01 | 0.42 |
| O46 | 3.29 | −2.68 −1.31 1.39 | 0.52 |
| O25 | 3.39 | 1.90 −1.98 −1.99 | 0.40 |
| O13 | 4.13 | 1.17 0.99 −3.84 | 0.52 |
| N4 | 4.23 | 2.42 −1.96 2.87 | 0.32 |
| N3 | 5.00 | 3.04 −2.87 2.74 | 0.49 |
| Al68 | 5.29 | −2.35 2.62 3.94 | 0.34 |
| O26 | 5.88 | 1.22 −4.74 3.26 | 0.92 |

These pairs are much closer than any of their kind in the perfect crystal: N–Al at 1.70 Å, N–Al at 1.76 Å and Al–N at 1.87 Å.

VASP's levels round the last filled one were these, in eV.

```
 k-point     1 :       0.2300   -0.2300   -0.4580
  band No.  band energies     occupation
    219       1.5363      2.00000
    220       2.0355      2.00000
    221       2.2894      2.00000
    222       2.4129      2.00000
    223       3.3303      2.00000
    224       4.7461      2.00000
    225       5.1183      0.00000
    226       5.4295      0.00000
    227       6.0238      0.00000
    228       6.2258      0.00000
    229       6.3883      0.00000
    230       6.5217      0.00000
```

The mean potential at the atoms differs from the perfect cell's so that −0.164 eV is added to each, and the perfect cell's highest filled level, 2.096 eV, is taken away. The shares are from VASP's projections on the atoms.

| Band | Level (eV) | Filling | Atoms spanned | Largest shares |
|---|---|---|---|---|
| 222 | 0.15 | 1.00 | 3 | N7 55%, O58 12%, O25 10% |
| 223 | 1.07 | 1.00 | 2.1 | N7 68%, Al70 6%, O54 4% |
| 224 | 2.49 | 1.00 | 6.8 | Al70 29%, N7 18%, O46 12% |
| 225 | 2.86 | 0.00 | 2.4 | N6 47%, N1 44% |
| 226 | 3.17 | 0.00 | 2.4 | N6 48%, N1 43% |

VASP's potentials at the atoms were these, in eV.

```
       1 -72.0994       2 -70.9978       3 -70.4585       4 -70.4162       5 -71.0307
       6 -72.0209       7 -64.3266       8 -70.3500       9 -70.7859      10 -70.7939
      11 -70.3017      12 -76.3488      13 -74.5491      14 -76.6596      15 -77.0872
      16 -76.4792      17 -76.0788      18 -75.8039      19 -77.2066      20 -74.6236
      21 -76.5096      22 -75.7859      23 -76.4171      24 -75.2117      25 -75.3909
      26 -73.9691      27 -75.0337      28 -75.6511      29 -76.4551      30 -76.5250
      31 -75.3980      32 -76.3826      33 -76.3674      34 -74.6770      35 -76.3527
      36 -76.1768      37 -76.3069      38 -75.9126      39 -76.7771      40 -76.0133
      41 -76.0522      42 -76.8807      43 -76.4945      44 -76.1241      45 -76.4924
      46 -74.6939      47 -76.1657      48 -75.7968      49 -76.5269      50 -76.3114
      51 -76.0196      52 -75.0096      53 -75.6105      54 -75.5644      55 -76.2335
      56 -75.9124      57 -75.8944      58 -74.0768      59 -75.8790      60 -78.1337
      61 -79.5423      62 -79.7968      63 -79.6151      64 -78.8763      65 -79.4890
      66 -78.4948      67 -80.1656      68 -78.2039      69 -78.9031      70 -77.2625
      71 -79.5864      72 -79.5217      73 -77.5160      74 -78.7857      75 -79.1157
      76 -78.8679      77 -79.5860      78 -78.7510      79 -80.0469      80 -79.3724
      81 -89.7073      82 -90.7314      83 -90.7758      84 -91.0181      85 -88.9700
      86 -90.3036      87 -90.2078      88 -90.6577
```

O26, 5.9 Å away, lies 1.9 V from the far atoms' median. So the alignment leaves out O26, Al68 and Al78.

The point-charge model gives +1.554 eV for the images. Beyond 4.84 Å the 47 remaining far atoms' potentials differ from the model's by −0.144 V, with a scatter of 0.226 V. So E_corr = 1.554 − (−2)(−0.144) = +1.267 eV.

E_defect − E_perfect = −796.8358 − (−810.6898) = 13.854 eV.

With the second sampling of k the same atoms gave this.

```
   1 F= -.79683186E+03 E0= -.79683186E+03  d E =-.528160E-30
```

There the difference is −796.8319 − (−810.6849) = 13.853 eV. The error bar is √(0.001² + 0.453² + 0.019²), which is rounded to 0.45 eV.

Against the pure elements, with E_F = 0, E_f = 13.854 + (1.267) − (−6.668) + (−8.919) + (−2)(1.509) = 9.85 ± 0.45 eV. It becomes 9.85 − (−3.82) + (0.14) = 13.82 eV when fixed by the rival phases.

##### Its transition levels

Of these states, that at 0 is lowest for every Fermi level in the gap.

#### The Al-on-P antisite, on site P1

##### Charge 0

VASP printed this energy after each step of the relaxation, in eV, and then these last iterations.

```
   1 F= -.80900891E+03 E0= -.80900891E+03  d E =-.819512E-30
   1 F= -.80869810E+03 E0= -.80869810E+03  d E =-.808698E+03
   2 F= -.80917522E+03 E0= -.80917522E+03  d E =-.809175E+03
   3 F= -.80907125E+03 E0= -.80907125E+03  d E =-.809071E+03
   4 F= -.80921740E+03 E0= -.80921740E+03  d E =-.809217E+03
   5 F= -.80919316E+03 E0= -.80919316E+03  d E =-.809193E+03
   6 F= -.80923052E+03 E0= -.80923052E+03  d E =-.809231E+03
   7 F= -.80922359E+03 E0= -.80922359E+03  d E =-.809224E+03
   8 F= -.80923315E+03 E0= -.80923315E+03  d E =-.809233E+03
   9 F= -.80922752E+03 E0= -.80922752E+03  d E =-.809228E+03
  10 F= -.80923541E+03 E0= -.80923541E+03  d E =-.809235E+03
  11 F= -.80923110E+03 E0= -.80923110E+03  d E =-.809231E+03
  12 F= -.80923702E+03 E0= -.80923702E+03  d E =-.809237E+03
  13 F= -.80923278E+03 E0= -.80923278E+03  d E =-.809233E+03
  14 F= -.80923723E+03 E0= -.80923723E+03  d E =-.809237E+03
  15 F= -.80923157E+03 E0= -.80923157E+03  d E =-.809232E+03
   1 F= -.80923147E+03 E0= -.80923147E+03  d E =-.955106E-15

       N       E                     dE             d eps       ncg     rms          rms(c)
DAV:   1    -0.809231629372E+03   -0.80923E+03   -0.27290E-03   464   0.193E-01    0.798E-02
DAV:   2    -0.809231456296E+03    0.17308E-03   -0.72790E-04   332   0.976E-02    0.398E-02
DAV:   3    -0.809231476754E+03   -0.20458E-04   -0.85705E-04   396   0.809E-02    0.296E-02
DAV:   4    -0.809231471961E+03    0.47926E-05   -0.10888E-04   236   0.414E-02
   1 F= -.80923147E+03 E0= -.80923147E+03  d E =-.955106E-15

  free  energy   TOTEN  =      -809.23147196 eV
  energy  without entropy=     -809.23147196  energy(sigma->0) =     -809.23147196
```

It started from PET-MAD's structure, slightly shaken. In 17 steps F fell by 0.22 eV, E0 ended at −809.2315 eV, and the largest force ended at 0.183 eV/Å. Its electrons are even in number, and this run had no unpaired spins. The relaxation and the second sampling of k took 18 min of wall time on 16 CPU cores.

Its atoms are N 1 to 12, O 13 to 60, Al 61 to 81 and P 82 to 88. These are the relaxed atoms nearest to the defect, and any others that moved far.

| Atom | From the defect (Å) | Offset x, y, z (Å) | Moved (Å) |
|---|---|---|---|
| Al81 (the defect's) | 0.00 | 0.00 0.00 0.00 | 0.39 |
| O54 | 1.64 | 1.14 −0.63 1.01 | 0.15 |
| O19 | 1.65 | −1.58 −0.43 0.18 | 0.38 |
| O44 | 1.75 | 0.20 1.72 −0.21 | 0.17 |
| Al78 | 2.75 | 0.06 2.31 1.50 | 0.15 |
| Al72 | 2.96 | −2.34 −0.62 1.70 | 0.15 |
| O40 | 3.03 | −1.43 1.52 2.20 | 0.10 |
| Al65 | 3.14 | −0.22 2.55 −1.82 | 0.07 |
| Al74 | 3.25 | 2.65 −1.43 1.22 | 0.04 |
| N8 | 3.34 | 2.97 1.09 −1.06 | 0.29 |
| O35 | 3.46 | −1.07 1.55 −2.90 | 0.12 |
| N6 | 3.64 | −2.89 −1.39 −1.71 | 0.20 |
| O47 | 3.68 | 2.69 −2.50 −0.21 | 0.09 |
| O27 | 3.68 | 1.25 2.03 2.81 | 0.07 |

VASP's levels round the last filled one were these, in eV.

```
 k-point     1 :       0.2300   -0.2300   -0.4580
  band No.  band energies     occupation
    218       0.7888      2.00000
    219       0.8245      2.00000
    220       0.9055      2.00000
    221       1.0036      2.00000
    222       1.1007      2.00000
    223       2.1326      2.00000
    224       5.5623      0.00000
    225       5.6009      0.00000
    226       5.7667      0.00000
    227       5.8628      0.00000
    228       5.9887      0.00000
    229       6.3212      0.00000
```

The mean potential at the atoms differs from the perfect cell's so that −0.047 eV is added to each, and the perfect cell's highest filled level, 2.096 eV, is taken away. The shares are from VASP's projections on the atoms.

| Band | Level (eV) | Filling | Atoms spanned | Largest shares |
|---|---|---|---|---|
| 223 | −0.01 | 1.00 | 3.9 | P82 42%, O30 19%, O43 15% |
| 224 | 3.42 | 0.00 | 2.4 | N12 47%, N7 44% |

E_defect − E_perfect = −809.2315 − (−810.6898) = 1.458 eV.

With the second sampling of k the same atoms gave this.

```
   1 F= -.80922775E+03 E0= -.80922775E+03  d E =-.278000E-14
```

There the difference is −809.2278 − (−810.6849) = 1.457 eV. The error bar is √(0.001² + 0.012²), which is rounded to 0.01 eV.

Against the pure elements, with E_F = 0, E_f = 1.458 − (−6.668) + (−8.894) = −0.77 ± 0.01 eV. It becomes −0.77 − (−3.82) + (−1.27) = 1.79 eV when fixed by the rival phases.

##### Charge −1

VASP printed this energy after each step of the relaxation, in eV, and then these last iterations.

```
   1 F= -.80316006E+03 E0= -.80316006E+03  d E =-.933274E-07  mag=     1.0000
   1 F= -.80379154E+03 E0= -.80379154E+03  d E =-.803792E+03  mag=     1.0000
   2 F= -.80370869E+03 E0= -.80370869E+03  d E =-.803709E+03  mag=     1.0000
   3 F= -.80425386E+03 E0= -.80425386E+03  d E =-.804254E+03  mag=     1.0000
   4 F= -.80381269E+03 E0= -.80381269E+03  d E =-.803813E+03  mag=     1.0001
   5 F= -.80437827E+03 E0= -.80437827E+03  d E =-.804378E+03  mag=     1.0000
   6 F= -.80427190E+03 E0= -.80427190E+03  d E =-.804272E+03  mag=     1.0000
   7 F= -.80440679E+03 E0= -.80440679E+03  d E =-.804407E+03  mag=     1.0000
   8 F= -.80439149E+03 E0= -.80439149E+03  d E =-.804391E+03  mag=     1.0000
   9 F= -.80440612E+03 E0= -.80440612E+03  d E =-.804406E+03  mag=     1.0001
  10 F= -.80439596E+03 E0= -.80439596E+03  d E =-.804396E+03  mag=     1.0000
  11 F= -.80441510E+03 E0= -.80441510E+03  d E =-.804415E+03  mag=     1.0000
  12 F= -.80439845E+03 E0= -.80439845E+03  d E =-.804398E+03  mag=     1.0000
  13 F= -.80442046E+03 E0= -.80442046E+03  d E =-.804420E+03  mag=     1.0000
  14 F= -.80440580E+03 E0= -.80440580E+03  d E =-.804406E+03  mag=     1.0000
  15 F= -.80442272E+03 E0= -.80442272E+03  d E =-.804423E+03  mag=     1.0000
  16 F= -.80441733E+03 E0= -.80441733E+03  d E =-.804417E+03  mag=     1.0000
  17 F= -.80442333E+03 E0= -.80442333E+03  d E =-.804423E+03  mag=     1.0000
  18 F= -.80442063E+03 E0= -.80442063E+03  d E =-.804421E+03  mag=     1.0000
  19 F= -.80442396E+03 E0= -.80442396E+03  d E =-.804424E+03  mag=     1.0000
   1 F= -.80442072E+03 E0= -.80442072E+03  d E =-.121233E-24  mag=     1.0000

       N       E                     dE             d eps       ncg     rms          rms(c)
...
DAV:   5    -0.804423407681E+03    0.56713E-03   -0.25285E-02   992   0.446E-01    0.252E-01
DAV:   6    -0.804422062041E+03    0.13456E-02   -0.65274E-03  1000   0.197E-01    0.112E-01
DAV:   7    -0.804421391547E+03    0.67049E-03   -0.19460E-03   928   0.150E-01    0.889E-02
DAV:   8    -0.804420660265E+03    0.73128E-03   -0.26399E-03  1040   0.293E-01    0.608E-02
DAV:   9    -0.804420748416E+03   -0.88151E-04   -0.28059E-03   984   0.156E-01    0.937E-02
DAV:  10    -0.804420718812E+03    0.29604E-04   -0.22576E-04   512   0.407E-02
   1 F= -.80442072E+03 E0= -.80442072E+03  d E =-.121233E-24  mag=     1.0000

  free  energy   TOTEN  =      -804.42071881 eV
  energy  without entropy=     -804.42071881  energy(sigma->0) =     -804.42071881
```

It started from the perfect crystal's positions, slightly shaken. In 21 steps F fell by 1.26 eV, E0 ended at −804.4207 eV, and the largest force ended at 0.120 eV/Å. The cell's moment is 1.00 μB. The relaxation and the second sampling of k took 23 min of wall time on 16 CPU cores.

Its atoms are N 1 to 12, O 13 to 60, Al 61 to 81 and P 82 to 88. These are the relaxed atoms nearest to the defect, and any others that moved far or hold much spin, with the moments that VASP found in their spheres.

| Atom | From the defect (Å) | Offset x, y, z (Å) | Moved (Å) | Moment (μB) |
|---|---|---|---|---|
| Al81 (the defect's) | 0.00 | 0.00 0.00 0.00 | 0.06 | 0.17 |
| O19 | 1.71 | −1.62 −0.22 0.50 | 0.22 | 0.03 |
| O54 | 1.75 | 0.98 −0.27 1.42 | 0.24 | 0.04 |
| O44 | 1.86 | 0.02 1.86 −0.02 | 0.14 | 0.03 |
| Al78 | 2.88 | −0.15 2.33 1.68 | 0.06 | 0.00 |
| Al74 | 3.10 | 2.42 −1.25 1.48 | 0.04 | 0.00 |
| Al72 | 3.15 | −2.43 −0.36 1.97 | 0.06 | 0.00 |
| Al65 | 3.16 | −0.41 2.71 −1.58 | 0.04 | 0.00 |
| O40 | 3.41 | −1.66 1.67 2.47 | 0.02 | 0.00 |
| O47 | 3.42 | 2.48 −2.36 0.10 | 0.04 | 0.01 |
| N8 | 3.45 | 3.04 1.46 −0.71 | 0.07 | 0.00 |
| N6 | 3.49 | −3.00 −1.11 −1.39 | 0.05 | 0.01 |
| O35 | 3.58 | −1.34 1.87 −2.75 | 0.06 | 0.01 |
| N1 | 3.59 | −2.79 −0.42 −2.22 | 0.04 | 0.00 |

VASP's levels round the last filled one were these, in eV.

```
 spin component 1
 k-point     1 :       0.2300   -0.2300   -0.4580
  band No.  band energies     occupation
    219       0.9407      1.00000
    220       0.9812      1.00000
    221       1.6344      1.00000
    222       1.7857      1.00000
    223       1.9334      1.00000
    224       4.5423      1.00000
    225       5.5503      0.00000
    226       5.5686      0.00000
    227       5.8572      0.00000
    228       5.8910      0.00000
    229       6.1654      0.00000
    230       6.2101      0.00000
 spin component 2
 k-point     1 :       0.2300   -0.2300   -0.4580
  band No.  band energies     occupation
    218       0.9416      1.00000
    219       0.9631      1.00000
    220       1.0068      1.00000
    221       1.6713      1.00000
    222       1.8203      1.00000
    223       1.9338      1.00000
    224       5.5545      0.00000
    225       5.5693      0.00000
    226       5.8641      0.00000
    227       5.8861      0.00000
    228       6.1609      0.00000
    229       6.1995      0.00000
```

The mean potential at the atoms differs from the perfect cell's so that −0.025 eV is added to each, and the perfect cell's highest filled level, 2.096 eV, is taken away. The shares are from VASP's projections on the atoms.

| Spin | Band | Level (eV) | Filling | Atoms spanned | Largest shares |
|---|---|---|---|---|---|
| up | 224 | 2.42 | 1.00 | 3.8 | Al81 47%, O54 14%, O19 11% |
| up | 225 | 3.43 | 0.00 | 2.9 | N6 43%, N1 40%, N12 4% |
| down | 223 | −0.19 | 1.00 | 4.1 | P82 41%, O30 19%, O43 15% |
| down | 224 | 3.43 | 0.00 | 3.1 | N6 42%, N1 38%, N12 6% |

VASP's potentials at the atoms were these, in eV.

```
       1 -71.5979       2 -70.4746       3 -70.8745       4 -70.8763       5 -70.5271
       6 -71.5552       7 -71.5956       8 -70.5416       9 -70.8375      10 -70.8305
      11 -70.5902      12 -71.5286      13 -76.4060      14 -75.9019      15 -76.5017
      16 -76.9427      17 -76.4539      18 -76.2825      19 -73.8024      20 -76.7872
      21 -75.7336      22 -76.4966      23 -75.5925      24 -76.4892      25 -75.3938
      26 -76.2806      27 -75.8097      28 -75.5507      29 -75.4199      30 -76.0542
      31 -76.5327      32 -75.7680      33 -76.2327      34 -76.2030      35 -74.4514
      36 -76.2516      37 -76.4090      38 -76.1108      39 -76.3919      40 -76.7180
      41 -76.3274      42 -76.3166      43 -75.9880      44 -75.5870      45 -75.9051
      46 -76.6006      47 -75.4492      48 -76.2800      49 -75.6611      50 -76.4349
      51 -76.0005      52 -75.7866      53 -75.2583      54 -74.1735      55 -76.4405
      56 -75.8592      57 -76.0140      58 -76.1030      59 -74.5427      60 -76.0737
      61 -79.2714      62 -79.2974      63 -79.6085      64 -79.2604      65 -78.7144
      66 -79.3644      67 -79.1217      68 -79.8594      69 -79.6019      70 -79.0950
      71 -79.3859      72 -78.7440      73 -79.4659      74 -78.6959      75 -79.1532
      76 -79.1599      77 -79.3546      78 -79.4900      79 -79.6688      80 -79.2350
      81 -77.8797      82 -89.2374      83 -90.7759      84 -90.6822      85 -90.9139
      86 -90.6714      87 -90.5602      88 -90.8024
```

The point-charge model gives +0.389 eV for the images. Beyond 4.84 Å the 49 far atoms' potentials differ from the model's by −0.059 V, with a scatter of 0.064 V. So E_corr = 0.389 − (−1)(−0.059) = +0.330 eV.

E_defect − E_perfect = −804.4207 − (−810.6898) = 6.269 eV.

With the second sampling of k the same atoms gave this.

```
   1 F= -.80441394E+03 E0= -.80441394E+03  d E =-.105026E-12  mag=     1.0000
```

There the difference is −804.4139 − (−810.6849) = 6.271 eV. The error bar is √(0.002² + 0.064² + 0.007²), which is rounded to 0.07 eV.

Against the pure elements, with E_F = 0, E_f = 6.269 + (0.330) − (−6.668) + (−8.894) + (−1)(1.509) = 2.86 ± 0.07 eV. It becomes 2.86 − (−3.82) + (−1.27) = 5.42 eV when fixed by the rival phases.

##### Charge −2

VASP printed this energy after each step of the relaxation, in eV, and then these last iterations.

```
   1 F= -.79669206E+03 E0= -.79668724E+03  d E =-.964743E-02
   1 F= -.79740068E+03 E0= -.79739868E+03  d E =-.797401E+03
   2 F= -.79732014E+03 E0= -.79732014E+03  d E =-.797320E+03
   3 F= -.79791295E+03 E0= -.79791239E+03  d E =-.797913E+03
   4 F= -.79804361E+03 E0= -.79804343E+03  d E =-.798044E+03
   5 F= -.79788376E+03 E0= -.79788364E+03  d E =-.797884E+03
   6 F= -.79824861E+03 E0= -.79824853E+03  d E =-.798249E+03
   7 F= -.79801128E+03 E0= -.79801128E+03  d E =-.798011E+03
   8 F= -.79837350E+03 E0= -.79837349E+03  d E =-.798373E+03
   9 F= -.79832516E+03 E0= -.79832516E+03  d E =-.798325E+03
  10 F= -.79842137E+03 E0= -.79842137E+03  d E =-.798421E+03
  11 F= -.79845338E+03 E0= -.79845338E+03  d E =-.798453E+03
  12 F= -.79846737E+03 E0= -.79846737E+03  d E =-.798467E+03
  13 F= -.79848731E+03 E0= -.79848731E+03  d E =-.798487E+03
  14 F= -.79850098E+03 E0= -.79850098E+03  d E =-.798501E+03
  15 F= -.79851860E+03 E0= -.79851860E+03  d E =-.798519E+03
  16 F= -.79852431E+03 E0= -.79852431E+03  d E =-.798524E+03
  17 F= -.79853541E+03 E0= -.79853541E+03  d E =-.798535E+03
  18 F= -.79854016E+03 E0= -.79854016E+03  d E =-.798540E+03
  19 F= -.79854975E+03 E0= -.79854975E+03  d E =-.798550E+03
  20 F= -.79854756E+03 E0= -.79854756E+03  d E =-.798548E+03
  21 F= -.79856620E+03 E0= -.79856620E+03  d E =-.798566E+03
  22 F= -.79856026E+03 E0= -.79856026E+03  d E =-.798560E+03
  23 F= -.79858233E+03 E0= -.79858233E+03  d E =-.798582E+03
  24 F= -.79857280E+03 E0= -.79857280E+03  d E =-.798573E+03
  25 F= -.79859879E+03 E0= -.79859879E+03  d E =-.798599E+03
  26 F= -.79856855E+03 E0= -.79856855E+03  d E =-.798569E+03
  27 F= -.79861180E+03 E0= -.79861180E+03  d E =-.798612E+03
  28 F= -.79860347E+03 E0= -.79860347E+03  d E =-.798603E+03
  29 F= -.79861521E+03 E0= -.79861521E+03  d E =-.798615E+03
  30 F= -.79860815E+03 E0= -.79860815E+03  d E =-.798608E+03
  31 F= -.79861986E+03 E0= -.79861986E+03  d E =-.798620E+03
  32 F= -.79859595E+03 E0= -.79859595E+03  d E =-.798596E+03
  33 F= -.79862158E+03 E0= -.79862158E+03  d E =-.798622E+03
  34 F= -.79861930E+03 E0= -.79861930E+03  d E =-.798619E+03
  35 F= -.79862244E+03 E0= -.79862244E+03  d E =-.798622E+03
  36 F= -.79861548E+03 E0= -.79861548E+03  d E =-.798615E+03
  37 F= -.79862233E+03 E0= -.79862233E+03  d E =-.798622E+03
  38 F= -.79859840E+03 E0= -.79859840E+03  d E =-.798598E+03
   1 F= -.79862266E+03 E0= -.79862266E+03  d E =-.320588E-20

       N       E                     dE             d eps       ncg     rms          rms(c)
DAV:   1    -0.798622662898E+03   -0.79862E+03   -0.11789E-04   252   0.286E-02    0.703E-03
DAV:   2    -0.798622662712E+03    0.18622E-06   -0.23461E-05   236   0.113E-02    0.902E-03
DAV:   3    -0.798622663470E+03   -0.75877E-06   -0.62111E-06   236   0.525E-03
   1 F= -.79862266E+03 E0= -.79862266E+03  d E =-.320588E-20

  free  energy   TOTEN  =      -798.62266347 eV
  energy  without entropy=     -798.62266347  energy(sigma->0) =     -798.62266347
```

It started from the perfect crystal's positions, slightly shaken. In 40 steps F fell by 1.93 eV, E0 ended at −798.6227 eV, and the largest force ended at 0.080 eV/Å. Its electrons are even in number, and this run had no unpaired spins. The relaxation and the second sampling of k took 91 min of wall time on 16 CPU cores.

Its atoms are N 1 to 12, O 13 to 60, Al 61 to 81 and P 82 to 88. These are the relaxed atoms nearest to the defect, and any others that moved far.

| Atom | From the defect (Å) | Offset x, y, z (Å) | Moved (Å) |
|---|---|---|---|
| Al81 (the defect's) | 0.00 | 0.00 0.00 0.00 | 0.14 |
| O19 | 1.72 | −1.51 −0.23 0.80 | 0.17 |
| O54 | 1.87 | 1.09 −0.03 1.52 | 0.50 |
| O44 | 1.91 | −0.10 1.90 0.00 | 0.18 |
| Al78 | 2.89 | −0.35 2.31 1.70 | 0.12 |
| Al74 | 3.10 | 2.42 −1.24 1.49 | 0.10 |
| Al65 | 3.16 | −0.53 2.69 −1.57 | 0.06 |
| N1 | 3.22 | −2.50 −0.43 −1.97 | 0.42 |
| Al72 | 3.31 | −2.55 −0.36 2.09 | 0.04 |
| O47 | 3.38 | 2.37 −2.40 0.18 | 0.08 |
| N8 | 3.50 | 3.03 1.61 −0.72 | 0.25 |
| O40 | 3.58 | −1.84 1.71 2.56 | 0.12 |
| N6 | 3.61 | −3.14 −1.15 −1.37 | 0.09 |
| O34 | 3.69 | −1.72 −3.23 −0.45 | 0.05 |
| Al69 | 3.74 | 2.18 1.00 2.87 | 0.48 |

VASP's levels round the last filled one were these, in eV.

```
 k-point     1 :       0.2300   -0.2300   -0.4580
  band No.  band energies     occupation
    219       1.0672      2.00000
    220       1.1324      2.00000
    221       1.8572      2.00000
    222       1.8701      2.00000
    223       1.9431      2.00000
    224       5.1577      2.00000
    225       5.6330      0.00000
    226       5.8421      0.00000
    227       5.8982      0.00000
    228       6.0035      0.00000
    229       6.0560      0.00000
    230       6.1578      0.00000
```

The mean potential at the atoms differs from the perfect cell's so that −0.034 eV is added to each, and the perfect cell's highest filled level, 2.096 eV, is taken away. The shares are from VASP's projections on the atoms.

| Band | Level (eV) | Filling | Atoms spanned | Largest shares |
|---|---|---|---|---|
| 224 | 3.03 | 1.00 | 6 | Al81 32%, N6 21%, N1 9% |
| 225 | 3.50 | 0.00 | 2.5 | N12 45%, N7 44% |

VASP's potentials at the atoms were these, in eV.

```
       1 -70.4544       2 -70.6576       3 -70.9834       4 -70.9896       5 -70.7012
       6 -70.1408       7 -71.4356       8 -70.5590       9 -70.9303      10 -70.9222
      11 -70.6063      12 -71.4093      13 -76.4774      14 -75.8128      15 -76.3628
      16 -76.8862      17 -76.5018      18 -76.3360      19 -73.5396      20 -76.8610
      21 -75.8827      22 -75.9777      23 -75.5884      24 -76.5570      25 -75.3306
      26 -76.4081      27 -75.7186      28 -75.5772      29 -75.5132      30 -76.1124
      31 -76.6155      32 -75.4877      33 -76.2933      34 -76.2310      35 -74.2713
      36 -76.2069      37 -76.5047      38 -76.1456      39 -76.3586      40 -76.6676
      41 -76.4012      42 -76.4369      43 -76.0207      44 -75.3660      45 -76.0161
      46 -76.5667      47 -75.5548      48 -76.3128      49 -75.7315      50 -76.4629
      51 -75.6970      52 -75.8607      53 -75.2763      54 -74.6092      55 -76.5380
      56 -75.8570      57 -76.0755      58 -76.2148      59 -74.5777      60 -76.1252
      61 -79.3912      62 -79.2290      63 -79.6383      64 -79.3476      65 -78.6725
      66 -79.5334      67 -79.1432      68 -79.8217      69 -79.5600      70 -79.1539
      71 -79.5344      72 -78.5855      73 -79.4150      74 -78.9169      75 -79.2426
      76 -79.2833      77 -79.4796      78 -79.4077      79 -79.6376      80 -79.3391
      81 -77.6089      82 -89.3047      83 -90.8693      84 -90.7444      85 -90.7866
      86 -90.7494      87 -90.6823      88 -90.8110
```

The point-charge model gives +1.554 eV for the images. Beyond 4.84 Å the 48 far atoms' potentials differ from the model's by −0.170 V, with a scatter of 0.180 V. So E_corr = 1.554 − (−2)(−0.170) = +1.214 eV.

E_defect − E_perfect = −798.6227 − (−810.6898) = 12.067 eV.

With the second sampling of k the same atoms gave this.

```
   1 F= -.79861491E+03 E0= -.79861491E+03  d E =-.193566E-18
```

There the difference is −798.6149 − (−810.6849) = 12.070 eV. The error bar is √(0.003² + 0.360² + 0.006²), which is rounded to 0.36 eV.

Against the pure elements, with E_F = 0, E_f = 12.067 + (1.214) − (−6.668) + (−8.894) + (−2)(1.509) = 8.04 ± 0.36 eV. It becomes 8.04 − (−3.82) + (−1.27) = 10.59 eV when fixed by the rival phases.

##### Its transition levels

Its lowest states cross where E_F = (2.86 − (−0.77))/1 = 3.63 eV, from 0 to −1.

#### The N vacancy, on site N6

##### Charge −1

VASP printed this energy after each step of the relaxation, in eV, and then these last iterations.

```
   1 F= -.78996918E+03 E0= -.78996668E+03  d E =-.499782E-02  mag=    -0.0000
   1 F= -.79312461E+03 E0= -.79312461E+03  d E =-.793125E+03  mag=     0.0000
   2 F= -.79231184E+03 E0= -.79231184E+03  d E =-.792312E+03  mag=     0.0000
   3 F= -.79351519E+03 E0= -.79351519E+03  d E =-.793515E+03  mag=     0.0000
   4 F= -.79377558E+03 E0= -.79377558E+03  d E =-.793776E+03  mag=    -0.0000
   5 F= -.79384621E+03 E0= -.79384621E+03  d E =-.793846E+03  mag=    -0.0000
   6 F= -.79401745E+03 E0= -.79401745E+03  d E =-.794017E+03  mag=     0.0000
   7 F= -.79403737E+03 E0= -.79403737E+03  d E =-.794037E+03  mag=     0.0000
   8 F= -.79427553E+03 E0= -.79427553E+03  d E =-.794276E+03  mag=     0.0000
   9 F= -.79422605E+03 E0= -.79422605E+03  d E =-.794226E+03  mag=    -0.0000
  10 F= -.79438892E+03 E0= -.79438892E+03  d E =-.794389E+03  mag=    -0.0000
  11 F= -.79432599E+03 E0= -.79432599E+03  d E =-.794326E+03  mag=     0.0000
  12 F= -.79441684E+03 E0= -.79441684E+03  d E =-.794417E+03  mag=    -0.0000
  13 F= -.79440460E+03 E0= -.79440460E+03  d E =-.794405E+03  mag=     0.0000
  14 F= -.79442292E+03 E0= -.79442292E+03  d E =-.794423E+03  mag=    -0.0000
  15 F= -.79440945E+03 E0= -.79440945E+03  d E =-.794409E+03  mag=    -0.0000
  16 F= -.79442851E+03 E0= -.79442851E+03  d E =-.794429E+03  mag=    -0.0000
  17 F= -.79441165E+03 E0= -.79441165E+03  d E =-.794412E+03  mag=    -0.0000
  18 F= -.79443367E+03 E0= -.79443367E+03  d E =-.794434E+03  mag=    -0.0000
  19 F= -.79441747E+03 E0= -.79441747E+03  d E =-.794417E+03  mag=    -0.0000
  20 F= -.79443586E+03 E0= -.79443586E+03  d E =-.794436E+03  mag=    -0.0000
  21 F= -.79442570E+03 E0= -.79442570E+03  d E =-.794426E+03  mag=    -0.0000
  22 F= -.79443831E+03 E0= -.79443831E+03  d E =-.794438E+03  mag=    -0.0000
  23 F= -.79443288E+03 E0= -.79443288E+03  d E =-.794433E+03  mag=    -0.0000
  24 F= -.79443975E+03 E0= -.79443975E+03  d E =-.794440E+03  mag=    -0.0000
  25 F= -.79443651E+03 E0= -.79443651E+03  d E =-.794437E+03  mag=    -0.0000
  26 F= -.79444026E+03 E0= -.79444026E+03  d E =-.794440E+03  mag=    -0.0000
  27 F= -.79443286E+03 E0= -.79443286E+03  d E =-.794433E+03  mag=    -0.0000
   1 F= -.79443303E+03 E0= -.79443303E+03  d E =-.245338E-18  mag=    -0.0000

       N       E                     dE             d eps       ncg     rms          rms(c)
DAV:   1    -0.794433033496E+03   -0.79443E+03   -0.97899E-06   472   0.365E-03    0.417E-03
DAV:   2    -0.794433033468E+03    0.27685E-07   -0.55950E-07   472   0.139E-03    0.423E-03
DAV:   3    -0.794433033509E+03   -0.41618E-07   -0.13053E-07   472   0.592E-04
   1 F= -.79443303E+03 E0= -.79443303E+03  d E =-.245338E-18  mag=    -0.0000

  free  energy   TOTEN  =      -794.43303351 eV
  energy  without entropy=     -794.43303351  energy(sigma->0) =     -794.43303351
```

It has 4 holes more than the nominal charges would give. It started from the perfect crystal's positions, with the bonds round one or two ions bent to hold the extra charge, slightly shaken. In 29 steps F fell by 4.46 eV, E0 ended at −794.4330 eV, and the largest force ended at 0.159 eV/Å. The cell's moment is 0.00 μB. The relaxation and the second sampling of k took 58 min of wall time on 16 CPU cores.

Its atoms are N 1 to 11, O 12 to 59, Al 60 to 79 and P 80 to 87. These are the relaxed atoms nearest to the defect, and any others that moved far or hold much spin, with the moments that VASP found in their spheres.

| Atom | From the defect (Å) | Offset x, y, z (Å) | Moved (Å) | Moment (μB) |
|---|---|---|---|---|
| N7 | 0.61 | −0.08 −0.49 0.36 | 0.64 | 0.00 |
| Al72 | 1.32 | 0.41 0.88 −0.89 | 0.94 | 0.00 |
| O38 | 2.45 | −1.14 1.49 −1.58 | 0.17 | 0.00 |
| O13 | 2.54 | 1.37 −0.06 −2.14 | 0.12 | −0.01 |
| O58 | 2.56 | 1.46 2.09 −0.29 | 0.29 | 0.01 |
| N8 | 2.84 | −1.70 1.70 1.51 | 0.17 | 0.00 |
| N11 | 3.00 | −0.78 2.23 1.85 | 0.15 | −0.01 |
| Al60 | 3.07 | 1.26 −1.84 −2.11 | 0.03 | 0.00 |
| O40 | 3.11 | −2.44 −1.83 −0.62 | 0.11 | 0.01 |
| O54 | 3.15 | −0.36 −2.46 −1.93 | 0.09 | 0.01 |
| O42 | 3.18 | 1.31 0.24 2.89 | 0.08 | 0.01 |
| O25 | 3.25 | 2.01 −2.46 −0.68 | 0.06 | −0.01 |
| O57 | 3.43 | 1.17 −2.74 1.70 | 0.04 | 0.00 |
| P85 | 3.47 | −1.85 −2.16 −1.99 | 0.02 | 0.00 |
| O26 | 4.57 | 1.14 2.06 −3.92 | 0.48 | 0.00 |

A neighbouring N has moved into the emptied site, so the vacancy is now at that atom's old place, which needn't be an equivalent site. The distances here are measured from there.

VASP's levels round the last filled one were these, in eV.

```
 spin component 1
 k-point     1 :       0.2300   -0.2300   -0.4580
  band No.  band energies     occupation
    217       0.9999      1.00000
    218       1.1735      1.00000
    219       1.5228      1.00000
    220       1.7687      1.00000
    221       1.9690      1.00000
    222       2.1223      1.00000
    223       4.6824      0.00000
    224       5.1992      0.00000
    225       5.5387      0.00000
    226       5.9793      0.00000
    227       6.1857      0.00000
    228       6.3839      0.00000
 spin component 2
 k-point     1 :       0.2300   -0.2300   -0.4580
  band No.  band energies     occupation
    217       1.0019      1.00000
    218       1.1616      1.00000
    219       1.3718      1.00000
    220       1.7692      1.00000
    221       1.9879      1.00000
    222       2.1224      1.00000
    223       4.7355      0.00000
    224       5.1992      0.00000
    225       5.5387      0.00000
    226       5.9796      0.00000
    227       6.1861      0.00000
    228       6.3838      0.00000
```

The mean potential at the atoms differs from the perfect cell's so that +0.039 eV is added to each, and the perfect cell's highest filled level, 2.096 eV, is taken away. The shares are from VASP's projections on the atoms.

| Spin | Band | Level (eV) | Filling | Atoms spanned | Largest shares |
|---|---|---|---|---|---|
| up | 222 | 0.07 | 1.00 | 4.1 | P84 40%, O53 23%, O18 13% |
| up | 223 | 2.63 | 0.00 | 1.3 | N7 86%, N11 3% |
| up | 224 | 3.14 | 0.00 | 2.4 | N6 47%, N1 44% |
| down | 222 | 0.07 | 1.00 | 4.1 | P84 40%, O53 23%, O18 13% |
| down | 223 | 2.68 | 0.00 | 1.3 | N7 86% |
| down | 224 | 3.14 | 0.00 | 2.4 | N6 47%, N1 44% |

VASP's potentials at the atoms were these, in eV.

```
       1 -71.9954       2 -70.8265       3 -70.5173       4 -70.5000       5 -70.8627
       6 -71.8906       7 -67.0159       8 -70.5784       9 -71.0612      10 -71.0596
      11 -70.6045      12 -76.5382      13 -76.0163      14 -76.6104      15 -77.0618
      16 -76.4998      17 -76.3658      18 -75.9241      19 -76.7995      20 -75.9060
      21 -76.5888      22 -75.7040      23 -76.4806      24 -75.4703      25 -76.3693
      26 -74.2730      27 -75.5525      28 -75.5479      29 -76.0848      30 -76.6093
      31 -75.6526      32 -76.3817      33 -76.3864      34 -74.6361      35 -76.3308
      36 -76.4189      37 -76.2103      38 -76.3134      39 -76.8233      40 -76.3612
      41 -76.2889      42 -75.9710      43 -76.5954      44 -76.0906      45 -76.5596
      46 -75.4833      47 -76.5072      48 -75.7476      49 -76.5827      50 -76.2312
      51 -76.0254      52 -75.3517      53 -75.8309      54 -76.5107      55 -76.1488
      56 -76.1407      57 -76.0853      58 -74.4872      59 -76.1199      60 -79.4129
      61 -79.3493      62 -79.7191      63 -79.4176      64 -79.0276      65 -79.5089
      66 -79.2061      67 -79.9880      68 -78.9606      69 -79.1483      70 -79.5321
      71 -79.5452      72 -78.7677      73 -79.2209      74 -79.1298      75 -79.3362
      76 -79.4558      77 -79.0515      78 -79.9607      79 -79.2973      80 -89.2542
      81 -90.7934      82 -90.8404      83 -91.0088      84 -89.1194      85 -90.7579
      86 -90.6189      87 -90.8643
```

O26, 4.6 Å away, lies 1.7 V from the far atoms' median. So the alignment leaves out Al77.

The point-charge model gives +0.389 eV for the images. Beyond 4.84 Å the 52 remaining far atoms' potentials differ from the model's by +0.049 V, with a scatter of 0.112 V. So E_corr = 0.389 − (−1)(0.049) = +0.437 eV.

E_defect − E_perfect = −794.4330 − (−810.6898) = 16.257 eV.

With the second sampling of k the same atoms gave this.

```
   1 F= -.79443176E+03 E0= -.79443176E+03  d E =-.817457E-35  mag=    -0.0000
```

There the difference is −794.4318 − (−810.6849) = 16.253 eV. The error bar is √(0.004² + 0.112² + 0.013²), which is rounded to 0.12 eV.

Against the pure elements, with E_F = 0, E_f = 16.257 + (0.437) + (−8.919) + (−1)(1.509) = 6.27 ± 0.12 eV. It becomes 6.27 + (0.14) = 6.41 eV when fixed by the rival phases.

##### Charge −2

VASP printed this energy after each step of the relaxation, in eV, and then these last iterations.

```
   1 F= -.78529885E+03 E0= -.78529562E+03  d E =-.646212E-02  mag=     2.6698
   1 F= -.78800282E+03 E0= -.78799923E+03  d E =-.788003E+03  mag=     2.6590
   2 F= -.78643078E+03 E0= -.78642664E+03  d E =-.786431E+03  mag=     2.5686
   3 F= -.78844560E+03 E0= -.78844295E+03  d E =-.788446E+03  mag=     2.7835
   4 F= -.78885721E+03 E0= -.78885610E+03  d E =-.788857E+03  mag=     2.9284
   5 F= -.78892624E+03 E0= -.78892624E+03  d E =-.788926E+03  mag=     3.0000
   6 F= -.78899735E+03 E0= -.78899735E+03  d E =-.788997E+03  mag=     3.0000
   7 F= -.78927832E+03 E0= -.78927832E+03  d E =-.789278E+03  mag=     3.0000
   8 F= -.78908422E+03 E0= -.78908422E+03  d E =-.789084E+03  mag=     3.0000
   9 F= -.78969337E+03 E0= -.78969337E+03  d E =-.789693E+03  mag=     3.0000
  10 F= -.78972461E+03 E0= -.78972461E+03  d E =-.789725E+03  mag=     3.0000
  11 F= -.78982982E+03 E0= -.78982982E+03  d E =-.789830E+03  mag=     3.0000
  12 F= -.78978967E+03 E0= -.78978967E+03  d E =-.789790E+03  mag=     3.0000
  13 F= -.78991495E+03 E0= -.78991495E+03  d E =-.789915E+03  mag=     3.0000
  14 F= -.78993528E+03 E0= -.78993528E+03  d E =-.789935E+03  mag=     3.0000
  15 F= -.78994525E+03 E0= -.78994525E+03  d E =-.789945E+03  mag=     3.0000
  16 F= -.78995095E+03 E0= -.78995095E+03  d E =-.789951E+03  mag=     3.0000
  17 F= -.78995492E+03 E0= -.78995492E+03  d E =-.789955E+03  mag=     3.0000
  18 F= -.78995829E+03 E0= -.78995829E+03  d E =-.789958E+03  mag=     3.0000
  19 F= -.78996219E+03 E0= -.78996219E+03  d E =-.789962E+03  mag=     3.0000
  20 F= -.78996939E+03 E0= -.78996939E+03  d E =-.789969E+03  mag=     3.0000
  21 F= -.78997323E+03 E0= -.78997323E+03  d E =-.789973E+03  mag=     3.0000
  22 F= -.78997845E+03 E0= -.78997845E+03  d E =-.789978E+03  mag=     3.0000
  23 F= -.78997748E+03 E0= -.78997748E+03  d E =-.789977E+03  mag=     3.0000
  24 F= -.78998463E+03 E0= -.78998463E+03  d E =-.789985E+03  mag=     3.0000
  25 F= -.78997686E+03 E0= -.78997686E+03  d E =-.789977E+03  mag=     3.0000
  26 F= -.78998834E+03 E0= -.78998834E+03  d E =-.789988E+03  mag=     3.0000
  27 F= -.78998220E+03 E0= -.78998220E+03  d E =-.789982E+03  mag=     3.0000
  28 F= -.78999189E+03 E0= -.78999189E+03  d E =-.789992E+03  mag=     3.0000
  29 F= -.78998633E+03 E0= -.78998633E+03  d E =-.789986E+03  mag=     3.0000
  30 F= -.78999503E+03 E0= -.78999503E+03  d E =-.789995E+03  mag=     3.0000
  31 F= -.78998631E+03 E0= -.78998631E+03  d E =-.789986E+03  mag=     3.0000
  32 F= -.78999625E+03 E0= -.78999625E+03  d E =-.789996E+03  mag=     3.0000
  33 F= -.78998589E+03 E0= -.78998589E+03  d E =-.789986E+03  mag=     3.0000
  34 F= -.78999756E+03 E0= -.78999756E+03  d E =-.789998E+03  mag=     3.0000
  35 F= -.78998956E+03 E0= -.78998956E+03  d E =-.789990E+03  mag=     3.0000
   1 F= -.78998993E+03 E0= -.78998993E+03  d E =-.934571E-32  mag=     3.0000

       N       E                     dE             d eps       ncg     rms          rms(c)
DAV:   1    -0.789989933193E+03   -0.78999E+03   -0.76543E-06   472   0.527E-03    0.386E-03
DAV:   2    -0.789989933319E+03   -0.12545E-06   -0.85391E-07   472   0.191E-03    0.399E-03
DAV:   3    -0.789989933326E+03   -0.73487E-08   -0.17017E-07   472   0.791E-04
   1 F= -.78998993E+03 E0= -.78998993E+03  d E =-.934571E-32  mag=     3.0000

  free  energy   TOTEN  =      -789.98993333 eV
  energy  without entropy=     -789.98993333  energy(sigma->0) =     -789.98993333
```

It has 3 holes more than the nominal charges would give. It started from the perfect crystal's positions, with the bonds round one or two ions bent to hold the extra charge, slightly shaken. In 37 steps F fell by 4.69 eV, E0 ended at −789.9899 eV, and the largest force ended at 0.224 eV/Å. The cell's moment is 3.00 μB. The relaxation and the second sampling of k took 104 min of wall time on 16 CPU cores.

Its atoms are N 1 to 11, O 12 to 59, Al 60 to 79 and P 80 to 87. These are the relaxed atoms nearest to the defect, and any others that moved far or hold much spin, with the moments that VASP found in their spheres.

| Atom | From the defect (Å) | Offset x, y, z (Å) | Moved (Å) | Moment (μB) |
|---|---|---|---|---|
| N7 | 0.54 | −0.12 −0.43 0.31 | 0.55 | 1.21 |
| Al72 | 1.38 | 0.39 0.93 −0.94 | 0.86 | −0.01 |
| O38 | 2.49 | −1.19 1.52 −1.57 | 0.10 | 0.01 |
| O13 | 2.55 | 1.38 −0.04 −2.14 | 0.11 | 0.01 |
| O58 | 2.63 | 1.43 2.17 −0.39 | 0.14 | 0.01 |
| N8 | 2.82 | −1.69 1.70 1.49 | 0.17 | 0.00 |
| N11 | 3.00 | −0.78 2.25 1.83 | 0.12 | 0.01 |
| Al60 | 3.06 | 1.26 −1.81 −2.12 | 0.03 | 0.00 |
| O42 | 3.09 | 1.27 0.26 2.81 | 0.08 | 0.01 |
| O40 | 3.10 | −2.41 −1.85 −0.63 | 0.10 | 0.01 |
| O54 | 3.16 | −0.36 −2.44 −1.98 | 0.04 | 0.01 |
| O25 | 3.23 | 1.96 −2.47 −0.68 | 0.03 | 0.01 |
| O57 | 3.45 | 1.17 −2.76 1.70 | 0.04 | 0.00 |
| P80 | 3.47 | 2.68 0.42 2.16 | 0.06 | 0.00 |
| O26 | 4.54 | 1.15 2.05 −3.88 | 0.46 | 0.00 |
| O50 | 6.89 | 3.97 2.73 4.93 | 0.42 | 0.00 |
| Al62 | 7.18 | −7.02 1.05 −1.09 | 0.68 | 0.01 |
| N6 | 7.22 | 7.08 −0.84 1.15 | 0.36 | 0.32 |
| N1 | 7.39 | 7.38 −0.37 0.12 | 0.39 | 0.24 |

A neighbouring N has moved into the emptied site, so the vacancy is now at that atom's old place, which needn't be an equivalent site. The distances here are measured from there.

VASP's levels round the last filled one were these, in eV.

```
 spin component 1
 k-point     1 :       0.2300   -0.2300   -0.4580
  band No.  band energies     occupation
    219       0.9849      1.00000
    220       1.1088      1.00000
    221       1.3164      1.00000
    222       1.9808      1.00000
    223       2.0652      1.00000
    224       4.1249      1.00000
    225       5.4634      0.00000
    226       6.1998      0.00000
    227       6.3042      0.00000
    228       6.3371      0.00000
    229       6.3612      0.00000
    230       6.4006      0.00000
 spin component 2
 k-point     1 :       0.2300   -0.2300   -0.4580
  band No.  band energies     occupation
    216       0.8385      1.00000
    217       0.9415      1.00000
    218       0.9833      1.00000
    219       1.9814      1.00000
    220       2.0487      1.00000
    221       2.1509      1.00000
    222       4.9491      0.00000
    223       5.1425      0.00000
    224       5.7585      0.00000
    225       5.9265      0.00000
    226       6.2243      0.00000
    227       6.3409      0.00000
```

The mean potential at the atoms differs from the perfect cell's so that −0.004 eV is added to each, and the perfect cell's highest filled level, 2.096 eV, is taken away. The shares are from VASP's projections on the atoms.

| Spin | Band | Level (eV) | Filling | Atoms spanned | Largest shares |
|---|---|---|---|---|---|
| up | 224 | 2.02 | 1.00 | 2.7 | N6 46%, N1 40% |
| up | 225 | 3.36 | 0.00 | 2.5 | N6 50%, N1 38%, O22 3% |
| down | 221 | 0.05 | 1.00 | 2.7 | N7 59%, Al72 8%, P80 6% |
| down | 222 | 2.85 | 0.00 | 1.4 | N7 83%, N11 5%, O13 3% |
| down | 223 | 3.04 | 0.00 | 1.5 | N7 82% |

But the nominal charges don't describe this state. The highest filled orbital is led by N6, where an electron's potential energy has changed by +1.8 eV, so that ion has been reduced.

VASP's potentials at the atoms were these, in eV.

```
       1 -69.8057       2 -70.8307       3 -70.6790       4 -70.6700       5 -70.8478
       6 -69.7232       7 -67.0627       8 -70.8207       9 -70.7918      10 -70.7899
      11 -70.8470      12 -76.5626      13 -76.2358      14 -76.6591      15 -76.9737
      16 -76.4357      17 -76.3673      18 -76.0028      19 -76.6534      20 -76.1212
      21 -76.5256      22 -75.3821      23 -76.5468      24 -75.7075      25 -76.5727
      26 -74.5076      27 -75.8057      28 -75.4930      29 -75.9397      30 -76.5777
      31 -75.7948      32 -76.3408      33 -76.1831      34 -74.8135      35 -76.3008
      36 -76.5656      37 -76.2903      38 -76.3977      39 -76.8975      40 -76.4867
      41 -76.3632      42 -75.9265      43 -76.7223      44 -75.9361      45 -76.4992
      46 -75.6805      47 -76.4824      48 -75.6293      49 -76.5100      50 -74.6275
      51 -75.5404      52 -75.5465      53 -75.9922      54 -76.6247      55 -75.8166
      56 -76.3682      57 -76.2888      58 -74.5688      59 -76.2383      60 -79.6169
      61 -79.5092      62 -79.5249      63 -79.3383      64 -79.1836      65 -79.4206
      66 -79.4481      67 -79.2707      68 -79.2070      69 -79.3304      70 -79.6244
      71 -79.4469      72 -78.9616      73 -79.3891      74 -79.1225      75 -79.5126
      76 -79.3486      77 -79.2712      78 -79.2739      79 -79.2603      80 -89.1939
      81 -90.8268      82 -90.7861      83 -91.0246      84 -89.2639      85 -90.8222
      86 -90.8391      87 -90.9231
```

N1, 7.4 Å away, lies 2.1 V from the far atoms' median. So the alignment leaves out N1 and N6. O50, 6.9 Å away, lies 1.5 V from the far atoms' median. So the alignment leaves out Al67, O50 and Al78.

The point-charge model gives +1.554 eV for the images. Beyond 4.84 Å the 48 remaining far atoms' potentials differ from the model's by −0.123 V, with a scatter of 0.186 V. So E_corr = 1.554 − (−2)(−0.123) = +1.308 eV.

E_defect − E_perfect = −789.9899 − (−810.6898) = 20.700 eV.

With the second sampling of k the same atoms gave this.

```
   1 F= -.78998201E+03 E0= -.78998201E+03  d E =-.168264E-13  mag=     3.0000
```

There the difference is −789.9820 − (−810.6849) = 20.703 eV. The error bar is √(0.003² + 0.371² + 0.014²), which is rounded to 0.37 eV.

Against the pure elements, with E_F = 0, E_f = 20.700 + (1.308) + (−8.919) + (−2)(1.509) = 10.07 ± 0.37 eV. It becomes 10.07 + (0.14) = 10.21 eV when fixed by the rival phases.

##### Charge −3

VASP printed this energy after each step of the relaxation, in eV, and then these last iterations.

```
   1 F= -.77932538E+03 E0= -.77932027E+03  d E =-.102344E-01  mag=     0.0000
   1 F= -.78181089E+03 E0= -.78180583E+03  d E =-.781811E+03  mag=    -0.0000
   2 F= -.78132163E+03 E0= -.78132100E+03  d E =-.781322E+03  mag=    -0.0000
   3 F= -.78259366E+03 E0= -.78259123E+03  d E =-.782594E+03  mag=    -0.0000
   4 F= -.78317660E+03 E0= -.78317660E+03  d E =-.783177E+03  mag=    -0.0000
   5 F= -.78392123E+03 E0= -.78392123E+03  d E =-.783921E+03  mag=    -0.0000
   6 F= -.78440344E+03 E0= -.78440344E+03  d E =-.784403E+03  mag=    -0.0000
   7 F= -.78450252E+03 E0= -.78450252E+03  d E =-.784503E+03  mag=     0.0000
   8 F= -.78459538E+03 E0= -.78459538E+03  d E =-.784595E+03  mag=    -0.0000
   9 F= -.78481195E+03 E0= -.78481195E+03  d E =-.784812E+03  mag=    -0.0000
  10 F= -.78491543E+03 E0= -.78491543E+03  d E =-.784915E+03  mag=    -0.0000
  11 F= -.78475625E+03 E0= -.78475625E+03  d E =-.784756E+03  mag=     0.0000
  12 F= -.78542405E+03 E0= -.78542405E+03  d E =-.785424E+03  mag=     0.0000
  13 F= -.78479193E+03 E0= -.78479193E+03  d E =-.784792E+03  mag=    -0.0000
  14 F= -.78564103E+03 E0= -.78564103E+03  d E =-.785641E+03  mag=    -0.0000
  15 F= -.78551493E+03 E0= -.78551493E+03  d E =-.785515E+03  mag=     0.0000
  16 F= -.78575324E+03 E0= -.78575324E+03  d E =-.785753E+03  mag=    -0.0000
  17 F= -.78571263E+03 E0= -.78571263E+03  d E =-.785713E+03  mag=    -0.0000
  18 F= -.78579756E+03 E0= -.78579756E+03  d E =-.785798E+03  mag=    -0.0000
  19 F= -.78577052E+03 E0= -.78577052E+03  d E =-.785771E+03  mag=    -0.0000
  20 F= -.78582382E+03 E0= -.78582382E+03  d E =-.785824E+03  mag=    -0.0000
  21 F= -.78581316E+03 E0= -.78581316E+03  d E =-.785813E+03  mag=     0.0000
  22 F= -.78583245E+03 E0= -.78583245E+03  d E =-.785832E+03  mag=    -0.0000
  23 F= -.78582013E+03 E0= -.78582013E+03  d E =-.785820E+03  mag=    -0.0000
  24 F= -.78584087E+03 E0= -.78584087E+03  d E =-.785841E+03  mag=    -0.0000
  25 F= -.78582309E+03 E0= -.78582309E+03  d E =-.785823E+03  mag=    -0.0000
  26 F= -.78584695E+03 E0= -.78584695E+03  d E =-.785847E+03  mag=    -0.0000
  27 F= -.78583092E+03 E0= -.78583092E+03  d E =-.785831E+03  mag=    -0.0000
  28 F= -.78585146E+03 E0= -.78585146E+03  d E =-.785851E+03  mag=    -0.0000
  29 F= -.78583951E+03 E0= -.78583951E+03  d E =-.785840E+03  mag=     0.0000
  30 F= -.78585389E+03 E0= -.78585389E+03  d E =-.785854E+03  mag=    -0.0000
  31 F= -.78583948E+03 E0= -.78583948E+03  d E =-.785839E+03  mag=     0.0000
  32 F= -.78585543E+03 E0= -.78585543E+03  d E =-.785855E+03  mag=    -0.0000
  33 F= -.78584646E+03 E0= -.78584646E+03  d E =-.785846E+03  mag=     0.0000
  34 F= -.78585834E+03 E0= -.78585834E+03  d E =-.785858E+03  mag=    -0.0000
  35 F= -.78585299E+03 E0= -.78585299E+03  d E =-.785853E+03  mag=    -0.0000
  36 F= -.78586075E+03 E0= -.78586075E+03  d E =-.785861E+03  mag=    -0.0000
  37 F= -.78585662E+03 E0= -.78585662E+03  d E =-.785857E+03  mag=    -0.0000
  38 F= -.78586252E+03 E0= -.78586252E+03  d E =-.785863E+03  mag=    -0.0000
  39 F= -.78584630E+03 E0= -.78584630E+03  d E =-.785846E+03  mag=    -0.0000
  40 F= -.78586400E+03 E0= -.78586400E+03  d E =-.785864E+03  mag=    -0.0000
  41 F= -.78585142E+03 E0= -.78585142E+03  d E =-.785851E+03  mag=    -0.0000
   1 F= -.78585183E+03 E0= -.78585183E+03  d E =-.947827E-12  mag=    -0.0000

       N       E                     dE             d eps       ncg     rms          rms(c)
DAV:   1    -0.785851829486E+03   -0.78585E+03   -0.71777E-06   496   0.619E-03    0.353E-03
DAV:   2    -0.785851828707E+03    0.77948E-06   -0.15930E-06   472   0.285E-03    0.395E-03
DAV:   3    -0.785851828835E+03   -0.12870E-06   -0.29449E-07   472   0.104E-03
   1 F= -.78585183E+03 E0= -.78585183E+03  d E =-.947827E-12  mag=    -0.0000

  free  energy   TOTEN  =      -785.85182884 eV
  energy  without entropy=     -785.85182884  energy(sigma->0) =     -785.85182884
```

It has 2 holes more than the nominal charges would give. It started from the perfect crystal's positions, with the bonds round one or two ions bent to hold the extra charge, slightly shaken. In 43 steps F fell by 6.53 eV, E0 ended at −785.8518 eV, and the largest force ended at 0.244 eV/Å. The cell's moment is 0.00 μB. The relaxation and the second sampling of k took 143 min of wall time on 16 CPU cores.

Its atoms are N 1 to 11, O 12 to 59, Al 60 to 79 and P 80 to 87. These are the relaxed atoms nearest to the defect, and any others that moved far or hold much spin, with the moments that VASP found in their spheres.

| Atom | From the defect (Å) | Offset x, y, z (Å) | Moved (Å) | Moment (μB) |
|---|---|---|---|---|
| N7 | 1.16 | 0.40 −0.12 −1.08 | 0.83 | 0.56 |
| Al72 | 2.48 | 0.66 1.52 −1.84 | 0.87 | −0.01 |
| Al66 | 2.59 | −0.25 −2.04 1.57 | 0.08 | 0.00 |
| O42 | 2.62 | 1.52 0.87 1.95 | 0.04 | 0.00 |
| O46 | 2.66 | −1.94 −1.17 1.38 | 0.10 | 0.00 |
| N8 | 2.70 | −1.43 2.23 0.54 | 0.31 | 0.00 |
| O57 | 2.73 | 1.40 −2.18 0.87 | 0.11 | 0.00 |
| O40 | 2.92 | −2.14 −1.27 −1.53 | 0.12 | 0.01 |
| N11 | 2.99 | −0.55 2.79 0.92 | 0.22 | 0.00 |
| Al60 | 3.09 | 1.31 −0.99 −2.62 | 0.47 | −0.01 |
| O52 | 3.12 | −0.17 −0.88 2.99 | 0.04 | 0.00 |
| Al69 | 3.15 | −2.33 −2.12 −0.03 | 0.10 | 0.00 |
| O24 | 3.34 | −0.98 −3.19 0.25 | 0.05 | 0.00 |
| P80 | 3.35 | 2.90 1.07 1.27 | 0.07 | 0.00 |
| O54 | 3.60 | −0.14 −2.02 −2.98 | 0.31 | 0.01 |
| N3 | 5.69 | 3.45 −3.29 3.10 | 0.32 | 0.00 |
| O26 | 5.80 | 1.43 2.80 −4.87 | 0.61 | 0.00 |
| O50 | 6.75 | 4.22 3.37 4.05 | 0.42 | 0.00 |
| Al62 | 7.28 | −6.80 1.71 −1.97 | 0.68 | −0.01 |
| N6 | 7.28 | 7.28 −0.17 0.26 | 0.36 | −0.32 |
| N1 | 7.29 | −7.24 0.29 −0.79 | 0.40 | −0.24 |

These pairs are much closer than any of their kind in the perfect crystal: N–Al at 1.83 Å.

VASP's levels round the last filled one were these, in eV.

```
 spin component 1
 k-point     1 :       0.2300   -0.2300   -0.4580
  band No.  band energies     occupation
    218       1.0848      1.00000
    219       1.8724      1.00000
    220       1.9522      1.00000
    221       2.4240      1.00000
    222       2.5196      1.00000
    223       3.1109      1.00000
    224       5.5398      0.00000
    225       5.6766      0.00000
    226       6.0108      0.00000
    227       6.2317      0.00000
    228       6.3205      0.00000
    229       6.3539      0.00000
 spin component 2
 k-point     1 :       0.2300   -0.2300   -0.4580
  band No.  band energies     occupation
    218       1.1025      1.00000
    219       1.9108      1.00000
    220       1.9513      1.00000
    221       2.8981      1.00000
    222       3.5396      1.00000
    223       3.8872      1.00000
    224       5.2471      0.00000
    225       5.6823      0.00000
    226       5.9946      0.00000
    227       6.1230      0.00000
    228       6.3163      0.00000
    229       6.3519      0.00000
```

The mean potential at the atoms differs from the perfect cell's so that −0.026 eV is added to each, and the perfect cell's highest filled level, 2.096 eV, is taken away. The shares are from VASP's projections on the atoms.

| Spin | Band | Level (eV) | Filling | Atoms spanned | Largest shares |
|---|---|---|---|---|---|
| up | 221 | 0.30 | 1.00 | 1.7 | N7 76%, O25 4%, P80 4% |
| up | 222 | 0.40 | 1.00 | 2.1 | N7 68%, Al72 9%, O54 6% |
| up | 223 | 0.99 | 1.00 | 1.8 | N7 75%, O13 10%, Al60 3% |
| up | 224 | 3.42 | 0.00 | 2.7 | N6 49%, N1 36%, N5 3% |
| down | 221 | 0.78 | 1.00 | 2.1 | N7 67%, Al72 10%, O25 5% |
| down | 222 | 1.42 | 1.00 | 1.7 | N7 75%, O13 9%, Al60 3% |
| down | 223 | 1.76 | 1.00 | 2.8 | N6 45%, N1 39% |
| down | 224 | 3.12 | 0.00 | 2.5 | N6 51%, N1 38% |

But the nominal charges don't describe this state. The highest filled orbital is led by N6, where an electron's potential energy has changed by +1.6 eV, so that ion has been reduced.

VASP's potentials at the atoms were these, in eV.

```
       1 -70.0259       2 -71.0953       3 -70.7884       4 -70.7662       5 -71.1059
       6 -69.9471       7 -64.9733       8 -70.6752       9 -70.8211      10 -70.8266
      11 -70.7085      12 -76.7255      13 -75.2698      14 -76.8079      15 -77.0970
      16 -76.6008      17 -76.2041      18 -76.1039      19 -76.8140      20 -74.9541
      21 -76.6085      22 -75.5952      23 -76.6568      24 -75.7067      25 -76.0866
      26 -74.4303      27 -75.6357      28 -75.7024      29 -76.1007      30 -76.7264
      31 -75.6810      32 -76.4915      33 -76.3545      34 -75.0057      35 -76.4434
      36 -76.4963      37 -76.5181      38 -76.2337      39 -76.9919      40 -76.3622
      41 -76.3999      42 -76.0743      43 -76.8257      44 -76.1100      45 -76.6237
      46 -75.6039      47 -76.4203      48 -75.7881      49 -76.7215      50 -74.8409
      51 -75.7424      52 -75.4089      53 -75.9982      54 -75.9684      55 -75.9809
      56 -76.2966      57 -76.2143      58 -74.4483      59 -76.1673      60 -78.7554
      61 -79.5007      62 -79.7601      63 -79.5234      64 -79.2181      65 -79.4901
      66 -79.4231      67 -79.4454      68 -78.7710      69 -79.3496      70 -79.8907
      71 -79.6253      72 -78.1760      73 -79.2180      74 -79.2350      75 -79.2874
      76 -79.5551      77 -79.2375      78 -79.4759      79 -79.4562      80 -89.3626
      81 -90.9729      82 -90.9948      83 -91.1458      84 -89.3320      85 -90.5923
      86 -90.6801      87 -90.9242
```

N1, 7.3 Å away, lies 2.1 V from the far atoms' median. So the alignment leaves out N1 and N6.

The point-charge model gives +3.498 eV for the images. Beyond 4.84 Å the 50 remaining far atoms' potentials differ from the model's by −0.290 V, with a scatter of 0.371 V. So E_corr = 3.498 − (−3)(−0.290) = +2.627 eV.

E_defect − E_perfect = −785.8518 − (−810.6898) = 24.838 eV.

With the second sampling of k the same atoms gave this.

```
   1 F= -.78584740E+03 E0= -.78584740E+03  d E =-.102740E-24  mag=    -0.0000
```

There the difference is −785.8474 − (−810.6849) = 24.838 eV. The error bar is √(0.000² + 1.113² + 0.018²), which is rounded to 1.12 eV.

Against the pure elements, with E_F = 0, E_f = 24.838 + (2.627) + (−8.919) + (−3)(1.509) = 14.02 ± 1.12 eV. It becomes 14.02 + (0.14) = 14.16 eV when fixed by the rival phases.

##### Charge −4

VASP printed this energy after each step of the relaxation, in eV, and then these last iterations.

```
   1 F= -.77318278E+03 E0= -.77318278E+03  d E =-.877790E-11  mag=     1.0000
   1 F= -.77592673E+03 E0= -.77592500E+03  d E =-.775927E+03  mag=     1.0000
   2 F= -.77695272E+03 E0= -.77694730E+03  d E =-.776953E+03  mag=     1.0000
   3 F= -.77756549E+03 E0= -.77755993E+03  d E =-.777565E+03  mag=     1.0151
   4 F= -.77831310E+03 E0= -.77830683E+03  d E =-.778313E+03  mag=     1.3334
   5 F= -.77831028E+03 E0= -.77830476E+03  d E =-.778310E+03  mag=     1.3725
   6 F= -.77690932E+03 E0= -.77690411E+03  d E =-.776909E+03  mag=     1.6858
   7 F= -.77888470E+03 E0= -.77887894E+03  d E =-.778885E+03  mag=     1.7947
   8 F= -.77828400E+03 E0= -.77827836E+03  d E =-.778284E+03  mag=     1.9995
   9 F= -.77922506E+03 E0= -.77921941E+03  d E =-.779225E+03  mag=     1.9359
  10 F= -.77943146E+03 E0= -.77942599E+03  d E =-.779431E+03  mag=     2.1964
  11 F= -.77881815E+03 E0= -.77881280E+03  d E =-.778818E+03  mag=     2.2575
  12 F= -.77969482E+03 E0= -.77968941E+03  d E =-.779695E+03  mag=     2.2281
  13 F= -.77919211E+03 E0= -.77918718E+03  d E =-.779192E+03  mag=     2.3982
  14 F= -.77996393E+03 E0= -.77995877E+03  d E =-.779964E+03  mag=     2.3265
  15 F= -.77970648E+03 E0= -.77970214E+03  d E =-.779706E+03  mag=     2.5316
  16 F= -.78000689E+03 E0= -.78000221E+03  d E =-.780007E+03  mag=     2.4580
  17 F= -.77963147E+03 E0= -.77962772E+03  d E =-.779631E+03  mag=     2.6334
  18 F= -.78016133E+03 E0= -.78015643E+03  d E =-.780161E+03  mag=     2.4042
  19 F= -.78019053E+03 E0= -.78018813E+03  d E =-.780191E+03  mag=     2.8088
  20 F= -.77969496E+03 E0= -.77969496E+03  d E =-.779695E+03  mag=     3.0000
  21 F= -.78039508E+03 E0= -.78039293E+03  d E =-.780395E+03  mag=     2.8348
  22 F= -.78029758E+03 E0= -.78029706E+03  d E =-.780298E+03  mag=     2.9711
  23 F= -.78048046E+03 E0= -.78048046E+03  d E =-.780480E+03  mag=     3.0000
  24 F= -.78041559E+03 E0= -.78041559E+03  d E =-.780416E+03  mag=     3.0000
  25 F= -.78054649E+03 E0= -.78054649E+03  d E =-.780546E+03  mag=     3.0000
  26 F= -.78061181E+03 E0= -.78061181E+03  d E =-.780612E+03  mag=     3.0000
  27 F= -.78057108E+03 E0= -.78057108E+03  d E =-.780571E+03  mag=     3.0000
  28 F= -.78065518E+03 E0= -.78065518E+03  d E =-.780655E+03  mag=     3.0000
  29 F= -.78067001E+03 E0= -.78067001E+03  d E =-.780670E+03  mag=     3.0000
  30 F= -.78069019E+03 E0= -.78069019E+03  d E =-.780690E+03  mag=     3.0000
  31 F= -.78069087E+03 E0= -.78069087E+03  d E =-.780691E+03  mag=     3.0000
  32 F= -.78071382E+03 E0= -.78071382E+03  d E =-.780714E+03  mag=     3.0000
  33 F= -.78071274E+03 E0= -.78071274E+03  d E =-.780713E+03  mag=     3.0000
  34 F= -.78073870E+03 E0= -.78073870E+03  d E =-.780739E+03  mag=     3.0000
  35 F= -.78073085E+03 E0= -.78073085E+03  d E =-.780731E+03  mag=     3.0000
  36 F= -.78075386E+03 E0= -.78075386E+03  d E =-.780754E+03  mag=     3.0000
  37 F= -.78073713E+03 E0= -.78073713E+03  d E =-.780737E+03  mag=     3.0000
  38 F= -.78076165E+03 E0= -.78076165E+03  d E =-.780762E+03  mag=     3.0000
  39 F= -.78073898E+03 E0= -.78073898E+03  d E =-.780739E+03  mag=     3.0000
  40 F= -.78076848E+03 E0= -.78076848E+03  d E =-.780768E+03  mag=     3.0000
  41 F= -.78076224E+03 E0= -.78076224E+03  d E =-.780762E+03  mag=     3.0000
  42 F= -.78077325E+03 E0= -.78077325E+03  d E =-.780773E+03  mag=     3.0000
  43 F= -.78076911E+03 E0= -.78076911E+03  d E =-.780769E+03  mag=     3.0000
  44 F= -.78077683E+03 E0= -.78077683E+03  d E =-.780777E+03  mag=     3.0000
  45 F= -.78077222E+03 E0= -.78077222E+03  d E =-.780772E+03  mag=     3.0000
  46 F= -.78078007E+03 E0= -.78078007E+03  d E =-.780780E+03  mag=     3.0000
  47 F= -.78077298E+03 E0= -.78077298E+03  d E =-.780773E+03  mag=     3.0000
  48 F= -.78078195E+03 E0= -.78078195E+03  d E =-.780782E+03  mag=     3.0000
  49 F= -.78077012E+03 E0= -.78077012E+03  d E =-.780770E+03  mag=     3.0000
  50 F= -.78078427E+03 E0= -.78078427E+03  d E =-.780784E+03  mag=     3.0000
  51 F= -.78077021E+03 E0= -.78077021E+03  d E =-.780770E+03  mag=     3.0000
  52 F= -.78078647E+03 E0= -.78078647E+03  d E =-.780786E+03  mag=     3.0000
  53 F= -.78077705E+03 E0= -.78077705E+03  d E =-.780777E+03  mag=     3.0000
  54 F= -.78078802E+03 E0= -.78078802E+03  d E =-.780788E+03  mag=     3.0000
  55 F= -.78078164E+03 E0= -.78078164E+03  d E =-.780782E+03  mag=     3.0000
   1 F= -.78078195E+03 E0= -.78078195E+03  d E =-.122106E-23  mag=     3.0000

       N       E                     dE             d eps       ncg     rms          rms(c)
DAV:   1    -0.780781950378E+03   -0.78078E+03   -0.78891E-06   496   0.517E-03    0.277E-03
DAV:   2    -0.780781950152E+03    0.22567E-06   -0.74380E-07   496   0.183E-03    0.297E-03
DAV:   3    -0.780781950053E+03    0.98800E-07   -0.17826E-07   496   0.786E-04
   1 F= -.78078195E+03 E0= -.78078195E+03  d E =-.122106E-23  mag=     3.0000

  free  energy   TOTEN  =      -780.78195005 eV
  energy  without entropy=     -780.78195005  energy(sigma->0) =     -780.78195005
```

It has 1 hole more than the nominal charges would give. It started from the perfect crystal's positions, with the bonds round one or two ions bent to hold the extra charge, slightly shaken. In 57 steps F fell by 7.60 eV, E0 ended at −780.7820 eV, and the largest force ended at 0.153 eV/Å. The cell's moment is 3.00 μB. The relaxation and the second sampling of k took 213 min of wall time on 16 CPU cores.

Its atoms are N 1 to 11, O 12 to 59, Al 60 to 79 and P 80 to 87. These are the relaxed atoms nearest to the defect, and any others that moved far or hold much spin, with the moments that VASP found in their spheres.

| Atom | From the defect (Å) | Offset x, y, z (Å) | Moved (Å) | Moment (μB) |
|---|---|---|---|---|
| N7 | 1.19 | 0.40 −0.10 −1.12 | 0.82 | 0.56 |
| Al72 | 2.52 | 0.68 1.55 −1.87 | 0.82 | −0.01 |
| Al66 | 2.58 | −0.25 −2.04 1.55 | 0.09 | 0.00 |
| O42 | 2.62 | 1.53 0.88 1.94 | 0.05 | 0.00 |
| O46 | 2.65 | −1.94 −1.19 1.36 | 0.10 | 0.00 |
| N8 | 2.65 | −1.65 2.05 0.33 | 0.62 | 0.00 |
| O57 | 2.72 | 1.40 −2.17 0.85 | 0.09 | 0.00 |
| N11 | 2.85 | −0.82 2.61 0.81 | 0.54 | 0.00 |
| O40 | 2.91 | −2.12 −1.27 −1.53 | 0.14 | 0.01 |
| O52 | 3.10 | −0.17 −0.87 2.97 | 0.04 | 0.00 |
| Al60 | 3.11 | 1.31 −0.98 −2.64 | 0.45 | −0.01 |
| Al69 | 3.16 | −2.33 −2.14 −0.05 | 0.09 | 0.00 |
| O24 | 3.35 | −0.96 −3.20 0.24 | 0.06 | 0.00 |
| P80 | 3.39 | 2.93 1.10 1.30 | 0.05 | 0.00 |
| O54 | 3.61 | −0.13 −2.01 −3.00 | 0.32 | 0.01 |
| N3 | 5.59 | 3.33 −3.16 3.19 | 0.36 | 0.00 |
| O22 | 5.62 | 5.22 −1.38 1.58 | 0.31 | 0.01 |
| O26 | 5.80 | 1.43 2.77 −4.90 | 0.63 | 0.00 |
| N9 | 6.02 | −3.88 −3.40 3.09 | 0.34 | 0.00 |
| O50 | 6.79 | 4.27 3.44 4.00 | 0.51 | 0.00 |
| N1 | 7.15 | −7.11 0.22 −0.74 | 0.47 | 0.43 |
| N6 | 7.17 | 7.15 −0.36 0.22 | 0.52 | 0.64 |
| Al62 | 7.24 | −6.81 1.61 −1.83 | 0.84 | 0.02 |

These pairs are much closer than any of their kind in the perfect crystal: N–Al at 1.79 Å and N–Al at 1.83 Å.

VASP's levels round the last filled one were these, in eV.

```
 spin component 1
 k-point     1 :       0.2300   -0.2300   -0.4580
  band No.  band energies     occupation
    220       1.8814      1.00000
    221       2.2310      1.00000
    222       2.3148      1.00000
    223       2.9208      1.00000
    224       4.5410      1.00000
    225       4.9451      1.00000
    226       6.0276      0.00000
    227       6.1570      0.00000
    228       6.2093      0.00000
    229       6.2982      0.00000
    230       6.3230      0.00000
    231       6.3471      0.00000
 spin component 2
 k-point     1 :       0.2300   -0.2300   -0.4580
  band No.  band energies     occupation
    217       0.9613      1.00000
    218       0.9835      1.00000
    219       1.9032      1.00000
    220       1.9209      1.00000
    221       2.6900      1.00000
    222       3.3488      1.00000
    223       5.4679      0.00000
    224       6.0017      0.00000
    225       6.0982      0.00000
    226       6.2295      0.00000
    227       6.2739      0.00000
    228       6.3245      0.00000
```

The mean potential at the atoms differs from the perfect cell's so that −0.064 eV is added to each, and the perfect cell's highest filled level, 2.096 eV, is taken away. The shares are from VASP's projections on the atoms.

| Spin | Band | Level (eV) | Filling | Atoms spanned | Largest shares |
|---|---|---|---|---|---|
| up | 222 | 0.15 | 1.00 | 2.1 | N7 67%, Al72 9%, O54 6% |
| up | 223 | 0.76 | 1.00 | 1.8 | N7 74%, O13 10%, Al60 3% |
| up | 224 | 2.38 | 1.00 | 2.9 | N6 44%, N1 38%, Al62 3% |
| up | 225 | 2.78 | 1.00 | 2.6 | N6 47%, N1 39% |
| up | 226 | 3.87 | 0.00 | 4 | N2 31%, N5 30%, N10 18% |
| down | 221 | 0.53 | 1.00 | 2.1 | N7 67%, Al72 10%, O54 5% |
| down | 222 | 1.19 | 1.00 | 1.7 | N7 75%, O13 9%, Al60 3% |
| down | 223 | 3.31 | 0.00 | 1.8 | N7 75%, O13 3%, O40 3% |

But the nominal charges don't describe this state. The highest filled orbital is led by N6, where an electron's potential energy has changed by +4.1 eV, so that ion has been reduced.

VASP's potentials at the atoms were these, in eV.

```
       1 -67.5625       2 -70.9955       3 -70.8570       4 -70.8352       5 -71.0128
       6 -67.4325       7 -65.1649       8 -70.8976       9 -70.8909      10 -70.9021
      11 -70.9040      12 -76.7340      13 -75.4829      14 -76.5794      15 -77.0251
      16 -76.4921      17 -76.3186      18 -76.1176      19 -76.8577      20 -75.1462
      21 -76.6291      22 -75.1165      23 -76.6649      24 -75.8582      25 -76.1799
      26 -74.6151      27 -75.8431      28 -75.6731      29 -76.0973      30 -76.6498
      31 -75.8559      32 -76.4955      33 -76.1752      34 -74.7512      35 -76.3431
      36 -76.4785      37 -76.2633      38 -76.4588      39 -77.1009      40 -76.5316
      41 -76.3549      42 -76.1351      43 -76.8419      44 -75.8992      45 -76.7112
      46 -75.8183      47 -76.5510      48 -75.5855      49 -76.6372      50 -74.6898
      51 -75.4442      52 -75.5985      53 -76.0770      54 -76.1347      55 -75.8841
      56 -76.4498      57 -76.3356      58 -74.5550      59 -76.3515      60 -78.9679
      61 -79.6495      62 -79.0223      63 -79.4177      64 -79.2590      65 -79.4334
      66 -79.6383      67 -79.3218      68 -78.9733      69 -79.5338      70 -79.7952
      71 -79.5826      72 -78.3903      73 -79.4015      74 -79.2547      75 -79.4378
      76 -79.2429      77 -79.4066      78 -79.3484      79 -79.3547      80 -89.3861
      81 -90.9513      82 -90.9426      83 -91.0793      84 -89.3812      85 -90.7563
      86 -90.7971      87 -91.0923
```

N6, 7.2 Å away, lies 4.5 V from the far atoms' median, and its moment has gone from 0.00 to 0.64 μB, so it holds a carrier. So the alignment leaves out N1 and N6. Al69, 3.2 Å away, lies 1.6 V from the far atoms' median. So the alignment leaves out O12. O50, 6.8 Å away, lies 1.6 V from the far atoms' median. So the alignment leaves out Al67, O50 and Al78.

The point-charge model gives +6.218 eV for the images. Beyond 4.84 Å the 45 remaining far atoms' potentials differ from the model's by −0.455 V, with a scatter of 0.314 V. So E_corr = 6.218 − (−4)(−0.455) = +4.397 eV.

E_defect − E_perfect = −780.7820 − (−810.6898) = 29.908 eV.

With the second sampling of k the same atoms gave this.

```
   1 F= -.78077922E+03 E0= -.78077922E+03  d E =-.679652E-30  mag=     3.0000
```

There the difference is −780.7792 − (−810.6849) = 29.906 eV. The error bar is √(0.002² + 1.254² + 0.012²), which is rounded to 1.26 eV.

Against the pure elements, with E_F = 0, E_f = 29.908 + (4.397) + (−8.919) + (−4)(1.509) = 19.35 ± 1.26 eV. It becomes 19.35 + (0.14) = 19.49 eV when fixed by the rival phases.

##### Charge −5

VASP printed this energy after each step of the relaxation, in eV, and then these last iterations.

```
   1 F= -.76546257E+03 E0= -.76545882E+03  d E =-.749098E-02
   1 F= -.76824640E+03 E0= -.76824505E+03  d E =-.768246E+03
   2 F= -.77001712E+03 E0= -.77001187E+03  d E =-.770017E+03
   3 F= -.77112822E+03 E0= -.77112822E+03  d E =-.771128E+03
   4 F= -.77235909E+03 E0= -.77235654E+03  d E =-.772359E+03
   5 F= -.77240158E+03 E0= -.77239692E+03  d E =-.772402E+03
   6 F= -.77302199E+03 E0= -.77302199E+03  d E =-.773022E+03
   7 F= -.77382908E+03 E0= -.77382908E+03  d E =-.773829E+03
   8 F= -.77379658E+03 E0= -.77379658E+03  d E =-.773797E+03
   9 F= -.77439811E+03 E0= -.77439811E+03  d E =-.774398E+03
  10 F= -.77511627E+03 E0= -.77511627E+03  d E =-.775116E+03
  11 F= -.77457582E+03 E0= -.77457582E+03  d E =-.774576E+03
  12 F= -.77536221E+03 E0= -.77536221E+03  d E =-.775362E+03
  13 F= -.77526143E+03 E0= -.77526143E+03  d E =-.775261E+03
  14 F= -.77554983E+03 E0= -.77554983E+03  d E =-.775550E+03
  15 F= -.77556862E+03 E0= -.77556862E+03  d E =-.775569E+03
  16 F= -.77561542E+03 E0= -.77561542E+03  d E =-.775615E+03
  17 F= -.77559974E+03 E0= -.77559974E+03  d E =-.775600E+03
  18 F= -.77569109E+03 E0= -.77569109E+03  d E =-.775691E+03
  19 F= -.77567295E+03 E0= -.77567295E+03  d E =-.775673E+03
  20 F= -.77577447E+03 E0= -.77577447E+03  d E =-.775774E+03
  21 F= -.77571205E+03 E0= -.77571205E+03  d E =-.775712E+03
  22 F= -.77587111E+03 E0= -.77587111E+03  d E =-.775871E+03
  23 F= -.77590710E+03 E0= -.77590710E+03  d E =-.775907E+03
  24 F= -.77596722E+03 E0= -.77596722E+03  d E =-.775967E+03
  25 F= -.77612314E+03 E0= -.77612314E+03  d E =-.776123E+03
  26 F= -.77610976E+03 E0= -.77610976E+03  d E =-.776110E+03
  27 F= -.77555512E+03 E0= -.77555512E+03  d E =-.775555E+03
  28 F= -.77655441E+03 E0= -.77655441E+03  d E =-.776554E+03
  29 F= -.77642801E+03 E0= -.77642801E+03  d E =-.776428E+03
  30 F= -.77667616E+03 E0= -.77667616E+03  d E =-.776676E+03
  31 F= -.77681244E+03 E0= -.77681244E+03  d E =-.776812E+03
  32 F= -.77676491E+03 E0= -.77676491E+03  d E =-.776765E+03
  33 F= -.77689057E+03 E0= -.77689057E+03  d E =-.776891E+03
  34 F= -.77689244E+03 E0= -.77689244E+03  d E =-.776892E+03
  35 F= -.77695808E+03 E0= -.77695808E+03  d E =-.776958E+03
  36 F= -.77692647E+03 E0= -.77692647E+03  d E =-.776926E+03
  37 F= -.77700063E+03 E0= -.77700063E+03  d E =-.777001E+03
  38 F= -.77702158E+03 E0= -.77702158E+03  d E =-.777022E+03
  39 F= -.77703263E+03 E0= -.77703263E+03  d E =-.777033E+03
  40 F= -.77705636E+03 E0= -.77705636E+03  d E =-.777056E+03
  41 F= -.77707552E+03 E0= -.77707552E+03  d E =-.777076E+03
  42 F= -.77710764E+03 E0= -.77710764E+03  d E =-.777108E+03
  43 F= -.77711810E+03 E0= -.77711810E+03  d E =-.777118E+03
  44 F= -.77708634E+03 E0= -.77708634E+03  d E =-.777086E+03
  45 F= -.77717440E+03 E0= -.77717440E+03  d E =-.777174E+03
  46 F= -.77714081E+03 E0= -.77714081E+03  d E =-.777141E+03
  47 F= -.77722250E+03 E0= -.77722250E+03  d E =-.777223E+03
  48 F= -.77724519E+03 E0= -.77724519E+03  d E =-.777245E+03
  49 F= -.77725114E+03 E0= -.77725114E+03  d E =-.777251E+03
  50 F= -.77727026E+03 E0= -.77727026E+03  d E =-.777270E+03
  51 F= -.77727593E+03 E0= -.77727593E+03  d E =-.777276E+03
  52 F= -.77729294E+03 E0= -.77729294E+03  d E =-.777293E+03
  53 F= -.77729731E+03 E0= -.77729731E+03  d E =-.777297E+03
  54 F= -.77730767E+03 E0= -.77730767E+03  d E =-.777308E+03
  55 F= -.77730718E+03 E0= -.77730718E+03  d E =-.777307E+03
  56 F= -.77731688E+03 E0= -.77731688E+03  d E =-.777317E+03
  57 F= -.77731331E+03 E0= -.77731331E+03  d E =-.777313E+03
  58 F= -.77732047E+03 E0= -.77732047E+03  d E =-.777320E+03
  59 F= -.77731717E+03 E0= -.77731717E+03  d E =-.777317E+03
   1 F= -.77731714E+03 E0= -.77731714E+03  d E =-.174889E-17

       N       E                     dE             d eps       ncg     rms          rms(c)
DAV:   1    -0.777317157522E+03   -0.77732E+03   -0.53948E-04   320   0.952E-02    0.301E-02
DAV:   2    -0.777317145305E+03    0.12217E-04   -0.17308E-04   248   0.420E-02    0.227E-02
DAV:   3    -0.777317137715E+03    0.75904E-05   -0.10549E-04   248   0.311E-02    0.990E-03
DAV:   4    -0.777317135738E+03    0.19766E-05   -0.20318E-05   248   0.142E-02
   1 F= -.77731714E+03 E0= -.77731714E+03  d E =-.174889E-17

  free  energy   TOTEN  =      -777.31713574 eV
  energy  without entropy=     -777.31713574  energy(sigma->0) =     -777.31713574
```

At this charge every ion could keep its nominal one. It started from the perfect crystal's positions, slightly shaken. In 61 steps F fell by 11.85 eV, E0 ended at −777.3171 eV, and the largest force ended at 0.220 eV/Å. Its electrons are even in number, and this run had no unpaired spins. The relaxation and the second sampling of k took 28 min of wall time on 16 CPU cores.

Its atoms are N 1 to 11, O 12 to 59, Al 60 to 79 and P 80 to 87. These are the relaxed atoms nearest to the defect, and any others that moved far.

| Atom | From the defect (Å) | Offset x, y, z (Å) | Moved (Å) |
|---|---|---|---|
| N7 | 0.78 | 0.32 −0.11 −0.71 | 0.76 |
| Al66 | 1.40 | −0.05 −1.18 0.75 | 1.30 |
| Al72 | 2.21 | 0.58 1.47 −1.54 | 1.14 |
| O46 | 2.49 | −2.04 −0.94 1.07 | 0.52 |
| O52 | 2.53 | −0.10 −0.60 2.46 | 0.61 |
| Al60 | 2.58 | 1.09 −0.92 −2.15 | 0.99 |
| O42 | 2.71 | 1.59 1.14 1.88 | 0.32 |
| O57 | 2.75 | 1.58 −2.11 0.77 | 0.22 |
| N8 | 2.79 | −1.50 2.27 0.61 | 0.23 |
| O24 | 3.07 | −0.84 −2.95 0.08 | 0.40 |
| N11 | 3.14 | −0.70 2.86 1.10 | 0.30 |
| O40 | 3.18 | −2.35 −1.38 −1.64 | 0.35 |
| Al69 | 3.21 | −2.38 −2.16 −0.08 | 0.11 |
| O38 | 3.24 | −0.97 2.09 −2.29 | 0.26 |
| O58 | 3.37 | 1.56 2.80 −1.04 | 0.37 |
| O26 | 5.61 | 1.39 2.69 −4.72 | 0.44 |
| N3 | 5.63 | 3.37 −3.25 3.12 | 0.34 |
| O59 | 5.65 | −1.81 4.13 −3.41 | 0.30 |
| N10 | 5.92 | −4.29 −2.62 3.13 | 0.30 |
| N9 | 6.05 | −3.81 −3.62 3.02 | 0.42 |
| N2 | 6.49 | 6.26 1.52 0.84 | 1.02 |
| O50 | 6.82 | 4.23 3.45 4.08 | 0.45 |
| N5 | 7.05 | 6.69 2.21 0.03 | 1.20 |
| N1 | 7.11 | −7.06 0.01 −0.82 | 0.64 |
| N6 | 7.33 | 7.31 −0.33 0.25 | 0.41 |

These pairs are much closer than any of their kind in the perfect crystal: N–Al at 1.81 Å, Al–N at 1.83 Å and Al–N at 1.85 Å.

VASP's levels round the last filled one were these, in eV.

```
 k-point     1 :       0.2300   -0.2300   -0.4580
  band No.  band energies     occupation
    219       1.5552      2.00000
    220       1.7389      2.00000
    221       1.8409      2.00000
    222       2.0905      2.00000
    223       3.0328      2.00000
    224       4.0765      2.00000
    225       5.3631      0.00000
    226       6.0335      0.00000
    227       6.1218      0.00000
    228       6.2389      0.00000
    229       6.2646      0.00000
    230       6.4196      0.00000
```

The mean potential at the atoms differs from the perfect cell's so that −0.102 eV is added to each, and the perfect cell's highest filled level, 2.096 eV, is taken away. The shares are from VASP's projections on the atoms.

| Band | Level (eV) | Filling | Atoms spanned | Largest shares |
|---|---|---|---|---|
| 223 | 0.84 | 1.00 | 1.6 | N7 78%, O13 3% |
| 224 | 1.88 | 1.00 | 5.1 | N6 32%, N1 22%, N5 14% |
| 225 | 3.17 | 0.00 | 3.3 | N6 42%, N1 34%, N5 5% |

But the nominal charges don't describe this state. The highest filled orbital is led by N6, where an electron's potential energy has changed by +2.2 eV, so that ion has been reduced.

VASP's potentials at the atoms were these, in eV.

```
       1 -69.2331       2 -69.7874       3 -70.9270       4 -70.9356       5 -69.5934
       6 -69.2158       7 -65.1510       8 -71.0887       9 -70.8594      10 -70.8803
      11 -71.1226      12 -76.7803      13 -75.7066      14 -76.6239      15 -77.0968
      16 -76.7862      17 -76.3924      18 -76.0761      19 -76.9247      20 -74.0014
      21 -76.6741      22 -75.4789      23 -76.7212      24 -75.4785      25 -76.4319
      26 -74.4186      27 -74.0538      28 -75.7667      29 -76.1931      30 -76.7548
      31 -75.3976      32 -76.6175      33 -76.4085      34 -74.6767      35 -76.5377
      36 -76.7803      37 -76.0214      38 -76.4440      39 -77.0325      40 -76.3841
      41 -76.4440      42 -76.0562      43 -76.7291      44 -75.9183      45 -76.6277
      46 -74.9118      47 -76.5497      48 -75.9214      49 -76.7113      50 -74.7345
      51 -75.7811      52 -74.7080      53 -75.7649      54 -76.3540      55 -75.7524
      56 -76.4932      57 -76.0051      58 -74.8094      59 -76.2783      60 -78.8860
      61 -79.4389      62 -79.3270      63 -79.6228      64 -79.2816      65 -79.7088
      66 -78.8097      67 -79.5526      68 -79.0316      69 -79.1195      70 -79.9446
      71 -79.6213      72 -78.7043      73 -78.5375      74 -79.4398      75 -78.4104
      76 -79.5680      77 -78.8463      78 -79.3020      79 -79.6811      80 -89.4492
      81 -91.1191      82 -91.0962      83 -91.1914      84 -89.2433      85 -90.7910
      86 -90.8192      87 -91.0597
```

N1, 7.1 Å away, lies 2.9 V from the far atoms' median. So the alignment leaves out N1 and N6. O50, 6.8 Å away, lies 1.6 V from the far atoms' median. So the alignment leaves out Al67, O50 and Al78.

The point-charge model gives +9.716 eV for the images. Beyond 4.84 Å the 47 remaining far atoms' potentials differ from the model's by −0.561 V, with a scatter of 0.461 V. So E_corr = 9.716 − (−5)(−0.561) = +6.911 eV.

E_defect − E_perfect = −777.3171 − (−810.6898) = 33.373 eV.

With the second sampling of k the same atoms gave this.

```
   1 F= -.77731107E+03 E0= -.77731107E+03  d E =-.394756E-11
```

There the difference is −777.3111 − (−810.6849) = 33.374 eV. The error bar is √(0.001² + 2.304² + 0.039²), which is rounded to 2.31 eV.

Against the pure elements, with E_F = 0, E_f = 33.373 + (6.911) + (−8.919) + (−5)(1.509) = 23.82 ± 2.31 eV. It becomes 23.82 + (0.14) = 23.96 eV when fixed by the rival phases.

##### Its transition levels

Its lowest states cross where E_F = (10.07 − (6.27))/1 = 3.80 eV, from −1 to −2 and E_F = (14.02 − (10.07))/1 = 3.95 eV, from −2 to −3.

#### The N interstitial, from void 8

##### Charge +5

VASP printed this energy after each step of the relaxation, in eV, and then these last iterations.

```
   1 F= -.82223980E+03 E0= -.82223014E+03  d E =-.193245E-01
   1 F= -.82376374E+03 E0= -.82375913E+03  d E =-.823764E+03
   2 F= -.82426166E+03 E0= -.82425587E+03  d E =-.824262E+03
   3 F= -.82390480E+03 E0= -.82389702E+03  d E =-.823905E+03
   4 F= -.82514570E+03 E0= -.82513933E+03  d E =-.825146E+03
   5 F= -.82328034E+03 E0= -.82327208E+03  d E =-.823280E+03
   6 F= -.82543332E+03 E0= -.82542650E+03  d E =-.825433E+03
   7 F= -.82553273E+03 E0= -.82552524E+03  d E =-.825533E+03
   8 F= -.82506490E+03 E0= -.82505779E+03  d E =-.825065E+03
   9 F= -.82569871E+03 E0= -.82569175E+03  d E =-.825699E+03
  10 F= -.82567454E+03 E0= -.82566855E+03  d E =-.825675E+03
  11 F= -.82582679E+03 E0= -.82582055E+03  d E =-.825827E+03
  12 F= -.82573133E+03 E0= -.82572569E+03  d E =-.825731E+03
  13 F= -.82588733E+03 E0= -.82588134E+03  d E =-.825887E+03
   1 F= -.82584050E+03 E0= -.82583653E+03  d E =-.793989E-02
   1 F= -.82591380E+03 E0= -.82590793E+03  d E =-.117255E-01
   1 F= -.82589189E+03 E0= -.82588677E+03  d E =-.102522E-01
   1 F= -.82593265E+03 E0= -.82592736E+03  d E =-.105725E-01
   1 F= -.82593571E+03 E0= -.82593020E+03  d E =-.110189E-01
   1 F= -.82594925E+03 E0= -.82594358E+03  d E =-.113454E-01
   1 F= -.82596028E+03 E0= -.82595381E+03  d E =-.129424E-01
   1 F= -.82596729E+03 E0= -.82596080E+03  d E =-.129687E-01
   1 F= -.82597630E+03 E0= -.82596889E+03  d E =-.148385E-01
   1 F= -.82598313E+03 E0= -.82597533E+03  d E =-.155986E-01
   1 F= -.82598671E+03 E0= -.82597911E+03  d E =-.152018E-01
   1 F= -.82599415E+03 E0= -.82598631E+03  d E =-.156784E-01
   1 F= -.82600135E+03 E0= -.82599290E+03  d E =-.169128E-01
   1 F= -.82600647E+03 E0= -.82599809E+03  d E =-.167778E-01
   1 F= -.82600856E+03 E0= -.82600002E+03  d E =-.170792E-01
   1 F= -.82601649E+03 E0= -.82600785E+03  d E =-.172921E-01
   1 F= -.82601328E+03 E0= -.82600427E+03  d E =-.180164E-01
   1 F= -.82602056E+03 E0= -.82601120E+03  d E =-.187304E-01
   1 F= -.82601660E+03 E0= -.82600726E+03  d E =-.186794E-01
   1 F= -.82602714E+03 E0= -.82601766E+03  d E =-.189434E-01
   1 F= -.82602225E+03 E0= -.82601225E+03  d E =-.199954E-01
   1 F= -.82603164E+03 E0= -.82602176E+03  d E =-.197665E-01
   1 F= -.82602513E+03 E0= -.82601566E+03  d E =-.189328E-01
   1 F= -.82603352E+03 E0= -.82602338E+03  d E =-.202862E-01
   1 F= -.82602146E+03 E0= -.82601151E+03  d E =-.198883E-01
   1 F= -.82603452E+03 E0= -.82602433E+03  d E =-.203663E-01
   1 F= -.82602769E+03 E0= -.82601762E+03  d E =-.201478E-01
   1 F= -.82603615E+03 E0= -.82602608E+03  d E =-.201277E-01

       N       E                     dE             d eps       ncg     rms          rms(c)
...
DAV:  13    -0.826020120312E+03    0.24156E-01   -0.82535E-02   608   0.397E-01    0.112E+00
DAV:  14    -0.826042554966E+03   -0.22435E-01   -0.22866E-02   480   0.455E-01    0.184E+00
DAV:  15    -0.826038314739E+03    0.42402E-02   -0.12799E-02   488   0.308E-01    0.207E+00
DAV:  16    -0.826029002392E+03    0.93123E-02   -0.32783E-02   544   0.252E-01    0.615E-01
DAV:  17    -0.826036287015E+03   -0.72846E-02   -0.67989E-03   480   0.259E-01    0.261E-01
DAV:  18    -0.826036148743E+03    0.13827E-03   -0.96329E-04   368   0.832E-02
   1 F= -.82603615E+03 E0= -.82602608E+03  d E =-.201277E-01

  free  energy   TOTEN  =      -826.03614874 eV
  energy  without entropy=     -826.01602105  energy(sigma->0) =     -826.02608490
```

It started from PET-MAD's structure, slightly shaken. In 42 steps F fell by 3.80 eV, E0 ended at −826.0261 eV, and the largest force ended at 0.075 eV/Å. Its electrons are even in number, and this run had no unpaired spins. The relaxation and the second sampling of k took 136 min of wall time on 16 CPU cores.

Its atoms are N 1 to 13, O 14 to 61, Al 62 to 81 and P 82 to 89. These are the relaxed atoms nearest to the defect, and any others that moved far.

| Atom | From the defect (Å) | Offset x, y, z (Å) | Moved (Å) |
|---|---|---|---|
| N13 (the defect's) | 0.00 | 0.00 0.00 0.00 |  |
| P86 | 1.63 | −0.19 −1.10 1.19 | 0.38 |
| O45 | 1.63 | 0.35 0.39 1.55 | 0.78 |
| Al66 | 1.94 | −0.40 1.53 −1.13 | 0.51 |
| O20 | 2.62 | −1.59 −1.34 1.60 | 0.18 |
| O36 | 2.67 | −1.50 0.67 −2.11 | 0.32 |
| O55 | 2.76 | 0.77 −2.12 1.58 | 0.76 |
| O58 | 2.81 | 1.23 2.15 −1.33 | 0.27 |
| O26 | 3.03 | −1.16 2.78 −0.22 | 0.20 |
| N8 | 3.16 | 3.12 0.36 0.39 | 0.36 |
| Al79 | 3.27 | −0.40 1.25 3.00 | 0.40 |
| N1 | 3.49 | −2.83 −1.62 −1.25 | 0.12 |
| O47 | 3.70 | 0.80 0.05 −3.61 | 0.18 |
| N5 | 3.77 | −3.71 0.50 0.47 | 0.18 |
| N11 | 4.25 | 4.13 0.76 0.60 | 0.34 |
| O31 | 7.19 | −6.65 −1.97 1.89 | 0.45 |
| Al76 | 7.20 | 6.85 1.80 −1.28 | 0.75 |
| P82 | 7.38 | 7.15 −1.06 1.48 | 0.66 |
| O21 | 7.52 | −7.40 0.40 1.27 | 0.37 |

VASP's levels round the last filled one were these, in eV.

```
 k-point     1 :       0.2300   -0.2300   -0.4580
  band No.  band energies     occupation
    219       0.5984      2.00000
    220       0.6569      2.00000
    221       0.7068      2.00000
    222       0.7566      1.99935
    223       0.7734      1.97370
    224       0.7964      1.44742
    225       0.8127      0.57954
    226       4.0716      0.00000
    227       4.2991      0.00000
    228       5.4919      0.00000
    229       5.5117      0.00000
    230       5.7601      0.00000
```

The mean potential at the atoms differs from the perfect cell's so that +0.132 eV is added to each, and the perfect cell's highest filled level, 2.096 eV, is taken away. The shares are from VASP's projections on the atoms.

| Band | Level (eV) | Filling | Atoms spanned | Largest shares |
|---|---|---|---|---|
| 224 | −1.17 | 0.72 | 17.4 | N13 14%, O36 13%, O48 5% |
| 225 | −1.15 | 0.29 | 17.8 | N13 14%, O36 13%, O60 7% |
| 226 | 2.11 | 0.00 | 2.4 | N13 55%, O45 34%, O36 3% |
| 227 | 2.33 | 0.00 | 4.3 | P82 39%, O31 19%, O21 15% |

The defect, or an ion beside it, has taken one or more electrons from the host, each of which leaves a hole. The orbital that holds the hole, or part of it, spans 17.4 atoms and lies near the valence band's edge, so the hole has gone to the band. From this start the defect doesn't localise that carrier, so this isn't counted as a charge state of its own. The carrier is taken as free, which leaves out any weaker binding.

##### Charge +4

VASP printed this energy after each step of the relaxation, in eV, and then these last iterations.

```
   1 F= -.82324190E+03 E0= -.82323697E+03  d E =-.984122E-02  mag=     3.0000
   1 F= -.82452903E+03 E0= -.82452386E+03  d E =-.824529E+03  mag=     3.0000
   2 F= -.82424016E+03 E0= -.82423711E+03  d E =-.824240E+03  mag=     3.0000
   3 F= -.82496929E+03 E0= -.82496627E+03  d E =-.824969E+03  mag=     3.0000
   4 F= -.82499202E+03 E0= -.82499021E+03  d E =-.824992E+03  mag=     3.0000
   5 F= -.82530041E+03 E0= -.82529881E+03  d E =-.825300E+03  mag=     3.0000
   6 F= -.82437114E+03 E0= -.82436920E+03  d E =-.824371E+03  mag=     3.0000
   7 F= -.82553824E+03 E0= -.82553622E+03  d E =-.825538E+03  mag=     3.0000
   8 F= -.82509236E+03 E0= -.82508981E+03  d E =-.825092E+03  mag=     3.0000
   9 F= -.82573261E+03 E0= -.82573044E+03  d E =-.825733E+03  mag=     3.0000
  10 F= -.82571224E+03 E0= -.82571080E+03  d E =-.825712E+03  mag=     3.0000
  11 F= -.82582515E+03 E0= -.82582313E+03  d E =-.825825E+03  mag=     3.0000
  12 F= -.82571135E+03 E0= -.82570971E+03  d E =-.825711E+03  mag=     3.0000
  13 F= -.82585206E+03 E0= -.82585006E+03  d E =-.825852E+03  mag=     3.0000
  14 F= -.82571835E+03 E0= -.82571638E+03  d E =-.825718E+03  mag=     3.0000
  15 F= -.82586379E+03 E0= -.82586197E+03  d E =-.825864E+03  mag=     3.0000
  16 F= -.82584131E+03 E0= -.82584000E+03  d E =-.825841E+03  mag=     3.0000
  17 F= -.82586081E+03 E0= -.82585905E+03  d E =-.825861E+03  mag=     3.0000
  18 F= -.82587113E+03 E0= -.82586971E+03  d E =-.825871E+03  mag=     3.0000
  19 F= -.82587035E+03 E0= -.82586894E+03  d E =-.825870E+03  mag=     3.0000
  20 F= -.82585272E+03 E0= -.82585112E+03  d E =-.825853E+03  mag=     3.0000
  21 F= -.82586522E+03 E0= -.82586368E+03  d E =-.825865E+03  mag=     3.0000
  22 F= -.82585064E+03 E0= -.82584856E+03  d E =-.825851E+03  mag=     3.0000
  23 F= -.82586471E+03 E0= -.82586307E+03  d E =-.825865E+03  mag=     3.0000
  24 F= -.82580742E+03 E0= -.82580574E+03  d E =-.825807E+03  mag=     3.0000
  25 F= -.82589665E+03 E0= -.82589470E+03  d E =-.825897E+03  mag=     3.0000
  26 F= -.82584670E+03 E0= -.82584505E+03  d E =-.825847E+03  mag=     3.0000
  27 F= -.82591587E+03 E0= -.82591432E+03  d E =-.825916E+03  mag=     3.0000
  28 F= -.82586510E+03 E0= -.82586368E+03  d E =-.825865E+03  mag=     3.0000
  29 F= -.82591795E+03 E0= -.82591635E+03  d E =-.825918E+03  mag=     3.0000
  30 F= -.82589960E+03 E0= -.82589792E+03  d E =-.825900E+03  mag=     3.0000
  31 F= -.82591967E+03 E0= -.82591803E+03  d E =-.825920E+03  mag=     3.0000
  32 F= -.82588244E+03 E0= -.82588009E+03  d E =-.825882E+03  mag=     3.0000
  33 F= -.82592415E+03 E0= -.82592215E+03  d E =-.825924E+03  mag=     3.0000
  34 F= -.82587389E+03 E0= -.82587189E+03  d E =-.825874E+03  mag=     3.0000
  35 F= -.82592340E+03 E0= -.82592145E+03  d E =-.825923E+03  mag=     3.0000
  36 F= -.82589711E+03 E0= -.82589532E+03  d E =-.825897E+03  mag=     3.0000
  37 F= -.82593213E+03 E0= -.82593038E+03  d E =-.825932E+03  mag=     3.0000
  38 F= -.82590754E+03 E0= -.82590600E+03  d E =-.825908E+03  mag=     3.0000
  39 F= -.82593437E+03 E0= -.82593270E+03  d E =-.825934E+03  mag=     3.0000
  40 F= -.82590944E+03 E0= -.82590750E+03  d E =-.825909E+03  mag=     3.0000
  41 F= -.82593686E+03 E0= -.82593512E+03  d E =-.825937E+03  mag=     3.0000
  42 F= -.82590766E+03 E0= -.82590594E+03  d E =-.825908E+03  mag=     3.0000
  43 F= -.82593938E+03 E0= -.82593765E+03  d E =-.825939E+03  mag=     3.0000
  44 F= -.82592768E+03 E0= -.82592608E+03  d E =-.825928E+03  mag=     3.0000
  45 F= -.82586576E+03 E0= -.82586421E+03  d E =-.825866E+03  mag=     3.0000
  46 F= -.82593613E+03 E0= -.82593467E+03  d E =-.825936E+03  mag=     3.0000
   1 F= -.82593741E+03 E0= -.82593571E+03  d E =-.339925E-02  mag=     3.0000

       N       E                     dE             d eps       ncg     rms          rms(c)
DAV:   1    -0.825937571411E+03   -0.82594E+03   -0.50979E-03   488   0.861E-02    0.409E-01
DAV:   2    -0.825937333811E+03    0.23760E-03   -0.88918E-04   480   0.396E-02    0.272E-01
DAV:   3    -0.825937407651E+03   -0.73840E-04   -0.22422E-04   480   0.227E-02
   1 F= -.82593741E+03 E0= -.82593571E+03  d E =-.339925E-02  mag=     3.0000

  free  energy   TOTEN  =      -825.93740765 eV
  energy  without entropy=     -825.93400840  energy(sigma->0) =     -825.93570802
```

It has 1 electron more than the nominal charges would give. It started from PET-MAD's structure, with the bonds round one or two ions bent to hold the extra charge, slightly shaken. In 48 steps F fell by 2.70 eV, E0 ended at −825.9357 eV, and the largest force ended at 0.259 eV/Å. The cell's moment is 3.00 μB. The relaxation and the second sampling of k took 160 min of wall time on 16 CPU cores.

Its atoms are N 1 to 13, O 14 to 61, Al 62 to 81 and P 82 to 89. These are the relaxed atoms nearest to the defect, and any others that moved far or hold much spin, with the moments that VASP found in their spheres.

| Atom | From the defect (Å) | Offset x, y, z (Å) | Moved (Å) | Moment (μB) |
|---|---|---|---|---|
| N13 (the defect's) | 0.00 | 0.00 0.00 0.00 |  | 1.16 |
| P86 | 1.69 | 0.07 −0.71 1.53 | 0.51 | −0.03 |
| Al66 | 1.95 | −0.26 1.70 −0.93 | 0.60 | −0.01 |
| O45 | 2.39 | 0.63 0.51 2.24 | 1.22 | 0.12 |
| O20 | 2.58 | −1.33 −1.04 1.95 | 0.28 | 0.05 |
| O55 | 2.66 | 1.01 −1.86 1.61 | 0.96 | 0.04 |
| O36 | 2.70 | −1.40 1.05 −2.06 | 0.59 | 0.37 |
| O58 | 2.89 | 1.35 2.35 −1.01 | 0.26 | 0.02 |
| O26 | 3.01 | −1.13 2.79 0.10 | 0.37 | 0.07 |
| N1 | 3.15 | −2.68 −1.28 −1.03 | 0.20 | 0.00 |
| N8 | 3.21 | 3.07 0.65 0.68 | 0.32 | 0.00 |
| O47 | 3.39 | 0.94 0.28 −3.24 | 0.22 | 0.03 |
| N6 | 3.39 | −2.73 −2.00 −0.19 | 0.31 | 0.00 |
| Al64 | 3.73 | −2.43 −0.13 −2.82 | 0.25 | −0.01 |
| Al79 | 3.78 | −0.15 1.45 3.49 | 0.55 | 0.00 |
| N5 | 3.87 | −3.74 0.66 0.72 | 0.34 | 0.00 |
| O40 | 4.07 | 3.32 0.11 −2.35 | 0.30 | 0.01 |
| N12 | 4.48 | 4.03 −1.95 0.08 | 0.44 | 0.00 |
| Al71 | 4.60 | −2.55 3.82 −0.13 | 0.35 | 0.00 |
| N2 | 4.75 | −4.72 0.24 0.40 | 0.33 | 0.00 |
| O48 | 4.76 | 2.50 −3.83 1.33 | 0.45 | 0.02 |
| O28 | 5.03 | 1.00 1.28 4.76 | 0.51 | 0.02 |
| Al74 | 5.63 | 5.09 −0.22 −2.40 | 0.30 | 0.00 |
| N10 | 5.75 | −0.03 −4.88 3.05 | 0.33 | 0.00 |

VASP's levels round the last filled one were these, in eV.

```
 spin component 1
 k-point     1 :       0.2300   -0.2300   -0.4580
  band No.  band energies     occupation
    221       0.6479      1.00000
    222       0.6819      1.00000
    223       0.7435      1.00000
    224       0.8084      1.00000
    225       0.8407      1.00000
    226       0.8691      1.00000
    227       3.9581      0.00000
    228       5.4239      0.00000
    229       5.4566      0.00000
    230       5.6700      0.00000
    231       5.7687      0.00000
    232       6.0692      0.00000
 spin component 2
 k-point     1 :       0.2300   -0.2300   -0.4580
  band No.  band energies     occupation
    218       0.6997      1.00000
    219       0.7105      1.00000
    220       0.7890      1.00000
    221       0.8883      0.99996
    222       0.9011      0.99882
    223       0.9219      0.94125
    224       0.9661      0.05998
    225       2.2983      0.00000
    226       2.6003      0.00000
    227       3.9581      0.00000
    228       5.4288      0.00000
    229       5.4676      0.00000
```

The mean potential at the atoms differs from the perfect cell's so that +0.072 eV is added to each, and the perfect cell's highest filled level, 2.096 eV, is taken away. The shares are from VASP's projections on the atoms.

| Spin | Band | Level (eV) | Filling | Atoms spanned | Largest shares |
|---|---|---|---|---|---|
| up | 226 | −1.15 | 1.00 | 9.8 | O18 20%, O43 17%, O32 15% |
| up | 227 | 1.93 | 0.00 | 4.1 | P82 41%, O31 18%, O44 15% |
| down | 223 | −1.10 | 0.94 | 16.3 | O60 15%, O42 10%, O19 9% |
| down | 224 | −1.06 | 0.06 | 6.4 | O36 37%, O19 6%, O26 5% |
| down | 225 | 0.27 | 0.00 | 1.8 | N13 73%, O45 9%, O55 5% |
| down | 226 | 0.58 | 0.00 | 1.8 | N13 73%, O45 9%, O36 6% |
| down | 227 | 1.93 | 0.00 | 4.1 | P82 41%, O31 18%, O44 15% |

But the nominal charges don't describe this state. The lowest empty orbital is led by O36, where an electron's potential energy has changed by −1.6 eV, so that ion has been oxidised.

VASP's potentials at the atoms were these, in eV.

```
       1 -71.8169       2 -70.1293       3 -70.0397       4 -70.0355       5 -70.1621
       6 -71.6370       7 -71.4517       8 -69.8963       9 -70.4975      10 -70.4350
      11 -69.9068      12 -71.2875      13 -70.2031      14 -76.0108      15 -75.6138
      16 -76.4814      17 -77.0165      18 -75.8504      19 -76.1809      20 -76.9766
      21 -78.9205      22 -75.6101      23 -76.4942      24 -75.2742      25 -76.2050
      26 -75.4403      27 -75.9233      28 -75.5643      29 -75.6744      30 -75.1640
      31 -78.5678      32 -76.0788      33 -75.7666      34 -76.0570      35 -75.8834
      36 -76.1104      37 -76.1888      38 -75.9971      39 -76.0152      40 -76.1594
      41 -76.9480      42 -76.0715      43 -75.9111      44 -78.4491      45 -77.2146
      46 -75.8277      47 -76.7516      48 -75.0628      49 -76.1262      50 -75.3710
      51 -76.0215      52 -76.1877      53 -75.9692      54 -75.2420      55 -76.8032
      56 -76.1863      57 -75.9499      58 -76.1141      59 -75.9581      60 -74.7321
      61 -76.0563      62 -78.7464      63 -79.7752      64 -79.6506      65 -79.2484
      66 -79.2580      67 -79.1692      68 -78.8661      69 -80.0362      70 -79.3501
      71 -78.5997      72 -79.0285      73 -79.5516      74 -79.0511      75 -79.1111
      76 -79.1765      77 -78.9994      78 -79.0682      79 -79.1741      80 -79.8107
      81 -78.6557      82 -92.9152      83 -90.2296      84 -90.2491      85 -90.7779
      86 -91.1418      87 -90.3163      88 -90.2403      89 -90.7281
```

P82, 7.5 Å away, lies 4.3 V from the far atoms' median. So the alignment leaves out O21, O31, P82 and O44. O21, 7.6 Å away, lies 2.7 V from the far atoms' median. So the alignment leaves out Al69.

The point-charge model gives +6.218 eV for the images. Beyond 4.84 Å the 46 remaining far atoms' potentials differ from the model's by +0.371 V, with a scatter of 0.356 V. So E_corr = 6.218 − (+4)(0.371) = +4.732 eV.

E_defect − E_perfect = −825.9357 − (−810.6898) = −15.246 eV.

With the second sampling of k the same atoms gave this.

```
   1 F= -.82593835E+03 E0= -.82593793E+03  d E =-.832850E-03  mag=     3.0000
```

There the difference is −825.9379 − (−810.6849) = −15.253 eV. The error bar is √(0.007² + 1.423² + 0.008²), which is rounded to 1.43 eV.

Against the pure elements, with E_F = 0, E_f = −15.246 + (4.732) − (−8.919) + (+4)(1.509) = 4.44 ± 1.43 eV. It becomes 4.44 − (0.14) = 4.30 eV when fixed by the rival phases.

##### Charge +3

VASP printed this energy after each step of the relaxation, in eV, and then these last iterations.

```
   1 F= -.82091387E+03 E0= -.82090262E+03  d E =-.225047E-01
   1 F= -.82215446E+03 E0= -.82214641E+03  d E =-.822154E+03
   2 F= -.82230412E+03 E0= -.82230412E+03  d E =-.822304E+03
   3 F= -.82278787E+03 E0= -.82278787E+03  d E =-.822788E+03
   4 F= -.82245857E+03 E0= -.82245857E+03  d E =-.822459E+03
   5 F= -.82359033E+03 E0= -.82359033E+03  d E =-.823590E+03
   6 F= -.82235992E+03 E0= -.82235992E+03  d E =-.822360E+03
   7 F= -.82369849E+03 E0= -.82369849E+03  d E =-.823698E+03
   8 F= -.82313015E+03 E0= -.82313015E+03  d E =-.823130E+03
   9 F= -.82391323E+03 E0= -.82391323E+03  d E =-.823913E+03
  10 F= -.82367748E+03 E0= -.82367748E+03  d E =-.823677E+03
  11 F= -.82401645E+03 E0= -.82401645E+03  d E =-.824016E+03
  12 F= -.82393954E+03 E0= -.82393954E+03  d E =-.823940E+03
  13 F= -.82405140E+03 E0= -.82405140E+03  d E =-.824051E+03
  14 F= -.82406197E+03 E0= -.82406197E+03  d E =-.824062E+03
  15 F= -.82406682E+03 E0= -.82406682E+03  d E =-.824067E+03
  16 F= -.82407672E+03 E0= -.82407672E+03  d E =-.824077E+03
  17 F= -.82407653E+03 E0= -.82407653E+03  d E =-.824077E+03
  18 F= -.82409700E+03 E0= -.82409700E+03  d E =-.824097E+03
  19 F= -.82409398E+03 E0= -.82409398E+03  d E =-.824094E+03
  20 F= -.82411624E+03 E0= -.82411624E+03  d E =-.824116E+03
  21 F= -.82410913E+03 E0= -.82410913E+03  d E =-.824109E+03
  22 F= -.82413910E+03 E0= -.82413910E+03  d E =-.824139E+03
  23 F= -.82412176E+03 E0= -.82412176E+03  d E =-.824122E+03
  24 F= -.82415315E+03 E0= -.82415315E+03  d E =-.824153E+03
  25 F= -.82413300E+03 E0= -.82413300E+03  d E =-.824133E+03
  26 F= -.82416300E+03 E0= -.82416300E+03  d E =-.824163E+03
  27 F= -.82416340E+03 E0= -.82416340E+03  d E =-.824163E+03
  28 F= -.82416811E+03 E0= -.82416811E+03  d E =-.824168E+03
  29 F= -.82416750E+03 E0= -.82416750E+03  d E =-.824168E+03
  30 F= -.82417124E+03 E0= -.82417124E+03  d E =-.824171E+03
  31 F= -.82416944E+03 E0= -.82416944E+03  d E =-.824169E+03
  32 F= -.82417467E+03 E0= -.82417467E+03  d E =-.824175E+03
  33 F= -.82417322E+03 E0= -.82417322E+03  d E =-.824173E+03
  34 F= -.82417717E+03 E0= -.82417717E+03  d E =-.824177E+03
  35 F= -.82417602E+03 E0= -.82417602E+03  d E =-.824176E+03
  36 F= -.82418169E+03 E0= -.82418169E+03  d E =-.824182E+03
  37 F= -.82417938E+03 E0= -.82417938E+03  d E =-.824179E+03
  38 F= -.82418692E+03 E0= -.82418692E+03  d E =-.824187E+03
  39 F= -.82418505E+03 E0= -.82418505E+03  d E =-.824185E+03
  40 F= -.82419251E+03 E0= -.82419251E+03  d E =-.824193E+03
  41 F= -.82418876E+03 E0= -.82418876E+03  d E =-.824189E+03
  42 F= -.82419702E+03 E0= -.82419702E+03  d E =-.824197E+03
  43 F= -.82419095E+03 E0= -.82419095E+03  d E =-.824191E+03
  44 F= -.82420244E+03 E0= -.82420244E+03  d E =-.824202E+03
  45 F= -.82418203E+03 E0= -.82418203E+03  d E =-.824182E+03
  46 F= -.82420624E+03 E0= -.82420624E+03  d E =-.824206E+03
  47 F= -.82420407E+03 E0= -.82420407E+03  d E =-.824204E+03
  48 F= -.82420930E+03 E0= -.82420930E+03  d E =-.824209E+03
  49 F= -.82420414E+03 E0= -.82420414E+03  d E =-.824204E+03
  50 F= -.82421319E+03 E0= -.82421319E+03  d E =-.824213E+03
  51 F= -.82421005E+03 E0= -.82421005E+03  d E =-.824210E+03
  52 F= -.82421533E+03 E0= -.82421533E+03  d E =-.824215E+03
  53 F= -.82421155E+03 E0= -.82421155E+03  d E =-.824212E+03
  54 F= -.82421739E+03 E0= -.82421739E+03  d E =-.824217E+03
  55 F= -.82421550E+03 E0= -.82421550E+03  d E =-.824215E+03
  56 F= -.82421919E+03 E0= -.82421919E+03  d E =-.824219E+03
  57 F= -.82421790E+03 E0= -.82421790E+03  d E =-.824218E+03
   1 F= -.82422091E+03 E0= -.82422091E+03  d E =-.152951E-15

       N       E                     dE             d eps       ncg     rms          rms(c)
...
DAV:   3    -0.824236770518E+03    0.32042E-01   -0.11257E-01   488   0.904E-01    0.125E+00
DAV:   4    -0.824224126046E+03    0.12644E-01   -0.87146E-02   488   0.106E+00    0.445E-01
DAV:   5    -0.824222186436E+03    0.19396E-02   -0.22328E-02   496   0.435E-01    0.280E-01
DAV:   6    -0.824221685248E+03    0.50119E-03   -0.33440E-03   496   0.143E-01    0.182E-01
DAV:   7    -0.824221073965E+03    0.61128E-03   -0.13925E-03   496   0.965E-02    0.623E-02
DAV:   8    -0.824220911983E+03    0.16198E-03   -0.27999E-04   288   0.800E-02
   1 F= -.82422091E+03 E0= -.82422091E+03  d E =-.152951E-15

  free  energy   TOTEN  =      -824.22091198 eV
  energy  without entropy=     -824.22091198  energy(sigma->0) =     -824.22091198
```

It has 2 electrons more than the nominal charges would give. It started from PET-MAD's structure, slightly shaken. In 59 steps F fell by 3.31 eV, E0 ended at −824.2209 eV, and the largest force ended at 0.064 eV/Å. Its electrons are even in number, and this run had no unpaired spins. The relaxation and the second sampling of k took 52 min of wall time on 16 CPU cores.

Its atoms are N 1 to 13, O 14 to 61, Al 62 to 81 and P 82 to 89. These are the relaxed atoms nearest to the defect, and any others that moved far.

| Atom | From the defect (Å) | Offset x, y, z (Å) | Moved (Å) |
|---|---|---|---|
| N13 (the defect's) | 0.00 | 0.00 0.00 0.00 |  |
| P86 | 1.61 | −0.22 −0.91 1.31 | 0.43 |
| Al66 | 1.88 | −0.45 1.56 −0.95 | 0.43 |
| O45 | 1.95 | 0.44 0.41 1.86 | 1.07 |
| O36 | 2.60 | −1.47 0.73 −2.01 | 0.31 |
| O20 | 2.64 | −1.64 −1.14 1.73 | 0.26 |
| O55 | 2.73 | 0.64 −2.06 1.67 | 0.81 |
| O58 | 2.82 | 1.13 2.32 −1.15 | 0.25 |
| O26 | 3.06 | −1.30 2.77 −0.04 | 0.26 |
| N8 | 3.40 | 3.19 0.92 0.73 | 0.87 |
| N1 | 3.43 | −2.85 −1.51 −1.16 | 0.15 |
| Al79 | 3.45 | −0.35 1.34 3.15 | 0.42 |
| O47 | 3.60 | 0.79 0.15 −3.51 | 0.15 |
| N6 | 3.70 | −2.92 −2.24 −0.33 | 0.29 |
| N12 | 3.88 | 3.51 −1.65 −0.04 | 0.95 |
| N5 | 4.27 | −4.23 0.40 0.45 | 0.67 |
| N11 | 4.51 | 4.27 1.11 0.96 | 0.73 |
| N7 | 4.52 | 4.12 −1.60 −0.96 | 0.40 |
| O28 | 4.63 | 0.82 1.12 4.41 | 0.36 |
| N2 | 5.14 | −5.14 −0.09 0.04 | 0.67 |
| Al76 | 7.05 | 6.72 1.86 −1.07 | 0.63 |
| O31 | 7.24 | −6.71 −1.80 2.04 | 0.38 |
| P82 | 7.30 | 7.06 −0.93 1.60 | 0.68 |
| O21 | 7.47 | 7.32 0.52 1.37 | 0.35 |

These pairs are much closer than any of their kind in the perfect crystal: Al–N at 1.88 Å.

VASP's levels round the last filled one were these, in eV.

```
 k-point     1 :       0.2300   -0.2300   -0.4580
  band No.  band energies     occupation
    220       0.7798      2.00000
    221       0.8115      2.00000
    222       0.8600      2.00000
    223       0.9503      2.00000
    224       0.9738      2.00000
    225       1.1703      2.00000
    226       2.5450      0.00000
    227       4.1183      0.00000
    228       5.4511      0.00000
    229       5.5172      0.00000
    230       5.7434      0.00000
    231       5.9078      0.00000
```

The mean potential at the atoms differs from the perfect cell's so that +0.058 eV is added to each, and the perfect cell's highest filled level, 2.096 eV, is taken away. The shares are from VASP's projections on the atoms.

| Band | Level (eV) | Filling | Atoms spanned | Largest shares |
|---|---|---|---|---|
| 225 | −0.87 | 1.00 | 3.9 | N13 39%, O36 30%, O45 6% |
| 226 | 0.51 | 0.00 | 2.5 | N13 57%, O45 25%, O36 11% |
| 227 | 2.08 | 0.00 | 4.1 | P82 40%, O31 19%, O44 15% |

VASP's potentials at the atoms were these, in eV.

```
       1 -71.8222       2 -70.2410       3 -70.2585       4 -70.2627       5 -70.2322
       6 -71.6864       7 -71.2166       8 -70.0246       9 -70.3347      10 -70.3006
      11 -70.0265      12 -71.1087      13 -69.5595      14 -76.0279      15 -75.7450
      16 -76.3565      17 -77.0957      18 -75.9976      19 -75.8675      20 -76.9262
      21 -78.7306      22 -75.5372      23 -76.6711      24 -75.4014      25 -76.3440
      26 -75.0762      27 -75.7907      28 -75.8645      29 -75.7613      30 -75.2564
      31 -78.6100      32 -76.2397      33 -76.0019      34 -76.2609      35 -75.9158
      36 -74.8473      37 -76.2286      38 -75.9108      39 -75.7747      40 -76.1882
      41 -76.9657      42 -75.7767      43 -76.0353      44 -78.4217      45 -78.0741
      46 -75.8547      47 -76.5062      48 -74.9697      49 -76.0311      50 -75.6198
      51 -76.0577      52 -76.0230      53 -75.9703      54 -75.2625      55 -76.7330
      56 -75.9571      57 -76.0083      58 -75.7958      59 -75.8035      60 -74.8183
      61 -76.0390      62 -78.6533      63 -79.8893      64 -79.2778      65 -79.2931
      66 -78.4622      67 -79.1338      68 -78.6866      69 -80.0376      70 -79.5170
      71 -78.5187      72 -79.0660      73 -79.5239      74 -79.1894      75 -79.0942
      76 -79.3521      77 -79.0569      78 -79.2355      79 -79.5295      80 -79.6124
      81 -78.7790      82 -92.8770      83 -90.4079      84 -90.3478      85 -90.8618
      86 -91.0994      87 -90.1551      88 -90.0966      89 -90.6801
```

P82, 7.3 Å away, lies 4.0 V from the far atoms' median. So the alignment leaves out O21, O31, P82 and O44. O21, 7.5 Å away, lies 2.3 V from the far atoms' median. So the alignment leaves out Al69.

The point-charge model gives +3.498 eV for the images. Beyond 4.84 Å the 46 remaining far atoms' potentials differ from the model's by +0.294 V, with a scatter of 0.366 V. So E_corr = 3.498 − (+3)(0.294) = +2.615 eV.

E_defect − E_perfect = −824.2209 − (−810.6898) = −13.531 eV.

With the second sampling of k the same atoms gave this.

```
   1 F= -.82421747E+03 E0= -.82421747E+03  d E =-.197214E-31
```

There the difference is −824.2175 − (−810.6849) = −13.533 eV. The error bar is √(0.001² + 1.097² + 0.003²), which is rounded to 1.10 eV.

Against the pure elements, with E_F = 0, E_f = −13.531 + (2.615) − (−8.919) + (+3)(1.509) = 2.53 ± 1.10 eV. It becomes 2.53 − (0.14) = 2.39 eV when fixed by the rival phases.

##### Its transition levels

Of these states, that at +3 is lowest for every Fermi level in the gap.

#### The N-on-Al antisite, on site Al5

##### Charge +2

VASP printed this energy after each step of the relaxation, in eV, and then these last iterations.

```
   1 F= -.80063657E+03 E0= -.80062702E+03  d E =-.191086E-01
   1 F= -.80292005E+03 E0= -.80291029E+03  d E =-.802920E+03
   1 F= -.80465281E+03 E0= -.80464184E+03  d E =-.219352E-01
   1 F= -.80520728E+03 E0= -.80519638E+03  d E =-.217992E-01
   1 F= -.80591715E+03 E0= -.80590616E+03  d E =-.219723E-01
   1 F= -.80588923E+03 E0= -.80588180E+03  d E =-.148552E-01
   1 F= -.80640436E+03 E0= -.80639470E+03  d E =-.193117E-01
   1 F= -.80662491E+03 E0= -.80661722E+03  d E =-.153667E-01
   1 F= -.80561094E+03 E0= -.80560413E+03  d E =-.136114E-01
   1 F= -.80692370E+03 E0= -.80691818E+03  d E =-.110446E-01
   1 F= -.80695398E+03 E0= -.80694841E+03  d E =-.111516E-01
   1 F= -.80712218E+03 E0= -.80712193E+03  d E =-.493528E-03
   1 F= -.80698161E+03 E0= -.80698161E+03  d E =-.376177E-34
   1 F= -.80741103E+03 E0= -.80741103E+03  d E =-.528874E-12
   1 F= -.80746609E+03 E0= -.80746609E+03  d E =-.250359E-36
   1 F= -.80724368E+03 E0= -.80724368E+03  d E =-.791148E-13
   1 F= -.80767596E+03 E0= -.80767596E+03  d E =-.259019E-24
   1 F= -.80749182E+03 E0= -.80749182E+03  d E =-.189210E-13
   1 F= -.80785118E+03 E0= -.80785118E+03  d E =-.252409E-12
   1 F= -.80780119E+03 E0= -.80780119E+03  d E =-.439521E-11
   1 F= -.80793589E+03 E0= -.80793589E+03  d E =-.702609E-15
   1 F= -.80789342E+03 E0= -.80789342E+03  d E =-.559868E-39
   1 F= -.80797056E+03 E0= -.80797056E+03  d E =-.204204E-25
   1 F= -.80795226E+03 E0= -.80795226E+03  d E =-.486798E-38
   1 F= -.80798993E+03 E0= -.80798993E+03  d E =-.133180E-24
   1 F= -.80797636E+03 E0= -.80797636E+03  d E =-.418221E-24
   1 F= -.80800791E+03 E0= -.80800791E+03  d E =-.186436E-31
   1 F= -.80798546E+03 E0= -.80798546E+03  d E =-.156442E-16
   1 F= -.80801804E+03 E0= -.80801804E+03  d E =-.124661E-32
   1 F= -.80802080E+03 E0= -.80802080E+03  d E =-.959818E-22
   1 F= -.80802709E+03 E0= -.80802709E+03  d E =-.142701E-33
   1 F= -.80802601E+03 E0= -.80802601E+03  d E =-.304463E-27
   1 F= -.80803123E+03 E0= -.80803123E+03  d E =-.114073E-32
   1 F= -.80802914E+03 E0= -.80802914E+03  d E =-.441248E-35
   1 F= -.80803692E+03 E0= -.80803692E+03  d E =-.269616E-30
   1 F= -.80803302E+03 E0= -.80803302E+03  d E =-.290213E-34
   1 F= -.80804011E+03 E0= -.80804011E+03  d E =-.686895E-32
   1 F= -.80803641E+03 E0= -.80803641E+03  d E =-.118565E-34
   1 F= -.80804436E+03 E0= -.80804436E+03  d E =-.391793E-11
   1 F= -.80803823E+03 E0= -.80803823E+03  d E =-.203934E-35
   1 F= -.80804752E+03 E0= -.80804752E+03  d E =-.199467E-32
   1 F= -.80804194E+03 E0= -.80804194E+03  d E =-.567754E-11
   1 F= -.80804966E+03 E0= -.80804966E+03  d E =-.135074E-34

       N       E                     dE             d eps       ncg     rms          rms(c)
...
DAV:   2    -0.808105188523E+03    0.10235E+00   -0.40564E-01   496   0.174E+00    0.127E+00
DAV:   3    -0.808054957425E+03    0.50231E-01   -0.12798E-01   492   0.112E+00    0.564E-01
DAV:   4    -0.808050834051E+03    0.41234E-02   -0.68675E-02   520   0.694E-01    0.285E-01
DAV:   5    -0.808049933914E+03    0.90014E-03   -0.74424E-03   552   0.224E-01    0.173E-01
DAV:   6    -0.808049700856E+03    0.23306E-03   -0.19314E-03   496   0.108E-01    0.916E-02
DAV:   7    -0.808049658463E+03    0.42393E-04   -0.30170E-04   304   0.622E-02
   1 F= -.80804966E+03 E0= -.80804966E+03  d E =-.135074E-34

  free  energy   TOTEN  =      -808.04965846 eV
  energy  without entropy=     -808.04965846  energy(sigma->0) =     -808.04965846
```

At this charge every ion could keep its nominal one. It started from the perfect crystal's positions, slightly shaken. In 43 steps F fell by 7.41 eV, E0 ended at −808.0497 eV, and the largest force ended at 0.106 eV/Å. Its electrons are even in number, and this run had no unpaired spins. The relaxation and the second sampling of k took 174 min of wall time on 16 CPU cores.

Its atoms are N 1 to 13, O 14 to 61, Al 62 to 80 and P 81 to 88. These are the relaxed atoms nearest to the defect, and any others that moved far.

| Atom | From the defect (Å) | Offset x, y, z (Å) | Moved (Å) |
|---|---|---|---|
| N13 (the defect's) | 0.00 | 0.00 0.00 0.00 | 0.95 |
| O50 | 1.26 | −0.17 1.06 0.67 | 0.82 |
| O60 | 1.27 | −0.54 0.06 −1.15 | 0.77 |
| O34 | 2.79 | 2.65 0.73 −0.50 | 0.47 |
| Al74 | 2.81 | −1.14 −1.34 −2.19 | 0.23 |
| N7 | 2.89 | −1.41 −2.50 −0.33 | 0.27 |
| Al80 | 2.92 | −1.25 2.60 0.47 | 0.30 |
| N11 | 3.02 | −2.62 −0.54 1.41 | 0.41 |
| O21 | 3.13 | 1.68 −0.80 2.52 | 0.81 |
| P81 | 3.54 | 1.34 −2.23 2.40 | 0.61 |
| O38 | 3.58 | −2.87 2.06 0.58 | 0.02 |
| O35 | 3.65 | 2.25 2.69 1.01 | 0.46 |
| O40 | 3.68 | −2.85 −1.14 −2.04 | 0.10 |
| N12 | 3.70 | −1.68 −3.26 0.42 | 0.16 |
| O18 | 3.76 | −0.78 3.57 −0.87 | 0.43 |
| P83 | 3.77 | 3.16 2.04 −0.07 | 0.37 |
| N8 | 3.78 | −3.52 −0.99 0.94 | 0.41 |
| Al77 | 3.90 | 1.14 2.98 2.25 | 0.40 |
| O24 | 3.90 | −0.58 3.37 1.87 | 0.56 |
| Al69 | 4.11 | 1.08 0.14 3.96 | 0.37 |
| O32 | 4.22 | 0.92 3.15 −2.66 | 0.38 |
| O31 | 4.60 | 2.38 −3.24 2.24 | 1.04 |
| Al65 | 5.70 | −0.73 4.68 3.17 | 0.37 |

VASP's levels round the last filled one were these, in eV.

```
 k-point     1 :       0.2300   -0.2300   -0.4580
  band No.  band energies     occupation
    219       0.8906      2.00000
    220       1.1683      2.00000
    221       1.2513      2.00000
    222       1.8713      2.00000
    223       1.9309      2.00000
    224       2.3495      2.00000
    225       3.8168      0.00000
    226       3.9946      0.00000
    227       4.7703      0.00000
    228       5.1976      0.00000
    229       5.4445      0.00000
    230       5.6077      0.00000
```

The mean potential at the atoms differs from the perfect cell's so that +0.232 eV is added to each, and the perfect cell's highest filled level, 2.096 eV, is taken away. The shares are from VASP's projections on the atoms.

| Band | Level (eV) | Filling | Atoms spanned | Largest shares |
|---|---|---|---|---|
| 224 | 0.49 | 1.00 | 3.9 | P85 43%, O55 19%, O20 14% |
| 225 | 1.95 | 0.00 | 3.1 | N13 50%, O60 19%, O50 19% |
| 226 | 2.13 | 0.00 | 5.8 | P81 33%, O31 14%, O21 13% |
| 227 | 2.91 | 0.00 | 6 | P81 28%, O21 17%, O31 16% |

VASP's potentials at the atoms were these, in eV.

```
       1 -71.6216       2 -69.9649       3 -70.8308       4 -70.8028       5 -69.9759
       6 -71.4982       7 -72.1437       8 -70.4872       9 -70.6124      10 -70.6039
      11 -70.5002      12 -71.9875      13 -73.1495      14 -75.4963      15 -76.2919
      16 -76.4020      17 -77.2995      18 -76.5054      19 -76.1552      20 -75.6948
      21 -78.9971      22 -75.7813      23 -76.7698      24 -76.0571      25 -76.4318
      26 -75.0729      27 -76.2132      28 -76.3086      29 -75.6315      30 -75.9080
      31 -78.9404      32 -76.3398      33 -76.1187      34 -73.7862      35 -75.9585
      36 -74.1289      37 -76.6011      38 -76.3855      39 -75.9470      40 -76.6304
      41 -77.1420      42 -75.9475      43 -76.1306      44 -78.8723      45 -76.4140
      46 -76.1665      47 -76.6261      48 -75.2326      49 -76.1611      50 -78.6081
      51 -75.5936      52 -76.0734      53 -76.3805      54 -75.3243      55 -75.7021
      56 -76.2401      57 -76.1868      58 -75.8616      59 -75.9531      60 -78.5804
      61 -76.1628      62 -79.2349      63 -80.0161      64 -79.2977      65 -80.1180
      66 -78.5864      67 -79.6460      68 -78.9578      69 -80.1828      70 -79.9260
      71 -78.5615      72 -78.9947      73 -79.4946      74 -80.4458      75 -79.0204
      76 -79.1394      77 -79.3989      78 -79.7294      79 -79.6195      80 -79.7837
      81 -93.2150      82 -90.6172      83 -89.3393      84 -91.1032      85 -88.8011
      86 -90.4000      87 -90.4306      88 -90.9057
```

The point-charge model gives +1.554 eV for the images. Beyond 4.84 Å the 54 far atoms' potentials differ from the model's by +0.241 V, with a scatter of 0.274 V. So E_corr = 1.554 − (+2)(0.241) = +1.072 eV.

E_defect − E_perfect = −808.0497 − (−810.6898) = 2.640 eV.

With the second sampling of k the same atoms gave this.

```
   1 F= -.80804673E+03 E0= -.80804673E+03  d E =-.111999E-34
```

There the difference is −808.0467 − (−810.6849) = 2.638 eV. The error bar is √(0.002² + 0.549² + 0.005²), which is rounded to 0.55 eV.

Against the pure elements, with E_F = 0, E_f = 2.640 + (1.072) + (−6.668) − (−8.919) + (+2)(1.509) = 8.98 ± 0.55 eV. It becomes 8.98 + (−3.82) − (0.14) = 5.02 eV when fixed by the rival phases.

##### Charge +1

VASP printed this energy after each step of the relaxation, in eV, and then these last iterations.

```
   1 F= -.79847431E+03 E0= -.79846867E+03  d E =-.112834E-01  mag=    -0.0150
   1 F= -.80113996E+03 E0= -.80113986E+03  d E =-.801140E+03  mag=     0.9731
   2 F= -.80279779E+03 E0= -.80279779E+03  d E =-.802798E+03  mag=     0.9960
   3 F= -.80369000E+03 E0= -.80369000E+03  d E =-.803690E+03  mag=     1.0004
   4 F= -.80424945E+03 E0= -.80424945E+03  d E =-.804249E+03  mag=     0.9991
   5 F= -.80474295E+03 E0= -.80474295E+03  d E =-.804743E+03  mag=     0.9995
   6 F= -.80367317E+03 E0= -.80367317E+03  d E =-.803673E+03  mag=     1.0019
   7 F= -.80508265E+03 E0= -.80508265E+03  d E =-.805083E+03  mag=     0.9994
   8 F= -.80537548E+03 E0= -.80537548E+03  d E =-.805375E+03  mag=     0.9994
   9 F= -.80538635E+03 E0= -.80538635E+03  d E =-.805386E+03  mag=     1.0003
  10 F= -.80540214E+03 E0= -.80540214E+03  d E =-.805402E+03  mag=     1.0005
  11 F= -.80494970E+03 E0= -.80494970E+03  d E =-.804950E+03  mag=     0.9999
  12 F= -.80571313E+03 E0= -.80571313E+03  d E =-.805713E+03  mag=     0.9996
  13 F= -.80504148E+03 E0= -.80504148E+03  d E =-.805041E+03  mag=     1.0000
  14 F= -.80581919E+03 E0= -.80581919E+03  d E =-.805819E+03  mag=     0.9999
  15 F= -.80579509E+03 E0= -.80579509E+03  d E =-.805795E+03  mag=     1.0000
  16 F= -.80589037E+03 E0= -.80589037E+03  d E =-.805890E+03  mag=     1.0002
  17 F= -.80586138E+03 E0= -.80586138E+03  d E =-.805861E+03  mag=     0.9998
  18 F= -.80594162E+03 E0= -.80594162E+03  d E =-.805942E+03  mag=     1.0000
  19 F= -.80591617E+03 E0= -.80591617E+03  d E =-.805916E+03  mag=     1.0001
  20 F= -.80596198E+03 E0= -.80596198E+03  d E =-.805962E+03  mag=     1.0000
  21 F= -.80595028E+03 E0= -.80595028E+03  d E =-.805950E+03  mag=     0.9997
  22 F= -.80596987E+03 E0= -.80596987E+03  d E =-.805970E+03  mag=     1.0001
  23 F= -.80595649E+03 E0= -.80595649E+03  d E =-.805956E+03  mag=     1.0001
  24 F= -.80597683E+03 E0= -.80597683E+03  d E =-.805977E+03  mag=     1.0001
  25 F= -.80596449E+03 E0= -.80596449E+03  d E =-.805964E+03  mag=     1.0000
  26 F= -.80598185E+03 E0= -.80598185E+03  d E =-.805982E+03  mag=     0.9999
  27 F= -.80596998E+03 E0= -.80596998E+03  d E =-.805970E+03  mag=     1.0001
  28 F= -.80598507E+03 E0= -.80598507E+03  d E =-.805985E+03  mag=     1.0000
  29 F= -.80597995E+03 E0= -.80597995E+03  d E =-.805980E+03  mag=     0.9999
  30 F= -.80598727E+03 E0= -.80598727E+03  d E =-.805987E+03  mag=     1.0000
  31 F= -.80598192E+03 E0= -.80598192E+03  d E =-.805982E+03  mag=     1.0001
  32 F= -.80598900E+03 E0= -.80598900E+03  d E =-.805989E+03  mag=     1.0000
  33 F= -.80598584E+03 E0= -.80598584E+03  d E =-.805986E+03  mag=     1.0001
  34 F= -.80599062E+03 E0= -.80599062E+03  d E =-.805991E+03  mag=     0.9999
  35 F= -.80598461E+03 E0= -.80598461E+03  d E =-.805985E+03  mag=     0.9998
   1 F= -.80598461E+03 E0= -.80598461E+03  d E =-.165690E-26  mag=     1.0000

       N       E                     dE             d eps       ncg     rms          rms(c)
DAV:   1    -0.805984627848E+03   -0.80598E+03   -0.21579E-04   552   0.718E-02    0.176E-02
DAV:   2    -0.805984616456E+03    0.11392E-04   -0.10821E-04   528   0.286E-02    0.160E-02
DAV:   3    -0.805984616718E+03   -0.26220E-06   -0.13558E-05   528   0.130E-02    0.113E-02
DAV:   4    -0.805984613523E+03    0.31947E-05   -0.18298E-05   528   0.184E-02
   1 F= -.80598461E+03 E0= -.80598461E+03  d E =-.165690E-26  mag=     1.0000

  free  energy   TOTEN  =      -805.98461352 eV
  energy  without entropy=     -805.98461352  energy(sigma->0) =     -805.98461352
```

It has 1 electron more than the nominal charges would give. It started from the perfect crystal's positions, with the bonds round one or two ions bent to hold the extra charge, slightly shaken. In 37 steps F fell by 7.51 eV, E0 ended at −805.9846 eV, and the largest force ended at 0.179 eV/Å. The cell's moment is 1.00 μB. The relaxation and the second sampling of k took 55 min of wall time on 16 CPU cores.

Its atoms are N 1 to 13, O 14 to 61, Al 62 to 80 and P 81 to 88. These are the relaxed atoms nearest to the defect, and any others that moved far or hold much spin, with the moments that VASP found in their spheres.

| Atom | From the defect (Å) | Offset x, y, z (Å) | Moved (Å) | Moment (μB) |
|---|---|---|---|---|
| N13 (the defect's) | 0.00 | 0.00 0.00 0.00 | 0.92 | 0.01 |
| O50 | 1.26 | −0.19 1.08 0.64 | 0.74 | 0.00 |
| O60 | 1.27 | −0.59 0.00 −1.13 | 0.82 | 0.00 |
| O34 | 2.72 | 2.59 0.74 −0.43 | 0.38 | 0.00 |
| Al74 | 2.82 | −1.15 −1.45 −2.14 | 0.22 | 0.00 |
| Al80 | 2.94 | −1.31 2.58 0.51 | 0.23 | 0.00 |
| N7 | 2.96 | −1.41 −2.58 −0.29 | 0.29 | 0.00 |
| N11 | 3.03 | −2.58 −0.60 1.47 | 0.35 | 0.00 |
| O21 | 3.13 | 1.65 −0.90 2.50 | 0.75 | 0.07 |
| P81 | 3.35 | 1.25 −2.31 2.07 | 0.24 | 0.30 |
| O38 | 3.56 | −2.90 1.95 0.64 | 0.01 | 0.00 |
| O35 | 3.67 | 2.23 2.69 1.13 | 0.37 | 0.00 |
| O23 | 3.67 | 2.20 −1.15 −2.71 | 0.05 | 0.00 |
| O44 | 3.69 | −0.15 −2.62 2.58 | 0.10 | 0.07 |
| N8 | 3.80 | −3.49 −1.07 1.05 | 0.35 | 0.00 |
| Al77 | 3.83 | 1.06 2.86 2.32 | 0.35 | 0.00 |
| O24 | 3.88 | −0.65 3.30 1.94 | 0.52 | 0.00 |
| O31 | 4.78 | 2.24 −3.35 2.57 | 0.84 | 0.10 |

VASP's levels round the last filled one were these, in eV.

```
 spin component 1
 k-point     1 :       0.2300   -0.2300   -0.4580
  band No.  band energies     occupation
    220       1.0504      1.00000
    221       1.1103      1.00000
    222       1.4721      1.00000
    223       1.7942      1.00000
    224       1.8957      1.00000
    225       2.1281      1.00000
    226       3.8220      0.00000
    227       5.0016      0.00000
    228       5.2827      0.00000
    229       5.6261      0.00000
    230       5.8919      0.00000
    231       6.1693      0.00000
 spin component 2
 k-point     1 :       0.2300   -0.2300   -0.4580
  band No.  band energies     occupation
    219       0.7881      1.00000
    220       1.0531      1.00000
    221       1.1166      1.00000
    222       1.7926      1.00000
    223       1.8954      1.00000
    224       2.1282      1.00000
    225       3.8218      0.00000
    226       4.3193      0.00000
    227       5.0135      0.00000
    228       5.3035      0.00000
    229       5.6267      0.00000
    230       5.8925      0.00000
```

The mean potential at the atoms differs from the perfect cell's so that +0.185 eV is added to each, and the perfect cell's highest filled level, 2.096 eV, is taken away. The shares are from VASP's projections on the atoms.

| Spin | Band | Level (eV) | Filling | Atoms spanned | Largest shares |
|---|---|---|---|---|---|
| up | 225 | 0.22 | 1.00 | 4.1 | P85 41%, O55 19%, O20 15% |
| up | 226 | 1.91 | 0.00 | 2.7 | N13 54%, O60 20%, O50 20% |
| up | 227 | 3.09 | 0.00 | 2.4 | N12 49%, N7 42% |
| down | 224 | 0.22 | 1.00 | 4.1 | P85 41%, O55 19%, O20 15% |
| down | 225 | 1.91 | 0.00 | 2.8 | N13 53%, O60 20%, O50 19% |
| down | 226 | 2.41 | 0.00 | 3.7 | P81 47%, O31 15%, O21 11% |
| down | 227 | 3.10 | 0.00 | 2.4 | N12 49%, N7 42% |

VASP's potentials at the atoms were these, in eV.

```
       1 -71.5906       2 -70.0156       3 -70.8743       4 -70.8422       5 -70.0311
       6 -71.4569       7 -72.2719       8 -70.6855       9 -70.7719      10 -70.7632
      11 -70.7032      12 -72.1154      13 -73.1316      14 -75.6198      15 -76.4907
      16 -76.3244      17 -76.9839      18 -76.5584      19 -76.2800      20 -75.8844
      21 -76.8813      22 -75.9424      23 -76.7077      24 -75.9719      25 -76.4514
      26 -75.2978      27 -76.4520      28 -76.4613      29 -75.8216      30 -75.7999
      31 -76.8974      32 -76.3763      33 -76.1126      34 -73.8427      35 -76.0228
      36 -74.2599      37 -76.3124      38 -76.5695      39 -75.8636      40 -76.7953
      41 -77.2301      42 -76.1684      43 -76.2874      44 -76.8436      45 -76.6082
      46 -75.9487      47 -76.7226      48 -75.4314      49 -76.3328      50 -78.6389
      51 -75.6104      52 -75.9271      53 -76.2239      54 -75.3743      55 -75.8976
      56 -76.4519      57 -76.0336      58 -76.1165      59 -76.1654      60 -78.6507
      61 -76.3450      62 -79.4543      63 -79.6358      64 -79.2891      65 -79.6671
      66 -78.8036      67 -79.5086      68 -79.1362      69 -79.5549      70 -80.0121
      71 -78.7693      72 -78.9701      73 -79.5112      74 -80.6538      75 -79.1583
      76 -79.3196      77 -79.3499      78 -79.9156      79 -79.5854      80 -79.8562
      81 -90.5206      82 -90.7054      83 -89.4256      84 -90.9224      85 -89.0336
      86 -90.6062      87 -90.6583      88 -91.0638
```

The point-charge model gives +0.389 eV for the images. Beyond 4.84 Å the 54 far atoms' potentials differ from the model's by +0.176 V, with a scatter of 0.192 V. So E_corr = 0.389 − (+1)(0.176) = +0.212 eV.

E_defect − E_perfect = −805.9846 − (−810.6898) = 4.705 eV.

With the second sampling of k the same atoms gave this.

```
   1 F= -.80597951E+03 E0= -.80597951E+03  d E =-.238000E-12  mag=     1.0000
```

There the difference is −805.9795 − (−810.6849) = 4.705 eV. The error bar is √(0.000² + 0.192² + 0.012²), which is rounded to 0.19 eV.

Against the pure elements, with E_F = 0, E_f = 4.705 + (0.212) + (−6.668) − (−8.919) + (+1)(1.509) = 8.68 ± 0.19 eV. It becomes 8.68 + (−3.82) − (0.14) = 4.71 eV when fixed by the rival phases.

##### Charge 0

VASP printed this energy after each step of the relaxation, in eV, and then these last iterations.

```
   1 F= -.80212142E+03 E0= -.80212142E+03  d E =-.480021E-30
   1 F= -.80131141E+03 E0= -.80131141E+03  d E =-.801311E+03
   2 F= -.80238806E+03 E0= -.80238806E+03  d E =-.802388E+03
   3 F= -.80220356E+03 E0= -.80220356E+03  d E =-.802204E+03
   4 F= -.80249772E+03 E0= -.80249772E+03  d E =-.802498E+03
   5 F= -.80243861E+03 E0= -.80243861E+03  d E =-.802439E+03
   6 F= -.80253463E+03 E0= -.80253463E+03  d E =-.802535E+03
   7 F= -.80250399E+03 E0= -.80250399E+03  d E =-.802504E+03
   8 F= -.80254626E+03 E0= -.80254626E+03  d E =-.802546E+03
   9 F= -.80253784E+03 E0= -.80253784E+03  d E =-.802538E+03
  10 F= -.80254902E+03 E0= -.80254902E+03  d E =-.802549E+03
  11 F= -.80254047E+03 E0= -.80254047E+03  d E =-.802540E+03
  12 F= -.80255506E+03 E0= -.80255506E+03  d E =-.802555E+03
  13 F= -.80254274E+03 E0= -.80254274E+03  d E =-.802543E+03
  14 F= -.80255989E+03 E0= -.80255989E+03  d E =-.802560E+03
  15 F= -.80255174E+03 E0= -.80255174E+03  d E =-.802552E+03
  16 F= -.80256252E+03 E0= -.80256252E+03  d E =-.802563E+03
  17 F= -.80255618E+03 E0= -.80255618E+03  d E =-.802556E+03
  18 F= -.80256359E+03 E0= -.80256359E+03  d E =-.802564E+03
  19 F= -.80255981E+03 E0= -.80255981E+03  d E =-.802560E+03
  20 F= -.80256447E+03 E0= -.80256447E+03  d E =-.802564E+03
  21 F= -.80256049E+03 E0= -.80256049E+03  d E =-.802560E+03
   1 F= -.80256041E+03 E0= -.80256041E+03  d E =-.197718E-34

       N       E                     dE             d eps       ncg     rms          rms(c)
DAV:   1    -0.802560433505E+03   -0.80256E+03   -0.43575E-04   336   0.830E-02    0.291E-02
DAV:   2    -0.802560408291E+03    0.25215E-04   -0.12743E-04   264   0.385E-02    0.201E-02
DAV:   3    -0.802560410651E+03   -0.23599E-05   -0.12846E-04   264   0.330E-02    0.978E-03
DAV:   4    -0.802560412325E+03   -0.16740E-05   -0.19825E-05   264   0.157E-02
   1 F= -.80256041E+03 E0= -.80256041E+03  d E =-.197718E-34

  free  energy   TOTEN  =      -802.56041232 eV
  energy  without entropy=     -802.56041232  energy(sigma->0) =     -802.56041232
```

It has 2 electrons more than the nominal charges would give. It started from PET-MAD's structure, slightly shaken. In 23 steps F fell by 0.44 eV, E0 ended at −802.5604 eV, and the largest force ended at 0.190 eV/Å. Its electrons are even in number, and this run had no unpaired spins. The relaxation and the second sampling of k took 7 min of wall time on 16 CPU cores.

Its atoms are N 1 to 13, O 14 to 61, Al 62 to 80 and P 81 to 88. These are the relaxed atoms nearest to the defect, and any others that moved far.

| Atom | From the defect (Å) | Offset x, y, z (Å) | Moved (Å) |
|---|---|---|---|
| N13 (the defect's) | 0.00 | 0.00 0.00 0.00 | 0.86 |
| O50 | 1.27 | −0.24 1.08 0.62 | 0.65 |
| O60 | 1.28 | −0.67 −0.08 −1.09 | 0.86 |
| O34 | 2.66 | 2.52 0.72 −0.41 | 0.36 |
| Al74 | 2.84 | −1.18 −1.55 −2.08 | 0.19 |
| Al80 | 2.96 | −1.42 2.54 0.53 | 0.15 |
| N7 | 3.03 | −1.42 −2.66 −0.25 | 0.34 |
| N11 | 3.09 | −2.59 −0.67 1.53 | 0.30 |
| O21 | 3.09 | 1.59 −1.03 2.44 | 0.70 |
| P81 | 3.40 | 1.23 −2.52 1.93 | 0.10 |
| O38 | 3.56 | −2.97 1.84 0.67 | 0.03 |
| O35 | 3.60 | 2.14 2.65 1.18 | 0.33 |
| P83 | 3.65 | 3.05 2.01 0.08 | 0.21 |
| O23 | 3.65 | 2.16 −1.24 −2.66 | 0.06 |
| O24 | 3.88 | −0.77 3.24 1.97 | 0.43 |
| O31 | 4.97 | 2.05 −3.40 2.99 | 0.59 |

VASP's levels round the last filled one were these, in eV.

```
 k-point     1 :       0.2300   -0.2300   -0.4580
  band No.  band energies     occupation
    220       1.0256      2.00000
    221       1.4062      2.00000
    222       1.7209      2.00000
    223       1.8451      2.00000
    224       1.9174      2.00000
    225       3.0100      2.00000
    226       3.8363      0.00000
    227       5.0589      0.00000
    228       5.3252      0.00000
    229       5.5783      0.00000
    230       5.8552      0.00000
    231       6.1033      0.00000
```

The mean potential at the atoms differs from the perfect cell's so that +0.166 eV is added to each, and the perfect cell's highest filled level, 2.096 eV, is taken away. The shares are from VASP's projections on the atoms.

| Band | Level (eV) | Filling | Atoms spanned | Largest shares |
|---|---|---|---|---|
| 225 | 1.08 | 1.00 | 3.6 | P81 45%, O31 20%, O44 12% |
| 226 | 1.91 | 0.00 | 2.7 | N13 55%, O60 20%, O50 19% |
| 227 | 3.13 | 0.00 | 2.4 | N12 50%, N7 41% |

E_defect − E_perfect = −802.5604 − (−810.6898) = 8.129 eV.

With the second sampling of k the same atoms gave this.

```
   1 F= -.80255110E+03 E0= -.80255110E+03  d E =-.346499E-40
```

There the difference is −802.5511 − (−810.6849) = 8.134 eV. The error bar is √(0.004² + 0.010²), which is rounded to 0.01 eV.

Against the pure elements, with E_F = 0, E_f = 8.129 + (−6.668) − (−8.919) = 10.38 ± 0.01 eV. It becomes 10.38 + (−3.82) − (0.14) = 6.42 eV when fixed by the rival phases.

##### Its transition levels

Its lowest states cross where E_F = (10.38 − (8.68))/1 = 1.70 eV, from +1 to 0.

#### The N-on-O antisite, on site O8

##### Charge +1

VASP printed this energy after each step of the relaxation, in eV, and then these last iterations.

```
   1 F= -.81039971E+03 E0= -.81038871E+03  d E =-.219976E-01
   1 F= -.81180151E+03 E0= -.81179892E+03  d E =-.811802E+03
   2 F= -.81282285E+03 E0= -.81282285E+03  d E =-.812823E+03
   3 F= -.81109517E+03 E0= -.81109517E+03  d E =-.811095E+03
   1 F= -.81263828E+03 E0= -.81263828E+03  d E =-.951008E-25
   1 F= -.81061153E+03 E0= -.81061153E+03  d E =-.166156E-38
   1 F= -.81287078E+03 E0= -.81287078E+03  d E =-.359394E-36
   1 F= -.81252688E+03 E0= -.81252688E+03  d E =-.798206E-38
   1 F= -.81291563E+03 E0= -.81291563E+03  d E =-.130942E-28
   1 F= -.81283542E+03 E0= -.81283542E+03  d E =-.751538E-19
   1 F= -.81290491E+03 E0= -.81290491E+03  d E =-.651381E-30
   1 F= -.81295549E+03 E0= -.81295549E+03  d E =-.471226E-23
   1 F= -.81294341E+03 E0= -.81294341E+03  d E =-.847342E-11
   1 F= -.81293150E+03 E0= -.81293150E+03  d E =-.496800E-17
   1 F= -.81290853E+03 E0= -.81290853E+03  d E =-.543932E-21
   1 F= -.81310900E+03 E0= -.81310900E+03  d E =-.378818E-26
   1 F= -.81301540E+03 E0= -.81301540E+03  d E =-.365224E-26
   1 F= -.81315252E+03 E0= -.81315252E+03  d E =-.219052E-38
   1 F= -.81311991E+03 E0= -.81311991E+03  d E =-.105080E-21
   1 F= -.81316027E+03 E0= -.81316027E+03  d E =-.136423E-27
   1 F= -.81315610E+03 E0= -.81315610E+03  d E =-.199885E-29
   1 F= -.81316434E+03 E0= -.81316434E+03  d E =-.351765E-30
   1 F= -.81315865E+03 E0= -.81315865E+03  d E =-.718821E-30
   1 F= -.81316664E+03 E0= -.81316664E+03  d E =-.708768E-31
   1 F= -.81316044E+03 E0= -.81316044E+03  d E =-.160410E-31
   1 F= -.81316856E+03 E0= -.81316856E+03  d E =-.501920E-31
   1 F= -.81316114E+03 E0= -.81316114E+03  d E =-.115953E-30
   1 F= -.81316991E+03 E0= -.81316991E+03  d E =-.613243E-32

       N       E                     dE             d eps       ncg     rms          rms(c)
...
DAV:   4    -0.813171704110E+03    0.88076E-02   -0.11790E-01   496   0.103E+00    0.286E-01
DAV:   5    -0.813171486060E+03    0.21805E-03   -0.15994E-02   496   0.345E-01    0.219E-01
DAV:   6    -0.813170534437E+03    0.95162E-03   -0.47508E-03   496   0.162E-01    0.101E-01
DAV:   7    -0.813170140980E+03    0.39346E-03   -0.66817E-04   352   0.103E-01    0.538E-02
DAV:   8    -0.813169850719E+03    0.29026E-03   -0.15685E-03   472   0.215E-01    0.308E-02
DAV:   9    -0.813169913465E+03   -0.62747E-04   -0.91202E-04   424   0.684E-02
   1 F= -.81316991E+03 E0= -.81316991E+03  d E =-.613243E-32

  free  energy   TOTEN  =      -813.16991347 eV
  energy  without entropy=     -813.16991347  energy(sigma->0) =     -813.16991347
```

It started from the perfect crystal's positions, slightly shaken. In 28 steps F fell by 2.77 eV, E0 ended at −813.1699 eV, and the largest force ended at 0.046 eV/Å. Its electrons are even in number, and this run had no unpaired spins. The relaxation and the second sampling of k took 60 min of wall time on 16 CPU cores.

Its atoms are N 1 to 13, O 14 to 60, Al 61 to 80 and P 81 to 88. These are the relaxed atoms nearest to the defect, and any others that moved far.

| Atom | From the defect (Å) | Offset x, y, z (Å) | Moved (Å) |
|---|---|---|---|
| N13 (the defect's) | 0.00 | 0.00 0.00 0.00 | 0.10 |
| P85 | 1.53 | −0.21 −1.47 0.39 | 0.61 |
| Al78 | 1.93 | −0.19 0.76 1.76 | 0.20 |
| Al65 | 2.00 | −0.47 0.95 −1.70 | 0.08 |
| O20 | 2.64 | −1.57 −2.06 0.50 | 0.10 |
| O54 | 2.66 | 0.82 −2.33 0.98 | 0.30 |
| O29 | 2.87 | −0.59 2.39 1.48 | 0.11 |
| O57 | 2.91 | 1.13 1.55 −2.19 | 0.07 |
| O41 | 2.92 | −1.69 −0.10 2.38 | 0.06 |
| O26 | 2.97 | −1.24 2.43 −1.17 | 0.06 |
| N8 | 3.05 | 2.91 −0.45 −0.81 | 0.12 |
| O36 | 3.10 | −1.36 0.02 −2.79 | 0.05 |
| O28 | 3.21 | 0.98 0.41 3.03 | 0.05 |
| N5 | 3.55 | −3.51 0.13 −0.49 | 0.02 |

VASP's levels round the last filled one were these, in eV.

```
 k-point     1 :       0.2300   -0.2300   -0.4580
  band No.  band energies     occupation
    218       0.8219      2.00000
    219       0.9131      2.00000
    220       0.9986      2.00000
    221       1.0381      2.00000
    222       1.1081      2.00000
    223       2.2688      2.00000
    224       4.4682      0.00000
    225       5.5145      0.00000
    226       5.5357      0.00000
    227       5.7797      0.00000
    228       5.8469      0.00000
    229       6.0170      0.00000
```

The mean potential at the atoms differs from the perfect cell's so that +0.029 eV is added to each, and the perfect cell's highest filled level, 2.096 eV, is taken away. The shares are from VASP's projections on the atoms.

| Band | Level (eV) | Filling | Atoms spanned | Largest shares |
|---|---|---|---|---|
| 223 | 0.20 | 1.00 | 3.9 | P81 42%, O31 20%, O44 14% |
| 224 | 2.40 | 0.00 | 4.2 | P85 40%, N13 18%, O54 17% |

VASP's potentials at the atoms were these, in eV.

```
       1 -71.6410       2 -70.3522       3 -70.5549       4 -70.5492       5 -70.3863
       6 -71.5301       7 -71.6865       8 -70.3028       9 -70.5829      10 -70.5795
      11 -70.3291      12 -71.6018      13 -68.8756      14 -76.1772      15 -75.9632
      16 -76.3265      17 -76.9284      18 -76.0704      19 -76.1514      20 -77.9908
      21 -76.4824      22 -75.9443      23 -76.5344      24 -75.3218      25 -76.1542
      26 -75.4359      27 -76.1600      28 -76.0559      29 -75.9160      30 -75.4525
      31 -75.7768      32 -76.2146      33 -76.0339      34 -75.8990      35 -75.9376
      36 -74.4658      37 -76.0434      38 -76.1103      39 -75.8246      40 -76.3849
      41 -76.9582      42 -76.2547      43 -76.0744      44 -75.6741      45 -75.7054
      46 -76.5916      47 -75.4710      48 -76.5002      49 -75.2978      50 -76.1372
      51 -75.8191      52 -75.5682      53 -75.3569      54 -78.1314      55 -76.3647
      56 -76.0727      57 -75.9816      58 -75.9780      59 -74.3096      60 -76.1722
      61 -79.2012      62 -79.3250      63 -79.3499      64 -79.1253      65 -78.9167
      66 -79.1349      67 -79.2048      68 -79.6282      69 -79.5776      70 -78.9728
      71 -79.0650      72 -79.8439      73 -79.3863      74 -79.3878      75 -78.7645
      76 -79.2324      77 -79.0184      78 -79.8772      79 -79.5440      80 -78.8127
      81 -88.8750      82 -90.4193      83 -90.3699      84 -90.7634      85 -91.9838
      86 -90.6135      87 -90.3719      88 -90.8467
```

The point-charge model gives +0.389 eV for the images. Beyond 4.84 Å the 52 far atoms' potentials differ from the model's by +0.049 V, with a scatter of 0.075 V. So E_corr = 0.389 − (+1)(0.049) = +0.340 eV.

E_defect − E_perfect = −813.1699 − (−810.6898) = −2.480 eV.

With the second sampling of k the same atoms gave this.

```
   1 F= -.81316714E+03 E0= -.81316714E+03  d E =-.125420E-38
```

There the difference is −813.1671 − (−810.6849) = −2.482 eV. The error bar is √(0.002² + 0.075² + 0.002²), which is rounded to 0.08 eV.

Against the pure elements, with E_F = 0, E_f = −2.480 + (0.340) − (−8.919) + (−5.676) + (+1)(1.509) = 2.61 ± 0.08 eV. It becomes 2.61 − (0.14) + (−2.95) = −0.49 eV when fixed by the rival phases.

##### Charge 0

VASP printed this energy after each step of the relaxation, in eV, and then these last iterations.

```
   1 F= -.80775395E+03 E0= -.80775058E+03  d E =-.675235E-02  mag=     0.9999
   1 F= -.80974639E+03 E0= -.80974639E+03  d E =-.809746E+03  mag=     1.0000
   2 F= -.80970888E+03 E0= -.80970888E+03  d E =-.809709E+03  mag=     1.0000
   3 F= -.81020857E+03 E0= -.81020857E+03  d E =-.810209E+03  mag=     1.0000
   4 F= -.80966935E+03 E0= -.80966935E+03  d E =-.809669E+03  mag=     1.0000
   5 F= -.81031769E+03 E0= -.81031769E+03  d E =-.810318E+03  mag=     1.0000
   6 F= -.81019376E+03 E0= -.81019376E+03  d E =-.810194E+03  mag=     1.0000
   7 F= -.81032235E+03 E0= -.81032235E+03  d E =-.810322E+03  mag=     1.0000
   8 F= -.81031716E+03 E0= -.81031716E+03  d E =-.810317E+03  mag=     1.0000
   9 F= -.81033880E+03 E0= -.81033880E+03  d E =-.810339E+03  mag=     1.0000
  10 F= -.81032945E+03 E0= -.81032945E+03  d E =-.810329E+03  mag=     1.0000
  11 F= -.81036259E+03 E0= -.81036259E+03  d E =-.810363E+03  mag=     1.0000
  12 F= -.81034243E+03 E0= -.81034243E+03  d E =-.810342E+03  mag=     1.0000
  13 F= -.81039677E+03 E0= -.81039677E+03  d E =-.810397E+03  mag=     1.0000
  14 F= -.81036348E+03 E0= -.81036348E+03  d E =-.810363E+03  mag=     1.0000
  15 F= -.81040333E+03 E0= -.81040333E+03  d E =-.810403E+03  mag=     1.0000
  16 F= -.81039954E+03 E0= -.81039954E+03  d E =-.810400E+03  mag=     1.0000
  17 F= -.81040555E+03 E0= -.81040555E+03  d E =-.810406E+03  mag=     1.0000
  18 F= -.81039879E+03 E0= -.81039879E+03  d E =-.810399E+03  mag=     1.0000
  19 F= -.81040771E+03 E0= -.81040771E+03  d E =-.810408E+03  mag=     1.0000
  20 F= -.81039993E+03 E0= -.81039993E+03  d E =-.810400E+03  mag=     1.0000
  21 F= -.81040928E+03 E0= -.81040928E+03  d E =-.810409E+03  mag=     1.0000
  22 F= -.81040083E+03 E0= -.81040083E+03  d E =-.810401E+03  mag=     1.0000
  23 F= -.81041065E+03 E0= -.81041065E+03  d E =-.810411E+03  mag=     1.0000
  24 F= -.81040520E+03 E0= -.81040520E+03  d E =-.810405E+03  mag=     1.0000
   1 F= -.81040517E+03 E0= -.81040517E+03  d E =-.600938E-30  mag=     1.0000

       N       E                     dE             d eps       ncg     rms          rms(c)
DAV:   1    -0.810405253044E+03   -0.81041E+03   -0.13878E-03   840   0.138E-01    0.564E-02
DAV:   2    -0.810405176171E+03    0.76873E-04   -0.31012E-04   488   0.692E-02    0.334E-02
DAV:   3    -0.810405199400E+03   -0.23229E-04   -0.76822E-04   736   0.738E-02    0.307E-02
DAV:   4    -0.810405171529E+03    0.27872E-04   -0.11438E-04   472   0.413E-02
   1 F= -.81040517E+03 E0= -.81040517E+03  d E =-.600938E-30  mag=     1.0000

  free  energy   TOTEN  =      -810.40517153 eV
  energy  without entropy=     -810.40517153  energy(sigma->0) =     -810.40517153
```

It started from PET-MAD's structure, slightly shaken. In 26 steps F fell by 2.65 eV, E0 ended at −810.4052 eV, and the largest force ended at 0.230 eV/Å. The cell's moment is 1.00 μB. The relaxation and the second sampling of k took 35 min of wall time on 16 CPU cores.

Its atoms are N 1 to 13, O 14 to 60, Al 61 to 80 and P 81 to 88. These are the relaxed atoms nearest to the defect, and any others that moved far or hold much spin, with the moments that VASP found in their spheres.

| Atom | From the defect (Å) | Offset x, y, z (Å) | Moved (Å) | Moment (μB) |
|---|---|---|---|---|
| N13 (the defect's) | 0.00 | 0.00 0.00 0.00 | 0.08 | 0.10 |
| P85 | 1.60 | −0.11 −1.59 0.12 | 0.26 | 0.28 |
| Al78 | 1.85 | −0.19 0.68 1.71 | 0.05 | 0.01 |
| Al65 | 1.91 | −0.43 0.93 −1.61 | 0.03 | 0.00 |
| O20 | 2.59 | −1.52 −2.03 0.55 | 0.09 | 0.07 |
| O54 | 2.62 | 0.85 −2.19 1.17 | 0.16 | 0.09 |
| O29 | 2.87 | −0.57 2.36 1.54 | 0.04 | 0.01 |
| O57 | 2.93 | 1.14 1.61 −2.16 | 0.07 | 0.00 |
| O26 | 2.95 | −1.22 2.44 −1.13 | 0.04 | 0.00 |
| O41 | 2.98 | −1.71 −0.09 2.44 | 0.02 | 0.00 |
| N8 | 3.10 | 2.98 −0.38 −0.78 | 0.10 | 0.00 |
| O36 | 3.11 | −1.35 0.12 −2.79 | 0.03 | 0.00 |
| O28 | 3.23 | 0.98 0.44 3.05 | 0.03 | 0.00 |
| N5 | 3.55 | −3.52 0.16 −0.46 | 0.01 | 0.00 |

These pairs are much closer than any of their kind in the perfect crystal: N–Al at 1.85 Å.

VASP's levels round the last filled one were these, in eV.

```
 spin component 1
 k-point     1 :       0.2300   -0.2300   -0.4580
  band No.  band energies     occupation
    219       0.9885      1.00000
    220       1.0157      1.00000
    221       1.1265      1.00000
    222       1.4826      1.00000
    223       2.1020      1.00000
    224       2.1606      1.00000
    225       5.4805      0.00000
    226       5.5482      0.00000
    227       5.8038      0.00000
    228       5.8611      0.00000
    229       6.3094      0.00000
    230       6.3505      0.00000
 spin component 2
 k-point     1 :       0.2300   -0.2300   -0.4580
  band No.  band energies     occupation
    218       0.9187      1.00000
    219       0.9915      1.00000
    220       1.0312      1.00000
    221       1.1384      1.00000
    222       1.5828      1.00000
    223       2.1021      1.00000
    224       4.6798      0.00000
    225       5.4839      0.00000
    226       5.5488      0.00000
    227       5.8169      0.00000
    228       5.8624      0.00000
    229       6.3106      0.00000
```

The mean potential at the atoms differs from the perfect cell's so that +0.005 eV is added to each, and the perfect cell's highest filled level, 2.096 eV, is taken away. The shares are from VASP's projections on the atoms.

| Spin | Band | Level (eV) | Filling | Atoms spanned | Largest shares |
|---|---|---|---|---|---|
| up | 224 | 0.07 | 1.00 | 4.6 | P85 35%, N13 21%, O54 18% |
| up | 225 | 3.39 | 0.00 | 2.4 | N6 47%, N1 45% |
| down | 223 | 0.01 | 1.00 | 4 | P81 42%, O31 20%, O44 15% |
| down | 224 | 2.59 | 0.00 | 3.7 | P85 46%, N13 16%, O54 15% |

E_defect − E_perfect = −810.4052 − (−810.6898) = 0.285 eV.

With the second sampling of k the same atoms gave this.

```
   1 F= -.81040090E+03 E0= -.81040090E+03  d E =-.254901E-17  mag=     0.9999
```

There the difference is −810.4009 − (−810.6849) = 0.284 eV. The error bar is √(0.001² + 0.011²), which is rounded to 0.01 eV.

Against the pure elements, with E_F = 0, E_f = 0.285 − (−8.919) + (−5.676) = 3.53 ± 0.01 eV. It becomes 3.53 − (0.14) + (−2.95) = 0.43 eV when fixed by the rival phases.

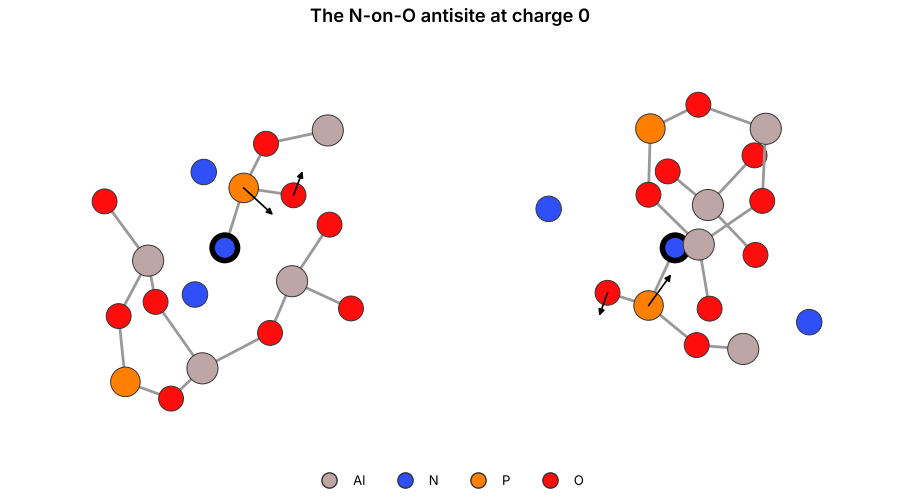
The relaxed atoms within 3.9 Å of the N-on-O antisite at charge 0, in two views. The defect's own atom has a thick black ring. An arrow starts at an atom's new place and shows the move that brought it there, 4 times enlarged, where that is over 0.1 Å.

##### Charge −1

VASP printed this energy after each step of the relaxation, in eV, and then these last iterations.

```
   1 F= -.80584034E+03 E0= -.80584034E+03  d E =-.541912E-23
   1 F= -.80434969E+03 E0= -.80434969E+03  d E =-.804350E+03
   2 F= -.80627401E+03 E0= -.80627401E+03  d E =-.806274E+03
   3 F= -.80621780E+03 E0= -.80621780E+03  d E =-.806218E+03
   4 F= -.80642367E+03 E0= -.80642367E+03  d E =-.806424E+03
   5 F= -.80637485E+03 E0= -.80637485E+03  d E =-.806375E+03
   6 F= -.80651303E+03 E0= -.80651303E+03  d E =-.806513E+03
   7 F= -.80646329E+03 E0= -.80646329E+03  d E =-.806463E+03
   8 F= -.80654045E+03 E0= -.80654045E+03  d E =-.806540E+03
   9 F= -.80651987E+03 E0= -.80651987E+03  d E =-.806520E+03
  10 F= -.80654077E+03 E0= -.80654077E+03  d E =-.806541E+03
  11 F= -.80654248E+03 E0= -.80654248E+03  d E =-.806542E+03
  12 F= -.80654404E+03 E0= -.80654404E+03  d E =-.806544E+03
  13 F= -.80654619E+03 E0= -.80654619E+03  d E =-.806546E+03
  14 F= -.80654776E+03 E0= -.80654776E+03  d E =-.806548E+03
  15 F= -.80654923E+03 E0= -.80654923E+03  d E =-.806549E+03
  16 F= -.80655050E+03 E0= -.80655050E+03  d E =-.806551E+03
  17 F= -.80655123E+03 E0= -.80655123E+03  d E =-.806551E+03
  18 F= -.80655208E+03 E0= -.80655208E+03  d E =-.806552E+03
  19 F= -.80655250E+03 E0= -.80655250E+03  d E =-.806552E+03
  20 F= -.80655300E+03 E0= -.80655300E+03  d E =-.806553E+03
  21 F= -.80655252E+03 E0= -.80655252E+03  d E =-.806553E+03
   1 F= -.80655347E+03 E0= -.80655347E+03  d E =-.313319E-28

       N       E                     dE             d eps       ncg     rms          rms(c)
DAV:   1    -0.806628994722E+03   -0.80663E+03   -0.29706E+00   472   0.472E+00    0.136E+00
DAV:   2    -0.806582745777E+03    0.46249E-01   -0.18312E-01   472   0.114E+00    0.837E-01
DAV:   3    -0.806555660695E+03    0.27085E-01   -0.53185E-02   516   0.813E-01    0.330E-01
DAV:   4    -0.806553893166E+03    0.17675E-02   -0.35981E-02   500   0.554E-01    0.182E-01
DAV:   5    -0.806553633195E+03    0.25997E-03   -0.49282E-03   496   0.206E-01    0.113E-01
DAV:   6    -0.806553471552E+03    0.16164E-03   -0.11475E-03   464   0.834E-02
   1 F= -.80655347E+03 E0= -.80655347E+03  d E =-.313319E-28

  free  energy   TOTEN  =      -806.55347155 eV
  energy  without entropy=     -806.55347155  energy(sigma->0) =     -806.55347155
```

It started from the perfect crystal's positions, slightly shaken. In 23 steps F fell by 0.71 eV, E0 ended at −806.5535 eV, and the largest force ended at 0.088 eV/Å. Its electrons are even in number, and this run had no unpaired spins. The relaxation and the second sampling of k took 15 min of wall time on 16 CPU cores.

Its atoms are N 1 to 13, O 14 to 60, Al 61 to 80 and P 81 to 88. These are the relaxed atoms nearest to the defect, and any others that moved far.

| Atom | From the defect (Å) | Offset x, y, z (Å) | Moved (Å) |
|---|---|---|---|
| N13 (the defect's) | 0.00 | 0.00 0.00 0.00 | 0.10 |
| P85 | 1.67 | −0.04 −1.67 −0.03 | 0.06 |
| Al78 | 1.81 | −0.19 0.63 1.69 | 0.07 |
| Al65 | 1.86 | −0.42 0.94 −1.55 | 0.06 |
| O20 | 2.55 | −1.48 −1.99 0.60 | 0.08 |
| O54 | 2.57 | 0.86 −2.06 1.29 | 0.13 |
| O29 | 2.89 | −0.57 2.34 1.59 | 0.04 |
| O57 | 2.95 | 1.13 1.67 −2.15 | 0.11 |
| O26 | 2.96 | −1.23 2.46 −1.08 | 0.02 |
| O41 | 3.03 | −1.71 −0.05 2.50 | 0.03 |
| O36 | 3.11 | −1.36 0.21 −2.79 | 0.10 |
| N8 | 3.14 | 3.04 −0.27 −0.73 | 0.10 |
| O28 | 3.27 | 0.99 0.49 3.07 | 0.03 |
| N5 | 3.57 | −3.54 0.20 −0.41 | 0.04 |

These pairs are much closer than any of their kind in the perfect crystal: N–Al at 1.81 Å and Al–N at 1.86 Å.

VASP's levels round the last filled one were these, in eV.

```
 k-point     1 :       0.2300   -0.2300   -0.4580
  band No.  band energies     occupation
    219       1.1422      2.00000
    220       1.2143      2.00000
    221       1.3977      2.00000
    222       1.9020      2.00000
    223       2.6258      2.00000
    224       3.4768      2.00000
    225       5.4680      0.00000
    226       5.5268      0.00000
    227       5.7996      0.00000
    228       5.8520      0.00000
    229       6.1923      0.00000
    230       6.2039      0.00000
```

The mean potential at the atoms differs from the perfect cell's so that −0.004 eV is added to each, and the perfect cell's highest filled level, 2.096 eV, is taken away. The shares are from VASP's projections on the atoms.

| Band | Level (eV) | Filling | Atoms spanned | Largest shares |
|---|---|---|---|---|
| 223 | 0.53 | 1.00 | 2.4 | N13 59%, O20 22%, O54 9% |
| 224 | 1.38 | 1.00 | 3.8 | P85 44%, N13 17%, O54 15% |
| 225 | 3.37 | 0.00 | 2.5 | N6 46%, N1 44% |

VASP's potentials at the atoms were these, in eV.

```
       1 -71.6998       2 -70.6015       3 -70.8801       4 -70.8748       5 -70.6316
       6 -71.6249       7 -71.6443       8 -70.4062       9 -70.8531      10 -70.8412
      11 -70.4517      12 -71.5553      13 -66.0027      14 -76.4147      15 -75.9466
      16 -76.5647      17 -76.9855      18 -76.4684      19 -76.2782      20 -74.9083
      21 -76.8473      22 -75.8051      23 -76.6561      24 -75.6386      25 -76.5147
      26 -75.1622      27 -76.2505      28 -75.7429      29 -75.4808      30 -75.4357
      31 -76.1108      32 -76.5783      33 -75.9228      34 -76.2357      35 -76.1964
      36 -74.1743      37 -76.2935      38 -76.3312      39 -76.1009      40 -76.3811
      41 -76.7261      42 -76.3240      43 -76.3441      44 -76.0758      45 -75.9710
      46 -76.5616      47 -75.3928      48 -76.3275      49 -75.6563      50 -76.4246
      51 -76.0436      52 -75.8701      53 -75.3026      54 -75.0086      55 -76.4677
      56 -75.9740      57 -75.7939      58 -76.0348      59 -74.5678      60 -76.0868
      61 -79.2614      62 -79.4137      63 -79.5160      64 -79.3036      65 -78.1323
      66 -79.4117      67 -79.0489      68 -79.9044      69 -79.6396      70 -79.0131
      71 -79.4260      72 -79.1572      73 -79.4520      74 -78.9334      75 -79.1585
      76 -79.1980      77 -79.3798      78 -78.8683      79 -79.7195      80 -79.2330
      81 -89.2925      82 -90.8047      83 -90.6814      84 -90.9840      85 -87.7221
      86 -90.6816      87 -90.4581      88 -90.7952
```

The point-charge model gives +0.389 eV for the images. Beyond 4.84 Å the 52 far atoms' potentials differ from the model's by −0.018 V, with a scatter of 0.041 V. So E_corr = 0.389 − (−1)(−0.018) = +0.371 eV.

E_defect − E_perfect = −806.5535 − (−810.6898) = 4.136 eV.

With the second sampling of k the same atoms gave this.

```
   1 F= -.80654605E+03 E0= -.80654605E+03  d E =-.101150E-31
```

There the difference is −806.5461 − (−810.6849) = 4.139 eV. The error bar is √(0.003² + 0.041² + 0.002²), which is rounded to 0.04 eV.

Against the pure elements, with E_F = 0, E_f = 4.136 + (0.371) − (−8.919) + (−5.676) + (−1)(1.509) = 6.24 ± 0.04 eV. It becomes 6.24 − (0.14) + (−2.95) = 3.14 eV when fixed by the rival phases.

##### Its transition levels

Its lowest states cross where E_F = (3.53 − (2.61))/1 = 0.92 eV, from +1 to 0 and E_F = (6.24 − (3.53))/1 = 2.71 eV, from 0 to −1.

#### The P vacancy, on site P1

##### Charge +3

VASP printed this energy after each step of the relaxation, in eV, and then these last iterations.

```
   1 F= -.79250135E+03 E0= -.79249028E+03  d E =-.221489E-01
   1 F= -.79427651E+03 E0= -.79426785E+03  d E =-.794277E+03
   1 F= -.79551012E+03 E0= -.79550629E+03  d E =-.765446E-02
   1 F= -.79665321E+03 E0= -.79665321E+03  d E =-.123407E-06
   1 F= -.79743095E+03 E0= -.79743095E+03  d E =-.184833E-20
   1 F= -.79789115E+03 E0= -.79789115E+03  d E =-.102734E-22
   1 F= -.79820401E+03 E0= -.79820401E+03  d E =-.293618E-35
   1 F= -.79835245E+03 E0= -.79835245E+03  d E =-.515976E-14
   1 F= -.79688259E+03 E0= -.79688259E+03  d E =-.919824E-20
   1 F= -.79877653E+03 E0= -.79877653E+03  d E =-.103573E-32
   1 F= -.79886254E+03 E0= -.79886254E+03  d E =-.786514E-36
   1 F= -.79848874E+03 E0= -.79848874E+03  d E =-.688006E-18
   1 F= -.79916700E+03 E0= -.79916700E+03  d E =-.225938E-29
   1 F= -.79889874E+03 E0= -.79889874E+03  d E =-.505450E-22
   1 F= -.79944565E+03 E0= -.79944565E+03  d E =-.732102E-26
   1 F= -.79957021E+03 E0= -.79957021E+03  d E =-.103646E-11
   1 F= -.79955163E+03 E0= -.79955163E+03  d E =-.361434E-33
   1 F= -.79972829E+03 E0= -.79972829E+03  d E =-.888945E-30
   1 F= -.79965274E+03 E0= -.79965274E+03  d E =-.425796E-38
   1 F= -.79983613E+03 E0= -.79983613E+03  d E =-.324988E-16
   1 F= -.79991072E+03 E0= -.79991072E+03  d E =-.587690E-30
   1 F= -.79988751E+03 E0= -.79988751E+03  d E =-.979136E-31
   1 F= -.79994675E+03 E0= -.79994675E+03  d E =-.721739E-33
   1 F= -.79996896E+03 E0= -.79996896E+03  d E =-.887001E-16
   1 F= -.79997350E+03 E0= -.79997350E+03  d E =-.826175E-13
   1 F= -.79998509E+03 E0= -.79998509E+03  d E =-.447393E-22
   1 F= -.79998480E+03 E0= -.79998480E+03  d E =-.142101E-13
   1 F= -.79999046E+03 E0= -.79999046E+03  d E =-.326863E-27
   1 F= -.79998263E+03 E0= -.79998263E+03  d E =-.170576E-35
   1 F= -.79998625E+03 E0= -.79998625E+03  d E =-.839189E-11
   1 F= -.79995511E+03 E0= -.79995511E+03  d E =-.104213E-21
   1 F= -.79999960E+03 E0= -.79999960E+03  d E =-.277785E-32
   1 F= -.79999690E+03 E0= -.79999690E+03  d E =-.308196E-37
   1 F= -.80000610E+03 E0= -.80000610E+03  d E =-.158671E-17
   1 F= -.80000141E+03 E0= -.80000141E+03  d E =-.160167E-26
   1 F= -.80001065E+03 E0= -.80001065E+03  d E =-.100032E-30
   1 F= -.80000443E+03 E0= -.80000443E+03  d E =-.236346E-13
   1 F= -.80001413E+03 E0= -.80001413E+03  d E =-.859747E-39

       N       E                     dE             d eps       ncg     rms          rms(c)
...
DAV:   4    -0.800015776997E+03    0.10691E-01   -0.11991E-01   496   0.108E+00    0.313E-01
DAV:   5    -0.800015861508E+03   -0.84511E-04   -0.17135E-02   488   0.359E-01    0.248E-01
DAV:   6    -0.800014954872E+03    0.90664E-03   -0.44754E-03   496   0.161E-01    0.113E-01
DAV:   7    -0.800014469368E+03    0.48550E-03   -0.99217E-04   440   0.997E-02    0.554E-02
DAV:   8    -0.800014165884E+03    0.30348E-03   -0.62338E-04   344   0.138E-01    0.241E-02
DAV:   9    -0.800014128713E+03    0.37172E-04   -0.75264E-04   376   0.840E-02
   1 F= -.80001413E+03 E0= -.80001413E+03  d E =-.859747E-39

  free  energy   TOTEN  =      -800.01412871 eV
  energy  without entropy=     -800.01412871  energy(sigma->0) =     -800.01412871
```

At this charge every ion could keep its nominal one. It started from the perfect crystal's positions, slightly shaken. In 38 steps F fell by 7.51 eV, E0 ended at −800.0141 eV, and the largest force ended at 0.078 eV/Å. Its electrons are even in number, and this run had no unpaired spins. The relaxation and the second sampling of k took 104 min of wall time on 16 CPU cores.

Its atoms are N 1 to 12, O 13 to 60, Al 61 to 80 and P 81 to 87. These are the relaxed atoms nearest to the defect, and any others that moved far.

| Atom | From the defect (Å) | Offset x, y, z (Å) | Moved (Å) |
|---|---|---|---|
| O19 | 0.44 | −0.18 0.00 0.40 | 1.28 |
| O54 | 1.61 | 0.56 −0.46 1.44 | 0.48 |
| O44 | 1.68 | 0.07 1.67 0.17 | 0.18 |
| Al78 | 2.96 | −0.13 2.33 1.81 | 0.08 |
| Al65 | 2.97 | −0.29 2.56 −1.48 | 0.20 |
| Al74 | 2.99 | 2.26 −1.36 1.42 | 0.25 |
| Al72 | 3.34 | −2.48 −0.07 2.24 | 0.29 |
| N6 | 3.34 | −2.77 −1.25 −1.38 | 0.32 |
| O35 | 3.38 | −1.22 1.75 −2.62 | 0.17 |
| O40 | 3.41 | −1.68 1.59 2.51 | 0.12 |
| N1 | 3.44 | −2.68 −0.42 −2.11 | 0.11 |
| O47 | 3.45 | 2.41 −2.46 0.08 | 0.16 |
| O29 | 3.48 | −2.86 −1.49 1.30 | 0.65 |
| N8 | 3.59 | 3.19 1.55 −0.55 | 0.22 |
| N5 | 4.13 | −3.77 1.61 −0.49 | 0.48 |
| O13 | 4.58 | 0.62 −4.31 −1.41 | 0.31 |
| N2 | 4.96 | −4.75 1.19 −0.81 | 0.47 |
| Al75 | 6.62 | −3.27 −5.31 −2.20 | 0.82 |
| O30 | 6.65 | −6.52 −0.61 1.15 | 0.38 |
| Al68 | 6.71 | −2.87 −5.72 2.03 | 0.44 |
| O20 | 7.21 | −2.56 −6.72 0.52 | 0.50 |
| P81 | 7.34 | 7.30 0.34 0.78 | 0.83 |

These pairs are much closer than any of their kind in the perfect crystal: O–O at 1.36 Å and O–O at 1.70 Å.

O19 has moved to within 0.44 Å of the emptied site, so the defect has ended as O on the P site. Its own old place is the empty one.

VASP's levels round the last filled one were these, in eV.

```
 k-point     1 :       0.2300   -0.2300   -0.4580
  band No.  band energies     occupation
    215       0.6270      2.00000
    216       0.6860      2.00000
    217       0.7274      2.00000
    218       1.0309      2.00000
    219       1.0794      2.00000
    220       1.4994      2.00000
    221       3.5551      0.00000
    222       4.2553      0.00000
    223       4.8444      0.00000
    224       5.3040      0.00000
    225       5.5403      0.00000
    226       5.5666      0.00000
```

The mean potential at the atoms differs from the perfect cell's so that +0.331 eV is added to each, and the perfect cell's highest filled level, 2.096 eV, is taken away. The shares are from VASP's projections on the atoms.

| Band | Level (eV) | Filling | Atoms spanned | Largest shares |
|---|---|---|---|---|
| 220 | −0.27 | 1.00 | 2.7 | O19 48%, O54 35%, O44 9% |
| 221 | 1.79 | 0.00 | 2.7 | O19 50%, O44 32%, O54 14% |
| 222 | 2.49 | 0.00 | 4.5 | P81 37%, O30 19%, O20 16% |
| 223 | 3.08 | 0.00 | 4.8 | P81 36%, O30 18%, O20 16% |

But the nominal charges don't describe this state. The lowest empty orbital is led by O19, where an electron's potential energy has changed by −2.9 eV, so that ion has been oxidised.

VASP's potentials at the atoms were these, in eV.

```
       1 -72.0145       2 -70.6056       3 -70.5263       4 -70.5189       5 -70.6281
       6 -71.9541       7 -71.6674       8 -70.1218       9 -70.6098      10 -70.6030
      11 -70.1471      12 -71.5319      13 -76.2928      14 -75.8428      15 -76.5723
      16 -77.0461      17 -76.3507      18 -76.2780      19 -79.1411      20 -79.0647
      21 -75.8242      22 -76.8153      23 -75.6191      24 -76.7815      25 -75.3364
      26 -76.0444      27 -75.9545      28 -75.6618      29 -75.5693      30 -78.8595
      31 -76.6690      32 -76.4891      33 -76.5024      34 -76.1288      35 -74.3338
      36 -76.6739      37 -76.0918      38 -76.1025      39 -76.5440      40 -77.7064
      41 -76.0665      42 -76.3076      43 -78.8960      44 -77.0213      45 -76.4968
      46 -76.7916      47 -75.4629      48 -76.3237      49 -75.8910      50 -76.3817
      51 -76.2304      52 -76.4887      53 -75.6868      54 -77.7425      55 -76.2278
      56 -76.2272      57 -75.8558      58 -75.8356      59 -74.9474      60 -76.3804
      61 -78.9590      62 -80.1175      63 -79.3974      64 -79.6599      65 -78.7882
      66 -79.5387      67 -78.9724      68 -80.3960      69 -79.6192      70 -78.7866
      71 -79.6167      72 -80.1197      73 -79.3476      74 -79.7102      75 -79.4783
      76 -79.2436      77 -79.6372      78 -79.6003      79 -79.6645      80 -79.0929
      81 -93.2248      82 -90.8106      83 -90.6015      84 -91.0528      85 -90.4572
      86 -90.2507      87 -91.0941
```

P81, 7.3 Å away, lies 4.1 V from the far atoms' median. So the alignment leaves out O20, O30, P81 and O43. O43, 5.9 Å away, lies 2.9 V from the far atoms' median. So the alignment leaves out Al62. O20, 7.2 Å away, lies 2.3 V from the far atoms' median. So the alignment leaves out Al68.

The point-charge model gives +3.498 eV for the images. Beyond 4.84 Å the 43 remaining far atoms' potentials differ from the model's by +0.536 V, with a scatter of 0.376 V. So E_corr = 3.498 − (+3)(0.536) = +1.891 eV.

E_defect − E_perfect = −800.0141 − (−810.6898) = 10.676 eV.

With the second sampling of k the same atoms gave this.

```
   1 F= -.80001396E+03 E0= -.80001396E+03  d E =-.216854E-11
```

There the difference is −800.0140 − (−810.6849) = 10.671 eV. The error bar is √(0.005² + 1.127² + 0.003²), which is rounded to 1.13 eV.

Against the pure elements, with E_F = 0, E_f = 10.676 + (1.891) + (−8.894) + (+3)(1.509) = 8.20 ± 1.13 eV. It becomes 8.20 + (−1.27) = 6.93 eV when fixed by the rival phases.

##### Charge +2

VASP printed this energy after each step of the relaxation, in eV, and then these last iterations.

```
   1 F= -.79389930E+03 E0= -.79389879E+03  d E =-.100390E-02  mag=     3.0000
   1 F= -.79518818E+03 E0= -.79518712E+03  d E =-.795188E+03  mag=     3.0000
   2 F= -.79530264E+03 E0= -.79529864E+03  d E =-.795303E+03  mag=     2.5942
   3 F= -.79617262E+03 E0= -.79616914E+03  d E =-.796173E+03  mag=     2.6753
   4 F= -.79710771E+03 E0= -.79710619E+03  d E =-.797108E+03  mag=     2.8952
   5 F= -.79580754E+03 E0= -.79580739E+03  d E =-.795808E+03  mag=     3.0000
   6 F= -.79742728E+03 E0= -.79742721E+03  d E =-.797427E+03  mag=     2.9967
   7 F= -.79788501E+03 E0= -.79788501E+03  d E =-.797885E+03  mag=     3.0000
   8 F= -.79807119E+03 E0= -.79807119E+03  d E =-.798071E+03  mag=     3.0000
   9 F= -.79815105E+03 E0= -.79815105E+03  d E =-.798151E+03  mag=     3.0000
  10 F= -.79826506E+03 E0= -.79826506E+03  d E =-.798265E+03  mag=     3.0000
  11 F= -.79825661E+03 E0= -.79825661E+03  d E =-.798257E+03  mag=     3.0000
  12 F= -.79835855E+03 E0= -.79835855E+03  d E =-.798359E+03  mag=     3.0000
  13 F= -.79833628E+03 E0= -.79833628E+03  d E =-.798336E+03  mag=     3.0000
  14 F= -.79841356E+03 E0= -.79841356E+03  d E =-.798414E+03  mag=     3.0000
  15 F= -.79846007E+03 E0= -.79846007E+03  d E =-.798460E+03  mag=     3.0000
  16 F= -.79845520E+03 E0= -.79845520E+03  d E =-.798455E+03  mag=     3.0000
  17 F= -.79847704E+03 E0= -.79847704E+03  d E =-.798477E+03  mag=     3.0000
  18 F= -.79847295E+03 E0= -.79847295E+03  d E =-.798473E+03  mag=     3.0000
  19 F= -.79848985E+03 E0= -.79848985E+03  d E =-.798490E+03  mag=     3.0000
  20 F= -.79847980E+03 E0= -.79847980E+03  d E =-.798480E+03  mag=     3.0000
  21 F= -.79850026E+03 E0= -.79850026E+03  d E =-.798500E+03  mag=     3.0000
  22 F= -.79847601E+03 E0= -.79847601E+03  d E =-.798476E+03  mag=     3.0000
  23 F= -.79851535E+03 E0= -.79851535E+03  d E =-.798515E+03  mag=     3.0000
  24 F= -.79852803E+03 E0= -.79852803E+03  d E =-.798528E+03  mag=     3.0000
  25 F= -.79853092E+03 E0= -.79853092E+03  d E =-.798531E+03  mag=     3.0000
  26 F= -.79854348E+03 E0= -.79854348E+03  d E =-.798543E+03  mag=     3.0000
  27 F= -.79855650E+03 E0= -.79855650E+03  d E =-.798556E+03  mag=     3.0000
  28 F= -.79857228E+03 E0= -.79857228E+03  d E =-.798572E+03  mag=     3.0000
  29 F= -.79858228E+03 E0= -.79858228E+03  d E =-.798582E+03  mag=     3.0000
  30 F= -.79859519E+03 E0= -.79859519E+03  d E =-.798595E+03  mag=     3.0000
  31 F= -.79861314E+03 E0= -.79861314E+03  d E =-.798613E+03  mag=     3.0000
  32 F= -.79861320E+03 E0= -.79861320E+03  d E =-.798613E+03  mag=     3.0000
  33 F= -.79861611E+03 E0= -.79861611E+03  d E =-.798616E+03  mag=     3.0000
  34 F= -.79862558E+03 E0= -.79862558E+03  d E =-.798626E+03  mag=     3.0000
  35 F= -.79863032E+03 E0= -.79863032E+03  d E =-.798630E+03  mag=     3.0000
  36 F= -.79865547E+03 E0= -.79865547E+03  d E =-.798655E+03  mag=     3.0000
  37 F= -.79865662E+03 E0= -.79865662E+03  d E =-.798657E+03  mag=     3.0000
  38 F= -.79867010E+03 E0= -.79867010E+03  d E =-.798670E+03  mag=     3.0000
  39 F= -.79865512E+03 E0= -.79865512E+03  d E =-.798655E+03  mag=     3.0000
  40 F= -.79866378E+03 E0= -.79866378E+03  d E =-.798664E+03  mag=     3.0000
  41 F= -.79864512E+03 E0= -.79864512E+03  d E =-.798645E+03  mag=     3.0000
  42 F= -.79869784E+03 E0= -.79869784E+03  d E =-.798698E+03  mag=     3.0000
  43 F= -.79867041E+03 E0= -.79867041E+03  d E =-.798670E+03  mag=     3.0000
  44 F= -.79871625E+03 E0= -.79871625E+03  d E =-.798716E+03  mag=     3.0000
  45 F= -.79872933E+03 E0= -.79872933E+03  d E =-.798729E+03  mag=     3.0000
  46 F= -.79872874E+03 E0= -.79872874E+03  d E =-.798729E+03  mag=     3.0000
  47 F= -.79874405E+03 E0= -.79874405E+03  d E =-.798744E+03  mag=     3.0000
  48 F= -.79875950E+03 E0= -.79875950E+03  d E =-.798760E+03  mag=     3.0000
  49 F= -.79878049E+03 E0= -.79878049E+03  d E =-.798780E+03  mag=     3.0000
  50 F= -.79880162E+03 E0= -.79880162E+03  d E =-.798802E+03  mag=     3.0000
  51 F= -.79881551E+03 E0= -.79881551E+03  d E =-.798816E+03  mag=     3.0000
  52 F= -.79882560E+03 E0= -.79882560E+03  d E =-.798826E+03  mag=     3.0000
  53 F= -.79886917E+03 E0= -.79886917E+03  d E =-.798869E+03  mag=     3.0000
  54 F= -.79888645E+03 E0= -.79888645E+03  d E =-.798886E+03  mag=     3.0000
  55 F= -.79891781E+03 E0= -.79891781E+03  d E =-.798918E+03  mag=     3.0000
  56 F= -.79889740E+03 E0= -.79889740E+03  d E =-.798897E+03  mag=     3.0000
  57 F= -.79894543E+03 E0= -.79894543E+03  d E =-.798945E+03  mag=     3.0000
  58 F= -.79894827E+03 E0= -.79894827E+03  d E =-.798948E+03  mag=     3.0000
  59 F= -.79894990E+03 E0= -.79894990E+03  d E =-.798950E+03  mag=     3.0000
   1 F= -.79895013E+03 E0= -.79895013E+03  d E =-.348106E-11  mag=     3.0000

       N       E                     dE             d eps       ncg     rms          rms(c)
DAV:   1    -0.798950126409E+03   -0.79895E+03   -0.37241E-05   484   0.130E-02    0.705E-03
DAV:   2    -0.798950124797E+03    0.16116E-05   -0.91402E-06   484   0.621E-03    0.776E-03
DAV:   3    -0.798950126220E+03   -0.14224E-05   -0.21548E-06   472   0.265E-03
   1 F= -.79895013E+03 E0= -.79895013E+03  d E =-.348106E-11  mag=     3.0000

  free  energy   TOTEN  =      -798.95012622 eV
  energy  without entropy=     -798.95012622  energy(sigma->0) =     -798.95012622
```

It has 1 electron more than the nominal charges would give. It started from the perfect crystal's positions, slightly shaken. In 61 steps F fell by 5.05 eV, E0 ended at −798.9501 eV, and the largest force ended at 0.516 eV/Å. The relaxation hadn't ended, with about 0.11 eV still to gain, so the energy is an upper bound. The cell's moment is 3.00 μB. The relaxation and the second sampling of k took 241 min of wall time on 16 CPU cores.

Its atoms are N 1 to 12, O 13 to 60, Al 61 to 80 and P 81 to 87. These are the relaxed atoms nearest to the defect, and any others that moved far or hold much spin, with the moments that VASP found in their spheres.

| Atom | From the defect (Å) | Offset x, y, z (Å) | Moved (Å) | Moment (μB) |
|---|---|---|---|---|
| O54 | 1.45 | 0.62 −0.36 1.26 | 0.34 | 0.65 |
| O44 | 1.92 | −0.05 1.92 0.08 | 0.15 | 0.29 |
| N6 | 1.95 | −1.95 −0.02 −0.05 | 1.95 | 0.00 |
| O19 | 2.12 | −0.35 −0.90 1.89 | 1.81 | 0.66 |
| N1 | 2.34 | −2.03 −0.28 −1.13 | 1.32 | 0.00 |
| Al78 | 2.98 | −0.14 2.41 1.74 | 0.04 | 0.00 |
| Al65 | 3.11 | −0.36 2.68 −1.52 | 0.06 | 0.00 |
| Al72 | 3.21 | −2.39 −0.21 2.13 | 0.16 | 0.00 |
| N8 | 3.22 | 2.82 1.34 −0.78 | 0.23 | 0.00 |
| Al74 | 3.25 | 2.54 −1.34 1.51 | 0.16 | 0.00 |
| O47 | 3.36 | 2.39 −2.36 0.13 | 0.10 | 0.01 |
| O40 | 3.36 | −1.65 1.58 2.47 | 0.09 | 0.00 |
| O34 | 3.51 | −1.65 −3.03 −0.63 | 0.18 | 0.00 |
| O35 | 3.53 | −1.31 1.87 −2.69 | 0.04 | 0.00 |
| N5 | 4.49 | −4.12 1.63 −0.72 | 0.79 | 0.00 |
| N2 | 5.18 | −4.94 1.03 −1.16 | 0.82 | 0.01 |
| O30 | 6.56 | −6.46 −0.33 1.09 | 0.11 | 0.12 |
| P81 | 7.34 | 7.34 0.18 0.14 | 0.26 | 0.30 |

These pairs are much closer than any of their kind in the perfect crystal: O–O at 1.28 Å.

VASP's levels round the last filled one were these, in eV.

```
 spin component 1
 k-point     1 :       0.2300   -0.2300   -0.4580
  band No.  band energies     occupation
    217       0.5814      1.00000
    218       0.6245      1.00000
    219       0.6454      1.00000
    220       0.7941      1.00000
    221       0.9596      1.00000
    222       1.0666      1.00000
    223       5.4352      0.00000
    224       5.4538      0.00000
    225       5.6374      0.00000
    226       5.7852      0.00000
    227       6.2795      0.00000
    228       6.3157      0.00000
 spin component 2
 k-point     1 :       0.2300   -0.2300   -0.4580
  band No.  band energies     occupation
    214       0.5804      1.00000
    215       0.6555      1.00000
    216       0.6971      1.00000
    217       0.8117      1.00000
    218       0.9757      1.00000
    219       1.0860      1.00000
    220       1.5697      0.00000
    221       2.3497      0.00000
    222       3.2992      0.00000
    223       5.4528      0.00000
    224       5.4612      0.00000
    225       5.6526      0.00000
```

The mean potential at the atoms differs from the perfect cell's so that +0.302 eV is added to each, and the perfect cell's highest filled level, 2.096 eV, is taken away. The shares are from VASP's projections on the atoms.

| Spin | Band | Level (eV) | Filling | Atoms spanned | Largest shares |
|---|---|---|---|---|---|
| up | 222 | −0.73 | 1.00 | 1.5 | O35 81%, O38 6%, O25 4% |
| up | 223 | 3.64 | 0.00 | 2.5 | N1 48%, N6 41% |
| down | 219 | −0.71 | 1.00 | 1.6 | O35 79%, O38 6%, O25 4% |
| down | 220 | −0.22 | 0.00 | 4 | O44 30%, O54 30%, O19 26% |
| down | 221 | 0.56 | 0.00 | 2.2 | O19 50%, O54 45% |
| down | 222 | 1.50 | 0.00 | 3.5 | P81 48%, O30 18%, O43 13% |

VASP's potentials at the atoms were these, in eV.

```
       1 -71.6338       2 -70.5847       3 -70.7345       4 -70.7053       5 -70.5525
       6 -71.8698       7 -71.7191       8 -70.2918       9 -70.7832      10 -70.7524
      11 -70.3125      12 -71.6249      13 -76.2591      14 -75.9925      15 -76.6792
      16 -77.3349      17 -76.2342      18 -76.2332      19 -80.0122      20 -78.2933
      21 -76.1672      22 -76.8999      23 -75.7484      24 -76.4434      25 -75.4665
      26 -76.2077      27 -75.9644      28 -75.7165      29 -75.4760      30 -77.4781
      31 -76.4037      32 -76.5778      33 -76.3006      34 -76.2462      35 -74.3936
      36 -76.5018      37 -76.2281      38 -76.0895      39 -76.5666      40 -77.4231
      41 -76.2584      42 -76.2657      43 -77.4312      44 -75.4762      45 -76.1530
      46 -76.7397      47 -75.6409      48 -76.2930      49 -75.6470      50 -76.2898
      51 -76.3498      52 -76.2792      53 -75.7124      54 -80.1997      55 -76.4052
      56 -76.2234      57 -75.8882      58 -76.0213      59 -74.8320      60 -76.3768
      61 -79.2211      62 -80.0489      63 -79.4408      64 -79.5117      65 -78.5462
      66 -79.5850      67 -79.2781      68 -80.4224      69 -79.7892      70 -78.9722
      71 -79.3153      72 -80.3453      73 -79.5345      74 -79.7890      75 -79.3905
      76 -79.3638      77 -79.2661      78 -79.3866      79 -79.7966      80 -79.0961
      81 -91.3320      82 -90.6100      83 -90.5796      84 -91.1686      85 -90.5587
      86 -90.3947      87 -91.0708
```

P81, 7.3 Å away, lies 2.3 V from the far atoms' median, and its moment has gone from 0.00 to 0.30 μB, so it holds a carrier. So the alignment leaves out O20, O30, P81 and O43. O20, 7.2 Å away, lies 1.6 V from the far atoms' median. So the alignment leaves out Al68. O30, 6.6 Å away, lies 1.6 V from the far atoms' median. So the alignment leaves out Al64. O43, 6.0 Å away, lies 1.5 V from the far atoms' median. So the alignment leaves out Al62.

The point-charge model gives +1.554 eV for the images. Beyond 4.84 Å the 43 remaining far atoms' potentials differ from the model's by +0.414 V, with a scatter of 0.230 V. So E_corr = 1.554 − (+2)(0.414) = +0.726 eV.

E_defect − E_perfect = −798.9501 − (−810.6898) = 11.740 eV.

With the second sampling of k the same atoms gave this.

```
   1 F= -.79894670E+03 E0= -.79894670E+03  d E =-.530355E-13  mag=     3.0000
```

There the difference is −798.9467 − (−810.6849) = 11.738 eV. The error bar is √(0.001² + 0.461² + 0.114²), which is rounded to 0.48 eV.

Against the pure elements, with E_F = 0, E_f = 11.740 + (0.726) + (−8.894) + (+2)(1.509) = 6.59 ± 0.48 eV. It becomes 6.59 + (−1.27) = 5.32 eV when fixed by the rival phases.

##### Charge 0

VASP printed this energy after each step of the relaxation, in eV, and then these last iterations.

```
   1 F= -.79399961E+03 E0= -.79399652E+03  d E =-.618410E-02  mag=     0.9364
   1 F= -.79384934E+03 E0= -.79384934E+03  d E =-.793849E+03  mag=     1.0000
   2 F= -.79483267E+03 E0= -.79483267E+03  d E =-.794833E+03  mag=     0.9998
   3 F= -.79485301E+03 E0= -.79485301E+03  d E =-.794853E+03  mag=     0.9987
   4 F= -.79492638E+03 E0= -.79492638E+03  d E =-.794926E+03  mag=     0.9995
   5 F= -.79488371E+03 E0= -.79488371E+03  d E =-.794884E+03  mag=     0.9997
   6 F= -.79513347E+03 E0= -.79513347E+03  d E =-.795133E+03  mag=     0.9999
   7 F= -.79497109E+03 E0= -.79497109E+03  d E =-.794971E+03  mag=     1.0002
   8 F= -.79520097E+03 E0= -.79520097E+03  d E =-.795201E+03  mag=     1.0003
   9 F= -.79515576E+03 E0= -.79515576E+03  d E =-.795156E+03  mag=     1.0001
  10 F= -.79522197E+03 E0= -.79522197E+03  d E =-.795222E+03  mag=     1.0001
  11 F= -.79522277E+03 E0= -.79522277E+03  d E =-.795223E+03  mag=     1.0000
  12 F= -.79522717E+03 E0= -.79522717E+03  d E =-.795227E+03  mag=     0.9999
  13 F= -.79522594E+03 E0= -.79522594E+03  d E =-.795226E+03  mag=     1.0000
  14 F= -.79523068E+03 E0= -.79523068E+03  d E =-.795231E+03  mag=     1.0001
  15 F= -.79522737E+03 E0= -.79522737E+03  d E =-.795227E+03  mag=     0.9999
  16 F= -.79523391E+03 E0= -.79523391E+03  d E =-.795234E+03  mag=     0.9999
  17 F= -.79523040E+03 E0= -.79523040E+03  d E =-.795230E+03  mag=     1.0001
  18 F= -.79523614E+03 E0= -.79523614E+03  d E =-.795236E+03  mag=     1.0000
  19 F= -.79522990E+03 E0= -.79522990E+03  d E =-.795230E+03  mag=     1.0000
  20 F= -.79523814E+03 E0= -.79523814E+03  d E =-.795238E+03  mag=     1.0000
  21 F= -.79523167E+03 E0= -.79523167E+03  d E =-.795232E+03  mag=     1.0000
  22 F= -.79523950E+03 E0= -.79523950E+03  d E =-.795239E+03  mag=     1.0000
  23 F= -.79523464E+03 E0= -.79523464E+03  d E =-.795235E+03  mag=     1.0000
   1 F= -.79523463E+03 E0= -.79523463E+03  d E =-.240917E-16  mag=     1.0000

       N       E                     dE             d eps       ncg     rms          rms(c)
DAV:   1    -0.795234723431E+03   -0.79523E+03   -0.17180E-03   872   0.153E-01    0.628E-02
DAV:   2    -0.795234649097E+03    0.74334E-04   -0.43531E-04   576   0.755E-02    0.337E-02
DAV:   3    -0.795234658691E+03   -0.95945E-05   -0.68128E-04   792   0.701E-02    0.280E-02
DAV:   4    -0.795234628643E+03    0.30049E-04   -0.98724E-05   496   0.381E-02
   1 F= -.79523463E+03 E0= -.79523463E+03  d E =-.240917E-16  mag=     1.0000

  free  energy   TOTEN  =      -795.23462864 eV
  energy  without entropy=     -795.23462864  energy(sigma->0) =     -795.23462864
```

It has 3 electrons more than the nominal charges would give. It started from PET-MAD's structure, slightly shaken. In 25 steps F fell by 1.24 eV, E0 ended at −795.2346 eV, and the largest force ended at 0.190 eV/Å. The cell's moment is 1.00 μB. The relaxation and the second sampling of k took 56 min of wall time on 16 CPU cores.

Its atoms are N 1 to 12, O 13 to 60, Al 61 to 80 and P 81 to 87. These are the relaxed atoms nearest to the defect, and any others that moved far or hold much spin, with the moments that VASP found in their spheres.

| Atom | From the defect (Å) | Offset x, y, z (Å) | Moved (Å) | Moment (μB) |
|---|---|---|---|---|
| O54 | 1.83 | 0.66 −0.35 1.67 | 0.54 | 0.39 |
| O44 | 1.92 | −0.01 1.91 0.05 | 0.14 | 0.01 |
| N6 | 1.92 | −1.92 −0.08 −0.06 | 1.89 | 0.00 |
| O19 | 2.16 | −0.45 −1.09 1.81 | 1.75 | 0.42 |
| N1 | 2.21 | −1.86 −0.36 −1.14 | 1.37 | 0.00 |
| Al78 | 2.91 | −0.10 2.36 1.69 | 0.10 | 0.00 |
| Al65 | 3.10 | −0.38 2.71 −1.45 | 0.08 | 0.00 |
| Al72 | 3.12 | −2.26 −0.31 2.12 | 0.15 | 0.00 |
| Al74 | 3.17 | 2.38 −1.32 1.61 | 0.16 | 0.00 |
| N8 | 3.27 | 2.85 1.39 −0.78 | 0.22 | 0.00 |
| O47 | 3.31 | 2.31 −2.36 0.21 | 0.20 | 0.00 |
| O40 | 3.33 | −1.59 1.54 2.48 | 0.14 | 0.00 |
| O35 | 3.54 | −1.30 1.92 −2.68 | 0.07 | 0.00 |
| O34 | 3.55 | −1.67 −3.08 −0.57 | 0.14 | 0.00 |
| N5 | 4.35 | −3.95 1.69 −0.67 | 0.64 | 0.00 |
| N10 | 4.47 | −0.11 −3.94 2.11 | 0.45 | 0.00 |
| N9 | 5.02 | 0.56 −4.70 1.66 | 0.40 | 0.00 |
| N2 | 5.02 | −4.77 1.09 −1.11 | 0.69 | 0.00 |

These pairs are much closer than any of their kind in the perfect crystal: O–O at 1.34 Å.

VASP's levels round the last filled one were these, in eV.

```
 spin component 1
 k-point     1 :       0.2300   -0.2300   -0.4580
  band No.  band energies     occupation
    217       0.7617      1.00000
    218       0.8554      1.00000
    219       1.0219      1.00000
    220       1.2143      1.00000
    221       1.2415      1.00000
    222       1.8621      1.00000
    223       5.3452      0.00000
    224       5.4694      0.00000
    225       5.4845      0.00000
    226       5.8102      0.00000
    227       6.1497      0.00000
    228       6.1780      0.00000
 spin component 2
 k-point     1 :       0.2300   -0.2300   -0.4580
  band No.  band energies     occupation
    216       0.8241      1.00000
    217       0.9033      1.00000
    218       1.0464      1.00000
    219       1.2243      1.00000
    220       1.3129      1.00000
    221       1.8623      1.00000
    222       2.7363      0.00000
    223       5.3849      0.00000
    224       5.4827      0.00000
    225       5.4895      0.00000
    226       5.8109      0.00000
    227       6.1518      0.00000
```

The mean potential at the atoms differs from the perfect cell's so that +0.220 eV is added to each, and the perfect cell's highest filled level, 2.096 eV, is taken away. The shares are from VASP's projections on the atoms.

| Spin | Band | Level (eV) | Filling | Atoms spanned | Largest shares |
|---|---|---|---|---|---|
| up | 222 | −0.01 | 1.00 | 3.9 | P81 42%, O30 20%, O43 16% |
| up | 223 | 3.47 | 0.00 | 2.4 | N1 47%, N6 43%, N2 3% |
| down | 221 | −0.01 | 1.00 | 3.9 | P81 42%, O30 20%, O43 16% |
| down | 222 | 0.86 | 0.00 | 2.3 | O19 48%, O54 44% |

But the nominal charges don't describe this state. The lowest empty orbital is led by O19, where an electron's potential energy has changed by −2.4 eV, so that ion has been oxidised.

E_defect − E_perfect = −795.2346 − (−810.6898) = 15.455 eV.

With the second sampling of k the same atoms gave this.

```
   1 F= -.79523010E+03 E0= -.79523010E+03  d E =-.949239E-21  mag=     1.0000
```

There the difference is −795.2301 − (−810.6849) = 15.455 eV. The error bar is √(0.000² + 0.011²), which is rounded to 0.01 eV.

Against the pure elements, with E_F = 0, E_f = 15.455 + (−8.894) = 6.56 ± 0.01 eV. It becomes 6.56 + (−1.27) = 5.29 eV when fixed by the rival phases.

##### Charge −1

VASP printed this energy after each step of the relaxation, in eV, and then these last iterations.

```
   1 F= -.78831870E+03 E0= -.78830972E+03  d E =-.179688E-01
   1 F= -.78932162E+03 E0= -.78931909E+03  d E =-.789322E+03
   2 F= -.79004838E+03 E0= -.79004838E+03  d E =-.790048E+03
   3 F= -.79072475E+03 E0= -.79072475E+03  d E =-.790725E+03
   4 F= -.79116610E+03 E0= -.79116610E+03  d E =-.791166E+03
   5 F= -.79146401E+03 E0= -.79146401E+03  d E =-.791464E+03
   6 F= -.79146496E+03 E0= -.79146496E+03  d E =-.791465E+03
   7 F= -.79184484E+03 E0= -.79184484E+03  d E =-.791845E+03
   8 F= -.79171292E+03 E0= -.79171292E+03  d E =-.791713E+03
   9 F= -.79221635E+03 E0= -.79221635E+03  d E =-.792216E+03
  10 F= -.79207962E+03 E0= -.79207962E+03  d E =-.792080E+03
  11 F= -.79234056E+03 E0= -.79234056E+03  d E =-.792341E+03
  12 F= -.79230917E+03 E0= -.79230917E+03  d E =-.792309E+03
  13 F= -.79243884E+03 E0= -.79243884E+03  d E =-.792439E+03
  14 F= -.79236752E+03 E0= -.79236752E+03  d E =-.792368E+03
  15 F= -.79250104E+03 E0= -.79250104E+03  d E =-.792501E+03
  16 F= -.79253681E+03 E0= -.79253681E+03  d E =-.792537E+03
  17 F= -.79255403E+03 E0= -.79255403E+03  d E =-.792554E+03
  18 F= -.79260676E+03 E0= -.79260676E+03  d E =-.792607E+03
  19 F= -.79260635E+03 E0= -.79260635E+03  d E =-.792606E+03
  20 F= -.79264790E+03 E0= -.79264790E+03  d E =-.792648E+03
  21 F= -.79264347E+03 E0= -.79264347E+03  d E =-.792643E+03
  22 F= -.79267347E+03 E0= -.79267347E+03  d E =-.792673E+03
  23 F= -.79265974E+03 E0= -.79265974E+03  d E =-.792660E+03
  24 F= -.79268856E+03 E0= -.79268856E+03  d E =-.792689E+03
  25 F= -.79267216E+03 E0= -.79267216E+03  d E =-.792672E+03
  26 F= -.79269524E+03 E0= -.79269524E+03  d E =-.792695E+03
  27 F= -.79268053E+03 E0= -.79268053E+03  d E =-.792681E+03
  28 F= -.79269778E+03 E0= -.79269778E+03  d E =-.792698E+03
  29 F= -.79269075E+03 E0= -.79269075E+03  d E =-.792691E+03
  30 F= -.79269934E+03 E0= -.79269934E+03  d E =-.792699E+03
  31 F= -.79269325E+03 E0= -.79269325E+03  d E =-.792693E+03
  32 F= -.79270008E+03 E0= -.79270008E+03  d E =-.792700E+03
  33 F= -.79269717E+03 E0= -.79269717E+03  d E =-.792697E+03
   1 F= -.79270088E+03 E0= -.79270088E+03  d E =-.164685E-20

       N       E                     dE             d eps       ncg     rms          rms(c)
DAV:   1    -0.792783028331E+03   -0.79278E+03   -0.34841E+00   480   0.511E+00    0.145E+00
DAV:   2    -0.792730056334E+03    0.52972E-01   -0.19093E-01   480   0.122E+00    0.914E-01
DAV:   3    -0.792703966944E+03    0.26089E-01   -0.47787E-02   480   0.726E-01    0.400E-01
DAV:   4    -0.792701181874E+03    0.27851E-02   -0.36706E-02   508   0.540E-01    0.181E-01
DAV:   5    -0.792701024169E+03    0.15770E-03   -0.48182E-03   504   0.194E-01    0.122E-01
DAV:   6    -0.792700880474E+03    0.14369E-03   -0.11582E-03   472   0.821E-02
   1 F= -.79270088E+03 E0= -.79270088E+03  d E =-.164685E-20

  free  energy   TOTEN  =      -792.70088047 eV
  energy  without entropy=     -792.70088047  energy(sigma->0) =     -792.70088047
```

It has 4 electrons more than the nominal charges would give. It started from the perfect crystal's positions, slightly shaken. In 35 steps F fell by 4.38 eV, E0 ended at −792.7009 eV, and the largest force ended at 0.136 eV/Å. Its electrons are even in number, and this run had no unpaired spins. The relaxation and the second sampling of k took 36 min of wall time on 16 CPU cores.

Its atoms are N 1 to 12, O 13 to 60, Al 61 to 80 and P 81 to 87. These are the relaxed atoms nearest to the defect, and any others that moved far.

| Atom | From the defect (Å) | Offset x, y, z (Å) | Moved (Å) |
|---|---|---|---|
| O19 | 1.61 | −0.76 −0.66 1.26 | 0.99 |
| O54 | 1.85 | 0.42 0.07 1.80 | 0.89 |
| O44 | 2.07 | 0.07 2.07 −0.04 | 0.33 |
| Al74 | 2.64 | 1.83 −1.09 1.55 | 0.67 |
| Al78 | 2.66 | 0.00 2.06 1.69 | 0.32 |
| O47 | 2.72 | 1.84 −2.00 0.14 | 0.76 |
| N6 | 2.76 | −2.51 −0.67 −0.94 | 0.71 |
| Al72 | 3.15 | −2.27 −0.32 2.15 | 0.15 |
| N1 | 3.17 | −2.44 −0.31 −1.99 | 0.37 |
| Al65 | 3.21 | −0.40 2.80 −1.52 | 0.13 |
| N8 | 3.24 | 2.83 1.35 −0.83 | 0.28 |
| O40 | 3.38 | −1.65 1.59 2.48 | 0.07 |
| O34 | 3.57 | −1.59 −3.15 −0.52 | 0.03 |
| O35 | 3.67 | −1.32 2.04 −2.75 | 0.22 |
| Al67 | 4.94 | −0.10 4.92 0.42 | 0.50 |
| Al62 | 5.16 | 4.76 −0.59 1.92 | 0.39 |
| O31 | 6.12 | −3.18 −2.70 −4.48 | 0.36 |
| O24 | 6.33 | 5.13 −0.67 3.65 | 0.32 |

These pairs are much closer than any of their kind in the perfect crystal: O–O at 1.49 Å.

VASP's levels round the last filled one were these, in eV.

```
 k-point     1 :       0.2300   -0.2300   -0.4580
  band No.  band energies     occupation
    217       1.0068      2.00000
    218       1.1214      2.00000
    219       1.3422      2.00000
    220       1.6165      2.00000
    221       1.7751      2.00000
    222       1.9320      2.00000
    223       5.3500      0.00000
    224       5.5897      0.00000
    225       5.5993      0.00000
    226       5.8026      0.00000
    227       6.0029      0.00000
    228       6.0143      0.00000
```

The mean potential at the atoms differs from the perfect cell's so that +0.173 eV is added to each, and the perfect cell's highest filled level, 2.096 eV, is taken away. The shares are from VASP's projections on the atoms.

| Band | Level (eV) | Filling | Atoms spanned | Largest shares |
|---|---|---|---|---|
| 222 | 0.01 | 1.00 | 3.1 | O19 44%, O54 32%, O44 15% |
| 223 | 3.43 | 0.00 | 2.6 | N6 44%, N1 44%, O35 3% |

VASP's potentials at the atoms were these, in eV.

```
       1 -71.7786       2 -70.7883       3 -71.0882       4 -71.0776       5 -70.8175
       6 -71.6680       7 -71.5690       8 -70.5232       9 -71.0152      10 -71.0031
      11 -70.5538      12 -71.5050      13 -76.3759      14 -76.0383      15 -76.6510
      16 -76.7056      17 -76.6946      18 -76.3814      19 -76.0477      20 -77.0314
      21 -75.9937      22 -76.8277      23 -75.9773      24 -76.6855      25 -75.8295
      26 -76.5616      27 -75.6146      28 -75.1506      29 -75.6168      30 -76.2978
      31 -76.7775      32 -76.5131      33 -76.3600      34 -76.3671      35 -74.5448
      36 -76.3338      37 -76.6384      38 -76.2849      39 -76.6151      40 -77.0001
      41 -76.3063      42 -76.4086      43 -76.3673      44 -73.9178      45 -76.1933
      46 -76.6946      47 -74.5418      48 -76.3623      49 -75.8073      50 -76.6238
      51 -76.2638      52 -76.1333      53 -75.7106      54 -76.9459      55 -76.6297
      56 -76.1723      57 -76.1565      58 -76.5284      59 -74.6790      60 -76.2683
      61 -79.4486      62 -79.7223      63 -79.7182      64 -79.5353      65 -78.5293
      66 -79.6515      67 -79.2427      68 -79.9391      69 -79.7799      70 -78.8383
      71 -79.6992      72 -79.5084      73 -79.5211      74 -79.3655      75 -79.2442
      76 -79.4116      77 -79.4942      78 -78.9990      79 -79.9147      80 -79.5581
      81 -89.5353      82 -90.9938      83 -90.8043      84 -90.9917      85 -90.7339
      86 -90.8150      87 -91.0271
```

The point-charge model gives +0.389 eV for the images. Beyond 4.84 Å the 49 far atoms' potentials differ from the model's by +0.150 V, with a scatter of 0.135 V. So E_corr = 0.389 − (−1)(0.150) = +0.539 eV.

E_defect − E_perfect = −792.7009 − (−810.6898) = 17.989 eV.

With the second sampling of k the same atoms gave this.

```
   1 F= -.79269691E+03 E0= -.79269691E+03  d E =-.655087E-21
```

There the difference is −792.6969 − (−810.6849) = 17.988 eV. The error bar is √(0.001² + 0.135² + 0.002²), which is rounded to 0.14 eV.

Against the pure elements, with E_F = 0, E_f = 17.989 + (0.539) + (−8.894) + (−1)(1.509) = 8.12 ± 0.14 eV. It becomes 8.12 + (−1.27) = 6.86 eV when fixed by the rival phases.

##### Its transition levels

Its lowest states cross where E_F = (8.12 − (6.56))/1 = 1.56 eV, from 0 to −1. This leaves out charge +1, for which no run reached a usable energy, and which could add a level or replace one.

#### The P interstitial, from void 1

##### Charge +1

VASP printed this energy after each step of the relaxation, in eV, and then these last iterations.

```
   1 F= -.81895008E+03 E0= -.81895008E+03  d E =-.271610E-35  mag=     0.0009
   1 F= -.82040798E+03 E0= -.82040798E+03  d E =-.820408E+03  mag=    -0.0000
   2 F= -.82071857E+03 E0= -.82071857E+03  d E =-.820719E+03  mag=     0.0000
   3 F= -.82114584E+03 E0= -.82114584E+03  d E =-.821146E+03  mag=    -0.0000
   4 F= -.82071753E+03 E0= -.82071753E+03  d E =-.820718E+03  mag=     0.0000
   5 F= -.82160761E+03 E0= -.82160761E+03  d E =-.821608E+03  mag=    -0.0000
   6 F= -.82145814E+03 E0= -.82145814E+03  d E =-.821458E+03  mag=    -0.0000
   7 F= -.82172827E+03 E0= -.82172827E+03  d E =-.821728E+03  mag=    -0.0000
   8 F= -.82158860E+03 E0= -.82158860E+03  d E =-.821589E+03  mag=    -0.0000
   9 F= -.82176150E+03 E0= -.82176150E+03  d E =-.821761E+03  mag=    -0.0000
  10 F= -.82175665E+03 E0= -.82175665E+03  d E =-.821757E+03  mag=     0.0000
  11 F= -.82177751E+03 E0= -.82177751E+03  d E =-.821778E+03  mag=     0.0000
  12 F= -.82177348E+03 E0= -.82177348E+03  d E =-.821773E+03  mag=    -0.0000
  13 F= -.82177981E+03 E0= -.82177981E+03  d E =-.821780E+03  mag=    -0.0000
  14 F= -.82175683E+03 E0= -.82175683E+03  d E =-.821757E+03  mag=    -0.0000
  15 F= -.82180279E+03 E0= -.82180279E+03  d E =-.821803E+03  mag=     0.0000
  16 F= -.82179127E+03 E0= -.82179127E+03  d E =-.821791E+03  mag=    -0.0000
  17 F= -.82180713E+03 E0= -.82180713E+03  d E =-.821807E+03  mag=     0.0000
  18 F= -.82179536E+03 E0= -.82179536E+03  d E =-.821795E+03  mag=     0.0000
  19 F= -.82181110E+03 E0= -.82181110E+03  d E =-.821811E+03  mag=    -0.0000
  20 F= -.82179421E+03 E0= -.82179421E+03  d E =-.821794E+03  mag=    -0.0000
  21 F= -.82181481E+03 E0= -.82181481E+03  d E =-.821815E+03  mag=    -0.0000
  22 F= -.82180373E+03 E0= -.82180373E+03  d E =-.821804E+03  mag=     0.0000
  23 F= -.82181622E+03 E0= -.82181622E+03  d E =-.821816E+03  mag=     0.0000
  24 F= -.82181174E+03 E0= -.82181174E+03  d E =-.821812E+03  mag=    -0.0000
  25 F= -.82181685E+03 E0= -.82181685E+03  d E =-.821817E+03  mag=     0.0000
   1 F= -.82181452E+03 E0= -.82181452E+03  d E =-.168974E-21  mag=     0.0000

       N       E                     dE             d eps       ncg     rms          rms(c)
...
DAV:   2    -0.821878239517E+03    0.10146E+00   -0.40917E-01   976   0.169E+00    0.126E+00
DAV:   3    -0.821819344092E+03    0.58895E-01   -0.10890E-01  1040   0.114E+00    0.514E-01
DAV:   4    -0.821815238168E+03    0.41059E-02   -0.80873E-02  1072   0.801E-01    0.272E-01
DAV:   5    -0.821814947611E+03    0.29056E-03   -0.97512E-03  1008   0.277E-01    0.188E-01
DAV:   6    -0.821814652416E+03    0.29519E-03   -0.26549E-03  1008   0.122E-01    0.923E-02
DAV:   7    -0.821814519531E+03    0.13289E-03   -0.92011E-04   864   0.925E-02
   1 F= -.82181452E+03 E0= -.82181452E+03  d E =-.168974E-21  mag=     0.0000

  free  energy   TOTEN  =      -821.81451953 eV
  energy  without entropy=     -821.81451953  energy(sigma->0) =     -821.81451953
```

It has 4 holes more than the nominal charges would give. It started from PET-MAD's structure, with the bonds round one or two ions bent to hold the extra charge, slightly shaken. In 27 steps F fell by 2.86 eV, E0 ended at −821.8145 eV, and the largest force ended at 0.154 eV/Å. The cell's moment is 0.00 μB. The relaxation and the second sampling of k took 33 min of wall time on 16 CPU cores.

Its atoms are N 1 to 12, O 13 to 60, Al 61 to 80 and P 81 to 89. These are the relaxed atoms nearest to the defect, and any others that moved far or hold much spin, with the moments that VASP found in their spheres.

| Atom | From the defect (Å) | Offset x, y, z (Å) | Moved (Å) | Moment (μB) |
|---|---|---|---|---|
| P89 (the defect's) | 0.00 | 0.00 0.00 0.00 |  | 0.00 |
| O35 | 1.89 | −1.33 1.26 −0.43 | 0.50 | 0.00 |
| P85 | 2.11 | −0.33 0.08 2.09 | 0.26 | 0.00 |
| Al65 | 2.60 | −0.47 2.49 0.59 | 0.18 | 0.00 |
| O46 | 2.90 | 0.71 1.13 −2.58 | 0.10 | 0.00 |
| O44 | 2.91 | −0.29 1.70 2.33 | 0.19 | 0.00 |
| O38 | 2.92 | −1.54 −0.74 −2.38 | 0.14 | 0.00 |
| O54 | 3.05 | 0.80 −0.51 2.90 | 0.44 | 0.00 |
| N1 | 3.07 | −2.99 −0.70 −0.14 | 0.13 | 0.00 |
| Al63 | 3.11 | −2.48 0.66 −1.76 | 0.16 | 0.00 |
| O19 | 3.22 | −1.65 −0.33 2.74 | 0.05 | 0.00 |
| O41 | 3.31 | 2.09 −2.50 −0.62 | 0.05 | 0.00 |
| O57 | 3.37 | 1.01 3.21 0.02 | 0.11 | 0.00 |
| O50 | 3.42 | −1.06 −3.15 −0.81 | 0.12 | 0.00 |
| N8 | 3.66 | 2.86 1.52 1.70 | 0.37 | 0.00 |

These pairs are much closer than any of their kind in the perfect crystal: P–P at 2.11 Å.

VASP's levels round the last filled one were these, in eV. The second spin's were the same.

```
 spin component 1
 k-point     1 :       0.2300   -0.2300   -0.4580
  band No.  band energies     occupation
    221       1.0131      1.00000
    222       1.2673      1.00000
    223       1.3226      1.00000
    224       1.3585      1.00000
    225       2.4507      1.00000
    226       3.2441      1.00000
    227       5.4768      0.00000
    228       5.6842      0.00000
    229       5.7595      0.00000
    230       6.0639      0.00000
    231       6.1342      0.00000
    232       6.5317      0.00000
```

The mean potential at the atoms differs from the perfect cell's so that −0.141 eV is added to each, and the perfect cell's highest filled level, 2.096 eV, is taken away. The shares are from VASP's projections on the atoms.

| Band | Level (eV) | Filling | Atoms spanned | Largest shares |
|---|---|---|---|---|
| 225 | 0.21 | 1.00 | 3.9 | P81 42%, O30 19%, O43 16% |
| 226 | 1.01 | 1.00 | 2.3 | P89 65%, O35 9%, O44 5% |
| 227 | 3.24 | 0.00 | 3 | N6 44%, N1 37%, O35 4% |

VASP's potentials at the atoms were these, in eV.

```
       1 -71.6349       2 -70.2505       3 -70.3908       4 -70.3842       5 -70.2798
       6 -71.4449       7 -71.4428       8 -70.1628       9 -70.4382      10 -70.4312
      11 -70.1824      12 -71.2883      13 -75.9811      14 -75.6694      15 -76.4069
      16 -76.7273      17 -75.9269      18 -75.9727      19 -76.4411      20 -76.3039
      21 -75.6281      22 -76.3324      23 -75.1117      24 -75.9943      25 -75.3661
      26 -76.0256      27 -75.7893      28 -75.6516      29 -75.0509      30 -75.5927
      31 -76.0494      32 -75.6207      33 -75.6866      34 -75.7384      35 -76.8574
      36 -75.8836      37 -76.0092      38 -75.9203      39 -76.1478      40 -76.7079
      41 -76.0489      42 -75.9336      43 -75.4932      44 -77.4042      45 -75.5033
      46 -76.4957      47 -75.2403      48 -76.1571      49 -75.0698      50 -75.8821
      51 -75.9060      52 -75.4431      53 -75.1297      54 -76.5385      55 -76.1386
      56 -75.7829      57 -76.0262      58 -75.9764      59 -74.0846      60 -75.9526
      61 -78.9069      62 -79.0421      63 -80.2256      64 -78.8031      65 -79.7092
      66 -78.9153      67 -79.0371      68 -79.5522      69 -79.3851      70 -78.7838
      71 -78.9337      72 -79.3018      73 -79.1678      74 -79.1166      75 -78.5340
      76 -79.0248      77 -78.8180      78 -79.5384      79 -79.5403      80 -78.6113
      81 -88.6935      82 -90.2596      83 -90.1443      84 -90.6655      85 -90.4394
      86 -90.3675      87 -90.3183      88 -90.6596      89 -87.5080
```

The point-charge model gives +0.389 eV for the images. Beyond 4.84 Å the 51 far atoms' potentials differ from the model's by −0.135 V, with a scatter of 0.080 V. So E_corr = 0.389 − (+1)(−0.135) = +0.523 eV.

E_defect − E_perfect = −821.8145 − (−810.6898) = −11.125 eV.

With the second sampling of k the same atoms gave this.

```
   1 F= -.82181490E+03 E0= -.82181490E+03  d E =-.197256E-29  mag=     0.0000
```

There the difference is −821.8149 − (−810.6849) = −11.130 eV. The error bar is √(0.005² + 0.080² + 0.005²), which is rounded to 0.08 eV.

Against the pure elements, with E_F = 0, E_f = −11.125 + (0.523) − (−8.894) + (+1)(1.509) = −0.20 ± 0.08 eV. It becomes −0.20 − (−1.27) = 1.07 eV when fixed by the rival phases.

##### Charge 0

VASP printed this energy after each step of the relaxation, in eV, and then these last iterations.

```
   1 F= -.81425512E+03 E0= -.81425512E+03  d E =-.281970E-05  mag=     1.0000
   1 F= -.81645848E+03 E0= -.81645848E+03  d E =-.816458E+03  mag=     0.9999
   2 F= -.81651175E+03 E0= -.81651175E+03  d E =-.816512E+03  mag=     0.9998
   3 F= -.81725172E+03 E0= -.81725172E+03  d E =-.817252E+03  mag=     1.0000
   4 F= -.81694825E+03 E0= -.81694825E+03  d E =-.816948E+03  mag=     1.0000
   5 F= -.81765946E+03 E0= -.81765946E+03  d E =-.817659E+03  mag=     1.0000
   6 F= -.81727060E+03 E0= -.81727060E+03  d E =-.817271E+03  mag=     1.0000
   7 F= -.81773618E+03 E0= -.81773618E+03  d E =-.817736E+03  mag=     1.0000
   8 F= -.81771079E+03 E0= -.81771079E+03  d E =-.817711E+03  mag=     1.0000
   9 F= -.81783286E+03 E0= -.81783286E+03  d E =-.817833E+03  mag=     1.0000
  10 F= -.81764024E+03 E0= -.81764024E+03  d E =-.817640E+03  mag=     1.0000
  11 F= -.81786819E+03 E0= -.81786819E+03  d E =-.817868E+03  mag=     1.0000
  12 F= -.81785275E+03 E0= -.81785275E+03  d E =-.817853E+03  mag=     1.0000
  13 F= -.81789857E+03 E0= -.81789857E+03  d E =-.817899E+03  mag=     1.0000
  14 F= -.81787935E+03 E0= -.81787935E+03  d E =-.817879E+03  mag=     1.0000
  15 F= -.81791995E+03 E0= -.81791995E+03  d E =-.817920E+03  mag=     1.0000
  16 F= -.81785113E+03 E0= -.81785113E+03  d E =-.817851E+03  mag=     1.0000
  17 F= -.81794567E+03 E0= -.81794567E+03  d E =-.817946E+03  mag=     1.0000
  18 F= -.81795104E+03 E0= -.81795104E+03  d E =-.817951E+03  mag=     1.0000
  19 F= -.81797084E+03 E0= -.81797084E+03  d E =-.817971E+03  mag=     1.0000
  20 F= -.81799344E+03 E0= -.81799344E+03  d E =-.817993E+03  mag=     1.0000
  21 F= -.81801236E+03 E0= -.81801236E+03  d E =-.818012E+03  mag=     1.0000
  22 F= -.81805812E+03 E0= -.81805812E+03  d E =-.818058E+03  mag=     1.0000
  23 F= -.81803670E+03 E0= -.81803670E+03  d E =-.818037E+03  mag=     1.0000
  24 F= -.81807579E+03 E0= -.81807579E+03  d E =-.818076E+03  mag=     1.0000
  25 F= -.81809300E+03 E0= -.81809300E+03  d E =-.818093E+03  mag=     1.0000
  26 F= -.81809953E+03 E0= -.81809953E+03  d E =-.818100E+03  mag=     1.0000
  27 F= -.81809162E+03 E0= -.81809162E+03  d E =-.818092E+03  mag=     1.0000
  28 F= -.81810219E+03 E0= -.81810219E+03  d E =-.818102E+03  mag=     1.0000
  29 F= -.81808411E+03 E0= -.81808411E+03  d E =-.818084E+03  mag=     1.0000
  30 F= -.81810308E+03 E0= -.81810308E+03  d E =-.818103E+03  mag=     1.0000
  31 F= -.81807508E+03 E0= -.81807508E+03  d E =-.818075E+03  mag=     1.0000
  32 F= -.81811021E+03 E0= -.81811021E+03  d E =-.818110E+03  mag=     1.0000
  33 F= -.81810624E+03 E0= -.81810624E+03  d E =-.818106E+03  mag=     1.0000
  34 F= -.81811262E+03 E0= -.81811262E+03  d E =-.818113E+03  mag=     1.0000
  35 F= -.81810723E+03 E0= -.81810723E+03  d E =-.818107E+03  mag=     1.0000
  36 F= -.81811514E+03 E0= -.81811514E+03  d E =-.818115E+03  mag=     1.0000
  37 F= -.81811003E+03 E0= -.81811003E+03  d E =-.818110E+03  mag=     1.0000
  38 F= -.81811606E+03 E0= -.81811606E+03  d E =-.818116E+03  mag=     1.0000
  39 F= -.81811301E+03 E0= -.81811301E+03  d E =-.818113E+03  mag=     1.0000
   1 F= -.81811289E+03 E0= -.81811289E+03  d E =-.593075E-16  mag=     1.0000

       N       E                     dE             d eps       ncg     rms          rms(c)
DAV:   1    -0.818113034907E+03   -0.81811E+03   -0.25234E-03   912   0.179E-01    0.775E-02
DAV:   2    -0.818112872998E+03    0.16191E-03   -0.66002E-04   688   0.933E-02    0.374E-02
DAV:   3    -0.818112913742E+03   -0.40745E-04   -0.87551E-04   888   0.799E-02    0.318E-02
DAV:   4    -0.818112888856E+03    0.24886E-04   -0.11252E-04   528   0.412E-02
   1 F= -.81811289E+03 E0= -.81811289E+03  d E =-.593075E-16  mag=     1.0000

  free  energy   TOTEN  =      -818.11288886 eV
  energy  without entropy=     -818.11288886  energy(sigma->0) =     -818.11288886
```

It has 3 holes more than the nominal charges would give. It started from PET-MAD's structure, with the bonds round one or two ions bent to hold the extra charge, slightly shaken. In 41 steps F fell by 3.86 eV, E0 ended at −818.1129 eV, and the largest force ended at 0.418 eV/Å. The cell's moment is 1.00 μB. The relaxation and the second sampling of k took 48 min of wall time on 16 CPU cores.

Its atoms are N 1 to 12, O 13 to 60, Al 61 to 80 and P 81 to 89. These are the relaxed atoms nearest to the defect, and any others that moved far or hold much spin, with the moments that VASP found in their spheres.

| Atom | From the defect (Å) | Offset x, y, z (Å) | Moved (Å) | Moment (μB) |
|---|---|---|---|---|
| P89 (the defect's) | 0.00 | 0.00 0.00 0.00 |  | 0.38 |
| P85 | 2.10 | −0.37 −0.07 2.06 | 0.39 | 0.00 |
| Al65 | 2.47 | −0.77 2.34 −0.19 | 0.42 | −0.01 |
| O44 | 2.86 | 0.09 1.35 2.52 | 0.92 | 0.01 |
| O19 | 3.07 | −1.85 −0.27 2.44 | 0.18 | 0.01 |
| O46 | 3.07 | 0.55 1.09 −2.82 | 0.09 | 0.00 |
| O54 | 3.13 | 0.41 −1.07 2.92 | 0.56 | 0.01 |
| O35 | 3.15 | −1.93 2.05 −1.40 | 0.65 | 0.01 |
| N1 | 3.18 | −3.11 −0.47 −0.42 | 0.20 | −0.01 |
| O38 | 3.22 | −1.73 −0.62 −2.64 | 0.11 | 0.01 |
| O57 | 3.25 | 0.83 3.12 −0.38 | 0.14 | 0.01 |
| N8 | 3.34 | 2.78 1.35 1.26 | 0.32 | 0.01 |
| O50 | 3.51 | −1.20 −3.10 −1.14 | 0.07 | 0.00 |
| N6 | 3.58 | −3.35 −1.23 0.36 | 0.12 | 0.02 |
| O41 | 3.59 | 2.06 −2.78 −0.96 | 0.33 | 0.00 |
| O25 | 4.02 | −1.53 3.63 0.80 | 0.35 | 0.00 |
| Al70 | 4.19 | 1.72 −3.80 0.43 | 0.31 | 0.00 |
| N11 | 4.44 | 3.75 1.83 1.49 | 0.31 | 0.00 |
| Al78 | 4.48 | −0.54 2.19 3.88 | 0.37 | 0.00 |
| O27 | 5.56 | 0.63 2.00 5.16 | 0.33 | 0.00 |

These pairs are much closer than any of their kind in the perfect crystal: P–P at 2.10 Å.

VASP's levels round the last filled one were these, in eV.

```
 spin component 1
 k-point     1 :       0.2300   -0.2300   -0.4580
  band No.  band energies     occupation
    222       1.1649      1.00000
    223       1.2309      1.00000
    224       1.3682      1.00000
    225       2.3526      1.00000
    226       2.5069      1.00000
    227       2.6065      1.00000
    228       5.6309      0.00000
    229       5.6470      0.00000
    230       5.9421      0.00000
    231       6.0252      0.00000
    232       6.3962      0.00000
    233       6.4716      0.00000
 spin component 2
 k-point     1 :       0.2300   -0.2300   -0.4580
  band No.  band energies     occupation
    221       1.1431      1.00000
    222       1.2082      1.00000
    223       1.2915      1.00000
    224       1.4421      1.00000
    225       2.3583      1.00000
    226       2.7639      1.00000
    227       4.7026      0.00000
    228       5.6338      0.00000
    229       5.6679      0.00000
    230       6.0138      0.00000
    231       6.0579      0.00000
    232       6.3967      0.00000
```

The mean potential at the atoms differs from the perfect cell's so that −0.163 eV is added to each, and the perfect cell's highest filled level, 2.096 eV, is taken away. The shares are from VASP's projections on the atoms.

| Spin | Band | Level (eV) | Filling | Atoms spanned | Largest shares |
|---|---|---|---|---|---|
| up | 226 | 0.25 | 1.00 | 2.3 | P89 66%, O44 9%, O38 4% |
| up | 227 | 0.35 | 1.00 | 3 | P89 51%, O35 26%, O54 5% |
| up | 228 | 3.37 | 0.00 | 3.4 | N12 39%, N7 36%, N6 8% |
| down | 226 | 0.51 | 1.00 | 3.2 | P89 51%, O35 20%, O44 8% |
| down | 227 | 2.44 | 0.00 | 2.1 | P89 67%, N6 9%, O44 3% |

E_defect − E_perfect = −818.1129 − (−810.6898) = −7.423 eV.

With the second sampling of k the same atoms gave this.

```
   1 F= -.81811402E+03 E0= -.81811402E+03  d E =-.591758E-22  mag=     0.9999
```

There the difference is −818.1140 − (−810.6849) = −7.429 eV. The error bar is √(0.006² + 0.009²), which is rounded to 0.01 eV.

Against the pure elements, with E_F = 0, E_f = −7.423 − (−8.894) = 1.47 ± 0.01 eV. It becomes 1.47 − (−1.27) = 2.74 eV when fixed by the rival phases.

##### Charge −1

VASP printed this energy after each step of the relaxation, in eV, and then these last iterations.

```
   1 F= -.80860415E+03 E0= -.80860021E+03  d E =-.788118E-02  mag=     0.3275
   1 F= -.81101054E+03 E0= -.81100757E+03  d E =-.811011E+03  mag=     0.2576
   2 F= -.81176421E+03 E0= -.81176421E+03  d E =-.811764E+03  mag=     0.0000
   3 F= -.81259558E+03 E0= -.81259558E+03  d E =-.812596E+03  mag=     0.0000
   4 F= -.81274266E+03 E0= -.81274266E+03  d E =-.812743E+03  mag=     0.0000
   5 F= -.81266737E+03 E0= -.81266737E+03  d E =-.812667E+03  mag=     0.0000
   6 F= -.81323365E+03 E0= -.81323365E+03  d E =-.813234E+03  mag=     0.0000
   7 F= -.81275086E+03 E0= -.81275086E+03  d E =-.812751E+03  mag=     0.0000
   8 F= -.81339008E+03 E0= -.81339008E+03  d E =-.813390E+03  mag=     0.0000
   9 F= -.81325268E+03 E0= -.81325268E+03  d E =-.813253E+03  mag=     0.0000
  10 F= -.81345575E+03 E0= -.81345575E+03  d E =-.813456E+03  mag=     0.0000
  11 F= -.81339136E+03 E0= -.81339136E+03  d E =-.813391E+03  mag=     0.0000
  12 F= -.81348708E+03 E0= -.81348708E+03  d E =-.813487E+03  mag=     0.0000
  13 F= -.81348555E+03 E0= -.81348555E+03  d E =-.813486E+03  mag=    -0.0000
  14 F= -.81350517E+03 E0= -.81350517E+03  d E =-.813505E+03  mag=     0.0000
  15 F= -.81349418E+03 E0= -.81349418E+03  d E =-.813494E+03  mag=    -0.0000
  16 F= -.81351073E+03 E0= -.81351073E+03  d E =-.813511E+03  mag=     0.0000
  17 F= -.81350410E+03 E0= -.81350410E+03  d E =-.813504E+03  mag=     0.0000
  18 F= -.81353631E+03 E0= -.81353631E+03  d E =-.813536E+03  mag=    -0.0000
  19 F= -.81351994E+03 E0= -.81351994E+03  d E =-.813520E+03  mag=    -0.0000
  20 F= -.81356580E+03 E0= -.81356580E+03  d E =-.813566E+03  mag=     0.0000
  21 F= -.81354295E+03 E0= -.81354295E+03  d E =-.813543E+03  mag=     0.0000
  22 F= -.81358475E+03 E0= -.81358475E+03  d E =-.813585E+03  mag=    -0.0000
  23 F= -.81360567E+03 E0= -.81360567E+03  d E =-.813606E+03  mag=     0.0000
  24 F= -.81361959E+03 E0= -.81361959E+03  d E =-.813620E+03  mag=     0.0000
  25 F= -.81363148E+03 E0= -.81363148E+03  d E =-.813631E+03  mag=    -0.0000
  26 F= -.81364280E+03 E0= -.81364280E+03  d E =-.813643E+03  mag=     0.0000
  27 F= -.81365313E+03 E0= -.81365313E+03  d E =-.813653E+03  mag=     0.0000
  28 F= -.81365525E+03 E0= -.81365525E+03  d E =-.813655E+03  mag=    -0.0000
  29 F= -.81365993E+03 E0= -.81365993E+03  d E =-.813660E+03  mag=    -0.0000
  30 F= -.81365990E+03 E0= -.81365990E+03  d E =-.813660E+03  mag=     0.0000
  31 F= -.81366970E+03 E0= -.81366970E+03  d E =-.813670E+03  mag=    -0.0000
  32 F= -.81366455E+03 E0= -.81366455E+03  d E =-.813665E+03  mag=    -0.0000
  33 F= -.81367575E+03 E0= -.81367575E+03  d E =-.813676E+03  mag=     0.0000
  34 F= -.81366881E+03 E0= -.81366881E+03  d E =-.813669E+03  mag=    -0.0000
  35 F= -.81368116E+03 E0= -.81368116E+03  d E =-.813681E+03  mag=    -0.0000
  36 F= -.81366271E+03 E0= -.81366271E+03  d E =-.813663E+03  mag=     0.0000
  37 F= -.81368627E+03 E0= -.81368627E+03  d E =-.813686E+03  mag=     0.0000
  38 F= -.81366404E+03 E0= -.81366404E+03  d E =-.813664E+03  mag=    -0.0000
  39 F= -.81369655E+03 E0= -.81369655E+03  d E =-.813697E+03  mag=    -0.0000
  40 F= -.81368450E+03 E0= -.81368450E+03  d E =-.813685E+03  mag=    -0.0000
  41 F= -.81369913E+03 E0= -.81369913E+03  d E =-.813699E+03  mag=    -0.0000
  42 F= -.81368064E+03 E0= -.81368064E+03  d E =-.813681E+03  mag=     0.0000
  43 F= -.81370089E+03 E0= -.81370089E+03  d E =-.813701E+03  mag=    -0.0000
  44 F= -.81365572E+03 E0= -.81365572E+03  d E =-.813656E+03  mag=     0.0000
  45 F= -.81370685E+03 E0= -.81370685E+03  d E =-.813707E+03  mag=     0.0000
  46 F= -.81370028E+03 E0= -.81370028E+03  d E =-.813700E+03  mag=     0.0000
  47 F= -.81371030E+03 E0= -.81371030E+03  d E =-.813710E+03  mag=    -0.0000
  48 F= -.81369890E+03 E0= -.81369890E+03  d E =-.813699E+03  mag=    -0.0000
  49 F= -.81371365E+03 E0= -.81371365E+03  d E =-.813714E+03  mag=     0.0000
  50 F= -.81370148E+03 E0= -.81370148E+03  d E =-.813701E+03  mag=    -0.0000
  51 F= -.81371537E+03 E0= -.81371537E+03  d E =-.813715E+03  mag=    -0.0000
  52 F= -.81369398E+03 E0= -.81369398E+03  d E =-.813694E+03  mag=    -0.0000
  53 F= -.81371825E+03 E0= -.81371825E+03  d E =-.813718E+03  mag=    -0.0000
  54 F= -.81371444E+03 E0= -.81371444E+03  d E =-.813714E+03  mag=     0.0000
  55 F= -.81372102E+03 E0= -.81372102E+03  d E =-.813721E+03  mag=    -0.0000
  56 F= -.81371400E+03 E0= -.81371400E+03  d E =-.813714E+03  mag=    -0.0000
  57 F= -.81372290E+03 E0= -.81372290E+03  d E =-.813723E+03  mag=    -0.0000
  58 F= -.81371154E+03 E0= -.81371154E+03  d E =-.813712E+03  mag=     0.0000
  59 F= -.81372521E+03 E0= -.81372521E+03  d E =-.813725E+03  mag=     0.0000
   1 F= -.81372553E+03 E0= -.81372553E+03  d E =-.696528E-17  mag=    -0.0000

       N       E                     dE             d eps       ncg     rms          rms(c)
DAV:   1    -0.813725528726E+03   -0.81373E+03   -0.21904E-06   528   0.243E-03    0.139E-03
DAV:   2    -0.813725528370E+03    0.35537E-06   -0.31535E-07   528   0.105E-03    0.171E-03
DAV:   3    -0.813725528507E+03   -0.13688E-06   -0.87661E-08   480   0.511E-04
   1 F= -.81372553E+03 E0= -.81372553E+03  d E =-.696528E-17  mag=    -0.0000

  free  energy   TOTEN  =      -813.72552851 eV
  energy  without entropy=     -813.72552851  energy(sigma->0) =     -813.72552851
```

It has 2 holes more than the nominal charges would give. It started from PET-MAD's structure, with the bonds round one or two ions bent to hold the extra charge, slightly shaken. In 61 steps F fell by 5.12 eV, E0 ended at −813.7255 eV, and the largest force ended at 0.148 eV/Å. The cell's moment is 0.00 μB. The relaxation and the second sampling of k took 117 min of wall time on 16 CPU cores.

Its atoms are N 1 to 12, O 13 to 60, Al 61 to 80 and P 81 to 89. These are the relaxed atoms nearest to the defect, and any others that moved far or hold much spin, with the moments that VASP found in their spheres.

| Atom | From the defect (Å) | Offset x, y, z (Å) | Moved (Å) | Moment (μB) |
|---|---|---|---|---|
| P89 (the defect's) | 0.00 | 0.00 0.00 0.00 |  | 0.00 |
| P85 | 2.03 | −0.30 −0.04 2.00 | 0.34 | 0.00 |
| Al65 | 2.39 | −0.68 2.28 −0.18 | 0.45 | 0.00 |
| N1 | 2.88 | −2.83 −0.42 −0.37 | 0.39 | 0.00 |
| O44 | 2.92 | 0.18 1.35 2.58 | 0.99 | 0.00 |
| O19 | 3.07 | −1.76 −0.23 2.50 | 0.22 | 0.00 |
| O54 | 3.10 | 0.46 −1.08 2.87 | 0.61 | 0.00 |
| O46 | 3.11 | 0.60 1.15 −2.83 | 0.10 | 0.00 |
| O35 | 3.17 | −1.86 2.14 −1.42 | 0.70 | 0.00 |
| O38 | 3.23 | −1.69 −0.62 −2.68 | 0.10 | 0.00 |
| O57 | 3.35 | 0.86 3.21 −0.42 | 0.18 | 0.00 |
| N6 | 3.51 | −3.29 −1.15 0.34 | 0.16 | 0.00 |
| O50 | 3.54 | −1.14 −3.14 −1.18 | 0.11 | 0.00 |
| Al63 | 3.55 | −2.67 0.87 −2.18 | 0.12 | 0.00 |
| O41 | 3.68 | 2.15 −2.82 −0.96 | 0.42 | 0.00 |
| N12 | 3.69 | 3.53 −0.80 0.69 | 0.73 | 0.00 |
| N8 | 3.69 | 2.87 1.81 1.45 | 0.73 | 0.00 |
| O25 | 3.95 | −1.47 3.57 0.84 | 0.44 | 0.00 |
| O47 | 4.04 | 2.18 −2.87 1.82 | 0.34 | 0.00 |
| Al70 | 4.27 | 1.80 −3.85 0.42 | 0.40 | 0.00 |
| Al78 | 4.49 | −0.48 2.20 3.89 | 0.38 | 0.00 |
| N5 | 4.63 | −4.13 1.59 1.36 | 0.30 | 0.00 |
| N11 | 4.71 | 3.95 1.96 1.66 | 0.54 | 0.00 |
| O27 | 5.62 | 0.70 2.07 5.17 | 0.36 | 0.00 |

These pairs are much closer than any of their kind in the perfect crystal: P–P at 2.03 Å.

VASP's levels round the last filled one were these, in eV. The second spin's were the same.

```
 spin component 1
 k-point     1 :       0.2300   -0.2300   -0.4580
  band No.  band energies     occupation
    222       1.0720      1.00000
    223       1.5469      1.00000
    224       1.8035      1.00000
    225       2.2348      1.00000
    226       3.2321      1.00000
    227       4.2700      1.00000
    228       5.7920      0.00000
    229       5.9997      0.00000
    230       6.0397      0.00000
    231       6.2848      0.00000
    232       6.3578      0.00000
    233       6.4017      0.00000
```

The mean potential at the atoms differs from the perfect cell's so that −0.146 eV is added to each, and the perfect cell's highest filled level, 2.096 eV, is taken away. The shares are from VASP's projections on the atoms.

| Band | Level (eV) | Filling | Atoms spanned | Largest shares |
|---|---|---|---|---|
| 226 | 0.99 | 1.00 | 3.2 | P89 52%, O35 14%, Al65 10% |
| 227 | 2.03 | 1.00 | 2.4 | P89 63%, N6 12%, O44 3% |
| 228 | 3.55 | 0.00 | 2.7 | N12 45%, N7 40%, N11 4% |

VASP's potentials at the atoms were these, in eV.

```
       1 -70.8496       2 -70.3881       3 -70.7727       4 -70.7766       5 -70.4132
       6 -70.4784       7 -71.2810       8 -70.2641       9 -70.7102      10 -70.6819
      11 -70.2827      12 -71.1969      13 -76.2218      14 -75.9398      15 -76.3381
      16 -76.8064      17 -76.2609      18 -76.0037      19 -75.5612      20 -76.5018
      21 -75.6962      22 -76.5587      23 -75.4063      24 -76.3425      25 -74.9791
      26 -76.1226      27 -75.7967      28 -75.8393      29 -75.2980      30 -75.7793
      31 -76.3912      32 -75.8084      33 -75.9544      34 -75.9931      35 -73.7372
      36 -76.1416      37 -76.2257      38 -75.8247      39 -76.2998      40 -76.8401
      41 -76.1133      42 -76.2484      43 -75.8173      44 -75.7444      45 -75.8237
      46 -76.5774      47 -75.2105      48 -76.1877      49 -75.4119      50 -76.1528
      51 -75.6374      52 -75.7171      53 -75.2347      54 -75.4553      55 -76.2421
      56 -75.8731      57 -75.7780      58 -76.0595      59 -74.3513      60 -76.1380
      61 -79.0011      62 -79.3706      63 -79.1147      64 -79.1135      65 -78.1801
      66 -79.2365      67 -78.8994      68 -79.5253      69 -79.6840      70 -78.9752
      71 -79.2656      72 -79.2911      73 -79.2828      74 -78.9772      75 -78.8250
      76 -79.1933      77 -79.2590      78 -78.9769      79 -79.5923      80 -79.0315
      81 -89.0027      82 -90.6296      83 -90.4701      84 -90.8106      85 -89.2725
      86 -90.4667      87 -90.3796      88 -90.8225      89 -85.1546
```

The point-charge model gives +0.389 eV for the images. Beyond 4.84 Å the 51 far atoms' potentials differ from the model's by −0.193 V, with a scatter of 0.090 V. So E_corr = 0.389 − (−1)(−0.193) = +0.195 eV.

E_defect − E_perfect = −813.7255 − (−810.6898) = −3.036 eV.

With the second sampling of k the same atoms gave this.

```
   1 F= -.81372489E+03 E0= -.81372489E+03  d E =-.353131E-31  mag=    -0.0000
```

There the difference is −813.7249 − (−810.6849) = −3.040 eV. The error bar is √(0.004² + 0.090² + 0.027²), which is rounded to 0.10 eV.

Against the pure elements, with E_F = 0, E_f = −3.036 + (0.195) − (−8.894) + (−1)(1.509) = 4.54 ± 0.10 eV. It becomes 4.54 − (−1.27) = 5.81 eV when fixed by the rival phases.

##### Charge −2

VASP printed this energy after each step of the relaxation, in eV, and then these last iterations.

```
   1 F= -.80290733E+03 E0= -.80290548E+03  d E =-.370695E-02  mag=     0.9235
   1 F= -.80517280E+03 E0= -.80516716E+03  d E =-.805173E+03  mag=    -0.0285
   2 F= -.80592957E+03 E0= -.80592401E+03  d E =-.805930E+03  mag=    -0.1340
   3 F= -.80609709E+03 E0= -.80609158E+03  d E =-.806097E+03  mag=    -0.1744
   4 F= -.80698329E+03 E0= -.80697765E+03  d E =-.806983E+03  mag=    -0.0329
   5 F= -.80645091E+03 E0= -.80644531E+03  d E =-.806451E+03  mag=    -0.1035
   6 F= -.80743072E+03 E0= -.80742512E+03  d E =-.807431E+03  mag=    -0.0909
   7 F= -.80739302E+03 E0= -.80738740E+03  d E =-.807393E+03  mag=    -0.0779
   8 F= -.80768836E+03 E0= -.80768275E+03  d E =-.807688E+03  mag=    -0.0802
   9 F= -.80751336E+03 E0= -.80750775E+03  d E =-.807513E+03  mag=    -0.0886
  10 F= -.80781695E+03 E0= -.80781131E+03  d E =-.807817E+03  mag=    -0.0002
  11 F= -.80767656E+03 E0= -.80767094E+03  d E =-.807677E+03  mag=     0.0722
  12 F= -.80787776E+03 E0= -.80787213E+03  d E =-.807878E+03  mag=     0.0612
  13 F= -.80790157E+03 E0= -.80789602E+03  d E =-.807902E+03  mag=     0.1490
  14 F= -.80769468E+03 E0= -.80768984E+03  d E =-.807695E+03  mag=     0.4203
  15 F= -.80796759E+03 E0= -.80796255E+03  d E =-.807968E+03  mag=     0.3635
  16 F= -.80778290E+03 E0= -.80777904E+03  d E =-.807783E+03  mag=     0.6163
  17 F= -.80798450E+03 E0= -.80797981E+03  d E =-.807984E+03  mag=     0.4580
  18 F= -.80804718E+03 E0= -.80804346E+03  d E =-.808047E+03  mag=     0.6388
  19 F= -.80813810E+03 E0= -.80813810E+03  d E =-.808138E+03  mag=     1.0000
  20 F= -.80824323E+03 E0= -.80824323E+03  d E =-.808243E+03  mag=     1.0000
  21 F= -.80809480E+03 E0= -.80809334E+03  d E =-.808095E+03  mag=     0.9832
  22 F= -.80834895E+03 E0= -.80834895E+03  d E =-.808349E+03  mag=     1.0000
  23 F= -.80835339E+03 E0= -.80835339E+03  d E =-.808353E+03  mag=     1.0000
  24 F= -.80840537E+03 E0= -.80840537E+03  d E =-.808405E+03  mag=     1.0000
  25 F= -.80838591E+03 E0= -.80838591E+03  d E =-.808386E+03  mag=     1.0000
  26 F= -.80843743E+03 E0= -.80843743E+03  d E =-.808437E+03  mag=     1.0000
  27 F= -.80839470E+03 E0= -.80839470E+03  d E =-.808395E+03  mag=     1.0000
  28 F= -.80847428E+03 E0= -.80847428E+03  d E =-.808474E+03  mag=     1.0000
  29 F= -.80844938E+03 E0= -.80844938E+03  d E =-.808449E+03  mag=     1.0000
  30 F= -.80848700E+03 E0= -.80848700E+03  d E =-.808487E+03  mag=     1.0000
  31 F= -.80848260E+03 E0= -.80848260E+03  d E =-.808483E+03  mag=     1.0000
  32 F= -.80849245E+03 E0= -.80849245E+03  d E =-.808492E+03  mag=     1.0000
  33 F= -.80848625E+03 E0= -.80848625E+03  d E =-.808486E+03  mag=     1.0000
  34 F= -.80849706E+03 E0= -.80849706E+03  d E =-.808497E+03  mag=     1.0000
  35 F= -.80848776E+03 E0= -.80848776E+03  d E =-.808488E+03  mag=     1.0000
  36 F= -.80850132E+03 E0= -.80850132E+03  d E =-.808501E+03  mag=     1.0000
  37 F= -.80848898E+03 E0= -.80848898E+03  d E =-.808489E+03  mag=     1.0000
  38 F= -.80850493E+03 E0= -.80850493E+03  d E =-.808505E+03  mag=     1.0000
  39 F= -.80848347E+03 E0= -.80848347E+03  d E =-.808483E+03  mag=     1.0000
  40 F= -.80850847E+03 E0= -.80850847E+03  d E =-.808508E+03  mag=     1.0000
  41 F= -.80850430E+03 E0= -.80850430E+03  d E =-.808504E+03  mag=     1.0000
  42 F= -.80851203E+03 E0= -.80851203E+03  d E =-.808512E+03  mag=     1.0000
  43 F= -.80850751E+03 E0= -.80850751E+03  d E =-.808508E+03  mag=     1.0000
  44 F= -.80851503E+03 E0= -.80851503E+03  d E =-.808515E+03  mag=     1.0000
  45 F= -.80850917E+03 E0= -.80850917E+03  d E =-.808509E+03  mag=     1.0000
  46 F= -.80851737E+03 E0= -.80851737E+03  d E =-.808517E+03  mag=     1.0000
  47 F= -.80850742E+03 E0= -.80850742E+03  d E =-.808507E+03  mag=     1.0000
  48 F= -.80852053E+03 E0= -.80852053E+03  d E =-.808521E+03  mag=     1.0000
  49 F= -.80851159E+03 E0= -.80851159E+03  d E =-.808512E+03  mag=     1.0000
  50 F= -.80852288E+03 E0= -.80852288E+03  d E =-.808523E+03  mag=     1.0000
  51 F= -.80851113E+03 E0= -.80851113E+03  d E =-.808511E+03  mag=     1.0000
  52 F= -.80852554E+03 E0= -.80852554E+03  d E =-.808526E+03  mag=     1.0000
  53 F= -.80851198E+03 E0= -.80851198E+03  d E =-.808512E+03  mag=     1.0000
  54 F= -.80852671E+03 E0= -.80852671E+03  d E =-.808527E+03  mag=     1.0000
  55 F= -.80851099E+03 E0= -.80851099E+03  d E =-.808511E+03  mag=     1.0000
  56 F= -.80852912E+03 E0= -.80852912E+03  d E =-.808529E+03  mag=     1.0000
  57 F= -.80851514E+03 E0= -.80851514E+03  d E =-.808515E+03  mag=     1.0000
  58 F= -.80853056E+03 E0= -.80853056E+03  d E =-.808531E+03  mag=     1.0000
  59 F= -.80851972E+03 E0= -.80851972E+03  d E =-.808520E+03  mag=     1.0000
   1 F= -.80852017E+03 E0= -.80852017E+03  d E =-.512945E-18  mag=     1.0000

       N       E                     dE             d eps       ncg     rms          rms(c)
DAV:   1    -0.808520172491E+03   -0.80852E+03   -0.37687E-06   480   0.318E-03    0.196E-03
DAV:   2    -0.808520172245E+03    0.24598E-06   -0.52709E-07   480   0.140E-03    0.227E-03
DAV:   3    -0.808520172387E+03   -0.14224E-06   -0.14382E-07   480   0.667E-04
   1 F= -.80852017E+03 E0= -.80852017E+03  d E =-.512945E-18  mag=     1.0000

  free  energy   TOTEN  =      -808.52017239 eV
  energy  without entropy=     -808.52017239  energy(sigma->0) =     -808.52017239
```

It has 1 hole more than the nominal charges would give. It started from PET-MAD's structure, with the bonds round one or two ions bent to hold the extra charge, slightly shaken. In 61 steps F fell by 5.61 eV, E0 ended at −808.5202 eV, and the largest force ended at 0.249 eV/Å. The cell's moment is 1.00 μB. The relaxation and the second sampling of k took 141 min of wall time on 16 CPU cores.

Its atoms are N 1 to 12, O 13 to 60, Al 61 to 80 and P 81 to 89. These are the relaxed atoms nearest to the defect, and any others that moved far or hold much spin, with the moments that VASP found in their spheres.

| Atom | From the defect (Å) | Offset x, y, z (Å) | Moved (Å) | Moment (μB) |
|---|---|---|---|---|
| P89 (the defect's) | 0.00 | 0.00 0.00 0.00 |  | −0.01 |
| P85 | 2.00 | −0.36 0.15 1.96 | 0.24 | 0.00 |
| Al65 | 2.51 | −0.70 2.40 0.19 | 0.31 | 0.00 |
| O44 | 2.84 | −0.28 1.77 2.20 | 0.35 | 0.00 |
| Al63 | 3.07 | −2.65 0.67 −1.38 | 0.74 | 0.01 |
| O35 | 3.07 | −1.94 2.16 −1.01 | 0.42 | 0.01 |
| O54 | 3.12 | 0.62 −0.44 3.03 | 0.17 | 0.00 |
| N1 | 3.13 | −3.03 −0.76 −0.19 | 0.43 | 0.23 |
| O19 | 3.13 | −1.73 −0.19 2.60 | 0.19 | 0.00 |
| O46 | 3.15 | 0.59 1.34 −2.79 | 0.11 | 0.00 |
| O38 | 3.17 | −1.78 −0.39 −2.59 | 0.17 | 0.00 |
| O50 | 3.37 | −1.13 −2.99 −1.07 | 0.12 | 0.00 |
| O57 | 3.41 | 0.83 3.30 −0.23 | 0.05 | 0.00 |
| O41 | 3.48 | 2.16 −2.57 −0.92 | 0.36 | 0.00 |
| N8 | 3.64 | 2.74 1.81 1.58 | 0.58 | 0.00 |
| N6 | 3.75 | −3.45 −1.24 0.80 | 0.40 | 0.32 |
| Al70 | 4.01 | 1.80 −3.55 0.49 | 0.30 | 0.00 |
| O25 | 4.28 | −1.46 3.92 0.92 | 0.33 | 0.00 |
| O51 | 5.09 | −1.97 1.69 −4.37 | 0.56 | 0.00 |
| N9 | 5.67 | 0.19 −4.44 3.52 | 0.37 | 0.00 |

These pairs are much closer than any of their kind in the perfect crystal: P–P at 2.00 Å.

VASP's levels round the last filled one were these, in eV.

```
 spin component 1
 k-point     1 :       0.2300   -0.2300   -0.4580
  band No.  band energies     occupation
    223       1.4415      1.00000
    224       1.7530      1.00000
    225       2.2940      1.00000
    226       3.4395      1.00000
    227       3.9233      1.00000
    228       4.5767      1.00000
    229       5.3128      0.00000
    230       5.7210      0.00000
    231       6.0414      0.00000
    232       6.1645      0.00000
    233       6.3415      0.00000
    234       6.6014      0.00000
 spin component 2
 k-point     1 :       0.2300   -0.2300   -0.4580
  band No.  band energies     occupation
    222       1.3053      1.00000
    223       1.4528      1.00000
    224       1.7579      1.00000
    225       2.2942      1.00000
    226       3.4450      1.00000
    227       3.9291      1.00000
    228       5.3134      0.00000
    229       5.7233      0.00000
    230       6.0849      0.00000
    231       6.2967      0.00000
    232       6.3608      0.00000
    233       6.4193      0.00000
```

The mean potential at the atoms differs from the perfect cell's so that −0.181 eV is added to each, and the perfect cell's highest filled level, 2.096 eV, is taken away. The shares are from VASP's projections on the atoms.

| Spin | Band | Level (eV) | Filling | Atoms spanned | Largest shares |
|---|---|---|---|---|---|
| up | 226 | 1.16 | 1.00 | 3.3 | P89 50%, O35 22%, O44 9% |
| up | 227 | 1.65 | 1.00 | 2.7 | P89 59%, N6 9%, O35 9% |
| up | 228 | 2.30 | 1.00 | 2.8 | N6 45%, N1 39%, Al63 3% |
| up | 229 | 3.04 | 0.00 | 2.5 | N12 47%, N7 42% |
| down | 226 | 1.17 | 1.00 | 3.2 | P89 50%, O35 21%, O44 9% |
| down | 227 | 1.65 | 1.00 | 2.6 | P89 61%, O35 8%, N6 7% |
| down | 228 | 3.04 | 0.00 | 2.5 | N12 47%, N7 42% |

But the nominal charges don't describe this state. The highest filled orbital is led by N6, where an electron's potential energy has changed by +2.4 eV, so that ion has been reduced.

VASP's potentials at the atoms were these, in eV.

```
       1 -69.2182       2 -70.3482       3 -70.9217       4 -70.9344       5 -70.3710
       6 -68.9503       7 -71.8108       8 -70.5579       9 -70.3409      10 -70.3308
      11 -70.5564      12 -71.6616      13 -76.1182      14 -76.0875      15 -76.0884
      16 -76.6806      17 -76.2768      18 -75.9353      19 -75.7977      20 -76.4275
      21 -75.9334      22 -76.4117      23 -75.0140      24 -76.3372      25 -74.9248
      26 -76.3810      27 -76.1684      28 -75.9783      29 -75.1767      30 -75.6850
      31 -76.3392      32 -75.8928      33 -75.8758      34 -75.7140      35 -73.6594
      36 -75.9680      37 -76.2916      38 -75.8236      39 -76.4654      40 -76.9435
      41 -76.2234      42 -76.3078      43 -75.7665      44 -76.4564      45 -75.5928
      46 -76.4561      47 -75.3690      48 -76.2101      49 -75.2850      50 -76.0148
      51 -74.1096      52 -75.1688      53 -75.3144      54 -75.8608      55 -76.3380
      56 -75.4635      57 -75.9093      58 -76.1722      59 -74.4828      60 -76.2690
      61 -79.2725      62 -79.4191      63 -78.8132      64 -78.9938      65 -78.6613
      66 -79.0758      67 -79.0448      68 -78.8287      69 -79.8082      70 -79.0005
      71 -79.3182      72 -79.2305      73 -79.5800      74 -79.2742      75 -78.8186
      76 -79.3336      77 -79.0124      78 -79.4704      79 -78.7825      80 -78.9508
      81 -88.9655      82 -90.6639      83 -90.3245      84 -90.6948      85 -89.5972
      86 -90.5147      87 -90.5500      88 -90.9148      89 -85.2759
```

O51, 5.1 Å away, lies 1.7 V from the far atoms' median. So the alignment leaves out Al68 and O51.

The point-charge model gives +1.554 eV for the images. Beyond 4.84 Å the 53 remaining far atoms' potentials differ from the model's by −0.340 V, with a scatter of 0.203 V. So E_corr = 1.554 − (−2)(−0.340) = +0.874 eV.

E_defect − E_perfect = −808.5202 − (−810.6898) = 2.170 eV.

With the second sampling of k the same atoms gave this.

```
   1 F= -.80851491E+03 E0= -.80851491E+03  d E =-.161360E-17  mag=     1.0000
```

There the difference is −808.5149 − (−810.6849) = 2.170 eV. The error bar is √(0.000² + 0.406² + 0.016²), which is rounded to 0.41 eV.

Against the pure elements, with E_F = 0, E_f = 2.170 + (0.874) − (−8.894) + (−2)(1.509) = 8.92 ± 0.41 eV. It becomes 8.92 − (−1.27) = 10.19 eV when fixed by the rival phases.

##### Charge −3, started in void 3, away from the host's anions

VASP printed this energy after each step of the relaxation, in eV, and then these last iterations.

```
   1 F= -.79296573E+03 E0= -.79296150E+03  d E =-.845934E-02
   1 F= -.79537032E+03 E0= -.79536652E+03  d E =-.795370E+03
   2 F= -.79645777E+03 E0= -.79645546E+03  d E =-.796458E+03
   3 F= -.79717930E+03 E0= -.79717862E+03  d E =-.797179E+03
   4 F= -.79790401E+03 E0= -.79790247E+03  d E =-.797904E+03
   5 F= -.79828676E+03 E0= -.79828624E+03  d E =-.798287E+03
   6 F= -.79762355E+03 E0= -.79762352E+03  d E =-.797624E+03
   7 F= -.79887557E+03 E0= -.79887524E+03  d E =-.798876E+03
   8 F= -.79916141E+03 E0= -.79916136E+03  d E =-.799161E+03
   9 F= -.79929220E+03 E0= -.79929219E+03  d E =-.799292E+03
  10 F= -.79921733E+03 E0= -.79921733E+03  d E =-.799217E+03
  11 F= -.79984983E+03 E0= -.79984982E+03  d E =-.799850E+03
  12 F= -.79983561E+03 E0= -.79983561E+03  d E =-.799836E+03
  13 F= -.79973816E+03 E0= -.79973816E+03  d E =-.799738E+03
  14 F= -.80019890E+03 E0= -.80019890E+03  d E =-.800199E+03
  15 F= -.80044386E+03 E0= -.80044386E+03  d E =-.800444E+03
  16 F= -.80026792E+03 E0= -.80026792E+03  d E =-.800268E+03
  17 F= -.80058642E+03 E0= -.80058642E+03  d E =-.800586E+03
  18 F= -.80066570E+03 E0= -.80066570E+03  d E =-.800666E+03
  19 F= -.80065145E+03 E0= -.80065145E+03  d E =-.800651E+03
  20 F= -.80069860E+03 E0= -.80069860E+03  d E =-.800699E+03
  21 F= -.80055373E+03 E0= -.80055373E+03  d E =-.800554E+03
  22 F= -.80076091E+03 E0= -.80076091E+03  d E =-.800761E+03
  23 F= -.80076200E+03 E0= -.80076200E+03  d E =-.800762E+03
  24 F= -.80081765E+03 E0= -.80081765E+03  d E =-.800818E+03
  25 F= -.80079623E+03 E0= -.80079623E+03  d E =-.800796E+03
  26 F= -.80087535E+03 E0= -.80087535E+03  d E =-.800875E+03
  27 F= -.80091372E+03 E0= -.80091372E+03  d E =-.800914E+03
  28 F= -.80091219E+03 E0= -.80091219E+03  d E =-.800912E+03
  29 F= -.80094616E+03 E0= -.80094616E+03  d E =-.800946E+03
  30 F= -.80091786E+03 E0= -.80091786E+03  d E =-.800918E+03
  31 F= -.80097413E+03 E0= -.80097413E+03  d E =-.800974E+03
  32 F= -.80098774E+03 E0= -.80098774E+03  d E =-.800988E+03
  33 F= -.80099320E+03 E0= -.80099320E+03  d E =-.800993E+03
  34 F= -.80100200E+03 E0= -.80100200E+03  d E =-.801002E+03
  35 F= -.80099942E+03 E0= -.80099942E+03  d E =-.800999E+03
  36 F= -.80100889E+03 E0= -.80100889E+03  d E =-.801009E+03
  37 F= -.80099522E+03 E0= -.80099522E+03  d E =-.800995E+03
  38 F= -.80101474E+03 E0= -.80101474E+03  d E =-.801015E+03
  39 F= -.80099616E+03 E0= -.80099616E+03  d E =-.800996E+03
  40 F= -.80101995E+03 E0= -.80101995E+03  d E =-.801020E+03
  41 F= -.80099981E+03 E0= -.80099981E+03  d E =-.801000E+03
  42 F= -.80102340E+03 E0= -.80102340E+03  d E =-.801023E+03
  43 F= -.80102131E+03 E0= -.80102131E+03  d E =-.801021E+03
  44 F= -.80102599E+03 E0= -.80102599E+03  d E =-.801026E+03
  45 F= -.80102197E+03 E0= -.80102197E+03  d E =-.801022E+03
  46 F= -.80102829E+03 E0= -.80102829E+03  d E =-.801028E+03
  47 F= -.80101930E+03 E0= -.80101930E+03  d E =-.801019E+03
  48 F= -.80103020E+03 E0= -.80103020E+03  d E =-.801030E+03
  49 F= -.80101737E+03 E0= -.80101737E+03  d E =-.801017E+03
  50 F= -.80103055E+03 E0= -.80103055E+03  d E =-.801031E+03
  51 F= -.80101032E+03 E0= -.80101032E+03  d E =-.801010E+03
   1 F= -.80103077E+03 E0= -.80103077E+03  d E =-.427018E-29

       N       E                     dE             d eps       ncg     rms          rms(c)
DAV:   1    -0.801030765555E+03   -0.80103E+03   -0.10013E-04   264   0.236E-02    0.726E-03
DAV:   2    -0.801030766044E+03   -0.48950E-06   -0.17440E-05   240   0.938E-03    0.866E-03
DAV:   3    -0.801030766327E+03   -0.28284E-06   -0.49548E-06   240   0.437E-03
   1 F= -.80103077E+03 E0= -.80103077E+03  d E =-.427018E-29

  free  energy   TOTEN  =      -801.03076633 eV
  energy  without entropy=     -801.03076633  energy(sigma->0) =     -801.03076633
```

At this charge every ion could keep its nominal one. It started from the perfect crystal's positions, slightly shaken. In 53 steps F fell by 8.07 eV, E0 ended at −801.0308 eV, and the largest force ended at 0.238 eV/Å. Its electrons are even in number, and this run had no unpaired spins. The relaxation and the second sampling of k took 123 min of wall time on 16 CPU cores.

Its atoms are N 1 to 12, O 13 to 60, Al 61 to 80 and P 81 to 89. These are the relaxed atoms nearest to the defect, and any others that moved far.

| Atom | From the defect (Å) | Offset x, y, z (Å) | Moved (Å) |
|---|---|---|---|
| P89 (the defect's) | 0.00 | 0.00 0.00 0.00 |  |
| Al63 | 2.27 | −0.86 −1.82 1.06 | 0.40 |
| Al65 | 2.31 | 0.66 0.04 2.22 | 0.82 |
| Al79 | 2.42 | 0.87 −2.00 −1.04 | 0.38 |
| O51 | 2.82 | −0.06 −1.47 −2.41 | 1.32 |
| O18 | 2.83 | −1.66 2.30 0.07 | 0.67 |
| O35 | 3.01 | −0.10 −1.50 2.61 | 0.92 |
| O46 | 3.03 | 2.46 −1.78 −0.07 | 0.21 |
| O55 | 3.07 | 0.87 2.92 0.39 | 0.17 |
| N10 | 3.11 | 1.25 1.41 −2.47 | 0.19 |
| O38 | 3.22 | −0.13 −3.22 0.05 | 0.24 |
| Al66 | 3.30 | −2.57 1.62 −1.27 | 0.05 |
| Al68 | 3.33 | −1.66 −1.09 −2.67 | 0.22 |
| O15 | 3.35 | −2.69 −1.82 0.80 | 0.16 |
| P86 | 3.41 | −0.61 3.32 0.43 | 0.31 |
| N9 | 3.41 | 1.96 0.59 −2.73 | 0.65 |
| O41 | 4.25 | −0.97 3.69 1.87 | 0.40 |
| N5 | 4.93 | −2.46 −1.01 4.15 | 0.31 |
| O44 | 5.32 | 1.67 −1.32 4.88 | 0.53 |
| O54 | 5.56 | 2.06 4.36 −2.77 | 0.41 |

VASP's levels round the last filled one were these, in eV.

```
 k-point     1 :       0.2300   -0.2300   -0.4580
  band No.  band energies     occupation
    223       2.0074      2.00000
    224       2.3114      2.00000
    225       3.0918      2.00000
    226       3.6936      2.00000
    227       4.3208      2.00000
    228       4.4780      2.00000
    229       5.3670      0.00000
    230       5.6400      0.00000
    231       5.6583      0.00000
    232       6.0397      0.00000
    233       6.0822      0.00000
    234       6.1788      0.00000
```

The mean potential at the atoms differs from the perfect cell's so that −0.183 eV is added to each, and the perfect cell's highest filled level, 2.096 eV, is taken away. The shares are from VASP's projections on the atoms.

| Band | Level (eV) | Filling | Atoms spanned | Largest shares |
|---|---|---|---|---|
| 225 | 0.81 | 1.00 | 4 | P85 43%, O54 19%, O19 13% |
| 226 | 1.42 | 1.00 | 4.2 | P89 41%, O51 23%, Al63 8% |
| 227 | 2.04 | 1.00 | 3.7 | P89 44%, O35 22%, O51 14% |
| 228 | 2.20 | 1.00 | 2.8 | P89 58%, O46 8%, O35 6% |
| 229 | 3.09 | 0.00 | 2.4 | N12 47%, N7 44% |

VASP's potentials at the atoms were these, in eV.

```
       1 -71.4182       2 -70.1085       3 -71.0699       4 -71.0799       5 -70.1227
       6 -71.3608       7 -71.7920       8 -70.6640       9 -70.0071      10 -70.0679
      11 -70.6983      12 -71.7269      13 -76.4447      14 -76.1357      15 -75.8646
      16 -76.5450      17 -76.6119      18 -76.0356      19 -75.0808      20 -76.3503
      21 -75.9572      22 -76.4258      23 -75.4850      24 -76.6391      25 -75.3284
      26 -76.4325      27 -76.0292      28 -75.8825      29 -75.1533      30 -75.6943
      31 -76.5669      32 -76.2196      33 -76.2384      34 -76.1783      35 -73.2991
      36 -75.8904      37 -76.5908      38 -75.2615      39 -76.3150      40 -76.5035
      41 -76.2680      42 -76.4817      43 -75.9545      44 -75.1586      45 -75.5560
      46 -75.7153      47 -75.5979      48 -76.1167      49 -75.6499      50 -76.3564
      51 -73.0743      52 -75.4845      53 -75.5289      54 -75.0546      55 -76.3771
      56 -74.8543      57 -75.9565      58 -76.2367      59 -74.5711      60 -76.0132
      61 -79.5596      62 -79.6081      63 -78.1400      64 -79.0261      65 -78.0063
      66 -79.3018      67 -79.3806      68 -78.5352      69 -79.8291      70 -79.2077
      71 -79.2898      72 -78.7925      73 -79.4032      74 -79.0931      75 -78.9489
      76 -79.4716      77 -79.2881      78 -79.0941      79 -78.0568      80 -79.3920
      81 -89.0839      82 -90.9386      83 -90.7108      84 -90.6100      85 -88.1395
      86 -90.5861      87 -90.6966      88 -90.4804      89 -83.9980
```

The point-charge model gives +3.498 eV for the images. Beyond 4.84 Å the 53 far atoms' potentials differ from the model's by −0.429 V, with a scatter of 0.320 V. So E_corr = 3.498 − (−3)(−0.429) = +2.211 eV.

E_defect − E_perfect = −801.0308 − (−810.6898) = 9.659 eV.

With the second sampling of k the same atoms gave this.

```
   1 F= -.80102438E+03 E0= -.80102438E+03  d E =-.260606E-27
```

There the difference is −801.0244 − (−810.6849) = 9.661 eV. The error bar is √(0.002² + 0.959² + 0.006²), which is rounded to 0.96 eV.

Against the pure elements, with E_F = 0, E_f = 9.659 + (2.211) − (−8.894) + (−3)(1.509) = 16.24 ± 0.96 eV. It becomes 16.24 − (−1.27) = 17.50 eV when fixed by the rival phases.

##### Its transition levels

Its lowest states cross where E_F = (1.47 − (−0.20))/1 = 1.67 eV, from +1 to 0, E_F = (4.54 − (1.47))/1 = 3.07 eV, from 0 to −1 and E_F = (8.92 − (4.54))/1 = 4.38 eV, from −1 to −2.

#### The P-on-Al antisite, on site Al5

##### Charge +2

VASP printed this energy after each step of the relaxation, in eV, and then these last iterations.

```
   1 F= -.81157650E+03 E0= -.81157620E+03  d E =-.600198E-03
   1 F= -.81511023E+03 E0= -.81511023E+03  d E =-.815110E+03
   2 F= -.81501194E+03 E0= -.81501194E+03  d E =-.815012E+03
   3 F= -.81575042E+03 E0= -.81575042E+03  d E =-.815750E+03
   4 F= -.81585617E+03 E0= -.81585617E+03  d E =-.815856E+03
   5 F= -.81528507E+03 E0= -.81528507E+03  d E =-.815285E+03
   6 F= -.81625202E+03 E0= -.81625202E+03  d E =-.816252E+03
   7 F= -.81575150E+03 E0= -.81575150E+03  d E =-.815752E+03
   8 F= -.81641216E+03 E0= -.81641216E+03  d E =-.816412E+03
   9 F= -.81632115E+03 E0= -.81632115E+03  d E =-.816321E+03
  10 F= -.81648574E+03 E0= -.81648574E+03  d E =-.816486E+03
  11 F= -.81652413E+03 E0= -.81652413E+03  d E =-.816524E+03
  12 F= -.81652379E+03 E0= -.81652379E+03  d E =-.816524E+03
  13 F= -.81656311E+03 E0= -.81656311E+03  d E =-.816563E+03
  14 F= -.81653975E+03 E0= -.81653975E+03  d E =-.816540E+03
  15 F= -.81658403E+03 E0= -.81658403E+03  d E =-.816584E+03
  16 F= -.81658446E+03 E0= -.81658446E+03  d E =-.816584E+03
  17 F= -.81658413E+03 E0= -.81658413E+03  d E =-.816584E+03
  18 F= -.81657984E+03 E0= -.81657984E+03  d E =-.816580E+03
  19 F= -.81658412E+03 E0= -.81658412E+03  d E =-.816584E+03
  20 F= -.81657986E+03 E0= -.81657986E+03  d E =-.816580E+03
  21 F= -.81659046E+03 E0= -.81659046E+03  d E =-.816590E+03
  22 F= -.81658015E+03 E0= -.81658015E+03  d E =-.816580E+03
  23 F= -.81659505E+03 E0= -.81659505E+03  d E =-.816595E+03
  24 F= -.81658046E+03 E0= -.81658046E+03  d E =-.816580E+03
  25 F= -.81660207E+03 E0= -.81660207E+03  d E =-.816602E+03
  26 F= -.81659088E+03 E0= -.81659088E+03  d E =-.816591E+03
  27 F= -.81660486E+03 E0= -.81660486E+03  d E =-.816605E+03
  28 F= -.81659555E+03 E0= -.81659555E+03  d E =-.816596E+03
  29 F= -.81660670E+03 E0= -.81660670E+03  d E =-.816607E+03
  30 F= -.81660295E+03 E0= -.81660295E+03  d E =-.816603E+03
  31 F= -.81660747E+03 E0= -.81660747E+03  d E =-.816607E+03
  32 F= -.81660366E+03 E0= -.81660366E+03  d E =-.816604E+03
   1 F= -.81660797E+03 E0= -.81660797E+03  d E =-.540433E-16

       N       E                     dE             d eps       ncg     rms          rms(c)
...
DAV:   2    -0.816646167466E+03    0.66082E-01   -0.25425E-01   480   0.139E+00    0.101E+00
DAV:   3    -0.816612211768E+03    0.33956E-01   -0.61605E-02   504   0.852E-01    0.454E-01
DAV:   4    -0.816608307381E+03    0.39044E-02   -0.50914E-02   500   0.683E-01    0.209E-01
DAV:   5    -0.816608345309E+03   -0.37928E-04   -0.73368E-03   496   0.236E-01    0.160E-01
DAV:   6    -0.816608083017E+03    0.26229E-03   -0.15852E-03   484   0.943E-02    0.780E-02
DAV:   7    -0.816607972070E+03    0.11095E-03   -0.29531E-04   272   0.589E-02
   1 F= -.81660797E+03 E0= -.81660797E+03  d E =-.540433E-16

  free  energy   TOTEN  =      -816.60797207 eV
  energy  without entropy=     -816.60797207  energy(sigma->0) =     -816.60797207
```

It started from the perfect crystal's positions, slightly shaken. In 34 steps F fell by 5.03 eV, E0 ended at −816.6080 eV, and the largest force ended at 0.047 eV/Å. Its electrons are even in number, and this run had no unpaired spins. The relaxation and the second sampling of k took 26 min of wall time on 16 CPU cores.

Its atoms are N 1 to 12, O 13 to 60, Al 61 to 79 and P 80 to 88. These are the relaxed atoms nearest to the defect, and any others that moved far.

| Atom | From the defect (Å) | Offset x, y, z (Å) | Moved (Å) |
|---|---|---|---|
| P84 (the defect's) | 0.00 | 0.00 0.00 0.00 | 0.09 |
| O59 | 1.51 | −0.71 −0.82 −1.05 | 0.25 |
| O20 | 1.54 | 0.30 −0.71 1.33 | 0.40 |
| O49 | 1.54 | −0.77 1.30 0.31 | 0.19 |
| O33 | 1.60 | 1.41 0.49 −0.59 | 0.23 |
| P82 | 2.91 | 2.27 1.81 −0.22 | 0.10 |
| O34 | 3.05 | 1.58 2.42 0.99 | 0.13 |
| Al68 | 3.20 | 0.24 −0.38 3.16 | 0.12 |
| Al76 | 3.20 | 0.07 2.61 1.85 | 0.16 |
| Al79 | 3.28 | −2.17 2.46 0.15 | 0.05 |
| N11 | 3.31 | −3.01 −0.80 1.11 | 0.07 |
| O52 | 3.34 | −0.10 1.32 3.06 | 0.05 |
| Al73 | 3.37 | −1.75 −1.72 −2.30 | 0.09 |
| N2 | 3.61 | 3.20 −1.52 0.74 | 0.31 |
| P80 | 3.81 | 0.34 −3.47 1.54 | 0.69 |
| N5 | 4.41 | 4.16 −1.04 1.02 | 0.31 |
| O30 | 4.52 | 1.34 −3.38 2.68 | 0.32 |

VASP's levels round the last filled one were these, in eV.

```
 k-point     1 :       0.2300   -0.2300   -0.4580
  band No.  band energies     occupation
    219       0.7672      2.00000
    220       0.8376      2.00000
    221       0.9869      2.00000
    222       1.1985      2.00000
    223       1.2987      2.00000
    224       2.4193      2.00000
    225       5.0091      0.00000
    226       5.4143      0.00000
    227       5.6936      0.00000
    228       5.7403      0.00000
    229       5.9905      0.00000
    230       6.4402      0.00000
```

The mean potential at the atoms differs from the perfect cell's so that +0.060 eV is added to each, and the perfect cell's highest filled level, 2.096 eV, is taken away. The shares are from VASP's projections on the atoms.

| Band | Level (eV) | Filling | Atoms spanned | Largest shares |
|---|---|---|---|---|
| 224 | 0.38 | 1.00 | 3.9 | P85 43%, O54 19%, O19 15% |
| 225 | 2.97 | 0.00 | 2.7 | P80 57%, O30 16%, O43 14% |

VASP's potentials at the atoms were these, in eV.

```
       1 -71.5162       2 -70.2985       3 -70.5173       4 -70.5152       5 -70.3450
       6 -71.4148       7 -71.8178       8 -70.3515       9 -70.4350      10 -70.4162
      11 -70.3772      12 -71.6590      13 -76.7605      14 -75.9555      15 -76.2377
      16 -76.8895      17 -76.3064      18 -75.9012      19 -75.5014      20 -77.2313
      21 -75.5057      22 -76.4325      23 -75.9342      24 -76.2171      25 -75.2187
      26 -76.0495      27 -75.9029      28 -75.4111      29 -75.4349      30 -77.0776
      31 -76.2672      32 -75.7450      33 -78.1252      34 -76.8963      35 -74.1553
      36 -76.0452      37 -76.3017      38 -75.7893      39 -76.3830      40 -76.7766
      41 -75.9476      42 -76.0334      43 -77.1183      44 -76.3250      45 -75.7572
      46 -76.3209      47 -75.1809      48 -75.9584      49 -77.5767      50 -76.7574
      51 -75.6634      52 -75.8533      53 -75.2005      54 -75.6070      55 -76.0437
      56 -75.8215      57 -75.8690      58 -76.0275      59 -77.2890      60 -75.8653
      61 -78.9969      62 -79.4329      63 -79.2713      64 -79.2991      65 -78.6989
      66 -79.1173      67 -78.8956      68 -80.1062      69 -79.4284      70 -79.0105
      71 -79.2209      72 -79.1510      73 -80.5217      74 -78.8860      75 -78.9809
      76 -79.6080      77 -79.6053      78 -79.3935      79 -79.6265      80 -90.0998
      81 -90.4759      82 -91.4157      83 -90.7012      84 -91.9827      85 -88.6884
      86 -90.2463      87 -90.3752      88 -90.6552
```

The point-charge model gives +1.554 eV for the images. Beyond 4.84 Å the 48 far atoms' potentials differ from the model's by +0.089 V, with a scatter of 0.096 V. So E_corr = 1.554 − (+2)(0.089) = +1.377 eV.

E_defect − E_perfect = −816.6080 − (−810.6898) = −5.918 eV.

With the second sampling of k the same atoms gave this.

```
   1 F= -.81660331E+03 E0= -.81660331E+03  d E =-.477454E-27
```

There the difference is −816.6033 − (−810.6849) = −5.918 eV. The error bar is √(0.000² + 0.191² + 0.002²), which is rounded to 0.19 eV.

Against the pure elements, with E_F = 0, E_f = −5.918 + (1.377) + (−6.668) − (−8.894) + (+2)(1.509) = 0.70 ± 0.19 eV. It becomes 0.70 + (−3.82) − (−1.27) = −1.85 eV when fixed by the rival phases.

##### Charge +2, another start, from the atoms of charge +1

VASP printed this energy after each step of the relaxation, in eV, and then these last iterations.

```
   1 F= -.81386375E+03 E0= -.81385935E+03  d E =-.879821E-02
   1 F= -.81317658E+03 E0= -.81317656E+03  d E =-.813177E+03
   2 F= -.81417271E+03 E0= -.81417057E+03  d E =-.814173E+03
   3 F= -.81454962E+03 E0= -.81454958E+03  d E =-.814550E+03
   4 F= -.81486379E+03 E0= -.81486379E+03  d E =-.814864E+03
   5 F= -.81500216E+03 E0= -.81500216E+03  d E =-.815002E+03
   6 F= -.81506376E+03 E0= -.81506376E+03  d E =-.815064E+03
   7 F= -.81515554E+03 E0= -.81515554E+03  d E =-.815156E+03
   8 F= -.81509900E+03 E0= -.81509900E+03  d E =-.815099E+03
   9 F= -.81528035E+03 E0= -.81528035E+03  d E =-.815280E+03
  10 F= -.81536566E+03 E0= -.81536566E+03  d E =-.815366E+03
  11 F= -.81533163E+03 E0= -.81533163E+03  d E =-.815332E+03
  12 F= -.81539271E+03 E0= -.81539271E+03  d E =-.815393E+03
  13 F= -.81541898E+03 E0= -.81541898E+03  d E =-.815419E+03
  14 F= -.81541555E+03 E0= -.81541555E+03  d E =-.815416E+03
  15 F= -.81543150E+03 E0= -.81543150E+03  d E =-.815432E+03
  16 F= -.81542157E+03 E0= -.81542157E+03  d E =-.815422E+03
  17 F= -.81544052E+03 E0= -.81544052E+03  d E =-.815441E+03
  18 F= -.81542123E+03 E0= -.81542123E+03  d E =-.815421E+03
  19 F= -.81544599E+03 E0= -.81544599E+03  d E =-.815446E+03
  20 F= -.81542174E+03 E0= -.81542174E+03  d E =-.815422E+03
  21 F= -.81545032E+03 E0= -.81545032E+03  d E =-.815450E+03
  22 F= -.81544786E+03 E0= -.81544786E+03  d E =-.815448E+03
  23 F= -.81545322E+03 E0= -.81545322E+03  d E =-.815453E+03
  24 F= -.81544733E+03 E0= -.81544733E+03  d E =-.815447E+03
  25 F= -.81545531E+03 E0= -.81545531E+03  d E =-.815455E+03
  26 F= -.81545049E+03 E0= -.81545049E+03  d E =-.815450E+03
  27 F= -.81545735E+03 E0= -.81545735E+03  d E =-.815457E+03
  28 F= -.81545376E+03 E0= -.81545376E+03  d E =-.815454E+03
  29 F= -.81545907E+03 E0= -.81545907E+03  d E =-.815459E+03
  30 F= -.81545544E+03 E0= -.81545544E+03  d E =-.815455E+03
   1 F= -.81545539E+03 E0= -.81545539E+03  d E =-.701496E-24

       N       E                     dE             d eps       ncg     rms          rms(c)
DAV:   1    -0.815455435988E+03   -0.81546E+03   -0.79319E-04   392   0.110E-01    0.398E-02
DAV:   2    -0.815455404223E+03    0.31765E-04   -0.21038E-04   256   0.502E-02    0.261E-02
DAV:   3    -0.815455409412E+03   -0.51891E-05   -0.26564E-04   280   0.463E-02    0.145E-02
DAV:   4    -0.815455394826E+03    0.14586E-04   -0.37700E-05   248   0.225E-02
   1 F= -.81545539E+03 E0= -.81545539E+03  d E =-.701496E-24

  free  energy   TOTEN  =      -815.45539483 eV
  energy  without entropy=     -815.45539483  energy(sigma->0) =     -815.45539483
```

It started from an earlier relaxed structure of charge +1, whose atoms had ended in other places. In 32 steps F fell by 1.59 eV, E0 ended at −815.4554 eV, and the largest force ended at 0.222 eV/Å. Its electrons are even in number, and this run had no unpaired spins. The relaxation and the second sampling of k took 52 min of wall time on 16 CPU cores.

Its atoms are N 1 to 12, O 13 to 60, Al 61 to 79 and P 80 to 88. These are the relaxed atoms nearest to the defect, and any others that moved far.

| Atom | From the defect (Å) | Offset x, y, z (Å) | Moved (Å) |
|---|---|---|---|
| P84 (the defect's) | 0.00 | 0.00 0.00 0.00 | 0.35 |
| O59 | 1.51 | −0.72 −0.52 −1.22 | 0.30 |
| O49 | 1.54 | −0.83 1.15 0.60 | 0.65 |
| O33 | 1.62 | 1.43 0.66 −0.37 | 0.33 |
| P80 | 2.49 | 0.52 −1.67 1.76 | 0.73 |
| O20 | 2.83 | 1.10 −0.51 2.56 | 1.11 |
| P82 | 3.02 | 2.16 2.10 −0.11 | 0.23 |
| O34 | 3.24 | 1.42 2.70 1.06 | 0.29 |
| O43 | 3.26 | −0.81 −2.18 2.28 | 0.47 |
| Al73 | 3.27 | −1.85 −1.43 −2.28 | 0.14 |
| Al79 | 3.29 | −2.08 2.53 0.28 | 0.35 |
| O22 | 3.41 | 1.36 −1.10 −2.93 | 0.03 |
| N7 | 3.57 | −2.25 −2.72 −0.52 | 0.16 |
| N11 | 3.57 | −3.33 −0.63 1.11 | 0.35 |
| O30 | 3.65 | 1.55 −2.80 1.76 | 1.18 |
| O50 | 3.84 | 2.07 2.93 −1.35 | 0.44 |
| N2 | 3.93 | 3.69 −0.73 1.14 | 0.41 |
| Al68 | 3.95 | 0.34 0.22 3.92 | 0.53 |
| O17 | 4.04 | −1.63 3.54 −1.09 | 0.45 |
| O23 | 4.15 | −1.59 3.45 1.69 | 0.40 |
| O31 | 4.25 | −0.02 3.08 −2.93 | 0.51 |
| N8 | 4.50 | −4.29 −1.10 0.79 | 0.37 |
| N5 | 4.90 | 4.63 −0.33 1.58 | 0.43 |
| N3 | 5.37 | −3.93 1.26 3.44 | 0.31 |

These pairs are much closer than any of their kind in the perfect crystal: P–P at 2.49 Å.

VASP's levels round the last filled one were these, in eV.

```
 k-point     1 :       0.2300   -0.2300   -0.4580
  band No.  band energies     occupation
    219       0.8663      2.00000
    220       0.9633      2.00000
    221       1.0773      2.00000
    222       1.3004      2.00000
    223       1.3776      2.00000
    224       2.5830      2.00000
    225       5.0439      0.00000
    226       5.3979      0.00000
    227       5.5011      0.00000
    228       5.7378      0.00000
    229       5.8526      0.00000
    230       6.4534      0.00000
```

The mean potential at the atoms differs from the perfect cell's so that +0.064 eV is added to each, and the perfect cell's highest filled level, 2.096 eV, is taken away. The shares are from VASP's projections on the atoms.

| Band | Level (eV) | Filling | Atoms spanned | Largest shares |
|---|---|---|---|---|
| 224 | 0.55 | 1.00 | 4 | P85 42%, O54 20%, O19 15% |
| 225 | 3.01 | 0.00 | 5.5 | P80 30%, P84 27%, O30 9% |

VASP's potentials at the atoms were these, in eV.

```
       1 -71.7057       2 -70.2559       3 -70.4333       4 -70.4149       5 -70.2836
       6 -71.5402       7 -71.8098       8 -70.1726       9 -70.5681      10 -70.5636
      11 -70.1894      12 -71.6899      13 -76.8540      14 -75.8787      15 -76.1958
      16 -76.8600      17 -76.2656      18 -76.0081      19 -75.4981      20 -77.0459
      21 -75.6864      22 -76.4468      23 -75.8278      24 -76.1191      25 -75.0652
      26 -75.9174      27 -75.9310      28 -75.6247      29 -75.5680      30 -76.7484
      31 -76.1535      32 -75.5454      33 -78.2891      34 -77.1883      35 -73.9853
      36 -76.1875      37 -76.1179      38 -75.9163      39 -76.5403      40 -76.9186
      41 -75.9637      42 -76.0583      43 -76.9121      44 -76.2011      45 -76.0151
      46 -76.4323      47 -74.9955      48 -75.9867      49 -77.2982      50 -76.9120
      51 -75.7700      52 -76.1044      53 -74.8544      54 -75.4149      55 -76.1255
      56 -75.7705      57 -75.6012      58 -75.6096      59 -77.3116      60 -76.1188
      61 -79.0984      62 -79.6593      63 -79.0397      64 -80.1240      65 -78.3624
      66 -79.3937      67 -78.8203      68 -79.4059      69 -79.5256      70 -79.0625
      71 -79.2958      72 -79.2499      73 -80.1919      74 -78.7007      75 -78.9983
      76 -79.6112      77 -79.5888      78 -79.5049      79 -79.7093      80 -91.1971
      81 -90.4272      82 -91.6523      83 -90.7330      84 -91.6957      85 -88.5920
      86 -90.3070      87 -90.1476      88 -90.7981
```

The point-charge model gives +1.554 eV for the images. Beyond 4.84 Å the 51 far atoms' potentials differ from the model's by +0.097 V, with a scatter of 0.240 V. So E_corr = 1.554 − (+2)(0.097) = +1.360 eV.

E_defect − E_perfect = −815.4554 − (−810.6898) = −4.766 eV.

With the second sampling of k the same atoms gave this.

```
   1 F= -.81545182E+03 E0= -.81545182E+03  d E =-.232539E-25
```

There the difference is −815.4518 − (−810.6849) = −4.767 eV. The error bar is √(0.001² + 0.479² + 0.010²), which is rounded to 0.48 eV.

Against the pure elements, with E_F = 0, E_f = −4.766 + (1.360) + (−6.668) − (−8.894) + (+2)(1.509) = 1.84 ± 0.48 eV. It becomes 1.84 + (−3.82) − (−1.27) = −0.71 eV when fixed by the rival phases. The first start shown for this charge has a formation energy lower by 1.136 eV, and that one counts.

##### Charge +1

VASP printed this energy after each step of the relaxation, in eV, and then these last iterations.

```
   1 F= -.80920224E+03 E0= -.80920224E+03  d E =-.193745E-22  mag=     1.0000
   1 F= -.81043895E+03 E0= -.81043895E+03  d E =-.810439E+03  mag=     1.0000
   2 F= -.81073446E+03 E0= -.81073446E+03  d E =-.810734E+03  mag=     1.0000
   3 F= -.81091886E+03 E0= -.81091886E+03  d E =-.810919E+03  mag=     1.0000
   4 F= -.81092573E+03 E0= -.81092573E+03  d E =-.810926E+03  mag=     1.0000
   5 F= -.81099082E+03 E0= -.81099082E+03  d E =-.810991E+03  mag=     1.0000
   6 F= -.81091596E+03 E0= -.81091596E+03  d E =-.810916E+03  mag=     1.0000
   7 F= -.81127451E+03 E0= -.81127451E+03  d E =-.811275E+03  mag=     1.0000
   8 F= -.81137987E+03 E0= -.81137987E+03  d E =-.811380E+03  mag=     1.0000
   9 F= -.81133983E+03 E0= -.81133983E+03  d E =-.811340E+03  mag=     1.0000
  10 F= -.81148736E+03 E0= -.81148736E+03  d E =-.811487E+03  mag=     1.0000
  11 F= -.81141860E+03 E0= -.81141860E+03  d E =-.811419E+03  mag=     1.0000
  12 F= -.81152172E+03 E0= -.81152172E+03  d E =-.811522E+03  mag=     1.0000
  13 F= -.81152811E+03 E0= -.81152811E+03  d E =-.811528E+03  mag=     1.0000
  14 F= -.81157981E+03 E0= -.81157981E+03  d E =-.811580E+03  mag=     1.0000
  15 F= -.81154435E+03 E0= -.81154435E+03  d E =-.811544E+03  mag=     1.0000
  16 F= -.81168110E+03 E0= -.81168110E+03  d E =-.811681E+03  mag=     1.0000
  17 F= -.81177440E+03 E0= -.81177440E+03  d E =-.811774E+03  mag=     1.0000
  18 F= -.81185616E+03 E0= -.81185616E+03  d E =-.811856E+03  mag=     1.0000
  19 F= -.81173973E+03 E0= -.81173973E+03  d E =-.811740E+03  mag=     1.0000
  20 F= -.81193579E+03 E0= -.81193579E+03  d E =-.811936E+03  mag=     1.0000
  21 F= -.81184176E+03 E0= -.81184176E+03  d E =-.811842E+03  mag=     1.0000
  22 F= -.81196151E+03 E0= -.81196151E+03  d E =-.811962E+03  mag=     1.0000
  23 F= -.81194074E+03 E0= -.81194074E+03  d E =-.811941E+03  mag=     1.0000
  24 F= -.81198489E+03 E0= -.81198489E+03  d E =-.811985E+03  mag=     1.0000
  25 F= -.81197956E+03 E0= -.81197956E+03  d E =-.811980E+03  mag=     1.0000
  26 F= -.81199291E+03 E0= -.81199291E+03  d E =-.811993E+03  mag=     1.0000
  27 F= -.81198545E+03 E0= -.81198545E+03  d E =-.811985E+03  mag=     1.0000
  28 F= -.81200058E+03 E0= -.81200058E+03  d E =-.812001E+03  mag=     1.0000
  29 F= -.81199360E+03 E0= -.81199360E+03  d E =-.811994E+03  mag=     1.0000
  30 F= -.81200425E+03 E0= -.81200425E+03  d E =-.812004E+03  mag=     1.0000
  31 F= -.81199348E+03 E0= -.81199348E+03  d E =-.811993E+03  mag=     1.0000
  32 F= -.81200642E+03 E0= -.81200642E+03  d E =-.812006E+03  mag=     1.0000
  33 F= -.81200167E+03 E0= -.81200167E+03  d E =-.812002E+03  mag=     1.0000
  34 F= -.81200864E+03 E0= -.81200864E+03  d E =-.812009E+03  mag=     1.0000
  35 F= -.81200589E+03 E0= -.81200589E+03  d E =-.812006E+03  mag=     1.0000
  36 F= -.81200993E+03 E0= -.81200993E+03  d E =-.812010E+03  mag=     1.0000
  37 F= -.81200591E+03 E0= -.81200591E+03  d E =-.812006E+03  mag=     1.0000
   1 F= -.81200592E+03 E0= -.81200592E+03  d E =-.360584E-22  mag=     1.0000

       N       E                     dE             d eps       ncg     rms          rms(c)
DAV:   1    -0.812005957395E+03   -0.81201E+03   -0.58627E-04   696   0.992E-02    0.340E-02
DAV:   2    -0.812005943365E+03    0.14029E-04   -0.15747E-04   528   0.445E-02    0.232E-02
DAV:   3    -0.812005927565E+03    0.15800E-04   -0.22372E-04   560   0.433E-02    0.129E-02
DAV:   4    -0.812005923477E+03    0.40885E-05   -0.32566E-05   528   0.213E-02
   1 F= -.81200592E+03 E0= -.81200592E+03  d E =-.360584E-22  mag=     1.0000

  free  energy   TOTEN  =      -812.00592348 eV
  energy  without entropy=     -812.00592348  energy(sigma->0) =     -812.00592348
```

It started from the perfect crystal's positions, slightly shaken. In 39 steps F fell by 2.80 eV, E0 ended at −812.0059 eV, and the largest force ended at 0.191 eV/Å. The cell's moment is 1.00 μB. The relaxation and the second sampling of k took 43 min of wall time on 16 CPU cores.

Its atoms are N 1 to 12, O 13 to 60, Al 61 to 79 and P 80 to 88. These are the relaxed atoms nearest to the defect, and any others that moved far or hold much spin, with the moments that VASP found in their spheres.

| Atom | From the defect (Å) | Offset x, y, z (Å) | Moved (Å) | Moment (μB) |
|---|---|---|---|---|
| P84 (the defect's) | 0.00 | 0.00 0.00 0.00 | 0.28 | 0.05 |
| O59 | 1.56 | −0.80 −0.22 −1.32 | 0.67 | 0.01 |
| O49 | 1.63 | −0.65 1.36 0.60 | 0.27 | 0.01 |
| O33 | 1.73 | 1.52 0.70 −0.46 | 0.28 | 0.01 |
| O20 | 3.00 | 1.09 −1.08 2.57 | 0.99 | 0.06 |
| P82 | 3.04 | 2.33 1.96 0.03 | 0.14 | 0.00 |
| Al73 | 3.14 | −1.72 −1.45 −2.19 | 0.22 | 0.00 |
| P80 | 3.24 | 0.56 −2.43 2.07 | 0.35 | 0.29 |
| Al79 | 3.26 | −2.05 2.49 0.40 | 0.15 | 0.00 |
| O34 | 3.27 | 1.67 2.51 1.28 | 0.22 | 0.00 |
| Al76 | 3.35 | 0.13 2.60 2.11 | 0.15 | 0.00 |
| O22 | 3.45 | 1.51 −1.31 −2.81 | 0.04 | 0.00 |
| N11 | 3.45 | −3.11 −0.65 1.35 | 0.16 | 0.00 |
| N7 | 3.45 | −2.11 −2.71 −0.35 | 0.35 | 0.00 |
| Al68 | 3.91 | 0.43 −0.17 3.88 | 0.34 | 0.01 |
| O30 | 4.68 | 1.36 −3.52 2.77 | 0.68 | 0.11 |
| O51 | 5.43 | 1.58 −0.35 5.18 | 0.32 | 0.00 |

VASP's levels round the last filled one were these, in eV.

```
 spin component 1
 k-point     1 :       0.2300   -0.2300   -0.4580
  band No.  band energies     occupation
    220       0.7970      1.00000
    221       1.1285      1.00000
    222       1.1728      1.00000
    223       1.3960      1.00000
    224       2.3111      1.00000
    225       2.3657      1.00000
    226       5.4253      0.00000
    227       5.5749      0.00000
    228       5.7292      0.00000
    229       5.8778      0.00000
    230       6.4178      0.00000
    231       6.4869      0.00000
 spin component 2
 k-point     1 :       0.2300   -0.2300   -0.4580
  band No.  band energies     occupation
    219       0.7020      1.00000
    220       0.7974      1.00000
    221       1.1356      1.00000
    222       1.1906      1.00000
    223       2.0426      1.00000
    224       2.3201      1.00000
    225       4.3826      0.00000
    226       5.4291      0.00000
    227       5.5759      0.00000
    228       5.7428      0.00000
    229       5.8787      0.00000
    230       6.4203      0.00000
```

The mean potential at the atoms differs from the perfect cell's so that +0.048 eV is added to each, and the perfect cell's highest filled level, 2.096 eV, is taken away. The shares are from VASP's projections on the atoms.

| Spin | Band | Level (eV) | Filling | Atoms spanned | Largest shares |
|---|---|---|---|---|---|
| up | 224 | 0.26 | 1.00 | 5.4 | P85 36%, O54 17%, O19 13% |
| up | 225 | 0.32 | 1.00 | 7.7 | P84 27%, P80 13%, O59 12% |
| up | 226 | 3.38 | 0.00 | 2.5 | N12 47%, N7 42%, N8 3% |
| down | 224 | 0.27 | 1.00 | 4.1 | P85 41%, O54 19%, O19 14% |
| down | 225 | 2.34 | 0.00 | 4 | P80 45%, O30 16%, O43 10% |

VASP's potentials at the atoms were these, in eV.

```
       1 -71.6508       2 -70.2724       3 -70.5908       4 -70.5618       5 -70.3003
       6 -71.5095       7 -71.7594       8 -70.4214       9 -70.5942      10 -70.5826
      11 -70.4525      12 -71.6229      13 -76.5062      14 -76.0580      15 -76.2244
      16 -76.8098      17 -76.2970      18 -76.0862      19 -75.7151      20 -76.6173
      21 -75.7466      22 -76.5625      23 -75.6469      24 -76.2947      25 -75.3145
      26 -76.1476      27 -76.0213      28 -75.6267      29 -75.4477      30 -76.4869
      31 -76.3159      32 -75.8900      33 -77.0991      34 -76.5291      35 -74.1598
      36 -76.1656      37 -76.2625      38 -75.8504      39 -76.5046      40 -76.8328
      41 -76.1152      42 -76.1317      43 -76.5729      44 -76.4654      45 -75.8475
      46 -76.5172      47 -75.3206      48 -76.1620      49 -76.7756      50 -76.4629
      51 -75.7905      52 -76.0342      53 -75.3080      54 -75.7174      55 -76.2221
      56 -75.9018      57 -75.9346      58 -75.9425      59 -76.4056      60 -76.0687
      61 -79.2165      62 -79.4842      63 -79.1191      64 -79.2715      65 -78.6367
      66 -79.2865      67 -79.0192      68 -79.3408      69 -79.6770      70 -79.1124
      71 -79.1522      72 -79.3581      73 -80.0552      74 -79.0501      75 -79.1855
      76 -79.5116      77 -79.6116      78 -79.5601      79 -79.3857      80 -90.1942
      81 -90.5462      82 -90.9770      83 -90.7661      84 -89.7123      85 -88.8654
      86 -90.4419      87 -90.4133      88 -90.7958
```

The point-charge model gives +0.389 eV for the images. Beyond 4.84 Å the 48 far atoms' potentials differ from the model's by +0.054 V, with a scatter of 0.090 V. So E_corr = 0.389 − (+1)(0.054) = +0.334 eV.

E_defect − E_perfect = −812.0059 − (−810.6898) = −1.316 eV.

With the second sampling of k the same atoms gave this.

```
   1 F= -.81200192E+03 E0= -.81200192E+03  d E =-.385063E-13  mag=     1.0000
```

There the difference is −812.0019 − (−810.6849) = −1.317 eV. The error bar is √(0.001² + 0.090² + 0.010²), which is rounded to 0.09 eV.

Against the pure elements, with E_F = 0, E_f = −1.316 + (0.334) + (−6.668) − (−8.894) + (+1)(1.509) = 2.75 ± 0.09 eV. It becomes 2.75 + (−3.82) − (−1.27) = 0.20 eV when fixed by the rival phases.

##### Charge +1, another start, from the atoms of charge +2

VASP printed this energy after each step of the relaxation, in eV, and then these last iterations.

```
   1 F= -.81112340E+03 E0= -.81112190E+03  d E =-.300076E-02  mag=     1.0000
   1 F= -.81043697E+03 E0= -.81043697E+03  d E =-.810437E+03  mag=     1.0000
   2 F= -.81141966E+03 E0= -.81141814E+03  d E =-.811420E+03  mag=     1.0000
   3 F= -.81150428E+03 E0= -.81150428E+03  d E =-.811504E+03  mag=     1.0000
   4 F= -.81154501E+03 E0= -.81154501E+03  d E =-.811545E+03  mag=     1.0000
   5 F= -.81154741E+03 E0= -.81154741E+03  d E =-.811547E+03  mag=     1.0000
   6 F= -.81156490E+03 E0= -.81156490E+03  d E =-.811565E+03  mag=     1.0000
   7 F= -.81152958E+03 E0= -.81152958E+03  d E =-.811530E+03  mag=     1.0000
   8 F= -.81164090E+03 E0= -.81164090E+03  d E =-.811641E+03  mag=     1.0000
   9 F= -.81163987E+03 E0= -.81163987E+03  d E =-.811640E+03  mag=     1.0000
  10 F= -.81164250E+03 E0= -.81164250E+03  d E =-.811643E+03  mag=     1.0000
  11 F= -.81162408E+03 E0= -.81162408E+03  d E =-.811624E+03  mag=     1.0000
  12 F= -.81165888E+03 E0= -.81165888E+03  d E =-.811659E+03  mag=     1.0000
  13 F= -.81162830E+03 E0= -.81162830E+03  d E =-.811628E+03  mag=     1.0000
  14 F= -.81169162E+03 E0= -.81169162E+03  d E =-.811692E+03  mag=     1.0000
  15 F= -.81165810E+03 E0= -.81165810E+03  d E =-.811658E+03  mag=     1.0000
  16 F= -.81169696E+03 E0= -.81169696E+03  d E =-.811697E+03  mag=     1.0000
  17 F= -.81168981E+03 E0= -.81168981E+03  d E =-.811690E+03  mag=     1.0000
  18 F= -.81169935E+03 E0= -.81169935E+03  d E =-.811699E+03  mag=     1.0000
  19 F= -.81168621E+03 E0= -.81168621E+03  d E =-.811686E+03  mag=     1.0000
  20 F= -.81170196E+03 E0= -.81170196E+03  d E =-.811702E+03  mag=     1.0000
  21 F= -.81168040E+03 E0= -.81168040E+03  d E =-.811680E+03  mag=     1.0000
  22 F= -.81170381E+03 E0= -.81170381E+03  d E =-.811704E+03  mag=     1.0000
  23 F= -.81170016E+03 E0= -.81170016E+03  d E =-.811700E+03  mag=     1.0000
  24 F= -.81170472E+03 E0= -.81170472E+03  d E =-.811705E+03  mag=     1.0000
  25 F= -.81169741E+03 E0= -.81169741E+03  d E =-.811697E+03  mag=     1.0000
   1 F= -.81169786E+03 E0= -.81169786E+03  d E =-.463974E-17  mag=     1.0000

       N       E                     dE             d eps       ncg     rms          rms(c)
DAV:   1    -0.811697863228E+03   -0.81170E+03   -0.27666E-06   512   0.341E-03    0.157E-03
DAV:   2    -0.811697862947E+03    0.28087E-06   -0.46699E-07   480   0.144E-03    0.188E-03
DAV:   3    -0.811697862995E+03   -0.48516E-07   -0.13690E-07   480   0.684E-04
   1 F= -.81169786E+03 E0= -.81169786E+03  d E =-.463974E-17  mag=     1.0000

  free  energy   TOTEN  =      -811.69786300 eV
  energy  without entropy=     -811.69786300  energy(sigma->0) =     -811.69786300
```

It started from an earlier relaxed structure of charge +2, whose atoms had ended in other places. In 27 steps F fell by 0.57 eV, E0 ended at −811.6979 eV, and the largest force ended at 0.253 eV/Å. The cell's moment is 1.00 μB. The relaxation and the second sampling of k took 66 min of wall time on 16 CPU cores.

Its atoms are N 1 to 12, O 13 to 60, Al 61 to 79 and P 80 to 88. These are the relaxed atoms nearest to the defect, and any others that moved far or hold much spin, with the moments that VASP found in their spheres.

| Atom | From the defect (Å) | Offset x, y, z (Å) | Moved (Å) | Moment (μB) |
|---|---|---|---|---|
| P84 (the defect's) | 0.00 | 0.00 0.00 0.00 | 0.16 | 0.00 |
| O59 | 1.51 | −0.70 −0.82 −1.06 | 0.27 | 0.00 |
| O20 | 1.52 | 0.34 −0.68 1.31 | 0.49 | 0.01 |
| O49 | 1.55 | −0.78 1.30 0.30 | 0.18 | 0.00 |
| O33 | 1.61 | 1.40 0.51 −0.62 | 0.27 | 0.00 |
| P82 | 2.91 | 2.27 1.81 −0.21 | 0.09 | 0.00 |
| O34 | 3.04 | 1.57 2.40 0.99 | 0.09 | 0.00 |
| Al76 | 3.14 | 0.05 2.53 1.86 | 0.13 | 0.00 |
| Al68 | 3.19 | 0.28 −0.48 3.14 | 0.15 | 0.00 |
| N11 | 3.30 | −2.96 −0.87 1.15 | 0.08 | 0.00 |
| Al79 | 3.32 | −2.22 2.46 0.20 | 0.13 | 0.00 |
| O52 | 3.33 | −0.07 1.25 3.09 | 0.04 | 0.00 |
| Al73 | 3.35 | −1.70 −1.79 −2.27 | 0.12 | 0.00 |
| N2 | 3.61 | 3.21 −1.51 0.71 | 0.30 | 0.00 |
| P80 | 3.94 | 0.43 −3.61 1.52 | 0.76 | 0.32 |

VASP's levels round the last filled one were these, in eV.

```
 spin component 1
 k-point     1 :       0.2300   -0.2300   -0.4580
  band No.  band energies     occupation
    220       0.8258      1.00000
    221       1.0831      1.00000
    222       1.1884      1.00000
    223       1.3008      1.00000
    224       2.2165      1.00000
    225       4.9426      1.00000
    226       5.4092      0.00000
    227       5.6838      0.00000
    228       5.7023      0.00000
    229       5.9819      0.00000
    230       6.4292      0.00000
    231       6.4619      0.00000
 spin component 2
 k-point     1 :       0.2300   -0.2300   -0.4580
  band No.  band energies     occupation
    219       0.7818      1.00000
    220       0.8354      1.00000
    221       1.0869      1.00000
    222       1.1961      1.00000
    223       1.7429      1.00000
    224       2.2166      1.00000
    225       5.4215      0.00000
    226       5.6867      0.00000
    227       5.7379      0.00000
    228       5.9824      0.00000
    229       6.4176      0.00000
    230       6.4431      0.00000
```

The mean potential at the atoms differs from the perfect cell's so that +0.040 eV is added to each, and the perfect cell's highest filled level, 2.096 eV, is taken away. The shares are from VASP's projections on the atoms.

| Spin | Band | Level (eV) | Filling | Atoms spanned | Largest shares |
|---|---|---|---|---|---|
| up | 224 | 0.16 | 1.00 | 3.9 | P85 42%, O54 19%, O19 15% |
| up | 225 | 2.89 | 1.00 | 2.8 | P80 56%, O30 16%, O43 14% |
| up | 226 | 3.35 | 0.00 | 2.4 | N12 48%, N7 43% |
| down | 224 | 0.16 | 1.00 | 3.9 | P85 42%, O54 19%, O19 15% |
| down | 225 | 3.37 | 0.00 | 2.5 | N12 47%, N7 43% |

VASP's potentials at the atoms were these, in eV.

```
       1 -71.5163       2 -70.2674       3 -70.3503       4 -70.3775       5 -70.3236
       6 -71.4179       7 -71.7535       8 -70.4226       9 -70.6528      10 -70.6355
      11 -70.4544      12 -71.5759      13 -76.9134      14 -76.0912      15 -76.2062
      16 -76.6865      17 -76.3390      18 -76.0099      19 -75.7022      20 -76.9496
      21 -75.6530      22 -76.4415      23 -75.8727      24 -76.2162      25 -75.3713
      26 -76.0973      27 -76.0068      28 -75.5880      29 -75.3772      30 -75.4714
      31 -76.3913      32 -75.7689      33 -78.0743      34 -76.9624      35 -74.2659
      36 -76.0120      37 -76.2586      38 -75.8283      39 -76.5246      40 -76.9007
      41 -76.1159      42 -76.1159      43 -75.5634      44 -76.5489      45 -75.6857
      46 -76.3828      47 -75.3743      48 -76.1059      49 -77.4997      50 -76.8214
      51 -75.6434      52 -75.6894      53 -75.2694      54 -75.8085      55 -76.2147
      56 -75.7055      57 -75.9387      58 -75.9370      59 -77.2675      60 -76.0702
      61 -79.1758      62 -79.0925      63 -79.2805      64 -79.0074      65 -78.8522
      66 -79.1143      67 -78.9968      68 -80.0750      69 -79.5345      70 -79.1859
      71 -79.2849      72 -79.1548      73 -80.6656      74 -79.0292      75 -79.1449
      76 -79.5868      77 -79.7809      78 -79.4627      79 -79.6874      80 -87.7273
      81 -90.5693      82 -91.5001      83 -90.6495      84 -91.8819      85 -88.9126
      86 -90.4091      87 -90.3958      88 -90.8130
```

The point-charge model gives +0.389 eV for the images. Beyond 4.84 Å the 48 far atoms' potentials differ from the model's by +0.015 V, with a scatter of 0.111 V. So E_corr = 0.389 − (+1)(0.015) = +0.374 eV.

E_defect − E_perfect = −811.6979 − (−810.6898) = −1.008 eV.

With the second sampling of k the same atoms gave this.

```
   1 F= -.81169488E+03 E0= -.81169488E+03  d E =-.254903E-20  mag=     1.0000
```

There the difference is −811.6949 − (−810.6849) = −1.010 eV. The error bar is √(0.002² + 0.111² + 0.013²), which is rounded to 0.11 eV.

Against the pure elements, with E_F = 0, E_f = −1.008 + (0.374) + (−6.668) − (−8.894) + (+1)(1.509) = 3.10 ± 0.11 eV. It becomes 3.10 + (−3.82) − (−1.27) = 0.55 eV when fixed by the rival phases. The first start shown for this charge has a formation energy lower by 0.347 eV, and that one counts.

##### Charge +1, another start, from the atoms of charge 0

VASP printed this energy after each step of the relaxation, in eV, and then these last iterations.

```
   1 F= -.81009142E+03 E0= -.81009142E+03  d E =-.355985E-15  mag=     1.0000
   1 F= -.81021682E+03 E0= -.81021682E+03  d E =-.810217E+03  mag=     1.0000
   2 F= -.81059748E+03 E0= -.81059748E+03  d E =-.810597E+03  mag=     1.0000
   3 F= -.81045688E+03 E0= -.81045688E+03  d E =-.810457E+03  mag=     1.0000
   4 F= -.81099606E+03 E0= -.81099606E+03  d E =-.810996E+03  mag=     1.0000
   5 F= -.81064605E+03 E0= -.81064605E+03  d E =-.810646E+03  mag=     1.0000
   6 F= -.81115405E+03 E0= -.81115405E+03  d E =-.811154E+03  mag=     1.0000
   7 F= -.81117456E+03 E0= -.81117456E+03  d E =-.811175E+03  mag=     1.0000
   8 F= -.81120160E+03 E0= -.81120160E+03  d E =-.811202E+03  mag=     1.0000
   9 F= -.81127352E+03 E0= -.81127352E+03  d E =-.811274E+03  mag=     1.0000
  10 F= -.81127271E+03 E0= -.81127271E+03  d E =-.811273E+03  mag=     1.0000
  11 F= -.81116209E+03 E0= -.81116209E+03  d E =-.811162E+03  mag=     1.0000
  12 F= -.81132454E+03 E0= -.81132454E+03  d E =-.811325E+03  mag=     1.0000
  13 F= -.81130867E+03 E0= -.81130867E+03  d E =-.811309E+03  mag=     1.0000
  14 F= -.81112752E+03 E0= -.81112752E+03  d E =-.811128E+03  mag=     1.0000
  15 F= -.81149453E+03 E0= -.81149453E+03  d E =-.811495E+03  mag=     1.0000
  16 F= -.81146116E+03 E0= -.81146116E+03  d E =-.811461E+03  mag=     1.0000
  17 F= -.81156848E+03 E0= -.81156848E+03  d E =-.811568E+03  mag=     1.0000
  18 F= -.81152917E+03 E0= -.81152917E+03  d E =-.811529E+03  mag=     1.0000
  19 F= -.81159579E+03 E0= -.81159579E+03  d E =-.811596E+03  mag=     1.0000
  20 F= -.81156513E+03 E0= -.81156513E+03  d E =-.811565E+03  mag=     1.0000
  21 F= -.81160779E+03 E0= -.81160779E+03  d E =-.811608E+03  mag=     1.0000
  22 F= -.81159990E+03 E0= -.81159990E+03  d E =-.811600E+03  mag=     1.0000
  23 F= -.81161272E+03 E0= -.81161272E+03  d E =-.811613E+03  mag=     1.0000
  24 F= -.81160113E+03 E0= -.81160113E+03  d E =-.811601E+03  mag=     1.0000
  25 F= -.81161896E+03 E0= -.81161896E+03  d E =-.811619E+03  mag=     1.0000
  26 F= -.81160500E+03 E0= -.81160500E+03  d E =-.811605E+03  mag=     1.0000
  27 F= -.81162207E+03 E0= -.81162207E+03  d E =-.811622E+03  mag=     1.0000
  28 F= -.81160669E+03 E0= -.81160669E+03  d E =-.811607E+03  mag=     1.0000
  29 F= -.81162491E+03 E0= -.81162491E+03  d E =-.811625E+03  mag=     1.0000
  30 F= -.81161145E+03 E0= -.81161145E+03  d E =-.811611E+03  mag=     1.0000
  31 F= -.81162747E+03 E0= -.81162747E+03  d E =-.811627E+03  mag=     1.0000
  32 F= -.81162380E+03 E0= -.81162380E+03  d E =-.811624E+03  mag=     1.0000
  33 F= -.81162849E+03 E0= -.81162849E+03  d E =-.811628E+03  mag=     1.0000
  34 F= -.81162536E+03 E0= -.81162536E+03  d E =-.811625E+03  mag=     1.0000
  35 F= -.81162958E+03 E0= -.81162958E+03  d E =-.811630E+03  mag=     1.0000
  36 F= -.81162533E+03 E0= -.81162533E+03  d E =-.811625E+03  mag=     1.0000
   1 F= -.81162531E+03 E0= -.81162531E+03  d E =-.109301E-13  mag=     1.0000

       N       E                     dE             d eps       ncg     rms          rms(c)
DAV:   1    -0.811625375749E+03   -0.81163E+03   -0.11586E-03   840   0.129E-01    0.507E-02
DAV:   2    -0.811625303611E+03    0.72138E-04   -0.28959E-04   496   0.619E-02    0.305E-02
DAV:   3    -0.811625318353E+03   -0.14742E-04   -0.52163E-04   720   0.617E-02    0.231E-02
DAV:   4    -0.811625310733E+03    0.76205E-05   -0.74577E-05   496   0.327E-02
   1 F= -.81162531E+03 E0= -.81162531E+03  d E =-.109301E-13  mag=     1.0000

  free  energy   TOTEN  =      -811.62531073 eV
  energy  without entropy=     -811.62531073  energy(sigma->0) =     -811.62531073
```

It started from an earlier relaxed structure of charge 0, whose atoms had ended in other places. In 38 steps F fell by 1.53 eV, E0 ended at −811.6253 eV, and the largest force ended at 0.171 eV/Å. The cell's moment is 1.00 μB. The relaxation and the second sampling of k took 57 min of wall time on 16 CPU cores.

Its atoms are N 1 to 12, O 13 to 60, Al 61 to 79 and P 80 to 88. These are the relaxed atoms nearest to the defect, and any others that moved far or hold much spin, with the moments that VASP found in their spheres.

| Atom | From the defect (Å) | Offset x, y, z (Å) | Moved (Å) | Moment (μB) |
|---|---|---|---|---|
| P84 (the defect's) | 0.00 | 0.00 0.00 0.00 | 0.15 | 0.00 |
| O20 | 1.50 | 0.37 −0.64 1.31 | 0.55 | 0.01 |
| O59 | 1.52 | −0.76 −0.79 −1.04 | 0.25 | 0.00 |
| O49 | 1.55 | −0.80 1.28 0.34 | 0.22 | 0.00 |
| O33 | 1.61 | 1.38 0.53 −0.63 | 0.30 | 0.00 |
| P82 | 2.88 | 2.23 1.82 −0.14 | 0.09 | 0.00 |
| O34 | 2.99 | 1.51 2.35 1.08 | 0.15 | 0.00 |
| Al76 | 3.08 | −0.02 2.38 1.95 | 0.12 | 0.00 |
| Al68 | 3.24 | 0.04 −0.69 3.17 | 0.37 | 0.00 |
| Al79 | 3.28 | −2.23 2.40 0.23 | 0.07 | 0.00 |
| Al73 | 3.35 | −1.81 −1.77 −2.20 | 0.10 | 0.00 |
| O52 | 3.38 | −0.23 1.12 3.18 | 0.18 | 0.00 |
| N11 | 3.39 | −3.03 −0.87 1.26 | 0.08 | 0.00 |
| O22 | 3.53 | 1.36 −1.51 −2.89 | 0.19 | 0.00 |
| O43 | 3.67 | −0.73 −2.54 2.55 | 0.66 | 0.04 |
| P80 | 3.90 | 0.31 −3.50 1.69 | 0.68 | 0.34 |

VASP's levels round the last filled one were these, in eV.

```
 spin component 1
 k-point     1 :       0.2300   -0.2300   -0.4580
  band No.  band energies     occupation
    220       0.8818      1.00000
    221       1.0737      1.00000
    222       1.2159      1.00000
    223       1.3263      1.00000
    224       2.3036      1.00000
    225       4.4823      1.00000
    226       5.2382      0.00000
    227       5.5215      0.00000
    228       5.8326      0.00000
    229       6.1386      0.00000
    230       6.3332      0.00000
    231       6.4723      0.00000
 spin component 2
 k-point     1 :       0.2300   -0.2300   -0.4580
  band No.  band energies     occupation
    219       0.8686      1.00000
    220       0.8837      1.00000
    221       1.1931      1.00000
    222       1.3204      1.00000
    223       1.4615      1.00000
    224       2.3036      1.00000
    225       5.2723      0.00000
    226       5.5332      0.00000
    227       5.8327      0.00000
    228       6.1390      0.00000
    229       6.2954      0.00000
    230       6.4630      0.00000
```

The mean potential at the atoms differs from the perfect cell's so that +0.037 eV is added to each, and the perfect cell's highest filled level, 2.096 eV, is taken away. The shares are from VASP's projections on the atoms.

| Spin | Band | Level (eV) | Filling | Atoms spanned | Largest shares |
|---|---|---|---|---|---|
| up | 224 | 0.24 | 1.00 | 3.9 | P85 42%, O54 19%, O19 15% |
| up | 225 | 2.42 | 1.00 | 2.7 | P80 57%, O30 19%, O43 8% |
| up | 226 | 3.18 | 0.00 | 2.5 | N12 47%, N7 43% |
| down | 224 | 0.24 | 1.00 | 3.9 | P85 42%, O54 19%, O19 15% |
| down | 225 | 3.21 | 0.00 | 2.4 | N12 47%, N7 43% |

VASP's potentials at the atoms were these, in eV.

```
       1 -71.3450       2 -70.1970       3 -70.5390       4 -70.5441       5 -70.2497
       6 -71.2255       7 -71.9230       8 -70.5766       9 -70.6199      10 -70.5912
      11 -70.6166      12 -71.7334      13 -76.8118      14 -76.1303      15 -76.1608
      16 -76.5246      17 -76.3847      18 -75.9890      19 -75.6640      20 -76.6888
      21 -75.8679      22 -76.3550      23 -75.7622      24 -76.2855      25 -75.2430
      26 -76.1605      27 -76.0205      28 -75.7684      29 -75.4177      30 -75.7034
      31 -76.3803      32 -75.7217      33 -78.0443      34 -76.8574      35 -74.1585
      36 -75.9473      37 -76.3508      38 -75.6857      39 -76.4920      40 -76.7375
      41 -76.1143      42 -76.2717      43 -76.3200      44 -76.4606      45 -75.6629
      46 -76.3131      47 -75.2879      48 -76.1148      49 -77.5225      50 -76.7284
      51 -75.3934      52 -75.5187      53 -75.1604      54 -75.7110      55 -76.2083
      56 -75.6634      57 -75.8746      58 -75.8896      59 -77.2587      60 -76.0940
      61 -79.3026      62 -79.2278      63 -79.2762      64 -78.8890      65 -78.8192
      66 -79.1426      67 -79.0307      68 -79.9620      69 -79.5233      70 -79.1606
      71 -79.2235      72 -79.1500      73 -80.6659      74 -79.0148      75 -79.3504
      76 -79.4828      77 -79.8304      78 -79.4628      79 -79.6100      80 -88.0895
      81 -90.6222      82 -91.4162      83 -90.5409      84 -91.7711      85 -88.8445
      86 -90.4119      87 -90.4067      88 -90.7731
```

The point-charge model gives +0.389 eV for the images. Beyond 4.84 Å the 47 far atoms' potentials differ from the model's by +0.011 V, with a scatter of 0.118 V. So E_corr = 0.389 − (+1)(0.011) = +0.377 eV.

E_defect − E_perfect = −811.6253 − (−810.6898) = −0.935 eV.

With the second sampling of k the same atoms gave this.

```
   1 F= -.81162171E+03 E0= -.81162171E+03  d E =-.271253E-11  mag=     1.0000
```

There the difference is −811.6217 − (−810.6849) = −0.937 eV. The error bar is √(0.001² + 0.118² + 0.010²), which is rounded to 0.12 eV.

Against the pure elements, with E_F = 0, E_f = −0.935 + (0.377) + (−6.668) − (−8.894) + (+1)(1.509) = 3.18 ± 0.12 eV. It becomes 3.18 + (−3.82) − (−1.27) = 0.62 eV when fixed by the rival phases. The first start shown for this charge has a formation energy lower by 0.423 eV, and that one counts.

##### Charge 0, from the atoms of charge +1

VASP printed this energy after each step of the relaxation, in eV, and then these last iterations.

```
   1 F= -.80724098E+03 E0= -.80724098E+03  d E =-.538598E-11
   1 F= -.80816399E+03 E0= -.80816399E+03  d E =-.808164E+03
   2 F= -.80774057E+03 E0= -.80774057E+03  d E =-.807741E+03
   3 F= -.80833895E+03 E0= -.80833895E+03  d E =-.808339E+03
   4 F= -.80836792E+03 E0= -.80836792E+03  d E =-.808368E+03
   5 F= -.80840121E+03 E0= -.80840121E+03  d E =-.808401E+03
   6 F= -.80840016E+03 E0= -.80840016E+03  d E =-.808400E+03
   7 F= -.80843272E+03 E0= -.80843272E+03  d E =-.808433E+03
   8 F= -.80841390E+03 E0= -.80841390E+03  d E =-.808414E+03
   9 F= -.80845146E+03 E0= -.80845146E+03  d E =-.808451E+03
  10 F= -.80842846E+03 E0= -.80842846E+03  d E =-.808428E+03
  11 F= -.80847754E+03 E0= -.80847754E+03  d E =-.808478E+03
  12 F= -.80846485E+03 E0= -.80846485E+03  d E =-.808465E+03
  13 F= -.80848040E+03 E0= -.80848040E+03  d E =-.808480E+03
  14 F= -.80846513E+03 E0= -.80846513E+03  d E =-.808465E+03
  15 F= -.80848560E+03 E0= -.80848560E+03  d E =-.808486E+03
  16 F= -.80846633E+03 E0= -.80846633E+03  d E =-.808466E+03
  17 F= -.80848901E+03 E0= -.80848901E+03  d E =-.808489E+03
  18 F= -.80846863E+03 E0= -.80846863E+03  d E =-.808469E+03
  19 F= -.80849188E+03 E0= -.80849188E+03  d E =-.808492E+03
  20 F= -.80848937E+03 E0= -.80848937E+03  d E =-.808489E+03
  21 F= -.80849326E+03 E0= -.80849326E+03  d E =-.808493E+03
  22 F= -.80849125E+03 E0= -.80849125E+03  d E =-.808491E+03
  23 F= -.80849463E+03 E0= -.80849463E+03  d E =-.808495E+03
   1 F= -.80849151E+03 E0= -.80849151E+03  d E =-.105218E-23

       N       E                     dE             d eps       ncg     rms          rms(c)
...
DAV:   3    -0.808499604724E+03    0.54885E-01   -0.94815E-02   504   0.102E+00    0.660E-01
DAV:   4    -0.808492063664E+03    0.75411E-02   -0.88036E-02   536   0.875E-01    0.275E-01
DAV:   5    -0.808492149988E+03   -0.86324E-04   -0.14555E-02   512   0.332E-01    0.218E-01
DAV:   6    -0.808491892751E+03    0.25724E-03   -0.19461E-03   504   0.105E-01    0.127E-01
DAV:   7    -0.808491614583E+03    0.27817E-03   -0.70153E-04   400   0.767E-02    0.501E-02
DAV:   8    -0.808491514469E+03    0.10011E-03   -0.26577E-04   280   0.812E-02
   1 F= -.80849151E+03 E0= -.80849151E+03  d E =-.105218E-23

  free  energy   TOTEN  =      -808.49151447 eV
  energy  without entropy=     -808.49151447  energy(sigma->0) =     -808.49151447
```

It started from an earlier relaxed structure of charge +1, whose atoms had ended in other places. In 25 steps F fell by 1.25 eV, E0 ended at −808.4915 eV, and the largest force ended at 0.215 eV/Å. Its electrons are even in number, and this run had no unpaired spins. The relaxation and the second sampling of k took 19 min of wall time on 16 CPU cores.

Its atoms are N 1 to 12, O 13 to 60, Al 61 to 79 and P 80 to 88. These are the relaxed atoms nearest to the defect, and any others that moved far.

| Atom | From the defect (Å) | Offset x, y, z (Å) | Moved (Å) |
|---|---|---|---|
| P84 (the defect's) | 0.00 | 0.00 0.00 0.00 | 0.28 |
| O59 | 1.57 | −0.77 −0.20 −1.36 | 0.77 |
| O49 | 1.65 | −0.64 1.41 0.57 | 0.20 |
| O33 | 1.76 | 1.55 0.69 −0.46 | 0.29 |
| O20 | 2.97 | 1.15 −1.23 2.45 | 0.93 |
| P82 | 3.04 | 2.35 1.93 0.05 | 0.11 |
| Al73 | 3.12 | −1.66 −1.47 −2.20 | 0.26 |
| O34 | 3.27 | 1.69 2.47 1.31 | 0.18 |
| Al76 | 3.27 | 0.11 2.51 2.10 | 0.12 |
| Al79 | 3.28 | −2.05 2.53 0.41 | 0.06 |
| N7 | 3.40 | −2.01 −2.72 −0.36 | 0.43 |
| N11 | 3.42 | −3.05 −0.68 1.38 | 0.16 |
| P80 | 3.45 | 0.71 −2.72 1.99 | 0.29 |
| O22 | 3.52 | 1.59 −1.38 −2.82 | 0.04 |
| O30 | 4.97 | 1.33 −3.54 3.22 | 0.64 |

VASP's levels round the last filled one were these, in eV.

```
 k-point     1 :       0.2300   -0.2300   -0.4580
  band No.  band energies     occupation
    220       1.0147      2.00000
    221       1.0496      2.00000
    222       1.4074      2.00000
    223       2.0893      2.00000
    224       2.3750      2.00000
    225       3.1698      2.00000
    226       5.4093      0.00000
    227       5.5449      0.00000
    228       5.6924      0.00000
    229       5.8657      0.00000
    230       6.3263      0.00000
    231       6.3777      0.00000
```

The mean potential at the atoms differs from the perfect cell's so that +0.026 eV is added to each, and the perfect cell's highest filled level, 2.096 eV, is taken away. The shares are from VASP's projections on the atoms.

| Band | Level (eV) | Filling | Atoms spanned | Largest shares |
|---|---|---|---|---|
| 224 | 0.30 | 1.00 | 5.4 | P84 31%, O20 21%, O59 17% |
| 225 | 1.10 | 1.00 | 4 | P80 43%, O30 19%, O43 12% |
| 226 | 3.34 | 0.00 | 2.5 | N12 47%, N7 42%, N8 3% |

E_defect − E_perfect = −808.4915 − (−810.6898) = 2.198 eV.

With the second sampling of k the same atoms gave this.

```
   1 F= -.80848538E+03 E0= -.80848538E+03  d E =-.251257E-25
```

There the difference is −808.4854 − (−810.6849) = 2.200 eV. The error bar is √(0.001² + 0.007²), which is rounded to 0.01 eV.

Against the pure elements, with E_F = 0, E_f = 2.198 + (−6.668) − (−8.894) = 4.42 ± 0.01 eV. It becomes 4.42 + (−3.82) − (−1.27) = 1.87 eV when fixed by the rival phases.

##### Charge 0, another start

VASP printed this energy after each step of the relaxation, in eV, and then these last iterations.

```
   1 F= -.80444594E+03 E0= -.80443840E+03  d E =-.150852E-01
   1 F= -.80229487E+03 E0= -.80228955E+03  d E =-.802295E+03
   2 F= -.80514276E+03 E0= -.80513566E+03  d E =-.805143E+03
   3 F= -.80439027E+03 E0= -.80438589E+03  d E =-.804390E+03
   4 F= -.80538985E+03 E0= -.80538277E+03  d E =-.805390E+03
   5 F= -.80451852E+03 E0= -.80451459E+03  d E =-.804519E+03
   6 F= -.80541107E+03 E0= -.80540402E+03  d E =-.805411E+03
   7 F= -.80484830E+03 E0= -.80484343E+03  d E =-.804848E+03
   8 F= -.80543761E+03 E0= -.80543180E+03  d E =-.805438E+03
   9 F= -.80546294E+03 E0= -.80545916E+03  d E =-.805463E+03
  10 F= -.80550183E+03 E0= -.80549981E+03  d E =-.805502E+03
  11 F= -.80541274E+03 E0= -.80541082E+03  d E =-.805413E+03
  12 F= -.80561238E+03 E0= -.80561043E+03  d E =-.805612E+03
  13 F= -.80555558E+03 E0= -.80555281E+03  d E =-.805556E+03
  14 F= -.80385150E+03 E0= -.80384709E+03  d E =-.803852E+03
  15 F= -.80531871E+03 E0= -.80531556E+03  d E =-.805319E+03
  16 F= -.80561129E+03 E0= -.80560817E+03  d E =-.805611E+03
  17 F= -.80556895E+03 E0= -.80556557E+03  d E =-.805569E+03
  18 F= -.80565907E+03 E0= -.80565595E+03  d E =-.805659E+03
  19 F= -.80563590E+03 E0= -.80563260E+03  d E =-.805636E+03
  20 F= -.80569440E+03 E0= -.80569118E+03  d E =-.805694E+03
  21 F= -.80570716E+03 E0= -.80570404E+03  d E =-.805707E+03
  22 F= -.80555248E+03 E0= -.80554955E+03  d E =-.805552E+03
  23 F= -.80570902E+03 E0= -.80570600E+03  d E =-.805709E+03
  24 F= -.80566485E+03 E0= -.80566165E+03  d E =-.805665E+03
  25 F= -.80574098E+03 E0= -.80573796E+03  d E =-.805741E+03
  26 F= -.80573651E+03 E0= -.80573346E+03  d E =-.805737E+03
  27 F= -.80526506E+03 E0= -.80526275E+03  d E =-.805265E+03
  28 F= -.80571917E+03 E0= -.80571649E+03  d E =-.805719E+03
  29 F= -.80523555E+03 E0= -.80523555E+03  d E =-.805236E+03
  30 F= -.80577017E+03 E0= -.80576903E+03  d E =-.805770E+03
  31 F= -.80571048E+03 E0= -.80571029E+03  d E =-.805710E+03
  32 F= -.80581505E+03 E0= -.80581449E+03  d E =-.805815E+03
  33 F= -.80559649E+03 E0= -.80559649E+03  d E =-.805596E+03
  34 F= -.80585666E+03 E0= -.80585660E+03  d E =-.805857E+03
  35 F= -.80589612E+03 E0= -.80589612E+03  d E =-.805896E+03
  36 F= -.80590467E+03 E0= -.80590467E+03  d E =-.805905E+03
  37 F= -.80597642E+03 E0= -.80597642E+03  d E =-.805976E+03
  38 F= -.80597095E+03 E0= -.80597095E+03  d E =-.805971E+03
  39 F= -.80602988E+03 E0= -.80602988E+03  d E =-.806030E+03
  40 F= -.80600440E+03 E0= -.80600440E+03  d E =-.806004E+03
  41 F= -.80606583E+03 E0= -.80606583E+03  d E =-.806066E+03
  42 F= -.80609091E+03 E0= -.80609091E+03  d E =-.806091E+03
  43 F= -.80610542E+03 E0= -.80610542E+03  d E =-.806105E+03
  44 F= -.80614949E+03 E0= -.80614949E+03  d E =-.806149E+03
  45 F= -.80618219E+03 E0= -.80618219E+03  d E =-.806182E+03
  46 F= -.80623936E+03 E0= -.80623936E+03  d E =-.806239E+03
  47 F= -.80622798E+03 E0= -.80622798E+03  d E =-.806228E+03
  48 F= -.80627780E+03 E0= -.80627780E+03  d E =-.806278E+03
  49 F= -.80624101E+03 E0= -.80624101E+03  d E =-.806241E+03
  50 F= -.80634465E+03 E0= -.80634465E+03  d E =-.806345E+03
  51 F= -.80637401E+03 E0= -.80637401E+03  d E =-.806374E+03
  52 F= -.80636701E+03 E0= -.80636701E+03  d E =-.806367E+03
  53 F= -.80640356E+03 E0= -.80640356E+03  d E =-.806404E+03
  54 F= -.80638426E+03 E0= -.80638426E+03  d E =-.806384E+03
  55 F= -.80643855E+03 E0= -.80643855E+03  d E =-.806439E+03
  56 F= -.80637442E+03 E0= -.80637442E+03  d E =-.806374E+03
  57 F= -.80645525E+03 E0= -.80645525E+03  d E =-.806455E+03
  58 F= -.80648667E+03 E0= -.80648667E+03  d E =-.806487E+03
  59 F= -.80649791E+03 E0= -.80649791E+03  d E =-.806498E+03
   1 F= -.80649808E+03 E0= -.80649808E+03  d E =-.291352E-12

       N       E                     dE             d eps       ncg     rms          rms(c)
DAV:   1    -0.806498078241E+03   -0.80650E+03   -0.28990E-06   264   0.308E-03    0.157E-03
DAV:   2    -0.806498078033E+03    0.20782E-06   -0.58565E-07   264   0.139E-03    0.172E-03
DAV:   3    -0.806498078148E+03   -0.11484E-06   -0.20769E-07   264   0.672E-04
   1 F= -.80649808E+03 E0= -.80649808E+03  d E =-.291352E-12

  free  energy   TOTEN  =      -806.49807815 eV
  energy  without entropy=     -806.49807815  energy(sigma->0) =     -806.49807815
```

It started from PET-MAD's structure, slightly shaken. In 61 steps F fell by 2.05 eV, E0 ended at −806.4981 eV, and the largest force ended at 1.091 eV/Å. The relaxation hadn't ended, with about 0.17 eV still to gain, so the energy is an upper bound. Its electrons are even in number, and this run had no unpaired spins. The relaxation and the second sampling of k took 160 min of wall time on 16 CPU cores.

Its atoms are N 1 to 12, O 13 to 60, Al 61 to 79 and P 80 to 88. These are the relaxed atoms nearest to the defect, and any others that moved far.

| Atom | From the defect (Å) | Offset x, y, z (Å) | Moved (Å) |
|---|---|---|---|
| P84 (the defect's) | 0.00 | 0.00 0.00 0.00 | 0.14 |
| O20 | 1.51 | 0.41 −0.60 1.32 | 0.50 |
| O59 | 1.51 | −0.77 −0.84 −0.99 | 0.32 |
| O49 | 1.55 | −0.81 1.29 0.30 | 0.15 |
| O33 | 1.61 | 1.37 0.54 −0.66 | 0.22 |
| P82 | 2.88 | 2.20 1.86 −0.20 | 0.05 |
| O34 | 2.97 | 1.45 2.39 1.01 | 0.14 |
| Al76 | 3.06 | −0.09 2.40 1.89 | 0.16 |
| Al68 | 3.21 | −0.04 −0.66 3.14 | 0.35 |
| Al79 | 3.26 | −2.27 2.34 0.12 | 0.08 |
| Al73 | 3.29 | −1.89 −2.16 −1.60 | 0.83 |
| O52 | 3.36 | −0.29 1.15 3.14 | 0.19 |
| O22 | 3.50 | 1.24 −1.43 −2.95 | 0.28 |
| N11 | 3.59 | −3.25 −1.09 1.08 | 0.25 |
| O43 | 3.60 | −0.86 −2.43 2.51 | 0.74 |
| P80 | 3.68 | 0.05 −3.37 1.49 | 0.62 |
| N7 | 3.98 | −2.11 −3.37 −0.22 | 0.60 |
| O30 | 4.51 | 1.25 −3.51 2.53 | 0.45 |
| O16 | 4.51 | −1.56 −0.97 4.12 | 0.34 |
| N12 | 4.68 | −2.04 −4.16 0.67 | 0.84 |
| O27 | 4.85 | −1.33 −1.15 −4.52 | 0.37 |
| O58 | 6.23 | −5.78 2.06 1.07 | 0.47 |

These pairs are much closer than any of their kind in the perfect crystal: N–Al at 1.84 Å.

VASP's levels round the last filled one were these, in eV.

```
 k-point     1 :       0.2300   -0.2300   -0.4580
  band No.  band energies     occupation
    220       1.1302      2.00000
    221       1.2280      2.00000
    222       1.3903      2.00000
    223       1.4129      2.00000
    224       2.4949      2.00000
    225       4.1067      2.00000
    226       5.3252      0.00000
    227       5.6197      0.00000
    228       5.9633      0.00000
    229       6.1645      0.00000
    230       6.2250      0.00000
    231       6.4099      0.00000
```

The mean potential at the atoms differs from the perfect cell's so that −0.003 eV is added to each, and the perfect cell's highest filled level, 2.096 eV, is taken away. The shares are from VASP's projections on the atoms.

| Band | Level (eV) | Filling | Atoms spanned | Largest shares |
|---|---|---|---|---|
| 224 | 0.40 | 1.00 | 4 | P85 41%, O54 22%, O19 13% |
| 225 | 2.01 | 1.00 | 4.8 | N7 28%, N12 25%, P80 24% |
| 226 | 3.23 | 0.00 | 2.8 | N12 46%, N7 38%, O58 3% |

E_defect − E_perfect = −806.4981 − (−810.6898) = 4.192 eV.

With the second sampling of k the same atoms gave this.

```
   1 F= -.80649385E+03 E0= -.80649385E+03  d E =-.111345E-14
```

There the difference is −806.4938 − (−810.6849) = 4.191 eV. The error bar is √(0.001² + 0.172²), which is rounded to 0.17 eV.

Against the pure elements, with E_F = 0, E_f = 4.192 + (−6.668) − (−8.894) = 6.42 ± 0.17 eV. It becomes 6.42 + (−3.82) − (−1.27) = 3.86 eV when fixed by the rival phases. The first start shown for this charge has a formation energy lower by 1.993 eV, and that one counts.

##### Its transition levels

Its lowest states cross where E_F = (4.42 − (0.70))/2 = 1.86 eV, from +2 to 0.

#### The P-on-O antisite, on site O11

##### Charge +1

VASP printed this energy after each step of the relaxation, in eV, and then these last iterations.

```
   1 F= -.80294842E+03 E0= -.80294842E+03  d E =-.260212E-38  mag=     2.0000
   1 F= -.80710264E+03 E0= -.80710264E+03  d E =-.807103E+03  mag=     1.9999
   2 F= -.80841083E+03 E0= -.80841083E+03  d E =-.808411E+03  mag=     1.9992
   3 F= -.80908472E+03 E0= -.80908472E+03  d E =-.809085E+03  mag=     1.9998
   4 F= -.80951252E+03 E0= -.80951252E+03  d E =-.809513E+03  mag=     2.0001
   5 F= -.80977910E+03 E0= -.80977910E+03  d E =-.809779E+03  mag=     1.9999
   6 F= -.80985444E+03 E0= -.80985444E+03  d E =-.809854E+03  mag=     2.0000
   7 F= -.80977509E+03 E0= -.80977509E+03  d E =-.809775E+03  mag=     1.9999
   8 F= -.81009960E+03 E0= -.81009960E+03  d E =-.810100E+03  mag=     2.0001
   9 F= -.81011518E+03 E0= -.81011518E+03  d E =-.810115E+03  mag=     1.9997
  10 F= -.81022770E+03 E0= -.81022770E+03  d E =-.810228E+03  mag=     2.0000
  11 F= -.81017932E+03 E0= -.81017932E+03  d E =-.810179E+03  mag=     2.0002
  12 F= -.81031079E+03 E0= -.81031079E+03  d E =-.810311E+03  mag=     2.0001
  13 F= -.81029002E+03 E0= -.81029002E+03  d E =-.810290E+03  mag=     2.0000
  14 F= -.81036573E+03 E0= -.81036573E+03  d E =-.810366E+03  mag=     2.0000
  15 F= -.81033380E+03 E0= -.81033380E+03  d E =-.810334E+03  mag=     2.0000
  16 F= -.81038935E+03 E0= -.81038935E+03  d E =-.810389E+03  mag=     2.0001
  17 F= -.81038583E+03 E0= -.81038583E+03  d E =-.810386E+03  mag=     2.0001
  18 F= -.81040177E+03 E0= -.81040177E+03  d E =-.810402E+03  mag=     1.9999
  19 F= -.81039272E+03 E0= -.81039272E+03  d E =-.810393E+03  mag=     2.0000
  20 F= -.81041435E+03 E0= -.81041435E+03  d E =-.810414E+03  mag=     2.0000
  21 F= -.81040091E+03 E0= -.81040091E+03  d E =-.810401E+03  mag=     2.0001
  22 F= -.81042421E+03 E0= -.81042421E+03  d E =-.810424E+03  mag=     2.0000
  23 F= -.81040765E+03 E0= -.81040765E+03  d E =-.810408E+03  mag=     2.0000
  24 F= -.81043161E+03 E0= -.81043161E+03  d E =-.810432E+03  mag=     2.0000
  25 F= -.81039931E+03 E0= -.81039931E+03  d E =-.810399E+03  mag=     2.0000
  26 F= -.81043905E+03 E0= -.81043905E+03  d E =-.810439E+03  mag=     2.0000
  27 F= -.81043512E+03 E0= -.81043512E+03  d E =-.810435E+03  mag=     2.0000
  28 F= -.81044503E+03 E0= -.81044503E+03  d E =-.810445E+03  mag=     2.0000
  29 F= -.81043681E+03 E0= -.81043681E+03  d E =-.810437E+03  mag=     2.0000
  30 F= -.81044940E+03 E0= -.81044940E+03  d E =-.810449E+03  mag=     1.9999
  31 F= -.81044051E+03 E0= -.81044051E+03  d E =-.810441E+03  mag=     2.0000
  32 F= -.81045259E+03 E0= -.81045259E+03  d E =-.810453E+03  mag=     2.0000
  33 F= -.81044223E+03 E0= -.81044223E+03  d E =-.810442E+03  mag=     2.0000
  34 F= -.81045454E+03 E0= -.81045454E+03  d E =-.810455E+03  mag=     2.0000
  35 F= -.81044773E+03 E0= -.81044773E+03  d E =-.810448E+03  mag=     2.0000
  36 F= -.81045573E+03 E0= -.81045573E+03  d E =-.810456E+03  mag=     2.0000
  37 F= -.81045113E+03 E0= -.81045113E+03  d E =-.810451E+03  mag=     2.0000
  38 F= -.81045640E+03 E0= -.81045640E+03  d E =-.810456E+03  mag=     2.0000
   1 F= -.81045527E+03 E0= -.81045527E+03  d E =-.105770E-33  mag=     2.0000

       N       E                     dE             d eps       ncg     rms          rms(c)
...
DAV:   2    -0.810507150590E+03    0.80396E-01   -0.32555E-01   960   0.152E+00    0.110E+00
DAV:   3    -0.810457072084E+03    0.50079E-01   -0.10361E-01  1016   0.115E+00    0.375E-01
DAV:   4    -0.810456338938E+03    0.73315E-03   -0.63847E-02  1032   0.671E-01    0.291E-01
DAV:   5    -0.810455662209E+03    0.67673E-03   -0.61256E-03  1000   0.231E-01    0.184E-01
DAV:   6    -0.810455373530E+03    0.28868E-03   -0.24155E-03   996   0.116E-01    0.861E-02
DAV:   7    -0.810455273014E+03    0.10052E-03   -0.72185E-04   808   0.841E-02
   1 F= -.81045527E+03 E0= -.81045527E+03  d E =-.105770E-33  mag=     2.0000

  free  energy   TOTEN  =      -810.45527301 eV
  energy  without entropy=     -810.45527301  energy(sigma->0) =     -810.45527301
```

It has 2 holes more than the nominal charges would give. It started from the perfect crystal's positions, with the bonds round one or two ions bent to hold the extra charge, slightly shaken. In 40 steps F fell by 7.51 eV, E0 ended at −810.4553 eV, and the largest force ended at 0.100 eV/Å. The cell's moment is 2.00 μB. The relaxation and the second sampling of k took 53 min of wall time on 16 CPU cores.

Its atoms are N 1 to 12, O 13 to 59, Al 60 to 79 and P 80 to 88. These are the relaxed atoms nearest to the defect, and any others that moved far or hold much spin, with the moments that VASP found in their spheres.

| Atom | From the defect (Å) | Offset x, y, z (Å) | Moved (Å) | Moment (μB) |
|---|---|---|---|---|
| P84 (the defect's) | 0.00 | 0.00 0.00 0.00 | 1.48 | 0.57 |
| Al73 | 2.27 | 1.18 0.45 1.89 | 0.27 | −0.01 |
| Al69 | 2.31 | 0.65 −1.74 −1.36 | 0.27 | 0.01 |
| P85 | 2.40 | −1.34 1.97 0.29 | 0.46 | 0.21 |
| O53 | 2.82 | −0.57 2.20 1.67 | 1.01 | 0.01 |
| O41 | 3.05 | 0.97 −0.79 −2.78 | 0.24 | 0.01 |
| O19 | 3.13 | −2.71 1.39 0.70 | 0.13 | 0.04 |
| O13 | 3.20 | −0.69 −2.82 −1.33 | 0.37 | 0.01 |
| N12 | 3.23 | 3.03 0.29 −1.09 | 0.25 | 0.00 |
| N10 | 3.24 | −1.27 −2.09 2.12 | 0.14 | 0.00 |
| O52 | 3.26 | 2.78 −0.40 1.66 | 0.31 | 0.02 |
| O34 | 3.33 | −2.76 −1.84 −0.29 | 0.25 | 0.01 |
| O25 | 3.36 | 2.16 −2.46 −0.77 | 0.32 | 0.01 |
| N8 | 3.38 | 1.55 2.96 −0.50 | 0.19 | 0.00 |
| O44 | 3.94 | −1.59 3.61 0.14 | 0.44 | 0.10 |
| O47 | 4.89 | −3.04 0.82 3.75 | 0.31 | 0.00 |
| O27 | 5.30 | −0.22 3.93 3.55 | 0.35 | 0.00 |

These pairs are much closer than any of their kind in the perfect crystal: P–P at 2.40 Å.

VASP's levels round the last filled one were these, in eV.

```
 spin component 1
 k-point     1 :       0.2300   -0.2300   -0.4580
  band No.  band energies     occupation
    219       1.0621      1.00000
    220       1.2568      1.00000
    221       1.2976      1.00000
    222       1.6549      1.00000
    223       2.3467      1.00000
    224       3.4335      1.00000
    225       5.6366      0.00000
    226       5.7509      0.00000
    227       5.8162      0.00000
    228       6.0182      0.00000
    229       6.3929      0.00000
    230       6.5291      0.00000
 spin component 2
 k-point     1 :       0.2300   -0.2300   -0.4580
  band No.  band energies     occupation
    217       0.9647      1.00000
    218       1.0415      1.00000
    219       1.2259      1.00000
    220       1.2912      1.00000
    221       1.3638      1.00000
    222       2.3466      1.00000
    223       3.9576      0.00000
    224       5.1849      0.00000
    225       5.6780      0.00000
    226       5.7657      0.00000
    227       5.9055      0.00000
    228       6.0372      0.00000
```

The mean potential at the atoms differs from the perfect cell's so that −0.108 eV is added to each, and the perfect cell's highest filled level, 2.096 eV, is taken away. The shares are from VASP's projections on the atoms.

| Spin | Band | Level (eV) | Filling | Atoms spanned | Largest shares |
|---|---|---|---|---|---|
| up | 223 | 0.14 | 1.00 | 3.9 | P80 43%, O30 21%, O43 13% |
| up | 224 | 1.23 | 1.00 | 4.3 | P85 32%, P84 31%, O44 16% |
| up | 225 | 3.43 | 0.00 | 2.3 | N12 46%, N7 46% |
| down | 222 | 0.14 | 1.00 | 3.9 | P80 43%, O30 21%, O43 13% |
| down | 223 | 1.75 | 0.00 | 2.2 | P84 66%, N7 6% |
| down | 224 | 2.98 | 0.00 | 5 | P85 32%, P84 28%, O44 12% |

VASP's potentials at the atoms were these, in eV.

```
       1 -71.4474       2 -70.1071       3 -70.6039       4 -70.5866       5 -70.1425
       6 -71.4258       7 -71.5559       8 -70.3819       9 -70.5478      10 -70.5608
      11 -70.4141      12 -71.5341      13 -76.0741      14 -75.7482      15 -76.2511
      16 -77.0838      17 -76.0001      18 -75.9953      19 -76.1456      20 -76.4231
      21 -76.0133      22 -76.4665      23 -75.0961      24 -76.1947      25 -76.2727
      26 -76.2292      27 -75.3578      28 -75.6747      29 -75.1330      30 -75.6495
      31 -76.1307      32 -76.1991      33 -75.7951      34 -75.7989      35 -74.4028
      36 -76.0795      37 -76.1830      38 -75.7839      39 -76.1103      40 -76.4996
      41 -76.1753      42 -75.9854      43 -75.7524      44 -76.6319      45 -75.6479
      46 -76.3126      47 -76.1962      48 -75.1965      49 -76.0671      50 -75.7763
      51 -75.4935      52 -75.8968      53 -76.0857      54 -76.2584      55 -75.7373
      56 -76.1246      57 -76.2968      58 -74.0722      59 -76.0158      60 -79.0287
      61 -79.5984      62 -79.2808      63 -78.8993      64 -79.0407      65 -79.0378
      66 -79.4803      67 -79.5503      68 -79.5037      69 -79.3456      70 -79.0881
      71 -79.2206      72 -78.9141      73 -79.4492      74 -78.5096      75 -79.3250
      76 -78.9893      77 -79.5333      78 -79.3624      79 -78.7563      80 -88.8302
      81 -90.3652      82 -90.2767      83 -90.7699      84 -87.5346      85 -89.7515
      86 -90.4103      87 -90.5179      88 -90.5529
```

The point-charge model gives +0.389 eV for the images. Beyond 4.84 Å the 53 far atoms' potentials differ from the model's by −0.061 V, with a scatter of 0.154 V. So E_corr = 0.389 − (+1)(−0.061) = +0.450 eV.

E_defect − E_perfect = −810.4553 − (−810.6898) = 0.235 eV.

With the second sampling of k the same atoms gave this.

```
   1 F= -.81045174E+03 E0= -.81045174E+03  d E =-.142499E-14  mag=     2.0000
```

There the difference is −810.4517 − (−810.6849) = 0.233 eV. The error bar is √(0.001² + 0.154² + 0.003²), which is rounded to 0.16 eV.

Against the pure elements, with E_F = 0, E_f = 0.235 + (0.450) − (−8.894) + (−5.676) + (+1)(1.509) = 5.41 ± 0.16 eV. It becomes 5.41 − (−1.27) + (−2.95) = 3.72 eV when fixed by the rival phases.

##### Charge 0

VASP printed this energy after each step of the relaxation, in eV, and then these last iterations.

```
   1 F= -.80482265E+03 E0= -.80482154E+03  d E =-.222994E-02  mag=     1.0000
   1 F= -.80545569E+03 E0= -.80545567E+03  d E =-.805456E+03  mag=     1.0000
   2 F= -.80559616E+03 E0= -.80559616E+03  d E =-.805596E+03  mag=     1.0000
   3 F= -.80595586E+03 E0= -.80595586E+03  d E =-.805956E+03  mag=     1.0000
   4 F= -.80529086E+03 E0= -.80529086E+03  d E =-.805291E+03  mag=     1.0000
   5 F= -.80637759E+03 E0= -.80637759E+03  d E =-.806378E+03  mag=     1.0000
   6 F= -.80606161E+03 E0= -.80606161E+03  d E =-.806062E+03  mag=     1.0000
   7 F= -.80654411E+03 E0= -.80654411E+03  d E =-.806544E+03  mag=     1.0000
   8 F= -.80630538E+03 E0= -.80630538E+03  d E =-.806305E+03  mag=     1.0000
   9 F= -.80660142E+03 E0= -.80660142E+03  d E =-.806601E+03  mag=     1.0000
  10 F= -.80655947E+03 E0= -.80655947E+03  d E =-.806559E+03  mag=     1.0000
  11 F= -.80664701E+03 E0= -.80664701E+03  d E =-.806647E+03  mag=     1.0000
  12 F= -.80662101E+03 E0= -.80662101E+03  d E =-.806621E+03  mag=     1.0000
  13 F= -.80666291E+03 E0= -.80666291E+03  d E =-.806663E+03  mag=     1.0000
  14 F= -.80667267E+03 E0= -.80667267E+03  d E =-.806673E+03  mag=     1.0000
  15 F= -.80667096E+03 E0= -.80667096E+03  d E =-.806671E+03  mag=     1.0000
  16 F= -.80667901E+03 E0= -.80667901E+03  d E =-.806679E+03  mag=     1.0000
  17 F= -.80667620E+03 E0= -.80667620E+03  d E =-.806676E+03  mag=     1.0000
  18 F= -.80668711E+03 E0= -.80668711E+03  d E =-.806687E+03  mag=     1.0000
  19 F= -.80668154E+03 E0= -.80668154E+03  d E =-.806682E+03  mag=     1.0000
  20 F= -.80669566E+03 E0= -.80669566E+03  d E =-.806696E+03  mag=     1.0000
  21 F= -.80668604E+03 E0= -.80668604E+03  d E =-.806686E+03  mag=     1.0000
  22 F= -.80670419E+03 E0= -.80670419E+03  d E =-.806704E+03  mag=     1.0000
  23 F= -.80669814E+03 E0= -.80669814E+03  d E =-.806698E+03  mag=     1.0000
  24 F= -.80672507E+03 E0= -.80672507E+03  d E =-.806725E+03  mag=     1.0000
  25 F= -.80674763E+03 E0= -.80674763E+03  d E =-.806748E+03  mag=     1.0000
  26 F= -.80678808E+03 E0= -.80678808E+03  d E =-.806788E+03  mag=     1.0000
  27 F= -.80677696E+03 E0= -.80677696E+03  d E =-.806777E+03  mag=     1.0000
  28 F= -.80681292E+03 E0= -.80681292E+03  d E =-.806813E+03  mag=     1.0000
  29 F= -.80674506E+03 E0= -.80674506E+03  d E =-.806745E+03  mag=     1.0000
  30 F= -.80678638E+03 E0= -.80678638E+03  d E =-.806786E+03  mag=     1.0000
  31 F= -.80681894E+03 E0= -.80681894E+03  d E =-.806819E+03  mag=     1.0000
  32 F= -.80682936E+03 E0= -.80682936E+03  d E =-.806829E+03  mag=     1.0000
  33 F= -.80682823E+03 E0= -.80682823E+03  d E =-.806828E+03  mag=     1.0000
  34 F= -.80683294E+03 E0= -.80683294E+03  d E =-.806833E+03  mag=     1.0000
  35 F= -.80683308E+03 E0= -.80683308E+03  d E =-.806833E+03  mag=     1.0000
  36 F= -.80683748E+03 E0= -.80683748E+03  d E =-.806837E+03  mag=     1.0000
  37 F= -.80683409E+03 E0= -.80683409E+03  d E =-.806834E+03  mag=     1.0000
  38 F= -.80684009E+03 E0= -.80684009E+03  d E =-.806840E+03  mag=     1.0000
  39 F= -.80683242E+03 E0= -.80683242E+03  d E =-.806832E+03  mag=     1.0000
  40 F= -.80684168E+03 E0= -.80684168E+03  d E =-.806842E+03  mag=     1.0000
  41 F= -.80683086E+03 E0= -.80683086E+03  d E =-.806831E+03  mag=     1.0000
  42 F= -.80684301E+03 E0= -.80684301E+03  d E =-.806843E+03  mag=     1.0000
  43 F= -.80682625E+03 E0= -.80682625E+03  d E =-.806826E+03  mag=     1.0000
   1 F= -.80682640E+03 E0= -.80682640E+03  d E =-.113290E-15  mag=     1.0000
   1 F= -.80684319E+03 E0= -.80684319E+03  d E =-.727268E-27  mag=     1.0000

       N       E                     dE             d eps       ncg     rms          rms(c)
DAV:   1    -0.806843191228E+03   -0.80684E+03   -0.83784E-05   528   0.212E-02    0.619E-03
DAV:   2    -0.806843188141E+03    0.30869E-05   -0.14238E-05   472   0.879E-03    0.766E-03
DAV:   3    -0.806843189314E+03   -0.11723E-05   -0.38383E-06   472   0.406E-03
   1 F= -.80684319E+03 E0= -.80684319E+03  d E =-.727268E-27  mag=     1.0000

  free  energy   TOTEN  =      -806.84318931 eV
  energy  without entropy=     -806.84318931  energy(sigma->0) =     -806.84318931
```

It has 1 hole more than the nominal charges would give. It started from PET-MAD's structure, with the bonds round one or two ions bent to hold the extra charge, slightly shaken. In 46 steps F fell by 2.02 eV, E0 ended at −806.8432 eV, and the largest force ended at 0.115 eV/Å. The cell's moment is 1.00 μB. The relaxation and the second sampling of k took 120 min of wall time on 16 CPU cores.

Its atoms are N 1 to 12, O 13 to 59, Al 60 to 79 and P 80 to 88. These are the relaxed atoms nearest to the defect, and any others that moved far or hold much spin, with the moments that VASP found in their spheres.

| Atom | From the defect (Å) | Offset x, y, z (Å) | Moved (Å) | Moment (μB) |
|---|---|---|---|---|
| P84 (the defect's) | 0.00 | 0.00 0.00 0.00 | 1.56 | 0.20 |
| Al73 | 2.21 | 1.42 0.65 1.57 | 0.23 | 0.00 |
| Al69 | 2.27 | 0.87 −1.39 −1.56 | 0.25 | 0.00 |
| P85 | 2.32 | −1.01 2.09 0.02 | 0.35 | 0.17 |
| O53 | 2.83 | −0.32 2.41 1.44 | 1.01 | 0.00 |
| O19 | 3.03 | −2.48 1.70 0.40 | 0.19 | 0.02 |
| N10 | 3.06 | −1.10 −2.05 1.98 | 0.34 | 0.00 |
| O34 | 3.11 | −2.53 −1.71 −0.58 | 0.33 | 0.00 |
| O13 | 3.12 | −0.41 −2.59 −1.69 | 0.43 | 0.00 |
| O41 | 3.30 | 1.22 −0.50 −3.03 | 0.20 | 0.00 |
| O21 | 3.35 | 1.27 −0.30 3.09 | 0.20 | 0.01 |
| O52 | 3.39 | 3.08 −0.13 1.39 | 0.26 | 0.00 |
| O25 | 3.41 | 2.37 −2.21 −1.05 | 0.35 | 0.01 |
| P82 | 3.49 | −1.90 −2.26 −1.87 | 0.22 | 0.00 |
| O44 | 4.05 | −1.26 3.85 −0.12 | 0.39 | 0.10 |
| O27 | 5.29 | 0.03 4.18 3.24 | 0.34 | 0.00 |

These pairs are much closer than any of their kind in the perfect crystal: P–P at 2.32 Å.

VASP's levels round the last filled one were these, in eV.

```
 spin component 1
 k-point     1 :       0.2300   -0.2300   -0.4580
  band No.  band energies     occupation
    219       1.1469      1.00000
    220       1.1925      1.00000
    221       1.7567      1.00000
    222       2.1871      1.00000
    223       3.0704      1.00000
    224       4.0407      1.00000
    225       5.6263      0.00000
    226       5.7429      0.00000
    227       5.8544      0.00000
    228       5.9352      0.00000
    229       6.2333      0.00000
    230       6.4862      0.00000
 spin component 2
 k-point     1 :       0.2300   -0.2300   -0.4580
  band No.  band energies     occupation
    218       1.1095      1.00000
    219       1.1944      1.00000
    220       1.2382      1.00000
    221       1.8833      1.00000
    222       2.1874      1.00000
    223       3.3156      1.00000
    224       5.4588      0.00000
    225       5.6431      0.00000
    226       5.7667      0.00000
    227       5.8839      0.00000
    228       5.9488      0.00000
    229       6.2358      0.00000
```

The mean potential at the atoms differs from the perfect cell's so that −0.096 eV is added to each, and the perfect cell's highest filled level, 2.096 eV, is taken away. The shares are from VASP's projections on the atoms.

| Spin | Band | Level (eV) | Filling | Atoms spanned | Largest shares |
|---|---|---|---|---|---|
| up | 223 | 0.88 | 1.00 | 2.8 | P84 59%, O19 6%, P85 5% |
| up | 224 | 1.85 | 1.00 | 4 | P84 37%, P85 28%, O44 16% |
| up | 225 | 3.43 | 0.00 | 2.3 | N6 48%, N1 45% |
| down | 223 | 1.12 | 1.00 | 2.6 | P84 61%, P85 5%, O53 4% |
| down | 224 | 3.27 | 0.00 | 7 | P85 24%, P84 23%, O44 11% |

E_defect − E_perfect = −806.8432 − (−810.6898) = 3.847 eV.

With the second sampling of k the same atoms gave this.

```
   1 F= -.80683547E+03 E0= -.80683547E+03  d E =-.678126E-25  mag=     1.0000
```

There the difference is −806.8355 − (−810.6849) = 3.849 eV. The error bar is √(0.003² + 0.003²), which is rounded to 0.01 eV.

Against the pure elements, with E_F = 0, E_f = 3.847 − (−8.894) + (−5.676) = 7.06 ± 0.01 eV. It becomes 7.06 − (−1.27) + (−2.95) = 5.38 eV when fixed by the rival phases.

##### Charge −1

VASP printed this energy after each step of the relaxation, in eV, and then these last iterations.

```
   1 F= -.79325393E+03 E0= -.79325393E+03  d E =-.129835E-27
   1 F= -.79930924E+03 E0= -.79930924E+03  d E =-.799309E+03
   2 F= -.80072039E+03 E0= -.80072039E+03  d E =-.800720E+03
   3 F= -.80127337E+03 E0= -.80127337E+03  d E =-.801273E+03
   4 F= -.80126574E+03 E0= -.80126574E+03  d E =-.801266E+03
   5 F= -.80138222E+03 E0= -.80138222E+03  d E =-.801382E+03
   6 F= -.80119498E+03 E0= -.80119498E+03  d E =-.801195E+03
   7 F= -.80159497E+03 E0= -.80159497E+03  d E =-.801595E+03
   8 F= -.80147848E+03 E0= -.80147848E+03  d E =-.801478E+03
   9 F= -.80167479E+03 E0= -.80167479E+03  d E =-.801675E+03
  10 F= -.80165480E+03 E0= -.80165480E+03  d E =-.801655E+03
  11 F= -.80171491E+03 E0= -.80171491E+03  d E =-.801715E+03
  12 F= -.80168512E+03 E0= -.80168512E+03  d E =-.801685E+03
  13 F= -.80174120E+03 E0= -.80174120E+03  d E =-.801741E+03
  14 F= -.80176790E+03 E0= -.80176790E+03  d E =-.801768E+03
  15 F= -.80179091E+03 E0= -.80179091E+03  d E =-.801791E+03
  16 F= -.80180136E+03 E0= -.80180136E+03  d E =-.801801E+03
  17 F= -.80183635E+03 E0= -.80183635E+03  d E =-.801836E+03
  18 F= -.80183119E+03 E0= -.80183119E+03  d E =-.801831E+03
  19 F= -.80186082E+03 E0= -.80186082E+03  d E =-.801861E+03
  20 F= -.80183756E+03 E0= -.80183756E+03  d E =-.801838E+03
  21 F= -.80188010E+03 E0= -.80188010E+03  d E =-.801880E+03
  22 F= -.80187338E+03 E0= -.80187338E+03  d E =-.801873E+03
  23 F= -.80188766E+03 E0= -.80188766E+03  d E =-.801888E+03
  24 F= -.80188017E+03 E0= -.80188017E+03  d E =-.801880E+03
  25 F= -.80189323E+03 E0= -.80189323E+03  d E =-.801893E+03
  26 F= -.80188597E+03 E0= -.80188597E+03  d E =-.801886E+03
  27 F= -.80189722E+03 E0= -.80189722E+03  d E =-.801897E+03
  28 F= -.80189099E+03 E0= -.80189099E+03  d E =-.801891E+03
  29 F= -.80190043E+03 E0= -.80190043E+03  d E =-.801900E+03
  30 F= -.80189290E+03 E0= -.80189290E+03  d E =-.801893E+03
  31 F= -.80190259E+03 E0= -.80190259E+03  d E =-.801903E+03
  32 F= -.80189948E+03 E0= -.80189948E+03  d E =-.801899E+03
  33 F= -.80190440E+03 E0= -.80190440E+03  d E =-.801904E+03
  34 F= -.80190120E+03 E0= -.80190120E+03  d E =-.801901E+03
  35 F= -.80190563E+03 E0= -.80190563E+03  d E =-.801906E+03
   1 F= -.80190405E+03 E0= -.80190405E+03  d E =-.405703E-21

       N       E                     dE             d eps       ncg     rms          rms(c)
...
DAV:   3    -0.801913949136E+03    0.77768E-01   -0.16007E-01   504   0.135E+00    0.682E-01
DAV:   4    -0.801905756436E+03    0.81927E-02   -0.11506E-01   508   0.101E+00    0.357E-01
DAV:   5    -0.801905012666E+03    0.74377E-03   -0.16412E-02   520   0.364E-01    0.259E-01
DAV:   6    -0.801904402678E+03    0.60999E-03   -0.32807E-03   496   0.135E-01    0.128E-01
DAV:   7    -0.801904147238E+03    0.25544E-03   -0.79404E-04   408   0.813E-02    0.539E-02
DAV:   8    -0.801904051666E+03    0.95572E-04   -0.36664E-04   288   0.999E-02
   1 F= -.80190405E+03 E0= -.80190405E+03  d E =-.405703E-21

  free  energy   TOTEN  =      -801.90405167 eV
  energy  without entropy=     -801.90405167  energy(sigma->0) =     -801.90405167
```

At this charge every ion could keep its nominal one. It started from the perfect crystal's positions, slightly shaken. In 37 steps F fell by 8.65 eV, E0 ended at −801.9040 eV, and the largest force ended at 0.123 eV/Å. Its electrons are even in number, and this run had no unpaired spins. The relaxation and the second sampling of k took 26 min of wall time on 16 CPU cores.

Its atoms are N 1 to 12, O 13 to 59, Al 60 to 79 and P 80 to 88. These are the relaxed atoms nearest to the defect, and any others that moved far.

| Atom | From the defect (Å) | Offset x, y, z (Å) | Moved (Å) |
|---|---|---|---|
| P84 (the defect's) | 0.00 | 0.00 0.00 0.00 | 0.82 |
| Al73 | 2.17 | −0.39 0.70 2.01 | 0.57 |
| Al69 | 2.18 | −0.43 −1.74 −1.23 | 0.21 |
| Al66 | 2.42 | 1.74 −1.58 0.57 | 0.02 |
| N12 | 2.72 | 2.39 0.56 −1.16 | 0.42 |
| O52 | 2.94 | 2.04 −0.51 2.05 | 0.27 |
| O41 | 2.96 | −0.30 −0.94 −2.79 | 0.46 |
| O25 | 2.98 | 0.99 −2.69 −0.81 | 0.05 |
| P85 | 3.12 | −2.54 1.78 0.29 | 0.19 |
| O53 | 3.14 | −1.83 1.81 1.79 | 0.65 |
| N8 | 3.22 | 0.60 3.16 −0.20 | 0.22 |
| N7 | 3.25 | 2.23 1.30 −1.97 | 0.12 |
| O32 | 3.27 | 0.82 1.95 2.49 | 0.22 |
| O21 | 3.43 | −0.21 −0.44 3.40 | 0.14 |
| O18 | 5.31 | −0.07 −2.31 −4.78 | 0.51 |

VASP's levels round the last filled one were these, in eV.

```
 k-point     1 :       0.2300   -0.2300   -0.4580
  band No.  band energies     occupation
    219       1.1138      2.00000
    220       1.7248      2.00000
    221       2.0772      2.00000
    222       2.1056      2.00000
    223       3.6005      2.00000
    224       3.7375      2.00000
    225       5.4621      0.00000
    226       5.7399      0.00000
    227       6.0680      0.00000
    228       6.2197      0.00000
    229       6.3240      0.00000
    230       6.4338      0.00000
```

The mean potential at the atoms differs from the perfect cell's so that −0.115 eV is added to each, and the perfect cell's highest filled level, 2.096 eV, is taken away. The shares are from VASP's projections on the atoms.

| Band | Level (eV) | Filling | Atoms spanned | Largest shares |
|---|---|---|---|---|
| 223 | 1.39 | 1.00 | 2.7 | P84 60%, N7 11%, N12 4% |
| 224 | 1.53 | 1.00 | 3.8 | P84 47%, O52 15%, P85 10% |
| 225 | 3.25 | 0.00 | 2.4 | N6 47%, N1 44% |

VASP's potentials at the atoms were these, in eV.

```
       1 -71.7309       2 -70.4648       3 -70.8085       4 -70.8007       5 -70.4991
       6 -71.7158       7 -70.8117       8 -70.2774       9 -70.5838      10 -70.6224
      11 -70.2769      12 -70.8122      13 -76.0806      14 -75.8592      15 -76.4013
      16 -76.5332      17 -76.2217      18 -76.0031      19 -75.8141      20 -76.6461
      21 -75.6653      22 -76.5756      23 -75.4246      24 -76.1821      25 -75.1322
      26 -76.2795      27 -75.6072      28 -74.9784      29 -75.3460      30 -75.9571
      31 -76.3760      32 -75.9276      33 -75.9921      34 -76.0090      35 -74.4483
      36 -76.1318      37 -76.2607      38 -76.0380      39 -76.2437      40 -76.7433
      41 -75.9602      42 -75.9706      43 -75.8638      44 -76.5719      45 -75.9464
      46 -76.5136      47 -76.2629      48 -75.4799      49 -76.2460      50 -75.9424
      51 -75.6931      52 -74.5400      53 -76.1801      54 -76.3487      55 -75.9719
      56 -75.9886      57 -75.8404      58 -74.3536      59 -75.9422      60 -79.1376
      61 -79.0037      62 -79.4639      63 -79.1975      64 -78.6939      65 -79.2765
      66 -78.5360      67 -79.6820      68 -79.5770      69 -78.4868      70 -79.4079
      71 -79.3122      72 -79.2540      73 -78.8915      74 -78.8855      75 -78.8817
      76 -79.2489      77 -79.6946      78 -79.6176      79 -79.0009      80 -89.1236
      81 -90.5338      82 -90.4439      83 -90.7612      84 -84.8802      85 -89.0186
      86 -90.4261      87 -90.4414      88 -90.7025
```

The point-charge model gives +0.389 eV for the images. Beyond 4.84 Å the 55 far atoms' potentials differ from the model's by −0.173 V, with a scatter of 0.094 V. So E_corr = 0.389 − (−1)(−0.173) = +0.215 eV.

E_defect − E_perfect = −801.9040 − (−810.6898) = 8.786 eV.

With the second sampling of k the same atoms gave this.

```
   1 F= -.80189834E+03 E0= -.80189834E+03  d E =-.854769E-20
```

There the difference is −801.8983 − (−810.6849) = 8.787 eV. The error bar is √(0.001² + 0.094² + 0.005²), which is rounded to 0.10 eV.

Against the pure elements, with E_F = 0, E_f = 8.786 + (0.215) − (−8.894) + (−5.676) + (−1)(1.509) = 10.71 ± 0.10 eV. It becomes 10.71 − (−1.27) + (−2.95) = 9.02 eV when fixed by the rival phases.

##### Its transition levels

Its lowest states cross where E_F = (7.06 − (5.41))/1 = 1.65 eV, from +1 to 0 and E_F = (10.71 − (7.06))/1 = 3.65 eV, from 0 to −1.

#### The O vacancy, on site O17

##### Charge +2

VASP printed this energy after each step of the relaxation, in eV, and then these last iterations.

```
   1 F= -.80246384E+03 E0= -.80246383E+03  d E =-.115942E-04
   1 F= -.80652946E+03 E0= -.80652946E+03  d E =-.806529E+03
   2 F= -.80724641E+03 E0= -.80724641E+03  d E =-.807246E+03
   3 F= -.80652733E+03 E0= -.80652733E+03  d E =-.806527E+03
   4 F= -.80752325E+03 E0= -.80752325E+03  d E =-.807523E+03
   5 F= -.80719827E+03 E0= -.80719827E+03  d E =-.807198E+03
   6 F= -.80755922E+03 E0= -.80755922E+03  d E =-.807559E+03
   7 F= -.80750501E+03 E0= -.80750501E+03  d E =-.807505E+03
   8 F= -.80761806E+03 E0= -.80761806E+03  d E =-.807618E+03
   9 F= -.80756250E+03 E0= -.80756250E+03  d E =-.807563E+03
  10 F= -.80767920E+03 E0= -.80767920E+03  d E =-.807679E+03
  11 F= -.80763238E+03 E0= -.80763238E+03  d E =-.807632E+03
  12 F= -.80769233E+03 E0= -.80769233E+03  d E =-.807692E+03
  13 F= -.80768539E+03 E0= -.80768539E+03  d E =-.807685E+03
  14 F= -.80769687E+03 E0= -.80769687E+03  d E =-.807697E+03
  15 F= -.80768091E+03 E0= -.80768091E+03  d E =-.807681E+03
  16 F= -.80770377E+03 E0= -.80770377E+03  d E =-.807704E+03
  17 F= -.80768958E+03 E0= -.80768958E+03  d E =-.807690E+03
  18 F= -.80770788E+03 E0= -.80770788E+03  d E =-.807708E+03
  19 F= -.80769902E+03 E0= -.80769902E+03  d E =-.807699E+03
  20 F= -.80771048E+03 E0= -.80771048E+03  d E =-.807710E+03
  21 F= -.80770232E+03 E0= -.80770232E+03  d E =-.807702E+03
  22 F= -.80771298E+03 E0= -.80771298E+03  d E =-.807713E+03
  23 F= -.80771051E+03 E0= -.80771051E+03  d E =-.807711E+03
  24 F= -.80771456E+03 E0= -.80771456E+03  d E =-.807715E+03
  25 F= -.80770931E+03 E0= -.80770931E+03  d E =-.807709E+03
  26 F= -.80771598E+03 E0= -.80771598E+03  d E =-.807716E+03
  27 F= -.80771352E+03 E0= -.80771352E+03  d E =-.807714E+03
   1 F= -.80771348E+03 E0= -.80771348E+03  d E =-.530726E-29

       N       E                     dE             d eps       ncg     rms          rms(c)
DAV:   1    -0.807713543603E+03   -0.80771E+03   -0.12377E-03   440   0.133E-01    0.522E-02
DAV:   2    -0.807713481744E+03    0.61858E-04   -0.29664E-04   256   0.641E-02    0.312E-02
DAV:   3    -0.807713487957E+03   -0.62127E-05   -0.54500E-04   336   0.647E-02    0.233E-02
DAV:   4    -0.807713476606E+03    0.11351E-04   -0.73845E-05   232   0.329E-02
   1 F= -.80771348E+03 E0= -.80771348E+03  d E =-.530726E-29

  free  energy   TOTEN  =      -807.71347661 eV
  energy  without entropy=     -807.71347661  energy(sigma->0) =     -807.71347661
```

At this charge every ion could keep its nominal one. It started from the perfect crystal's positions, slightly shaken. In 29 steps F fell by 5.25 eV, E0 ended at −807.7135 eV, and the largest force ended at 0.161 eV/Å. Its electrons are even in number, and this run had no unpaired spins. The relaxation and the second sampling of k took 20 min of wall time on 16 CPU cores.

Its atoms are N 1 to 12, O 13 to 59, Al 60 to 79 and P 80 to 87. These are the relaxed atoms nearest to the defect, and any others that moved far.

| Atom | From the defect (Å) | Offset x, y, z (Å) | Moved (Å) |
|---|---|---|---|
| Al66 | 2.07 | −0.04 −1.42 −1.51 | 0.26 |
| O47 | 2.09 | −1.46 −0.29 −1.46 | 0.38 |
| Al73 | 2.17 | −1.99 0.82 −0.20 | 0.16 |
| O28 | 2.29 | −0.15 −2.29 0.02 | 0.16 |
| Al75 | 2.31 | −0.83 −1.54 1.51 | 0.33 |
| Al61 | 2.31 | 0.82 2.10 0.51 | 0.47 |
| O21 | 2.34 | −1.93 −0.15 1.31 | 0.16 |
| O32 | 2.41 | −0.95 2.19 0.32 | 0.09 |
| O43 | 2.46 | 1.58 1.63 −0.94 | 0.20 |
| O24 | 2.52 | 0.98 1.21 1.98 | 0.20 |
| O42 | 2.75 | 0.61 −1.21 2.39 | 0.09 |
| O57 | 2.95 | 1.58 −1.28 −2.14 | 0.13 |
| P81 | 3.19 | 1.33 0.04 2.90 | 0.08 |
| N12 | 3.25 | 0.31 0.85 −3.12 | 0.24 |

VASP's levels round the last filled one were these, in eV.

```
 k-point     1 :       0.2300   -0.2300   -0.4580
  band No.  band energies     occupation
    215       0.9645      2.00000
    216       1.0674      2.00000
    217       1.0830      2.00000
    218       1.1174      2.00000
    219       1.9088      2.00000
    220       2.0569      2.00000
    221       5.5655      0.00000
    222       5.7810      0.00000
    223       5.8396      0.00000
    224       6.1228      0.00000
    225       6.2619      0.00000
    226       6.3294      0.00000
```

The mean potential at the atoms differs from the perfect cell's so that +0.104 eV is added to each, and the perfect cell's highest filled level, 2.096 eV, is taken away. The shares are from VASP's projections on the atoms.

| Band | Level (eV) | Filling | Atoms spanned | Largest shares |
|---|---|---|---|---|
| 220 | 0.07 | 1.00 | 3.8 | P80 43%, O30 22%, O20 12% |
| 221 | 3.57 | 0.00 | 2.4 | N12 48%, N7 43% |

VASP's potentials at the atoms were these, in eV.

```
       1 -71.4070       2 -70.1220       3 -70.6597       4 -70.6385       5 -70.1397
       6 -71.2813       7 -71.6919       8 -70.4386       9 -70.6658      10 -70.6595
      11 -70.4707      12 -71.5214      13 -76.2684      14 -76.1260      15 -76.5824
      16 -77.7764      17 -76.2589      18 -76.0393      19 -75.9657      20 -76.6181
      21 -76.8192      22 -76.8967      23 -75.2441      24 -76.7117      25 -76.1175
      26 -76.4641      27 -76.0450      28 -76.8931      29 -75.2397      30 -75.8357
      31 -76.3557      32 -76.7863      33 -75.9061      34 -75.8252      35 -74.3105
      36 -76.3387      37 -76.3056      38 -75.6982      39 -76.4732      40 -76.8811
      41 -76.3462      42 -76.5044      43 -76.1346      44 -76.7980      45 -75.5035
      46 -76.4882      47 -76.7944      48 -76.2127      49 -75.2805      50 -76.0428
      51 -75.7877      52 -75.5813      53 -76.4447      54 -76.3636      55 -75.7122
      56 -76.1753      57 -76.5363      58 -74.2960      59 -76.6338      60 -79.6730
      61 -79.8811      62 -79.2461      63 -78.9434      64 -79.0434      65 -79.0415
      66 -80.0507      67 -79.7503      68 -80.0098      69 -79.7749      70 -78.9255
      71 -79.1575      72 -79.4897      73 -79.9802      74 -78.8483      75 -79.7986
      76 -78.8599      77 -80.1817      78 -79.3236      79 -78.9242      80 -89.1005
      81 -90.7474      82 -90.3245      83 -91.1229      84 -89.2905      85 -90.5405
      86 -90.6986      87 -90.9089
```

The point-charge model gives +1.554 eV for the images. Beyond 4.84 Å the 49 far atoms' potentials differ from the model's by +0.194 V, with a scatter of 0.117 V. So E_corr = 1.554 − (+2)(0.194) = +1.167 eV.

E_defect − E_perfect = −807.7135 − (−810.6898) = 2.976 eV.

With the second sampling of k the same atoms gave this.

```
   1 F= -.80771027E+03 E0= -.80771027E+03  d E =-.645994E-11
```

There the difference is −807.7103 − (−810.6849) = 2.975 eV. The error bar is √(0.002² + 0.235² + 0.009²), which is rounded to 0.24 eV.

Against the pure elements, with E_F = 0, E_f = 2.976 + (1.167) + (−5.676) + (+2)(1.509) = 1.49 ± 0.24 eV. It becomes 1.49 + (−2.95) = −1.47 eV when fixed by the rival phases.

##### Charge +1, from the atoms of charge 0

VASP printed this energy after each step of the relaxation, in eV, and then these last iterations.

```
   1 F= -.80062855E+03 E0= -.80062855E+03  d E =-.203141E-15  mag=     1.0000
   1 F= -.80185874E+03 E0= -.80185874E+03  d E =-.801859E+03  mag=     1.0000
   2 F= -.80179386E+03 E0= -.80179386E+03  d E =-.801794E+03  mag=     1.0000
   3 F= -.80206148E+03 E0= -.80206148E+03  d E =-.802061E+03  mag=     1.0000
   4 F= -.80232185E+03 E0= -.80232185E+03  d E =-.802322E+03  mag=     1.0000
   5 F= -.80216823E+03 E0= -.80216823E+03  d E =-.802168E+03  mag=     1.0000
   6 F= -.80219158E+03 E0= -.80219158E+03  d E =-.802192E+03  mag=     1.0000
   7 F= -.80238008E+03 E0= -.80238008E+03  d E =-.802380E+03  mag=     1.0000
   8 F= -.80245504E+03 E0= -.80245504E+03  d E =-.802455E+03  mag=     1.0000
   9 F= -.80239682E+03 E0= -.80239682E+03  d E =-.802397E+03  mag=     1.0000
  10 F= -.80247907E+03 E0= -.80247907E+03  d E =-.802479E+03  mag=     1.0000
  11 F= -.80245068E+03 E0= -.80245068E+03  d E =-.802451E+03  mag=     1.0000
  12 F= -.80248406E+03 E0= -.80248406E+03  d E =-.802484E+03  mag=     1.0000
  13 F= -.80248229E+03 E0= -.80248229E+03  d E =-.802482E+03  mag=     1.0000
  14 F= -.80249135E+03 E0= -.80249135E+03  d E =-.802491E+03  mag=     1.0000
  15 F= -.80248525E+03 E0= -.80248525E+03  d E =-.802485E+03  mag=     1.0000
  16 F= -.80249409E+03 E0= -.80249409E+03  d E =-.802494E+03  mag=     1.0000
  17 F= -.80248891E+03 E0= -.80248891E+03  d E =-.802489E+03  mag=     1.0000
  18 F= -.80249715E+03 E0= -.80249715E+03  d E =-.802497E+03  mag=     1.0000
  19 F= -.80248897E+03 E0= -.80248897E+03  d E =-.802489E+03  mag=     1.0000
  20 F= -.80249879E+03 E0= -.80249879E+03  d E =-.802499E+03  mag=     1.0000
  21 F= -.80248769E+03 E0= -.80248769E+03  d E =-.802488E+03  mag=     1.0000
  22 F= -.80250047E+03 E0= -.80250047E+03  d E =-.802500E+03  mag=     1.0000
  23 F= -.80248375E+03 E0= -.80248375E+03  d E =-.802484E+03  mag=     1.0000
  24 F= -.80250156E+03 E0= -.80250156E+03  d E =-.802502E+03  mag=     1.0000
  25 F= -.80249593E+03 E0= -.80249593E+03  d E =-.802496E+03  mag=     1.0000
   1 F= -.80249582E+03 E0= -.80249582E+03  d E =-.432353E-29  mag=     1.0000

       N       E                     dE             d eps       ncg     rms          rms(c)
DAV:   1    -0.802496021770E+03   -0.80250E+03   -0.32407E-03   960   0.199E-01    0.906E-02
DAV:   2    -0.802495839062E+03    0.18271E-03   -0.95957E-04   872   0.109E-01    0.370E-02
DAV:   3    -0.802495838295E+03    0.76705E-06   -0.70327E-04   824   0.717E-02    0.263E-02
DAV:   4    -0.802495821023E+03    0.17272E-04   -0.78635E-05   472   0.349E-02
   1 F= -.80249582E+03 E0= -.80249582E+03  d E =-.432353E-29  mag=     1.0000

  free  energy   TOTEN  =      -802.49582102 eV
  energy  without entropy=     -802.49582102  energy(sigma->0) =     -802.49582102
```

It has 1 electron more than the nominal charges would give. It started from an earlier relaxed structure of charge 0, whose atoms had ended in other places. In 27 steps F fell by 1.87 eV, E0 ended at −802.4958 eV, and the largest force ended at 0.165 eV/Å. The cell's moment is 1.00 μB. The relaxation and the second sampling of k took 30 min of wall time on 16 CPU cores.

Its atoms are N 1 to 12, O 13 to 59, Al 60 to 79 and P 80 to 87. These are the relaxed atoms nearest to the defect, and any others that moved far or hold much spin, with the moments that VASP found in their spheres.

| Atom | From the defect (Å) | Offset x, y, z (Å) | Moved (Å) | Moment (μB) |
|---|---|---|---|---|
| Al66 | 1.86 | −0.03 −1.23 −1.40 | 0.06 | 0.06 |
| Al73 | 2.09 | −1.92 0.79 −0.19 | 0.11 | 0.01 |
| Al61 | 2.15 | 0.81 1.95 0.43 | 0.32 | 0.01 |
| Al75 | 2.18 | −0.76 −1.49 1.41 | 0.21 | 0.01 |
| O47 | 2.29 | −1.67 −0.31 −1.53 | 0.15 | 0.06 |
| O28 | 2.38 | −0.16 −2.38 −0.01 | 0.09 | 0.04 |
| O21 | 2.39 | −1.97 −0.16 1.35 | 0.09 | 0.03 |
| O32 | 2.44 | −0.94 2.22 0.34 | 0.03 | 0.03 |
| O24 | 2.59 | 1.06 1.25 2.01 | 0.10 | 0.01 |
| O43 | 2.61 | 1.67 1.71 −1.04 | 0.07 | 0.02 |
| O42 | 2.74 | 0.64 −1.19 2.39 | 0.06 | 0.01 |
| O57 | 2.93 | 1.60 −1.27 −2.11 | 0.11 | 0.01 |
| P81 | 3.21 | 1.37 0.05 2.91 | 0.05 | 0.00 |
| N12 | 3.22 | 0.25 0.78 −3.11 | 0.21 | 0.01 |

VASP's levels round the last filled one were these, in eV.

```
 spin component 1
 k-point     1 :       0.2300   -0.2300   -0.4580
  band No.  band energies     occupation
    216       0.9638      1.00000
    217       1.0083      1.00000
    218       1.0254      1.00000
    219       1.9854      1.00000
    220       2.0036      1.00000
    221       4.2235      1.00000
    222       5.5197      0.00000
    223       5.6081      0.00000
    224       5.8186      0.00000
    225       5.9234      0.00000
    226       6.2819      0.00000
    227       6.2940      0.00000
 spin component 2
 k-point     1 :       0.2300   -0.2300   -0.4580
  band No.  band energies     occupation
    215       0.9251      1.00000
    216       0.9661      1.00000
    217       1.0091      1.00000
    218       1.0262      1.00000
    219       1.9912      1.00000
    220       2.0125      1.00000
    221       5.4932      0.00000
    222       5.6079      0.00000
    223       5.8296      0.00000
    224       5.9224      0.00000
    225       6.0876      0.00000
    226       6.2854      0.00000
```

The mean potential at the atoms differs from the perfect cell's so that +0.091 eV is added to each, and the perfect cell's highest filled level, 2.096 eV, is taken away. The shares are from VASP's projections on the atoms.

| Spin | Band | Level (eV) | Filling | Atoms spanned | Largest shares |
|---|---|---|---|---|---|
| up | 221 | 2.22 | 1.00 | 11.4 | O47 17%, Al66 15%, O28 12% |
| up | 222 | 3.51 | 0.00 | 2.5 | N12 47%, N7 43% |
| down | 220 | 0.01 | 1.00 | 3.9 | P80 43%, O30 21%, O43 12% |
| down | 221 | 3.49 | 0.00 | 2.7 | N12 45%, N7 42% |

VASP's potentials at the atoms were these, in eV.

```
       1 -71.6053       2 -70.3164       3 -70.6992       4 -70.6858       5 -70.3489
       6 -71.4989       7 -71.6728       8 -70.4890       9 -70.7456      10 -70.7380
      11 -70.5236      12 -71.5714      13 -76.2650      14 -76.1135      15 -76.5751
      16 -77.5866      17 -76.2758      18 -76.1704      19 -75.9211      20 -76.6980
      21 -76.4712      22 -76.8280      23 -75.3965      24 -76.5837      25 -75.6107
      26 -76.3427      27 -76.0265      28 -76.3101      29 -75.3388      30 -75.9244
      31 -76.3793      32 -76.5502      33 -75.9920      34 -75.9405      35 -74.3939
      36 -76.3589      37 -76.2695      38 -75.8993      39 -76.4817      40 -76.9512
      41 -76.3098      42 -76.4014      43 -76.0676      44 -76.7362      45 -75.7306
      46 -76.5953      47 -76.0992      48 -76.3076      49 -75.4153      50 -76.1689
      51 -75.9135      52 -75.6959      53 -76.2065      54 -76.4011      55 -75.8820
      56 -76.0628      57 -76.1676      58 -74.3821      59 -76.4811      60 -79.5113
      61 -79.8353      62 -79.4440      63 -79.1114      64 -78.9495      65 -79.2066
      66 -79.5767      67 -79.8746      68 -79.9249      69 -79.2967      70 -79.1535
      71 -79.2882      72 -79.5064      73 -79.5992      74 -78.9145      75 -79.5620
      76 -79.0734      77 -79.9890      78 -79.5346      79 -79.0008      80 -89.1338
      81 -90.7123      82 -90.4200      83 -91.1079      84 -89.1877      85 -90.5980
      86 -90.5439      87 -90.9397
```

The point-charge model gives +0.389 eV for the images. Beyond 4.84 Å the 48 far atoms' potentials differ from the model's by +0.138 V, with a scatter of 0.077 V. So E_corr = 0.389 − (+1)(0.138) = +0.250 eV.

E_defect − E_perfect = −802.4958 − (−810.6898) = 8.194 eV.

With the second sampling of k the same atoms gave this.

```
   1 F= -.80248901E+03 E0= -.80248901E+03  d E =-.903617E-15  mag=     1.0000
```

There the difference is −802.4890 − (−810.6849) = 8.196 eV. The error bar is √(0.002² + 0.077² + 0.012²), which is rounded to 0.08 eV.

Against the pure elements, with E_F = 0, E_f = 8.194 + (0.250) + (−5.676) + (+1)(1.509) = 4.28 ± 0.08 eV. It becomes 4.28 + (−2.95) = 1.32 eV when fixed by the rival phases.

Another start ended at nearly the same energy, in 30 min of wall time on 16 CPU cores.

```
1 F= -.80249559E+03 E0= -.80249559E+03  d E =-.918782E-33  mag=     1.0000
```

##### Charge 0, from the atoms of charge +1

VASP printed this energy after each step of the relaxation, in eV, and then these last iterations.

```
   1 F= -.79656197E+03 E0= -.79655817E+03  d E =-.759168E-02
   1 F= -.79684452E+03 E0= -.79684452E+03  d E =-.796845E+03
   2 F= -.79723828E+03 E0= -.79723828E+03  d E =-.797238E+03
   3 F= -.79672042E+03 E0= -.79672042E+03  d E =-.796720E+03
   4 F= -.79751045E+03 E0= -.79751045E+03  d E =-.797510E+03
   5 F= -.79748783E+03 E0= -.79748783E+03  d E =-.797488E+03
   6 F= -.79760841E+03 E0= -.79760841E+03  d E =-.797608E+03
   7 F= -.79766775E+03 E0= -.79766775E+03  d E =-.797668E+03
   8 F= -.79768160E+03 E0= -.79768160E+03  d E =-.797682E+03
   9 F= -.79774208E+03 E0= -.79774208E+03  d E =-.797742E+03
  10 F= -.79769998E+03 E0= -.79769998E+03  d E =-.797700E+03
  11 F= -.79780471E+03 E0= -.79780471E+03  d E =-.797805E+03
  12 F= -.79786165E+03 E0= -.79786165E+03  d E =-.797862E+03
  13 F= -.79785744E+03 E0= -.79785744E+03  d E =-.797857E+03
  14 F= -.79787566E+03 E0= -.79787566E+03  d E =-.797876E+03
  15 F= -.79786520E+03 E0= -.79786520E+03  d E =-.797865E+03
  16 F= -.79788228E+03 E0= -.79788228E+03  d E =-.797882E+03
  17 F= -.79785094E+03 E0= -.79785094E+03  d E =-.797851E+03
  18 F= -.79788293E+03 E0= -.79788293E+03  d E =-.797883E+03
  19 F= -.79787864E+03 E0= -.79787864E+03  d E =-.797879E+03
  20 F= -.79788535E+03 E0= -.79788535E+03  d E =-.797885E+03
  21 F= -.79788127E+03 E0= -.79788127E+03  d E =-.797881E+03
  22 F= -.79788875E+03 E0= -.79788875E+03  d E =-.797889E+03
  23 F= -.79787944E+03 E0= -.79787944E+03  d E =-.797879E+03
  24 F= -.79789010E+03 E0= -.79789010E+03  d E =-.797890E+03
  25 F= -.79787543E+03 E0= -.79787543E+03  d E =-.797875E+03
  26 F= -.79789087E+03 E0= -.79789087E+03  d E =-.797891E+03
  27 F= -.79786575E+03 E0= -.79786575E+03  d E =-.797866E+03
   1 F= -.79789113E+03 E0= -.79789113E+03  d E =-.526970E-12

       N       E                     dE             d eps       ncg     rms          rms(c)
DAV:   1    -0.797891127582E+03   -0.79789E+03   -0.97917E-05   248   0.260E-02    0.467E-03
DAV:   2    -0.797891129395E+03   -0.18126E-05   -0.15499E-05   248   0.941E-03    0.596E-03
DAV:   3    -0.797891129156E+03    0.23883E-06   -0.43984E-06   248   0.448E-03
   1 F= -.79789113E+03 E0= -.79789113E+03  d E =-.526970E-12

  free  energy   TOTEN  =      -797.89112916 eV
  energy  without entropy=     -797.89112916  energy(sigma->0) =     -797.89112916
```

It has 2 electrons more than the nominal charges would give. It started from an earlier relaxed structure of charge +1, whose atoms had ended in other places. In 29 steps F fell by 1.33 eV, E0 ended at −797.8911 eV, and the largest force ended at 0.073 eV/Å. Its electrons are even in number, and this run had no unpaired spins. The relaxation and the second sampling of k took 56 min of wall time on 16 CPU cores.

Its atoms are N 1 to 12, O 13 to 59, Al 60 to 79 and P 80 to 87. These are the relaxed atoms nearest to the defect, and any others that moved far.

| Atom | From the defect (Å) | Offset x, y, z (Å) | Moved (Å) |
|---|---|---|---|
| Al61 | 1.32 | 0.58 1.16 0.22 | 0.55 |
| Al66 | 1.73 | −0.05 −1.14 −1.30 | 0.11 |
| Al75 | 2.14 | −0.74 −1.46 1.38 | 0.18 |
| Al73 | 2.20 | −2.07 0.73 −0.18 | 0.23 |
| O32 | 2.34 | −1.00 2.10 0.30 | 0.20 |
| O47 | 2.40 | −1.82 −0.34 −1.52 | 0.04 |
| O28 | 2.42 | −0.16 −2.42 −0.01 | 0.05 |
| O21 | 2.48 | −2.06 −0.22 1.37 | 0.06 |
| O24 | 2.50 | 1.00 1.20 1.95 | 0.21 |
| O43 | 2.64 | 1.67 1.80 −0.98 | 0.06 |
| O42 | 2.81 | 0.62 −1.22 2.45 | 0.09 |
| O57 | 2.89 | 1.58 −1.24 −2.08 | 0.12 |
| N12 | 3.18 | 0.19 0.79 −3.07 | 0.19 |
| P81 | 3.20 | 1.33 0.05 2.91 | 0.08 |

VASP's levels round the last filled one were these, in eV.

```
 k-point     1 :       0.2300   -0.2300   -0.4580
  band No.  band energies     occupation
    216       0.9138      2.00000
    217       0.9550      2.00000
    218       0.9893      2.00000
    219       1.8591      2.00000
    220       2.2463      2.00000
    221       3.2106      2.00000
    222       5.4320      0.00000
    223       5.5435      0.00000
    224       5.7438      0.00000
    225       5.8553      0.00000
    226       6.1496      0.00000
    227       6.2685      0.00000
```

The mean potential at the atoms differs from the perfect cell's so that +0.052 eV is added to each, and the perfect cell's highest filled level, 2.096 eV, is taken away. The shares are from VASP's projections on the atoms.

| Band | Level (eV) | Filling | Atoms spanned | Largest shares |
|---|---|---|---|---|
| 220 | 0.20 | 1.00 | 4 | P80 40%, O30 19%, O43 17% |
| 221 | 1.17 | 1.00 | 9.8 | Al61 20%, O47 13%, Al66 12% |
| 222 | 3.39 | 0.00 | 2.5 | N12 46%, N7 43% |

E_defect − E_perfect = −797.8911 − (−810.6898) = 12.799 eV.

With the second sampling of k the same atoms gave this.

```
   1 F= -.79788310E+03 E0= -.79788310E+03  d E =-.733401E-21
```

There the difference is −797.8831 − (−810.6849) = 12.802 eV. The error bar is √(0.003² + 0.006²), which is rounded to 0.01 eV.

Against the pure elements, with E_F = 0, E_f = 12.799 + (−5.676) = 7.12 ± 0.01 eV. It becomes 7.12 + (−2.95) = 4.17 eV when fixed by the rival phases.

Another start ended at nearly the same energy, in 35 min of wall time on 16 CPU cores.

```
1 F= -.79789093E+03 E0= -.79789093E+03  d E =-.494455E-15
```

##### Its transition levels

Its lowest states cross where E_F = (4.28 − (1.49))/1 = 2.79 eV, from +2 to +1 and E_F = (7.12 − (4.28))/1 = 2.85 eV, from +1 to 0.

#### The O interstitial, from void 8

##### Charge 0

VASP printed this energy after each step of the relaxation, in eV, and then these last iterations.

```
   1 F= -.81904279E+03 E0= -.81904279E+03  d E =-.170715E-27  mag=     0.0001
   1 F= -.81963103E+03 E0= -.81963103E+03  d E =-.819631E+03  mag=    -0.0000
   2 F= -.81904150E+03 E0= -.81904150E+03  d E =-.819041E+03  mag=     0.0000
   3 F= -.82000898E+03 E0= -.82000898E+03  d E =-.820009E+03  mag=    -0.0000
   4 F= -.81985702E+03 E0= -.81985702E+03  d E =-.819857E+03  mag=     0.0000
   5 F= -.82011527E+03 E0= -.82011527E+03  d E =-.820115E+03  mag=     0.0000
   6 F= -.82004501E+03 E0= -.82004501E+03  d E =-.820045E+03  mag=    -0.0000
   7 F= -.82014813E+03 E0= -.82014813E+03  d E =-.820148E+03  mag=     0.0000
   8 F= -.82012094E+03 E0= -.82012094E+03  d E =-.820121E+03  mag=    -0.0000
   9 F= -.82015439E+03 E0= -.82015439E+03  d E =-.820154E+03  mag=    -0.0000
  10 F= -.82015168E+03 E0= -.82015168E+03  d E =-.820152E+03  mag=    -0.0000
  11 F= -.82015632E+03 E0= -.82015632E+03  d E =-.820156E+03  mag=    -0.0000
  12 F= -.82015151E+03 E0= -.82015151E+03  d E =-.820152E+03  mag=     0.0000
  13 F= -.82015671E+03 E0= -.82015671E+03  d E =-.820157E+03  mag=     0.0000
  14 F= -.82014875E+03 E0= -.82014875E+03  d E =-.820149E+03  mag=    -0.0000
  15 F= -.82015761E+03 E0= -.82015761E+03  d E =-.820158E+03  mag=     0.0000
  16 F= -.82014506E+03 E0= -.82014506E+03  d E =-.820145E+03  mag=    -0.0000
   1 F= -.82014493E+03 E0= -.82014493E+03  d E =-.225547E-23  mag=    -0.0000

       N       E                     dE             d eps       ncg     rms          rms(c)
DAV:   1    -0.820145117632E+03   -0.82015E+03   -0.32461E-03   944   0.206E-01    0.872E-02
DAV:   2    -0.820144928240E+03    0.18939E-03   -0.95143E-04   880   0.106E-01    0.406E-02
DAV:   3    -0.820144935652E+03   -0.74119E-05   -0.74135E-04   864   0.752E-02    0.264E-02
DAV:   4    -0.820144928046E+03    0.76059E-05   -0.82847E-05   480   0.356E-02
   1 F= -.82014493E+03 E0= -.82014493E+03  d E =-.225547E-23  mag=    -0.0000

  free  energy   TOTEN  =      -820.14492805 eV
  energy  without entropy=     -820.14492805  energy(sigma->0) =     -820.14492805
```

It has 2 holes more than the nominal charges would give. It started from PET-MAD's structure, with the bonds round one or two ions bent to hold the extra charge, slightly shaken. In 18 steps F fell by 1.10 eV, E0 ended at −820.1449 eV, and the largest force ended at 0.336 eV/Å. The cell's moment is 0.00 μB. The relaxation and the second sampling of k took 80 min of wall time on 16 CPU cores.

Its atoms are N 1 to 12, O 13 to 61, Al 62 to 81 and P 82 to 89. These are the relaxed atoms nearest to the defect, and any others that moved far or hold much spin, with the moments that VASP found in their spheres.

| Atom | From the defect (Å) | Offset x, y, z (Å) | Moved (Å) | Moment (μB) |
|---|---|---|---|---|
| O61 (the defect's) | 0.00 | 0.00 0.00 0.00 |  | 0.00 |
| P86 | 1.46 | −0.29 0.48 1.35 | 0.12 | 0.00 |
| O19 | 2.55 | −1.68 0.19 1.92 | 0.02 | 0.00 |
| O44 | 2.57 | −0.30 2.15 1.37 | 0.05 | 0.00 |
| O54 | 2.58 | 0.67 0.12 2.49 | 0.01 | 0.00 |
| N1 | 3.12 | −2.98 0.01 −0.92 | 0.03 | 0.00 |
| O35 | 3.16 | −1.60 2.31 −1.45 | 0.07 | 0.00 |
| O50 | 3.17 | −1.06 −2.53 −1.60 | 0.05 | 0.00 |
| O41 | 3.19 | 2.08 −1.91 −1.47 | 0.04 | 0.00 |
| Al66 | 3.19 | −0.67 3.11 −0.30 | 0.03 | 0.00 |
| O47 | 3.26 | 2.23 −1.94 1.38 | 0.02 | 0.00 |
| N6 | 3.29 | −3.22 −0.65 −0.06 | 0.02 | 0.00 |
| Al71 | 3.37 | 1.79 −2.86 −0.03 | 0.02 | 0.00 |
| N8 | 3.40 | 2.76 1.86 0.67 | 0.06 | 0.00 |

VASP's levels round the last filled one were these, in eV. The second spin's were the same.

```
 spin component 1
 k-point     1 :       0.2300   -0.2300   -0.4580
  band No.  band energies     occupation
    222       0.9411      1.00000
    223       0.9804      1.00000
    224       1.0132      1.00000
    225       1.1084      1.00000
    226       1.2976      1.00000
    227       2.1397      1.00000
    228       5.5191      0.00000
    229       5.5902      0.00000
    230       5.8653      0.00000
    231       5.9497      0.00000
    232       6.2853      0.00000
    233       6.3291      0.00000
```

The mean potential at the atoms differs from the perfect cell's so that −0.002 eV is added to each, and the perfect cell's highest filled level, 2.096 eV, is taken away. The shares are from VASP's projections on the atoms.

| Band | Level (eV) | Filling | Atoms spanned | Largest shares |
|---|---|---|---|---|
| 227 | 0.04 | 1.00 | 4 | P82 41%, O30 20%, O43 15% |
| 228 | 3.42 | 0.00 | 2.4 | N12 47%, N7 44% |

E_defect − E_perfect = −820.1449 − (−810.6898) = −9.455 eV.

With the second sampling of k the same atoms gave this.

```
   1 F= -.82014318E+03 E0= -.82014318E+03  d E =-.184039E-22  mag=     0.0000
```

There the difference is −820.1432 − (−810.6849) = −9.458 eV. The error bar is √(0.003² + 0.019²), which is rounded to 0.02 eV.

Against the pure elements, with E_F = 0, E_f = −9.455 − (−5.676) = −3.78 ± 0.02 eV. It becomes −3.78 − (−2.95) = −0.83 eV when fixed by the rival phases.

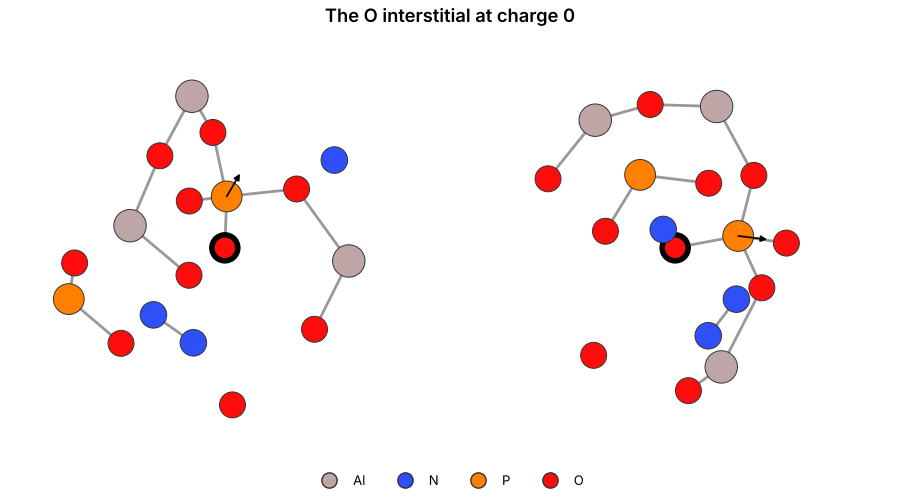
The relaxed atoms within 3.7 Å of the O interstitial at charge 0, in two views. The defect's own atom has a thick black ring. An arrow starts at an atom's new place and shows the move that brought it there, 6 times enlarged, where that is over 0.1 Å.

##### Charge −1

VASP printed this energy after each step of the relaxation, in eV, and then these last iterations.

```
   1 F= -.81331734E+03 E0= -.81331179E+03  d E =-.111049E-01  mag=    -0.0554
   1 F= -.81389537E+03 E0= -.81388973E+03  d E =-.813895E+03  mag=    -0.0402
   2 F= -.81389003E+03 E0= -.81388439E+03  d E =-.813890E+03  mag=    -0.0337
   3 F= -.81330442E+03 E0= -.81329884E+03  d E =-.813304E+03  mag=    -0.1150
   4 F= -.80879710E+03 E0= -.80879166E+03  d E =-.808797E+03  mag=    -0.2168
   5 F= -.81368750E+03 E0= -.81368203E+03  d E =-.813688E+03  mag=    -0.1923
   6 F= -.81356578E+03 E0= -.81356043E+03  d E =-.813566E+03  mag=    -0.2537
   7 F= -.81404745E+03 E0= -.81404200E+03  d E =-.814047E+03  mag=    -0.2106
   8 F= -.81400953E+03 E0= -.81400435E+03  d E =-.814010E+03  mag=    -0.3212
   9 F= -.81438633E+03 E0= -.81438105E+03  d E =-.814386E+03  mag=    -0.2852
  10 F= -.81421059E+03 E0= -.81420618E+03  d E =-.814211E+03  mag=    -0.5164
  11 F= -.81450088E+03 E0= -.81449613E+03  d E =-.814501E+03  mag=    -0.4426
  12 F= -.81453298E+03 E0= -.81452902E+03  d E =-.814533E+03  mag=    -0.6014
  13 F= -.81453297E+03 E0= -.81453098E+03  d E =-.814533E+03  mag=    -0.8517
  14 F= -.81425918E+03 E0= -.81425918E+03  d E =-.814259E+03  mag=    -1.0000
  15 F= -.81480958E+03 E0= -.81480896E+03  d E =-.814810E+03  mag=    -0.9916
  16 F= -.81467567E+03 E0= -.81467567E+03  d E =-.814676E+03  mag=    -1.0000
  17 F= -.81493672E+03 E0= -.81493672E+03  d E =-.814937E+03  mag=    -1.0000
  18 F= -.81503227E+03 E0= -.81503227E+03  d E =-.815032E+03  mag=    -1.0000
  19 F= -.81502214E+03 E0= -.81502214E+03  d E =-.815022E+03  mag=    -1.0000
  20 F= -.81506856E+03 E0= -.81506856E+03  d E =-.815069E+03  mag=    -1.0000
  21 F= -.81504107E+03 E0= -.81504107E+03  d E =-.815041E+03  mag=    -1.0000
  22 F= -.81512038E+03 E0= -.81512038E+03  d E =-.815120E+03  mag=    -1.0000
  23 F= -.81514491E+03 E0= -.81514491E+03  d E =-.815145E+03  mag=    -1.0000
  24 F= -.81514146E+03 E0= -.81514146E+03  d E =-.815141E+03  mag=    -1.0000
  25 F= -.81516067E+03 E0= -.81516067E+03  d E =-.815161E+03  mag=    -1.0000
  26 F= -.81515551E+03 E0= -.81515551E+03  d E =-.815156E+03  mag=    -1.0000
  27 F= -.81517270E+03 E0= -.81517270E+03  d E =-.815173E+03  mag=    -1.0000
  28 F= -.81515950E+03 E0= -.81515950E+03  d E =-.815159E+03  mag=    -1.0000
  29 F= -.81518466E+03 E0= -.81518466E+03  d E =-.815185E+03  mag=    -1.0000
  30 F= -.81516645E+03 E0= -.81516645E+03  d E =-.815166E+03  mag=    -1.0000
  31 F= -.81519114E+03 E0= -.81519114E+03  d E =-.815191E+03  mag=    -1.0000
  32 F= -.81517320E+03 E0= -.81517320E+03  d E =-.815173E+03  mag=    -1.0000
  33 F= -.81519712E+03 E0= -.81519712E+03  d E =-.815197E+03  mag=    -1.0000
  34 F= -.81517835E+03 E0= -.81517835E+03  d E =-.815178E+03  mag=    -1.0000
  35 F= -.81520033E+03 E0= -.81520033E+03  d E =-.815200E+03  mag=    -1.0000
  36 F= -.81518470E+03 E0= -.81518470E+03  d E =-.815185E+03  mag=    -1.0000
  37 F= -.81520255E+03 E0= -.81520255E+03  d E =-.815203E+03  mag=    -1.0000
  38 F= -.81518905E+03 E0= -.81518905E+03  d E =-.815189E+03  mag=    -1.0000
  39 F= -.81520417E+03 E0= -.81520417E+03  d E =-.815204E+03  mag=    -1.0000
  40 F= -.81518553E+03 E0= -.81518553E+03  d E =-.815186E+03  mag=    -1.0000
  41 F= -.81520497E+03 E0= -.81520497E+03  d E =-.815205E+03  mag=    -1.0000
  42 F= -.81518558E+03 E0= -.81518558E+03  d E =-.815186E+03  mag=    -1.0000
   1 F= -.81518572E+03 E0= -.81518572E+03  d E =-.177046E-19  mag=    -1.0000
   1 F= -.81520533E+03 E0= -.81520533E+03  d E =-.406609E-21  mag=    -1.0000

       N       E                     dE             d eps       ncg     rms          rms(c)
DAV:   1    -0.815205328285E+03   -0.81521E+03   -0.83228E-05   528   0.224E-02    0.553E-03
DAV:   2    -0.815205326742E+03    0.15438E-05   -0.14566E-05   528   0.913E-03    0.722E-03
DAV:   3    -0.815205327599E+03   -0.85727E-06   -0.40842E-06   528   0.433E-03
   1 F= -.81520533E+03 E0= -.81520533E+03  d E =-.406609E-21  mag=    -1.0000

  free  energy   TOTEN  =      -815.20532760 eV
  energy  without entropy=     -815.20532760  energy(sigma->0) =     -815.20532760
```

It has 1 hole more than the nominal charges would give. It started from PET-MAD's structure, with the bonds round one or two ions bent to hold the extra charge, slightly shaken. In 45 steps F fell by 1.89 eV, E0 ended at −815.2053 eV, and the largest force ended at 0.104 eV/Å. The cell's moment is −1.00 μB. The relaxation and the second sampling of k took 132 min of wall time on 16 CPU cores.

Its atoms are N 1 to 12, O 13 to 61, Al 62 to 81 and P 82 to 89. These are the relaxed atoms nearest to the defect, and any others that moved far or hold much spin, with the moments that VASP found in their spheres.

| Atom | From the defect (Å) | Offset x, y, z (Å) | Moved (Å) | Moment (μB) |
|---|---|---|---|---|
| O61 (the defect's) | 0.00 | 0.00 0.00 0.00 |  | 0.00 |
| P86 | 1.46 | −0.27 0.53 1.34 | 0.11 | 0.00 |
| O19 | 2.54 | −1.67 0.25 1.90 | 0.09 | 0.00 |
| O54 | 2.58 | 0.70 0.18 2.47 | 0.09 | 0.00 |
| O44 | 2.58 | −0.28 2.21 1.31 | 0.13 | 0.00 |
| N1 | 3.06 | −2.93 0.07 −0.90 | 0.05 | 0.00 |
| O50 | 3.11 | −1.03 −2.50 −1.55 | 0.08 | 0.00 |
| O41 | 3.14 | 2.07 −1.84 −1.47 | 0.08 | 0.00 |
| O35 | 3.19 | −1.56 2.38 −1.44 | 0.12 | 0.00 |
| N6 | 3.20 | −3.13 −0.64 −0.09 | 0.11 | 0.00 |
| O47 | 3.25 | 2.16 −1.93 1.48 | 0.14 | 0.00 |
| Al66 | 3.28 | −0.62 3.21 −0.31 | 0.12 | 0.00 |
| Al71 | 3.31 | 1.82 −2.77 0.00 | 0.07 | 0.00 |
| O38 | 3.37 | −1.47 −0.04 −3.03 | 0.01 | 0.00 |
| N12 | 4.23 | 4.14 −0.80 0.32 | 0.39 | −0.32 |
| N7 | 4.51 | 4.44 −0.38 −0.73 | 0.44 | −0.24 |
| O27 | 4.96 | 1.03 2.77 3.98 | 0.49 | 0.00 |
| Al74 | 5.33 | 4.88 1.03 −1.89 | 0.74 | −0.01 |

VASP's levels round the last filled one were these, in eV.

```
 spin component 1
 k-point     1 :       0.2300   -0.2300   -0.4580
  band No.  band energies     occupation
    222       0.8847      1.00000
    223       0.9342      1.00000
    224       1.0967      1.00000
    225       1.1189      1.00000
    226       1.3075      1.00000
    227       2.0387      1.00000
    228       5.3820      0.00000
    229       5.7333      0.00000
    230       6.0380      0.00000
    231       6.1289      0.00000
    232       6.2072      0.00000
    233       6.3798      0.00000
 spin component 2
 k-point     1 :       0.2300   -0.2300   -0.4580
  band No.  band energies     occupation
    223       0.9276      1.00000
    224       1.0958      1.00000
    225       1.1177      1.00000
    226       1.3071      1.00000
    227       2.0364      1.00000
    228       4.3556      1.00000
    229       5.3819      0.00000
    230       5.7314      0.00000
    231       5.7501      0.00000
    232       6.1312      0.00000
    233       6.3756      0.00000
    234       6.5102      0.00000
```

The mean potential at the atoms differs from the perfect cell's so that −0.042 eV is added to each, and the perfect cell's highest filled level, 2.096 eV, is taken away. The shares are from VASP's projections on the atoms.

| Spin | Band | Level (eV) | Filling | Atoms spanned | Largest shares |
|---|---|---|---|---|---|
| up | 227 | −0.10 | 1.00 | 4.1 | P82 40%, O30 20%, O43 15% |
| up | 228 | 3.24 | 0.00 | 2.4 | N6 47%, N1 44% |
| down | 228 | 2.22 | 1.00 | 2.8 | N12 45%, N7 39%, Al74 3% |
| down | 229 | 3.24 | 0.00 | 2.4 | N6 47%, N1 44% |

But the nominal charges don't describe this state. The highest filled orbital is led by N12, where an electron's potential energy has changed by +2.1 eV, so that ion has been reduced.

VASP's potentials at the atoms were these, in eV.

```
       1 -71.8422       2 -70.7043       3 -70.4140       4 -70.4097       5 -70.7505
       6 -71.7160       7 -69.5208       8 -70.4266       9 -70.8745      10 -70.8767
      11 -70.4545      12 -69.4384      13 -76.2965      14 -76.0770      15 -76.4638
      16 -76.9312      17 -76.3643      18 -76.2278      19 -76.1673      20 -76.7465
      21 -75.6941      22 -76.4790      23 -75.5926      24 -76.3216      25 -75.2602
      26 -76.2307      27 -74.3922      28 -75.3263      29 -75.4944      30 -75.9865
      31 -76.4274      32 -75.5734      33 -76.1665      34 -76.1568      35 -74.4534
      36 -76.2071      37 -76.2908      38 -76.0402      39 -76.4504      40 -76.8793
      41 -76.1398      42 -76.1323      43 -75.9182      44 -77.0978      45 -75.9433
      46 -76.5364      47 -75.0786      48 -76.3754      49 -75.6132      50 -76.2974
      51 -76.0651      52 -75.9042      53 -75.2552      54 -76.0902      55 -76.3124
      56 -76.0326      57 -76.0652      58 -75.8604      59 -74.5628      60 -76.1092
      61 -74.5223      62 -79.3424      63 -79.2527      64 -79.5329      65 -79.2711
      66 -79.0675      67 -79.3752      68 -78.9778      69 -79.8716      70 -78.9399
      71 -78.9090      72 -79.3521      73 -79.5149      74 -79.2046      75 -79.1077
      76 -79.0189      77 -79.1860      78 -79.3556      79 -79.1530      80 -79.8181
      81 -79.1677      82 -89.1723      83 -90.6382      84 -90.5914      85 -90.8803
      86 -90.1320      87 -90.5884      88 -90.4789      89 -90.8811
```

O27, 5.0 Å away, lies 1.5 V from the far atoms' median. So the alignment leaves out O27 and Al70.

The point-charge model gives +0.389 eV for the images. Beyond 4.84 Å the 48 remaining far atoms' potentials differ from the model's by −0.130 V, with a scatter of 0.146 V. So E_corr = 0.389 − (−1)(−0.130) = +0.258 eV.

E_defect − E_perfect = −815.2053 − (−810.6898) = −4.515 eV.

With the second sampling of k the same atoms gave this.

```
   1 F= -.81520068E+03 E0= -.81520068E+03  d E =-.316470E-14  mag=    -1.0000
```

There the difference is −815.2007 − (−810.6849) = −4.516 eV. The error bar is √(0.000² + 0.146² + 0.005²), which is rounded to 0.15 eV.

Against the pure elements, with E_F = 0, E_f = −4.515 + (0.258) − (−5.676) + (−1)(1.509) = −0.09 ± 0.15 eV. It becomes −0.09 − (−2.95) = 2.86 eV when fixed by the rival phases.

##### Charge −2

VASP printed this energy after each step of the relaxation, in eV, and then these last iterations.

```
   1 F= -.80721035E+03 E0= -.80719996E+03  d E =-.207814E-01
   1 F= -.80691874E+03 E0= -.80690759E+03  d E =-.806919E+03
   2 F= -.80795629E+03 E0= -.80794503E+03  d E =-.807956E+03
   3 F= -.80767930E+03 E0= -.80766869E+03  d E =-.807679E+03
   4 F= -.80831066E+03 E0= -.80829947E+03  d E =-.808311E+03
   5 F= -.80844817E+03 E0= -.80843804E+03  d E =-.808448E+03
   6 F= -.80812955E+03 E0= -.80811933E+03  d E =-.808130E+03
   7 F= -.80878003E+03 E0= -.80876976E+03  d E =-.808780E+03
   8 F= -.80837391E+03 E0= -.80836358E+03  d E =-.808374E+03
   9 F= -.80893347E+03 E0= -.80892318E+03  d E =-.808933E+03
  10 F= -.80901310E+03 E0= -.80900256E+03  d E =-.809013E+03
  11 F= -.80811227E+03 E0= -.80810168E+03  d E =-.808112E+03
  12 F= -.80639577E+03 E0= -.80638524E+03  d E =-.806396E+03
  13 F= -.80892329E+03 E0= -.80891251E+03  d E =-.808923E+03
  14 F= -.80820386E+03 E0= -.80819301E+03  d E =-.808204E+03
  15 F= -.80910599E+03 E0= -.80909514E+03  d E =-.809106E+03
  16 F= -.80892041E+03 E0= -.80890955E+03  d E =-.808920E+03
  17 F= -.80482122E+03 E0= -.80481034E+03  d E =-.804821E+03
  18 F= -.80876516E+03 E0= -.80875431E+03  d E =-.808765E+03
  19 F= -.80897161E+03 E0= -.80896069E+03  d E =-.808972E+03
  20 F= -.80866696E+03 E0= -.80865615E+03  d E =-.808667E+03
  21 F= -.80907166E+03 E0= -.80906082E+03  d E =-.809072E+03
  22 F= -.80911600E+03 E0= -.80910517E+03  d E =-.809116E+03
  23 F= -.80915366E+03 E0= -.80914287E+03  d E =-.809154E+03
  24 F= -.80910988E+03 E0= -.80909902E+03  d E =-.809110E+03
  25 F= -.80918465E+03 E0= -.80917381E+03  d E =-.809185E+03
  26 F= -.80909632E+03 E0= -.80908547E+03  d E =-.809096E+03
  27 F= -.80922616E+03 E0= -.80921530E+03  d E =-.809226E+03
  28 F= -.80915892E+03 E0= -.80914800E+03  d E =-.809159E+03
  29 F= -.80855312E+03 E0= -.80854211E+03  d E =-.808553E+03
  30 F= -.80910413E+03 E0= -.80909328E+03  d E =-.809104E+03
  31 F= -.80916021E+03 E0= -.80914932E+03  d E =-.809160E+03
  32 F= -.80916441E+03 E0= -.80915353E+03  d E =-.809164E+03
  33 F= -.80919686E+03 E0= -.80918600E+03  d E =-.809197E+03
  34 F= -.80839173E+03 E0= -.80838084E+03  d E =-.808392E+03
   1 F= -.80920040E+03 E0= -.80918949E+03  d E =-.218172E-01
   1 F= -.80922985E+03 E0= -.80922288E+03  d E =-.139377E-01

       N       E                     dE             d eps       ncg     rms          rms(c)
DAV:   1    -0.809236004077E+03   -0.80924E+03   -0.30715E-02   336   0.146E-01    0.321E+00
DAV:   2    -0.809221538407E+03    0.14466E-01   -0.12013E-02   368   0.244E-01    0.119E+00
DAV:   3    -0.809233766067E+03   -0.12228E-01   -0.12219E-01   344   0.153E-01    0.326E+00
DAV:   4    -0.809223500581E+03    0.10265E-01   -0.15908E-02   432   0.332E-01    0.226E+00
DAV:   5    -0.809229476554E+03   -0.59760E-02   -0.16129E-01   304   0.106E-01    0.286E+00
DAV:   6    -0.809229852947E+03   -0.37639E-03   -0.19812E-02   456   0.374E-01
   1 F= -.80922985E+03 E0= -.80922288E+03  d E =-.139377E-01

  free  energy   TOTEN  =      -809.22985295 eV
  energy  without entropy=     -809.21591521  energy(sigma->0) =     -809.22288408
```

At this charge every ion could keep its nominal one. It started from PET-MAD's structure, slightly shaken. In 37 steps F fell by 2.02 eV, E0 ended at −809.2229 eV, and the largest force ended at 0.229 eV/Å. Its electrons are even in number, and this run had no unpaired spins. The relaxation took 296 min of wall time on 16 CPU cores.

Its atoms are N 1 to 12, O 13 to 61, Al 62 to 81 and P 82 to 89. These are the relaxed atoms nearest to the defect, and any others that moved far.

| Atom | From the defect (Å) | Offset x, y, z (Å) | Moved (Å) |
|---|---|---|---|
| O61 (the defect's) | 0.00 | 0.00 0.00 0.00 |  |
| P86 | 1.46 | −0.20 0.49 1.36 | 0.17 |
| O19 | 2.54 | −1.57 0.22 1.98 | 0.08 |
| O44 | 2.56 | −0.20 2.16 1.35 | 0.10 |
| O54 | 2.58 | 0.82 0.11 2.44 | 0.09 |
| N1 | 2.99 | −2.87 −0.40 −0.75 | 0.40 |
| O35 | 3.00 | −1.49 2.24 −1.34 | 0.11 |
| O50 | 3.08 | −0.98 −2.51 −1.48 | 0.11 |
| Al66 | 3.17 | −0.53 3.11 −0.26 | 0.07 |
| O41 | 3.27 | 2.16 −1.96 −1.49 | 0.10 |
| Al64 | 3.28 | −2.46 1.00 −1.93 | 0.71 |
| N6 | 3.29 | −3.15 −0.94 0.25 | 0.38 |
| O47 | 3.35 | 2.22 −2.03 1.47 | 0.18 |
| O38 | 3.41 | −1.51 −0.04 −3.06 | 0.17 |
| N12 | 4.32 | 4.21 −0.91 0.29 | 0.40 |
| N7 | 4.60 | 4.52 −0.42 −0.73 | 0.42 |
| O27 | 4.94 | 1.17 2.71 3.97 | 0.50 |
| N9 | 5.23 | 0.51 −4.18 3.09 | 0.37 |
| Al74 | 5.39 | 4.94 0.99 −1.91 | 0.73 |
| O51 | 5.49 | −1.66 2.07 −4.80 | 0.52 |
| N3 | 6.25 | 3.31 4.30 3.10 | 0.39 |

VASP's levels round the last filled one were these, in eV.

```
 k-point     1 :       0.2300   -0.2300   -0.4580
  band No.  band energies     occupation
    223       0.9517      2.00000
    224       0.9757      2.00000
    225       1.0531      2.00000
    226       1.2172      2.00000
    227       2.1206      2.00000
    228       5.0074      1.67378
    229       5.0352      0.32622
    230       5.6360      0.00000
    231       5.6483      0.00000
    232       6.3479      0.00000
    233       6.3666      0.00000
    234       6.5595      0.00000
```

The mean potential at the atoms differs from the perfect cell's so that −0.074 eV is added to each, and the perfect cell's highest filled level, 2.096 eV, is taken away. The shares are from VASP's projections on the atoms.

| Band | Level (eV) | Filling | Atoms spanned | Largest shares |
|---|---|---|---|---|
| 228 | 2.84 | 0.84 | 3 | N12 45%, N7 37%, Al74 3% |
| 229 | 2.86 | 0.16 | 2.9 | N6 46%, N1 37% |

Some of these orbitals are only partly filled, so a further distortion or another spin state could lower the energy.

VASP's potentials at the atoms were these, in eV.

```
       1 -70.1701       2 -70.6153       3 -70.5969       4 -70.6007       5 -70.6427
       6 -70.0478       7 -69.8324       8 -70.5720       9 -70.5192      10 -70.5245
      11 -70.5907      12 -69.7185      13 -76.3419      14 -76.2267      15 -76.4427
      16 -76.7314      17 -76.3850      18 -76.1917      19 -76.2796      20 -76.6230
      21 -75.8813      22 -76.4317      23 -75.3243      24 -76.4006      25 -75.4853
      26 -76.4543      27 -74.5431      28 -75.5015      29 -75.4514      30 -75.8312
      31 -76.4271      32 -75.6869      33 -76.1301      34 -76.0126      35 -74.5447
      36 -76.1128      37 -76.4610      38 -76.1742      39 -76.5172      40 -76.8344
      41 -76.2877      42 -76.2483      43 -75.8959      44 -77.2923      45 -75.8573
      46 -76.4110      47 -75.2479      48 -76.4266      49 -75.5224      50 -76.2974
      51 -74.4375      52 -75.4582      53 -75.4675      54 -76.2466      55 -76.4282
      56 -75.6591      57 -76.2792      58 -76.1005      59 -74.6144      60 -76.1672
      61 -74.7374      62 -79.5446      63 -79.3820      64 -79.3098      65 -79.2493
      66 -79.1856      67 -79.2899      68 -79.2115      69 -79.0999      70 -79.1707
      71 -79.1126      72 -79.5349      73 -79.4330      74 -79.3685      75 -79.3702
      76 -78.9867      77 -79.3244      78 -79.3056      79 -79.2817      80 -79.0789
      81 -79.1775      82 -89.1313      83 -90.7111      84 -90.5856      85 -90.8466
      86 -90.3221      87 -90.6698      88 -90.7181      89 -90.8939
```

The point-charge model gives +1.554 eV for the images. Beyond 4.84 Å the 48 far atoms' potentials differ from the model's by −0.351 V, with a scatter of 0.328 V. So E_corr = 1.554 − (−2)(−0.351) = +0.853 eV.

E_defect − E_perfect = −809.2229 − (−810.6898) = 1.467 eV.

The error bar lacks the part for the sampling of k, which wasn't measured. The error bar is √(0.000² + 0.656² + 0.006²), which is rounded to 0.66 eV.

Against the pure elements, with E_F = 0, E_f = 1.467 + (0.853) − (−5.676) + (−2)(1.509) = 4.98 ± 0.66 eV. It becomes 4.98 − (−2.95) = 7.93 eV when fixed by the rival phases.

##### Charge −2, another start, started in void 3, away from the host's anions

VASP printed this energy after each step of the relaxation, in eV, and then these last iterations.

```
   1 F= -.80125039E+03 E0= -.80124856E+03  d E =-.365775E-02
   1 F= -.80293976E+03 E0= -.80293968E+03  d E =-.802940E+03
   2 F= -.80379596E+03 E0= -.80379595E+03  d E =-.803796E+03
   3 F= -.80484610E+03 E0= -.80484610E+03  d E =-.804846E+03
   4 F= -.80565010E+03 E0= -.80565010E+03  d E =-.805650E+03
   5 F= -.80622405E+03 E0= -.80622405E+03  d E =-.806224E+03
   6 F= -.80664257E+03 E0= -.80664257E+03  d E =-.806643E+03
   7 F= -.80644302E+03 E0= -.80644302E+03  d E =-.806443E+03
   8 F= -.80714004E+03 E0= -.80714004E+03  d E =-.807140E+03
   9 F= -.80746814E+03 E0= -.80746814E+03  d E =-.807468E+03
  10 F= -.80783420E+03 E0= -.80783420E+03  d E =-.807834E+03
  11 F= -.80785290E+03 E0= -.80785290E+03  d E =-.807853E+03
  12 F= -.80790669E+03 E0= -.80790669E+03  d E =-.807907E+03
  13 F= -.80794284E+03 E0= -.80794284E+03  d E =-.807943E+03
  14 F= -.80828309E+03 E0= -.80828309E+03  d E =-.808283E+03
  15 F= -.80767052E+03 E0= -.80767052E+03  d E =-.807671E+03
  16 F= -.80880978E+03 E0= -.80880978E+03  d E =-.808810E+03
  17 F= -.80889398E+03 E0= -.80889398E+03  d E =-.808894E+03
  18 F= -.80885904E+03 E0= -.80885904E+03  d E =-.808859E+03
  19 F= -.80912651E+03 E0= -.80912651E+03  d E =-.809127E+03
  20 F= -.80909660E+03 E0= -.80909660E+03  d E =-.809097E+03
  21 F= -.80921264E+03 E0= -.80921264E+03  d E =-.809213E+03
  22 F= -.80919884E+03 E0= -.80919884E+03  d E =-.809199E+03
  23 F= -.80924241E+03 E0= -.80924241E+03  d E =-.809242E+03
  24 F= -.80921667E+03 E0= -.80921667E+03  d E =-.809217E+03
  25 F= -.80929070E+03 E0= -.80929070E+03  d E =-.809291E+03
  26 F= -.80925806E+03 E0= -.80925806E+03  d E =-.809258E+03
  27 F= -.80930705E+03 E0= -.80930705E+03  d E =-.809307E+03
  28 F= -.80929911E+03 E0= -.80929911E+03  d E =-.809299E+03
  29 F= -.80931379E+03 E0= -.80931379E+03  d E =-.809314E+03
  30 F= -.80930441E+03 E0= -.80930441E+03  d E =-.809304E+03
  31 F= -.80932284E+03 E0= -.80932284E+03  d E =-.809323E+03
  32 F= -.80930224E+03 E0= -.80930224E+03  d E =-.809302E+03
  33 F= -.80933077E+03 E0= -.80933077E+03  d E =-.809331E+03
  34 F= -.80932791E+03 E0= -.80932791E+03  d E =-.809328E+03
  35 F= -.80933755E+03 E0= -.80933755E+03  d E =-.809338E+03
  36 F= -.80933094E+03 E0= -.80933094E+03  d E =-.809331E+03
  37 F= -.80934315E+03 E0= -.80934315E+03  d E =-.809343E+03
  38 F= -.80932211E+03 E0= -.80932211E+03  d E =-.809322E+03
  39 F= -.80935239E+03 E0= -.80935239E+03  d E =-.809352E+03
  40 F= -.80935699E+03 E0= -.80935699E+03  d E =-.809357E+03
  41 F= -.80935898E+03 E0= -.80935898E+03  d E =-.809359E+03
  42 F= -.80936080E+03 E0= -.80936080E+03  d E =-.809361E+03
  43 F= -.80936150E+03 E0= -.80936150E+03  d E =-.809361E+03
  44 F= -.80936027E+03 E0= -.80936027E+03  d E =-.809360E+03
  45 F= -.80936040E+03 E0= -.80936040E+03  d E =-.809360E+03
  46 F= -.80935863E+03 E0= -.80935863E+03  d E =-.809359E+03
  47 F= -.80936272E+03 E0= -.80936272E+03  d E =-.809363E+03
   1 F= -.80936300E+03 E0= -.80936300E+03  d E =-.638180E-16

       N       E                     dE             d eps       ncg     rms          rms(c)
DAV:   1    -0.809363004144E+03   -0.80936E+03   -0.18064E-06   240   0.285E-03    0.138E-03
DAV:   2    -0.809363003889E+03    0.25472E-06   -0.32687E-07   240   0.129E-03    0.168E-03
DAV:   3    -0.809363003900E+03   -0.11394E-07   -0.66831E-08   240   0.520E-04
   1 F= -.80936300E+03 E0= -.80936300E+03  d E =-.638180E-16

  free  energy   TOTEN  =      -809.36300390 eV
  energy  without entropy=     -809.36300390  energy(sigma->0) =     -809.36300390
```

At this charge every ion could keep its nominal one. It started from the perfect crystal's positions, slightly shaken. In 49 steps F fell by 8.11 eV, E0 ended at −809.3630 eV, and the largest force ended at 0.190 eV/Å. Its electrons are even in number, and this run had no unpaired spins. The relaxation and the second sampling of k took 110 min of wall time on 16 CPU cores.

Its atoms are N 1 to 12, O 13 to 61, Al 62 to 81 and P 82 to 89. These are the relaxed atoms nearest to the defect, and any others that moved far.

| Atom | From the defect (Å) | Offset x, y, z (Å) | Moved (Å) |
|---|---|---|---|
| O61 (the defect's) | 0.00 | 0.00 0.00 0.00 |  |
| Al64 | 1.80 | −1.16 −1.21 0.65 | 0.57 |
| Al66 | 1.81 | 0.42 0.50 1.69 | 0.73 |
| Al80 | 1.98 | 0.58 −1.31 −1.37 | 0.50 |
| O35 | 2.47 | −0.63 −0.78 2.25 | 1.13 |
| O46 | 2.51 | 2.20 −1.06 −0.58 | 0.21 |
| O38 | 2.60 | −0.41 −2.54 −0.35 | 0.28 |
| O51 | 2.63 | −0.49 −0.62 −2.51 | 0.84 |
| O57 | 2.98 | 2.17 0.98 1.79 | 0.14 |
| O15 | 3.06 | −2.88 −1.02 0.15 | 0.13 |
| O18 | 3.10 | −1.62 2.53 −0.75 | 0.13 |
| O25 | 3.26 | −0.16 1.95 2.61 | 0.28 |
| O55 | 3.46 | 0.68 3.39 −0.22 | 0.01 |
| N9 | 3.48 | 1.40 1.32 −2.90 | 0.43 |
| N1 | 3.93 | −1.92 −2.84 1.92 | 0.30 |
| O44 | 4.58 | 1.38 −0.75 4.31 | 0.55 |
| N5 | 4.84 | −2.92 −0.32 3.84 | 0.56 |
| O54 | 6.23 | 1.79 4.90 −3.39 | 0.43 |

VASP's levels round the last filled one were these, in eV.

```
 k-point     1 :       0.2300   -0.2300   -0.4580
  band No.  band energies     occupation
    223       1.6070      2.00000
    224       1.8033      2.00000
    225       1.8490      2.00000
    226       2.1620      2.00000
    227       2.5161      2.00000
    228       3.0633      2.00000
    229       5.2959      0.00000
    230       5.3340      0.00000
    231       5.5746      0.00000
    232       5.6356      0.00000
    233       6.1169      0.00000
    234       6.2135      0.00000
```

The mean potential at the atoms differs from the perfect cell's so that −0.073 eV is added to each, and the perfect cell's highest filled level, 2.096 eV, is taken away. The shares are from VASP's projections on the atoms.

| Band | Level (eV) | Filling | Atoms spanned | Largest shares |
|---|---|---|---|---|
| 227 | 0.35 | 1.00 | 3.9 | O51 31%, O61 29%, O35 27% |
| 228 | 0.89 | 1.00 | 3.9 | P86 43%, O54 19%, O19 12% |
| 229 | 3.13 | 0.00 | 2.5 | N12 46%, N7 44% |
| 230 | 3.17 | 0.00 | 2.6 | N1 44%, N6 43% |

VASP's potentials at the atoms were these, in eV.

```
       1 -71.8367       2 -70.1966       3 -71.0229       4 -71.0290       5 -70.2701
       6 -71.7886       7 -71.8811       8 -70.5893       9 -70.3374      10 -70.3102
      11 -70.6313      12 -71.8155      13 -76.4857      14 -76.1805      15 -76.2515
      16 -76.5311      17 -76.5572      18 -76.2510      19 -75.1011      20 -76.5174
      21 -76.0164      22 -76.5003      23 -75.3621      24 -76.6740      25 -75.5032
      26 -76.4525      27 -76.0631      28 -75.9408      29 -75.3307      30 -75.7525
      31 -76.5741      32 -76.2174      33 -76.1963      34 -76.1371      35 -73.4784
      36 -76.0366      37 -76.5310      38 -75.6102      39 -76.4555      40 -76.8219
      41 -76.4067      42 -76.4548      43 -76.0187      44 -75.2432      45 -75.8055
      46 -76.0829      47 -75.7281      48 -76.2270      49 -75.6276      50 -76.4085
      51 -73.5080      52 -75.5083      53 -75.6066      54 -75.1476      55 -76.5504
      56 -74.7720      57 -76.2650      58 -76.3034      59 -74.5579      60 -76.2180
      61 -74.0590      62 -79.6003      63 -79.6259      64 -78.6275      65 -79.1079
      66 -78.6961      67 -79.3583      68 -79.5222      69 -78.5919      70 -79.9023
      71 -79.2045      72 -79.3749      73 -78.8944      74 -79.4422      75 -79.2058
      76 -78.9603      77 -79.4783      78 -79.3619      79 -79.2451      80 -78.4959
      81 -79.3655      82 -89.1356      83 -90.9160      84 -90.6932      85 -90.7492
      86 -88.1978      87 -90.7065      88 -90.7794      89 -90.6992
```

The point-charge model gives +1.554 eV for the images. Beyond 4.84 Å the 51 far atoms' potentials differ from the model's by −0.188 V, with a scatter of 0.229 V. So E_corr = 1.554 − (−2)(−0.188) = +1.178 eV.

E_defect − E_perfect = −809.3630 − (−810.6898) = 1.327 eV.

With the second sampling of k the same atoms gave this.

```
   1 F= -.80935980E+03 E0= -.80935980E+03  d E =-.320135E-15
```

There the difference is −809.3598 − (−810.6849) = 1.325 eV. The error bar is √(0.002² + 0.457² + 0.006²), which is rounded to 0.46 eV.

Against the pure elements, with E_F = 0, E_f = 1.327 + (1.178) − (−5.676) + (−2)(1.509) = 5.16 ± 0.46 eV. It becomes 5.16 − (−2.95) = 8.12 eV when fixed by the rival phases. The first start shown for this charge has a formation energy lower by 0.185 eV, and that one counts.

##### Its transition levels

Its lowest states cross where E_F = (−0.09 − (−3.78))/1 = 3.69 eV, from 0 to −1.

#### The O-on-N antisite, on site N1

##### Charge +1

VASP printed this energy after each step of the relaxation, in eV, and then these last iterations.

```
   1 F= -.80805121E+03 E0= -.80804747E+03  d E =-.749578E-02
   1 F= -.80792510E+03 E0= -.80792162E+03  d E =-.807925E+03
   2 F= -.80851056E+03 E0= -.80850649E+03  d E =-.808511E+03
   3 F= -.80845913E+03 E0= -.80845730E+03  d E =-.808459E+03
   4 F= -.80866838E+03 E0= -.80866485E+03  d E =-.808668E+03
   5 F= -.80881186E+03 E0= -.80881118E+03  d E =-.808812E+03
   6 F= -.80869804E+03 E0= -.80869804E+03  d E =-.808698E+03
   7 F= -.80899359E+03 E0= -.80899359E+03  d E =-.808994E+03
   8 F= -.80913126E+03 E0= -.80913126E+03  d E =-.809131E+03
   9 F= -.80912291E+03 E0= -.80912291E+03  d E =-.809123E+03
  10 F= -.80918478E+03 E0= -.80918478E+03  d E =-.809185E+03
  11 F= -.80917006E+03 E0= -.80917006E+03  d E =-.809170E+03
  12 F= -.80921822E+03 E0= -.80921822E+03  d E =-.809218E+03
  13 F= -.80914923E+03 E0= -.80914923E+03  d E =-.809149E+03
  14 F= -.80923950E+03 E0= -.80923950E+03  d E =-.809240E+03
  15 F= -.80922352E+03 E0= -.80922352E+03  d E =-.809224E+03
  16 F= -.80925301E+03 E0= -.80925301E+03  d E =-.809253E+03
  17 F= -.80923603E+03 E0= -.80923603E+03  d E =-.809236E+03
  18 F= -.80926477E+03 E0= -.80926477E+03  d E =-.809265E+03
  19 F= -.80924780E+03 E0= -.80924780E+03  d E =-.809248E+03
  20 F= -.80927224E+03 E0= -.80927224E+03  d E =-.809272E+03
  21 F= -.80925631E+03 E0= -.80925631E+03  d E =-.809256E+03
  22 F= -.80927523E+03 E0= -.80927523E+03  d E =-.809275E+03
  23 F= -.80925639E+03 E0= -.80925639E+03  d E =-.809256E+03
  24 F= -.80927876E+03 E0= -.80927876E+03  d E =-.809279E+03
  25 F= -.80925447E+03 E0= -.80925447E+03  d E =-.809254E+03
  26 F= -.80928049E+03 E0= -.80928049E+03  d E =-.809280E+03
  27 F= -.80928081E+03 E0= -.80928081E+03  d E =-.809281E+03
  28 F= -.80928333E+03 E0= -.80928333E+03  d E =-.809283E+03
  29 F= -.80928258E+03 E0= -.80928258E+03  d E =-.809283E+03
  30 F= -.80928595E+03 E0= -.80928595E+03  d E =-.809286E+03
  31 F= -.80928396E+03 E0= -.80928396E+03  d E =-.809284E+03
  32 F= -.80928788E+03 E0= -.80928788E+03  d E =-.809288E+03
  33 F= -.80926964E+03 E0= -.80926964E+03  d E =-.809270E+03
  34 F= -.80928869E+03 E0= -.80928869E+03  d E =-.809289E+03
  35 F= -.80927453E+03 E0= -.80927453E+03  d E =-.809275E+03
   1 F= -.80927466E+03 E0= -.80927466E+03  d E =-.479302E-18

       N       E                     dE             d eps       ncg     rms          rms(c)
DAV:   1    -0.809274656145E+03   -0.80927E+03   -0.15565E-06   236   0.235E-03    0.102E-03
DAV:   2    -0.809274655914E+03    0.23109E-06   -0.28586E-07   236   0.113E-03    0.121E-03
DAV:   3    -0.809274656086E+03   -0.17158E-06   -0.85820E-08   236   0.546E-04
   1 F= -.80927466E+03 E0= -.80927466E+03  d E =-.479302E-18

  free  energy   TOTEN  =      -809.27465609 eV
  energy  without entropy=     -809.27465609  energy(sigma->0) =     -809.27465609
```

It started from the perfect crystal's positions, slightly shaken. In 37 steps F fell by 1.22 eV, E0 ended at −809.2747 eV, and the largest force ended at 0.227 eV/Å. Its electrons are even in number, and this run had no unpaired spins. The relaxation and the second sampling of k took 64 min of wall time on 16 CPU cores.

Its atoms are N 1 to 11, O 12 to 60, Al 61 to 80 and P 81 to 88. These are the relaxed atoms nearest to the defect, and any others that moved far.

| Atom | From the defect (Å) | Offset x, y, z (Å) | Moved (Å) |
|---|---|---|---|
| O36 (the defect's) | 0.00 | 0.00 0.00 0.00 | 0.76 |
| N11 | 1.12 | −0.53 −0.30 0.94 | 0.53 |
| O43 | 2.59 | 0.62 0.40 2.48 | 0.09 |
| O13 | 2.62 | 0.75 0.16 −2.51 | 0.09 |
| O59 | 2.64 | 0.75 2.42 −0.75 | 0.05 |
| Al73 | 2.68 | −0.11 1.73 −2.05 | 0.20 |
| O25 | 2.69 | 1.23 −2.20 −0.95 | 0.09 |
| O58 | 2.81 | 0.36 −2.43 1.37 | 0.17 |
| P81 | 2.90 | 2.09 0.68 1.89 | 0.09 |
| Al61 | 2.98 | 0.58 −1.60 −2.45 | 0.08 |
| O39 | 3.16 | −1.85 1.73 −1.89 | 0.08 |
| N10 | 3.19 | −1.43 2.49 1.39 | 0.16 |
| N7 | 3.24 | −2.35 1.95 1.08 | 0.20 |
| P87 | 3.36 | 1.13 −3.15 0.24 | 0.09 |

VASP's levels round the last filled one were these, in eV.

```
 k-point     1 :       0.2300   -0.2300   -0.4580
  band No.  band energies     occupation
    219       0.7295      2.00000
    220       0.7749      2.00000
    221       1.0345      2.00000
    222       1.1169      2.00000
    223       1.5900      2.00000
    224       2.1758      2.00000
    225       2.8167      0.00000
    226       3.3337      0.00000
    227       5.6789      0.00000
    228       6.0106      0.00000
    229       6.4201      0.00000
    230       6.4288      0.00000
```

The mean potential at the atoms differs from the perfect cell's so that +0.043 eV is added to each, and the perfect cell's highest filled level, 2.096 eV, is taken away. The shares are from VASP's projections on the atoms.

| Band | Level (eV) | Filling | Atoms spanned | Largest shares |
|---|---|---|---|---|
| 224 | 0.12 | 1.00 | 4 | P85 42%, O54 20%, O18 15% |
| 225 | 0.76 | 0.00 | 2.6 | N11 52%, O36 34%, O58 6% |
| 226 | 1.28 | 0.00 | 2.7 | N11 52%, O36 28%, O43 13% |

VASP's potentials at the atoms were these, in eV.

```
       1 -71.5156       2 -70.3489       3 -70.5918       4 -70.5819       5 -70.3750
       6 -71.4089       7 -70.5505       8 -70.5880       9 -70.5757      10 -70.5785
      11 -74.5490      12 -76.1976      13 -76.0132      14 -76.3307      15 -76.9413
      16 -76.2294      17 -76.0509      18 -75.7736      19 -77.1654      20 -75.8843
      21 -76.5285      22 -75.3974      23 -76.3033      24 -75.3520      25 -76.5621
      26 -76.1496      27 -75.7992      28 -75.2777      29 -76.2888      30 -76.2443
      31 -76.0369      32 -76.0096      33 -75.9618      34 -74.3013      35 -76.0521
      36 -82.2546      37 -76.4636      38 -75.7836      39 -76.4720      40 -76.8746
      41 -76.2126      42 -76.1727      43 -77.0261      44 -76.5523      45 -75.6781
      46 -76.5047      47 -75.6030      48 -76.1400      49 -75.4779      50 -76.1339
      51 -75.8068      52 -75.6482      53 -75.3145      54 -75.8423      55 -76.2550
      56 -75.8340      57 -76.2072      58 -76.6355      59 -74.8132      60 -76.1266
      61 -79.2818      62 -79.6008      63 -79.2747      64 -79.1339      65 -78.8389
      66 -79.1324      67 -79.1146      68 -79.8116      69 -79.7085      70 -79.0094
      71 -79.0317      72 -79.1984      73 -79.5005      74 -79.1563      75 -79.1812
      76 -79.2709      77 -79.1175      78 -79.7534      79 -79.4842      80 -79.0258
      81 -89.6923      82 -90.5293      83 -90.4071      84 -90.7756      85 -88.9773
      86 -90.4509      87 -90.7521      88 -90.8315
```

The point-charge model gives +0.389 eV for the images. Beyond 4.84 Å the 51 far atoms' potentials differ from the model's by +0.062 V, with a scatter of 0.052 V. So E_corr = 0.389 − (+1)(0.062) = +0.327 eV.

E_defect − E_perfect = −809.2747 − (−810.6898) = 1.415 eV.

With the second sampling of k the same atoms gave this.

```
   1 F= -.80927039E+03 E0= -.80927039E+03  d E =-.236218E-18
```

There the difference is −809.2704 − (−810.6849) = 1.415 eV. The error bar is √(0.001² + 0.052² + 0.020²), which is rounded to 0.06 eV.

Against the pure elements, with E_F = 0, E_f = 1.415 + (0.327) + (−8.919) − (−5.676) + (+1)(1.509) = 0.01 ± 0.06 eV. It becomes 0.01 + (0.14) − (−2.95) = 3.11 eV when fixed by the rival phases.

##### Charge 0

VASP printed this energy after each step of the relaxation, in eV, and then these last iterations.

```
   1 F= -.80634358E+03 E0= -.80634358E+03  d E =-.374702E-29  mag=     1.0000
   1 F= -.80552209E+03 E0= -.80552209E+03  d E =-.805522E+03  mag=     0.9999
   2 F= -.80661617E+03 E0= -.80661617E+03  d E =-.806616E+03  mag=     0.9999
   3 F= -.80639725E+03 E0= -.80639725E+03  d E =-.806397E+03  mag=     0.9999
   4 F= -.80669119E+03 E0= -.80669119E+03  d E =-.806691E+03  mag=     1.0001
   5 F= -.80667399E+03 E0= -.80667399E+03  d E =-.806674E+03  mag=     1.0000
   6 F= -.80671984E+03 E0= -.80671984E+03  d E =-.806720E+03  mag=     1.0000
   7 F= -.80669087E+03 E0= -.80669087E+03  d E =-.806691E+03  mag=     1.0000
   8 F= -.80674794E+03 E0= -.80674794E+03  d E =-.806748E+03  mag=     1.0000
   9 F= -.80672500E+03 E0= -.80672500E+03  d E =-.806725E+03  mag=     1.0000
  10 F= -.80675119E+03 E0= -.80675119E+03  d E =-.806751E+03  mag=     1.0001
  11 F= -.80674657E+03 E0= -.80674657E+03  d E =-.806747E+03  mag=     1.0000
  12 F= -.80675530E+03 E0= -.80675530E+03  d E =-.806755E+03  mag=     1.0000
  13 F= -.80675271E+03 E0= -.80675271E+03  d E =-.806753E+03  mag=     0.9999
  14 F= -.80676122E+03 E0= -.80676122E+03  d E =-.806761E+03  mag=     1.0000
  15 F= -.80675620E+03 E0= -.80675620E+03  d E =-.806756E+03  mag=     1.0000
  16 F= -.80676372E+03 E0= -.80676372E+03  d E =-.806764E+03  mag=     1.0000
  17 F= -.80675913E+03 E0= -.80675913E+03  d E =-.806759E+03  mag=     1.0000
  18 F= -.80676482E+03 E0= -.80676482E+03  d E =-.806765E+03  mag=     1.0000
  19 F= -.80676215E+03 E0= -.80676215E+03  d E =-.806762E+03  mag=     1.0000
  20 F= -.80676567E+03 E0= -.80676567E+03  d E =-.806766E+03  mag=     1.0000
   1 F= -.80676182E+03 E0= -.80676182E+03  d E =-.158260E-37  mag=     1.0000

       N       E                     dE             d eps       ncg     rms          rms(c)
...
DAV:   4    -0.806765265520E+03    0.82323E-02   -0.13189E-01  1008   0.107E+00    0.341E-01
DAV:   5    -0.806763834749E+03    0.14308E-02   -0.18593E-02  1024   0.402E-01    0.217E-01
DAV:   6    -0.806762801554E+03    0.10332E-02   -0.51947E-03  1024   0.191E-01    0.103E-01
DAV:   7    -0.806762256739E+03    0.54482E-03   -0.11063E-03   928   0.140E-01    0.578E-02
DAV:   8    -0.806761764288E+03    0.49245E-03   -0.16338E-03  1000   0.246E-01    0.473E-02
DAV:   9    -0.806761824357E+03   -0.60069E-04   -0.15342E-03   960   0.964E-02
   1 F= -.80676182E+03 E0= -.80676182E+03  d E =-.158260E-37  mag=     1.0000

  free  energy   TOTEN  =      -806.76182436 eV
  energy  without entropy=     -806.76182436  energy(sigma->0) =     -806.76182436
```

It started from PET-MAD's structure, slightly shaken. In 22 steps F fell by 0.42 eV, E0 ended at −806.7618 eV, and the largest force ended at 0.152 eV/Å. The cell's moment is 1.00 μB. The relaxation and the second sampling of k took 20 min of wall time on 16 CPU cores.

Its atoms are N 1 to 11, O 12 to 60, Al 61 to 80 and P 81 to 88. These are the relaxed atoms nearest to the defect, and any others that moved far or hold much spin, with the moments that VASP found in their spheres.

| Atom | From the defect (Å) | Offset x, y, z (Å) | Moved (Å) | Moment (μB) |
|---|---|---|---|---|
| O36 (the defect's) | 0.00 | 0.00 0.00 0.00 | 0.31 | 0.24 |
| N11 | 1.17 | −0.41 −0.22 1.07 | 0.31 | 0.45 |
| Al73 | 2.50 | 0.47 1.75 −1.73 | 0.06 | 0.00 |
| O13 | 2.64 | 1.39 0.24 −2.23 | 0.03 | 0.00 |
| O39 | 2.80 | −1.29 1.85 −1.67 | 0.05 | 0.00 |
| Al61 | 2.90 | 1.20 −1.52 −2.16 | 0.03 | 0.00 |
| O41 | 2.93 | −2.40 −1.57 −0.60 | 0.02 | 0.00 |
| O59 | 2.93 | 1.36 2.54 −0.54 | 0.04 | 0.00 |
| O55 | 2.98 | −0.43 −2.11 −2.05 | 0.03 | 0.00 |
| O25 | 2.98 | 1.90 −2.18 −0.73 | 0.02 | 0.00 |
| O43 | 3.05 | 1.25 0.49 2.74 | 0.04 | 0.00 |
| N7 | 3.12 | −1.69 2.19 1.45 | 0.05 | 0.00 |
| O58 | 3.13 | 1.07 −2.44 1.64 | 0.01 | 0.01 |
| N10 | 3.28 | −0.73 2.67 1.75 | 0.05 | 0.01 |

VASP's levels round the last filled one were these, in eV.

```
 spin component 1
 k-point     1 :       0.2300   -0.2300   -0.4580
  band No.  band energies     occupation
    220       0.8870      1.00000
    221       0.9532      1.00000
    222       0.9693      1.00000
    223       2.0144      1.00000
    224       2.0937      1.00000
    225       2.6909      1.00000
    226       4.0666      0.00000
    227       5.4910      0.00000
    228       5.8190      0.00000
    229       6.2729      0.00000
    230       6.3145      0.00000
    231       6.4907      0.00000
 spin component 2
 k-point     1 :       0.2300   -0.2300   -0.4580
  band No.  band energies     occupation
    219       0.8172      1.00000
    220       0.8886      1.00000
    221       0.9558      1.00000
    222       0.9709      1.00000
    223       2.0146      1.00000
    224       2.0940      1.00000
    225       4.4896      0.00000
    226       5.2124      0.00000
    227       5.4910      0.00000
    228       5.8191      0.00000
    229       6.2735      0.00000
    230       6.3185      0.00000
```

The mean potential at the atoms differs from the perfect cell's so that +0.017 eV is added to each, and the perfect cell's highest filled level, 2.096 eV, is taken away. The shares are from VASP's projections on the atoms.

| Spin | Band | Level (eV) | Filling | Atoms spanned | Largest shares |
|---|---|---|---|---|---|
| up | 225 | 0.61 | 1.00 | 2.5 | N11 51%, O36 38%, O58 3% |
| up | 226 | 1.99 | 0.00 | 2.2 | N11 57%, O36 35%, O43 4% |
| down | 224 | 0.01 | 1.00 | 4 | P85 42%, O54 20%, O18 15% |
| down | 225 | 2.41 | 0.00 | 2.2 | N11 58%, O36 35%, O43 3% |
| down | 226 | 3.13 | 0.00 | 2.4 | N11 56%, O36 33%, N10 3% |

E_defect − E_perfect = −806.7618 − (−810.6898) = 3.928 eV.

With the second sampling of k the same atoms gave this.

```
   1 F= -.80675491E+03 E0= -.80675491E+03  d E =-.141340E-11  mag=     1.0000
```

There the difference is −806.7549 − (−810.6849) = 3.930 eV. The error bar is √(0.002² + 0.008²), which is rounded to 0.01 eV.

Against the pure elements, with E_F = 0, E_f = 3.928 + (−8.919) − (−5.676) = 0.68 ± 0.01 eV. It becomes 0.68 + (0.14) − (−2.95) = 3.78 eV when fixed by the rival phases.

##### Charge −1

VASP printed this energy after each step of the relaxation, in eV, and then these last iterations.

```
   1 F= -.79973963E+03 E0= -.79973357E+03  d E =-.121165E-01
   1 F= -.80043746E+03 E0= -.80043289E+03  d E =-.800437E+03
   2 F= -.80031937E+03 E0= -.80031729E+03  d E =-.800319E+03
   3 F= -.80119462E+03 E0= -.80119174E+03  d E =-.801195E+03
   4 F= -.80107389E+03 E0= -.80107389E+03  d E =-.801074E+03
   5 F= -.80157588E+03 E0= -.80157527E+03  d E =-.801576E+03
   6 F= -.80144940E+03 E0= -.80144940E+03  d E =-.801449E+03
   7 F= -.80175290E+03 E0= -.80175290E+03  d E =-.801753E+03
   8 F= -.80192170E+03 E0= -.80192170E+03  d E =-.801922E+03
   9 F= -.80201959E+03 E0= -.80201959E+03  d E =-.802020E+03
  10 F= -.80219400E+03 E0= -.80219400E+03  d E =-.802194E+03
  11 F= -.80224552E+03 E0= -.80224552E+03  d E =-.802246E+03
  12 F= -.80233160E+03 E0= -.80233160E+03  d E =-.802332E+03
  13 F= -.80222658E+03 E0= -.80222658E+03  d E =-.802227E+03
  14 F= -.80242917E+03 E0= -.80242917E+03  d E =-.802429E+03
  15 F= -.80238455E+03 E0= -.80238455E+03  d E =-.802385E+03
  16 F= -.80248694E+03 E0= -.80248694E+03  d E =-.802487E+03
  17 F= -.80244659E+03 E0= -.80244659E+03  d E =-.802447E+03
  18 F= -.80251307E+03 E0= -.80251307E+03  d E =-.802513E+03
  19 F= -.80248657E+03 E0= -.80248657E+03  d E =-.802487E+03
  20 F= -.80252577E+03 E0= -.80252577E+03  d E =-.802526E+03
  21 F= -.80250837E+03 E0= -.80250837E+03  d E =-.802508E+03
  22 F= -.80253151E+03 E0= -.80253151E+03  d E =-.802532E+03
  23 F= -.80250845E+03 E0= -.80250845E+03  d E =-.802508E+03
  24 F= -.80253904E+03 E0= -.80253904E+03  d E =-.802539E+03
  25 F= -.80253630E+03 E0= -.80253630E+03  d E =-.802536E+03
  26 F= -.80254425E+03 E0= -.80254425E+03  d E =-.802544E+03
  27 F= -.80253984E+03 E0= -.80253984E+03  d E =-.802540E+03
  28 F= -.80254732E+03 E0= -.80254732E+03  d E =-.802547E+03
  29 F= -.80254025E+03 E0= -.80254025E+03  d E =-.802540E+03
  30 F= -.80254965E+03 E0= -.80254965E+03  d E =-.802550E+03
  31 F= -.80253770E+03 E0= -.80253770E+03  d E =-.802538E+03
  32 F= -.80255084E+03 E0= -.80255084E+03  d E =-.802551E+03
  33 F= -.80253495E+03 E0= -.80253495E+03  d E =-.802535E+03
  34 F= -.80255123E+03 E0= -.80255123E+03  d E =-.802551E+03
  35 F= -.80253617E+03 E0= -.80253617E+03  d E =-.802536E+03
   1 F= -.80253631E+03 E0= -.80253631E+03  d E =-.558900E-29

       N       E                     dE             d eps       ncg     rms          rms(c)
DAV:   1    -0.802536306559E+03   -0.80254E+03   -0.14974E-06   240   0.258E-03    0.792E-04
DAV:   2    -0.802536306513E+03    0.45511E-07   -0.20822E-07   240   0.987E-04    0.976E-04
DAV:   3    -0.802536306504E+03    0.97425E-08   -0.54172E-08   240   0.451E-04
   1 F= -.80253631E+03 E0= -.80253631E+03  d E =-.558900E-29

  free  energy   TOTEN  =      -802.53630650 eV
  energy  without entropy=     -802.53630650  energy(sigma->0) =     -802.53630650
```

It started from the perfect crystal's positions, slightly shaken. In 37 steps F fell by 2.80 eV, E0 ended at −802.5363 eV, and the largest force ended at 0.147 eV/Å. Its electrons are even in number, and this run had no unpaired spins. The relaxation and the second sampling of k took 90 min of wall time on 16 CPU cores.

Its atoms are N 1 to 11, O 12 to 60, Al 61 to 80 and P 81 to 88. These are the relaxed atoms nearest to the defect, and any others that moved far.

| Atom | From the defect (Å) | Offset x, y, z (Å) | Moved (Å) |
|---|---|---|---|
| O36 (the defect's) | 0.00 | 0.00 0.00 0.00 | 0.56 |
| N11 | 1.26 | −0.48 −0.20 1.15 | 0.53 |
| Al73 | 1.87 | 0.34 1.46 −1.12 | 0.86 |
| O13 | 2.67 | 1.30 0.46 −2.29 | 0.17 |
| O55 | 2.89 | −0.42 −1.95 −2.10 | 0.09 |
| O41 | 2.89 | −2.46 −1.33 −0.74 | 0.08 |
| Al61 | 2.90 | 1.22 −1.33 −2.27 | 0.06 |
| O39 | 2.91 | −1.22 1.99 −1.73 | 0.16 |
| O25 | 2.94 | 1.98 −1.99 −0.86 | 0.07 |
| O59 | 2.96 | 1.38 2.59 −0.42 | 0.35 |
| Al67 | 3.01 | −0.49 −2.07 2.13 | 0.24 |
| O58 | 3.04 | 1.21 −2.32 1.54 | 0.15 |
| O43 | 3.10 | 1.29 0.72 2.73 | 0.10 |
| N7 | 3.24 | −1.67 2.37 1.44 | 0.11 |
| O26 | 4.92 | 1.06 2.59 −4.05 | 0.42 |

VASP's levels round the last filled one were these, in eV.

```
 k-point     1 :       0.2300   -0.2300   -0.4580
  band No.  band energies     occupation
    220       0.8862      2.00000
    221       1.0239      2.00000
    222       1.2315      2.00000
    223       1.9297      2.00000
    224       2.2456      2.00000
    225       3.4888      2.00000
    226       4.3083      0.00000
    227       5.2560      0.00000
    228       5.5712      0.00000
    229       6.0778      0.00000
    230       6.2770      0.00000
    231       6.4388      0.00000
```

The mean potential at the atoms differs from the perfect cell's so that −0.007 eV is added to each, and the perfect cell's highest filled level, 2.096 eV, is taken away. The shares are from VASP's projections on the atoms.

| Band | Level (eV) | Filling | Atoms spanned | Largest shares |
|---|---|---|---|---|
| 224 | 0.14 | 1.00 | 4.1 | P85 40%, O54 22%, O18 13% |
| 225 | 1.39 | 1.00 | 2.5 | N11 57%, O36 29%, Al67 3% |
| 226 | 2.20 | 0.00 | 2.2 | N11 62%, O36 27%, O47 5% |
| 227 | 3.15 | 0.00 | 2.4 | N6 47%, N1 44% |

VASP's potentials at the atoms were these, in eV.

```
       1 -71.9556       2 -70.7627       3 -70.3999       4 -70.3951       5 -70.8032
       6 -71.8600       7 -70.3310       8 -70.9549       9 -70.9597      10 -70.3350
      11 -69.5225      12 -76.4519      13 -76.1327      14 -76.5397      15 -77.0450
      16 -76.4190      17 -76.3405      18 -75.8047      19 -76.8468      20 -75.6742
      21 -76.5254      22 -75.6746      23 -76.3083      24 -75.2685      25 -76.1680
      26 -74.2625      27 -75.1736      28 -75.5361      29 -76.0902      30 -76.4719
      31 -75.5157      32 -76.3228      33 -76.2831      34 -74.5474      35 -76.2825
      36 -78.1326      37 -76.2590      38 -76.1332      39 -76.5149      40 -76.8173
      41 -76.2562      42 -76.1330      43 -76.0928      44 -76.4732      45 -76.0091
      46 -76.5543      47 -75.1764      48 -76.4344      49 -75.7008      50 -76.4930
      51 -76.1736      52 -76.0142      53 -75.2306      54 -75.7073      55 -76.4085
      56 -76.0475      57 -75.9777      58 -75.7861      59 -74.6889      60 -76.0813
      61 -79.3538      62 -79.2749      63 -79.6557      64 -79.3434      65 -78.8952
      66 -79.4676      67 -78.8378      68 -79.9473      69 -78.9408      70 -78.9610
      71 -79.4324      72 -79.5360      73 -79.4492      74 -79.0398      75 -79.1588
      76 -79.1420      77 -79.4664      78 -78.9700      79 -79.9051      80 -79.1999
      81 -89.2752      82 -90.6555      83 -90.7638      84 -90.9630      85 -88.9857
      86 -90.6933      87 -90.4086      88 -90.8995
```

O26, 4.9 Å away, lies 1.7 V from the far atoms' median. So the alignment leaves out O26 and Al78.

The point-charge model gives +0.389 eV for the images. Beyond 4.84 Å the 52 remaining far atoms' potentials differ from the model's by −0.043 V, with a scatter of 0.146 V. So E_corr = 0.389 − (−1)(−0.043) = +0.345 eV.

E_defect − E_perfect = −802.5363 − (−810.6898) = 8.154 eV.

With the second sampling of k the same atoms gave this.

```
   1 F= -.80252833E+03 E0= -.80252833E+03  d E =-.201670E-20
```

There the difference is −802.5283 − (−810.6849) = 8.157 eV. The error bar is √(0.003² + 0.146² + 0.021²), which is rounded to 0.15 eV.

Against the pure elements, with E_F = 0, E_f = 8.154 + (0.345) + (−8.919) − (−5.676) + (−1)(1.509) = 3.75 ± 0.15 eV. It becomes 3.75 + (0.14) − (−2.95) = 6.84 eV when fixed by the rival phases.

##### Its transition levels

Its lowest states cross where E_F = (0.68 − (0.01))/1 = 0.68 eV, from +1 to 0 and E_F = (3.75 − (0.68))/1 = 3.06 eV, from 0 to −1.

#### The O-on-P antisite, on site P1

##### Charge 0

VASP printed this energy after each step of the relaxation, in eV, and then these last iterations.

```
   1 F= -.79939653E+03 E0= -.79939653E+03  d E =-.104273E-12  mag=     0.9981
   1 F= -.79942097E+03 E0= -.79942097E+03  d E =-.799421E+03  mag=     0.9999
   2 F= -.80017991E+03 E0= -.80017991E+03  d E =-.800180E+03  mag=     1.0000
   3 F= -.79939234E+03 E0= -.79939232E+03  d E =-.799392E+03  mag=     1.0000
   4 F= -.80044500E+03 E0= -.80044500E+03  d E =-.800445E+03  mag=     1.0000
   5 F= -.80032602E+03 E0= -.80032602E+03  d E =-.800326E+03  mag=     1.0000
   6 F= -.80045021E+03 E0= -.80045021E+03  d E =-.800450E+03  mag=     0.9999
   7 F= -.80047763E+03 E0= -.80047763E+03  d E =-.800478E+03  mag=     0.9999
   8 F= -.80052518E+03 E0= -.80052518E+03  d E =-.800525E+03  mag=     1.0000
   9 F= -.80047982E+03 E0= -.80047982E+03  d E =-.800480E+03  mag=     1.0000
  10 F= -.80057735E+03 E0= -.80057735E+03  d E =-.800577E+03  mag=     1.0000
  11 F= -.80054077E+03 E0= -.80054077E+03  d E =-.800541E+03  mag=     1.0000
  12 F= -.80058579E+03 E0= -.80058579E+03  d E =-.800586E+03  mag=     1.0000
  13 F= -.80058045E+03 E0= -.80058045E+03  d E =-.800580E+03  mag=     1.0000
  14 F= -.80059123E+03 E0= -.80059123E+03  d E =-.800591E+03  mag=     1.0000
  15 F= -.80058383E+03 E0= -.80058383E+03  d E =-.800584E+03  mag=     1.0000
  16 F= -.80059684E+03 E0= -.80059684E+03  d E =-.800597E+03  mag=     1.0000
  17 F= -.80058557E+03 E0= -.80058557E+03  d E =-.800586E+03  mag=     1.0000
  18 F= -.80059983E+03 E0= -.80059983E+03  d E =-.800600E+03  mag=     1.0000
  19 F= -.80058855E+03 E0= -.80058855E+03  d E =-.800589E+03  mag=     1.0000
  20 F= -.80060173E+03 E0= -.80060173E+03  d E =-.800602E+03  mag=     1.0000
  21 F= -.80059453E+03 E0= -.80059453E+03  d E =-.800595E+03  mag=     1.0000
  22 F= -.80060318E+03 E0= -.80060318E+03  d E =-.800603E+03  mag=     1.0000
  23 F= -.80059904E+03 E0= -.80059904E+03  d E =-.800599E+03  mag=     1.0000
  24 F= -.80060371E+03 E0= -.80060371E+03  d E =-.800604E+03  mag=     1.0000
  25 F= -.80059966E+03 E0= -.80059966E+03  d E =-.800600E+03  mag=     1.0000
   1 F= -.80059962E+03 E0= -.80059962E+03  d E =-.637848E-16  mag=     1.0000

       N       E                     dE             d eps       ncg     rms          rms(c)
DAV:   1    -0.800599649964E+03   -0.80060E+03   -0.65746E-04   768   0.941E-02    0.387E-02
DAV:   2    -0.800599623299E+03    0.26665E-04   -0.17184E-04   528   0.484E-02    0.238E-02
DAV:   3    -0.800599630108E+03   -0.68093E-05   -0.30021E-04   584   0.465E-02    0.170E-02
DAV:   4    -0.800599621259E+03    0.88487E-05   -0.41155E-05   528   0.241E-02
   1 F= -.80059962E+03 E0= -.80059962E+03  d E =-.637848E-16  mag=     1.0000

  free  energy   TOTEN  =      -800.59962126 eV
  energy  without entropy=     -800.59962126  energy(sigma->0) =     -800.59962126
```

It has 1 electron more than the nominal charges would give. It started from PET-MAD's structure, with the bonds round one or two ions bent to hold the extra charge, slightly shaken. In 27 steps F fell by 1.20 eV, E0 ended at −800.5996 eV, and the largest force ended at 0.116 eV/Å. The cell's moment is 1.00 μB. The relaxation and the second sampling of k took 62 min of wall time on 16 CPU cores.

Its atoms are N 1 to 12, O 13 to 61, Al 62 to 81 and P 82 to 88. These are the relaxed atoms nearest to the defect, and any others that moved far or hold much spin, with the moments that VASP found in their spheres.

| Atom | From the defect (Å) | Offset x, y, z (Å) | Moved (Å) | Moment (μB) |
|---|---|---|---|---|
| O61 (the defect's) | 0.00 | 0.00 0.00 0.00 | 1.04 | 0.35 |
| O19 | 1.33 | −1.19 0.60 0.08 | 0.19 | 0.25 |
| O54 | 1.38 | 0.77 0.29 1.10 | 0.57 | 0.19 |
| Al75 | 2.77 | 2.53 −0.46 1.04 | 0.14 | 0.00 |
| Al73 | 2.86 | −2.30 0.61 1.59 | 0.08 | 0.00 |
| O44 | 2.87 | 0.12 2.83 −0.48 | 0.17 | 0.05 |
| O47 | 2.90 | 2.47 −1.46 −0.39 | 0.09 | 0.00 |
| O34 | 2.94 | −1.55 −2.27 −1.04 | 0.03 | 0.00 |
| N10 | 3.07 | 0.00 −2.72 1.42 | 0.09 | 0.00 |
| O29 | 3.35 | −2.99 −1.03 1.10 | 0.08 | 0.02 |
| N6 | 3.40 | −2.86 −0.10 −1.84 | 0.07 | 0.00 |
| Al79 | 3.45 | −0.06 3.25 1.16 | 0.09 | 0.00 |
| O40 | 3.53 | −1.58 2.48 1.96 | 0.08 | 0.00 |
| Al71 | 3.68 | 2.11 −2.40 −1.82 | 0.02 | 0.00 |

These pairs are much closer than any of their kind in the perfect crystal: O–O at 1.33 Å and O–O at 1.38 Å.

VASP's levels round the last filled one were these, in eV.

```
 spin component 1
 k-point     1 :       0.2300   -0.2300   -0.4580
  band No.  band energies     occupation
    220       0.8613      1.00000
    221       1.0926      1.00000
    222       1.1624      1.00000
    223       1.2727      1.00000
    224       1.4525      1.00000
    225       1.9368      1.00000
    226       5.3232      0.00000
    227       5.5021      0.00000
    228       5.6829      0.00000
    229       5.8184      0.00000
    230       6.0415      0.00000
    231       6.2191      0.00000
 spin component 2
 k-point     1 :       0.2300   -0.2300   -0.4580
  band No.  band energies     occupation
    219       0.8590      1.00000
    220       1.0431      1.00000
    221       1.1656      1.00000
    222       1.3073      1.00000
    223       1.4875      1.00000
    224       1.9369      1.00000
    225       2.6259      0.00000
    226       5.3352      0.00000
    227       5.5025      0.00000
    228       5.6897      0.00000
    229       5.8194      0.00000
    230       6.0500      0.00000
```

The mean potential at the atoms differs from the perfect cell's so that +0.140 eV is added to each, and the perfect cell's highest filled level, 2.096 eV, is taken away. The shares are from VASP's projections on the atoms.

| Spin | Band | Level (eV) | Filling | Atoms spanned | Largest shares |
|---|---|---|---|---|---|
| up | 225 | −0.02 | 1.00 | 4 | P82 41%, O30 20%, O43 15% |
| up | 226 | 3.37 | 0.00 | 2.6 | N6 44%, N1 44% |
| down | 224 | −0.02 | 1.00 | 4 | P82 41%, O30 20%, O43 15% |
| down | 225 | 0.67 | 0.00 | 3.5 | O61 40%, O19 29%, O54 21% |

E_defect − E_perfect = −800.5996 − (−810.6898) = 10.090 eV.

With the second sampling of k the same atoms gave this.

```
   1 F= -.80059544E+03 E0= -.80059544E+03  d E =-.704074E-15  mag=     1.0000
```

There the difference is −800.5954 − (−810.6849) = 10.090 eV. The error bar is √(0.001² + 0.010²), which is rounded to 0.01 eV.

Against the pure elements, with E_F = 0, E_f = 10.090 + (−8.894) − (−5.676) = 6.87 ± 0.01 eV. It becomes 6.87 + (−1.27) − (−2.95) = 8.56 eV when fixed by the rival phases.

##### Charge −1

VASP printed this energy after each step of the relaxation, in eV, and then these last iterations.

```
   1 F= -.79348330E+03 E0= -.79348330E+03  d E =-.375234E-14
   1 F= -.79627904E+03 E0= -.79627904E+03  d E =-.796279E+03
   2 F= -.79706243E+03 E0= -.79706243E+03  d E =-.797062E+03
   3 F= -.79686650E+03 E0= -.79686650E+03  d E =-.796867E+03
   4 F= -.79725943E+03 E0= -.79725943E+03  d E =-.797259E+03
   5 F= -.79729216E+03 E0= -.79729216E+03  d E =-.797292E+03
   6 F= -.79735854E+03 E0= -.79735854E+03  d E =-.797359E+03
   7 F= -.79735218E+03 E0= -.79735218E+03  d E =-.797352E+03
   8 F= -.79738369E+03 E0= -.79738369E+03  d E =-.797384E+03
   9 F= -.79738578E+03 E0= -.79738578E+03  d E =-.797386E+03
  10 F= -.79745528E+03 E0= -.79745528E+03  d E =-.797455E+03
  11 F= -.79744730E+03 E0= -.79744730E+03  d E =-.797447E+03
  12 F= -.79751661E+03 E0= -.79751661E+03  d E =-.797517E+03
  13 F= -.79744634E+03 E0= -.79744634E+03  d E =-.797446E+03
  14 F= -.79759832E+03 E0= -.79759832E+03  d E =-.797598E+03
  15 F= -.79766073E+03 E0= -.79766073E+03  d E =-.797661E+03
  16 F= -.79766233E+03 E0= -.79766233E+03  d E =-.797662E+03
  17 F= -.79770576E+03 E0= -.79770576E+03  d E =-.797706E+03
  18 F= -.79767546E+03 E0= -.79767546E+03  d E =-.797675E+03
  19 F= -.79774777E+03 E0= -.79774777E+03  d E =-.797748E+03
  20 F= -.79776261E+03 E0= -.79776261E+03  d E =-.797763E+03
  21 F= -.79776599E+03 E0= -.79776599E+03  d E =-.797766E+03
  22 F= -.79777684E+03 E0= -.79777684E+03  d E =-.797777E+03
  23 F= -.79778038E+03 E0= -.79778038E+03  d E =-.797780E+03
  24 F= -.79778901E+03 E0= -.79778901E+03  d E =-.797789E+03
  25 F= -.79779039E+03 E0= -.79779039E+03  d E =-.797790E+03
  26 F= -.79779509E+03 E0= -.79779509E+03  d E =-.797795E+03
  27 F= -.79779449E+03 E0= -.79779449E+03  d E =-.797794E+03
  28 F= -.79779963E+03 E0= -.79779963E+03  d E =-.797800E+03
  29 F= -.79779627E+03 E0= -.79779627E+03  d E =-.797796E+03
  30 F= -.79780312E+03 E0= -.79780312E+03  d E =-.797803E+03
  31 F= -.79779892E+03 E0= -.79779892E+03  d E =-.797799E+03
  32 F= -.79780538E+03 E0= -.79780538E+03  d E =-.797805E+03
  33 F= -.79780231E+03 E0= -.79780231E+03  d E =-.797802E+03
  34 F= -.79780721E+03 E0= -.79780721E+03  d E =-.797807E+03
  35 F= -.79780596E+03 E0= -.79780596E+03  d E =-.797806E+03
  36 F= -.79780857E+03 E0= -.79780857E+03  d E =-.797809E+03
  37 F= -.79780600E+03 E0= -.79780600E+03  d E =-.797806E+03
   1 F= -.79780945E+03 E0= -.79780945E+03  d E =-.157946E-30

       N       E                     dE             d eps       ncg     rms          rms(c)
...
DAV:   4    -0.797810781934E+03    0.77033E-02   -0.64843E-02   512   0.879E-01    0.213E-01
DAV:   5    -0.797810707114E+03    0.74821E-04   -0.12674E-02   504   0.303E-01    0.172E-01
DAV:   6    -0.797810159375E+03    0.54774E-03   -0.16220E-03   488   0.978E-02    0.898E-02
DAV:   7    -0.797809776090E+03    0.38328E-03   -0.64799E-04   376   0.869E-02    0.429E-02
DAV:   8    -0.797809450323E+03    0.32577E-03   -0.56951E-04   368   0.148E-01    0.335E-02
DAV:   9    -0.797809454087E+03   -0.37646E-05   -0.11973E-03   432   0.113E-01
   1 F= -.79780945E+03 E0= -.79780945E+03  d E =-.157946E-30

  free  energy   TOTEN  =      -797.80945409 eV
  energy  without entropy=     -797.80945409  energy(sigma->0) =     -797.80945409
```

It has 2 electrons more than the nominal charges would give. It started from the perfect crystal's positions, slightly shaken. In 39 steps F fell by 4.33 eV, E0 ended at −797.8094 eV, and the largest force ended at 0.042 eV/Å. Its electrons are even in number, and this run had no unpaired spins. The relaxation and the second sampling of k took 41 min of wall time on 16 CPU cores.

Its atoms are N 1 to 12, O 13 to 61, Al 62 to 81 and P 82 to 88. These are the relaxed atoms nearest to the defect, and any others that moved far.

| Atom | From the defect (Å) | Offset x, y, z (Å) | Moved (Å) |
|---|---|---|---|
| O61 (the defect's) | 0.00 | 0.00 0.00 0.00 | 1.36 |
| O19 | 1.43 | −1.04 0.98 −0.09 | 0.17 |
| O54 | 1.47 | 1.01 0.60 0.88 | 0.52 |
| Al73 | 2.60 | −2.11 0.78 1.30 | 0.06 |
| Al75 | 2.74 | 2.61 −0.24 0.78 | 0.14 |
| O34 | 2.83 | −1.39 −2.11 −1.28 | 0.04 |
| N10 | 2.89 | 0.15 −2.58 1.29 | 0.20 |
| O47 | 3.01 | 2.64 −1.31 −0.61 | 0.11 |
| O29 | 3.11 | −2.85 −0.88 0.88 | 0.04 |
| N6 | 3.30 | −2.60 0.12 −2.02 | 0.17 |
| O44 | 3.30 | 0.45 3.17 −0.79 | 0.38 |
| Al79 | 3.49 | 0.12 3.38 0.86 | 0.17 |
| O48 | 3.52 | −1.81 0.42 2.99 | 0.05 |
| O40 | 3.53 | −1.41 2.74 1.73 | 0.02 |

These pairs are much closer than any of their kind in the perfect crystal: O–O at 1.43 Å and O–O at 1.47 Å.

VASP's levels round the last filled one were these, in eV.

```
 k-point     1 :       0.2300   -0.2300   -0.4580
  band No.  band energies     occupation
    220       1.0938      2.00000
    221       1.1668      2.00000
    222       1.6486      2.00000
    223       1.7500      2.00000
    224       1.8972      2.00000
    225       2.9802      2.00000
    226       5.3148      0.00000
    227       5.5555      0.00000
    228       5.6524      0.00000
    229       5.8631      0.00000
    230       5.9797      0.00000
    231       6.1546      0.00000
```

The mean potential at the atoms differs from the perfect cell's so that +0.118 eV is added to each, and the perfect cell's highest filled level, 2.096 eV, is taken away. The shares are from VASP's projections on the atoms.

| Band | Level (eV) | Filling | Atoms spanned | Largest shares |
|---|---|---|---|---|
| 225 | 1.00 | 1.00 | 3.2 | O61 45%, O54 26%, O19 19% |
| 226 | 3.34 | 0.00 | 2.5 | N6 46%, N1 44% |

VASP's potentials at the atoms were these, in eV.

```
       1 -71.8568       2 -70.8170       3 -70.9668       4 -70.9556       5 -70.8484
       6 -71.7512       7 -71.5753       8 -70.3355       9 -71.0226      10 -70.9939
      11 -70.3580      12 -71.5089      13 -76.5671      14 -75.9942      15 -76.6913
      16 -77.0597      17 -76.6180      18 -76.4571      19 -76.0077      20 -77.0077
      21 -75.8422      22 -76.8300      23 -75.8717      24 -76.6568      25 -75.2194
      26 -76.2178      27 -75.7734      28 -75.3183      29 -75.6459      30 -76.2795
      31 -76.7472      32 -76.2357      33 -76.4384      34 -76.4261      35 -74.3008
      36 -76.4295      37 -76.3989      38 -76.2657      39 -76.4956      40 -76.8291
      41 -76.4727      42 -76.4603      43 -76.2465      44 -73.6097      45 -76.1929
      46 -76.6865      47 -75.4900      48 -76.5265      49 -75.8037      50 -76.6406
      51 -76.2060      52 -76.0791      53 -75.4496      54 -75.9026      55 -76.5941
      56 -76.2161      57 -75.7483      58 -76.0341      59 -74.6991      60 -76.1591
      61 -77.7601      62 -79.3253      63 -79.6384      64 -79.6954      65 -79.5179
      66 -78.0196      67 -79.6337      68 -79.1220      69 -80.0615      70 -79.7555
      71 -79.0813      72 -79.5983      73 -79.4643      74 -79.5214      75 -79.1628
      76 -79.3133      77 -79.1454      78 -79.5266      79 -78.8844      80 -79.8865
      81 -79.4082      82 -89.4681      83 -90.9548      84 -90.8761      85 -91.1203
      86 -90.8448      87 -90.4497      88 -90.8878
```

The point-charge model gives +0.389 eV for the images. Beyond 4.84 Å the 48 far atoms' potentials differ from the model's by +0.044 V, with a scatter of 0.181 V. So E_corr = 0.389 − (−1)(0.044) = +0.432 eV.

E_defect − E_perfect = −797.8094 − (−810.6898) = 12.880 eV.

With the second sampling of k the same atoms gave this.

```
   1 F= -.79780419E+03 E0= -.79780419E+03  d E =-.207963E-15
```

There the difference is −797.8042 − (−810.6849) = 12.881 eV. The error bar is √(0.000² + 0.181² + 0.002²), which is rounded to 0.18 eV.

Against the pure elements, with E_F = 0, E_f = 12.880 + (0.432) + (−8.894) − (−5.676) + (−1)(1.509) = 8.59 ± 0.18 eV. It becomes 8.59 + (−1.27) − (−2.95) = 10.27 eV when fixed by the rival phases.

##### Its transition levels

Its lowest states cross where E_F = (8.59 − (6.87))/1 = 1.71 eV, from 0 to −1. This leaves out charge +1, for which no run reached a usable energy, and which could add a level or replace one.

### Self-trapping

A carrier can trap itself in the perfect crystal, if the ions' relaxation pays for its confinement. To test that, it's added to the perfect supercell and started on one ion of the kind that makes up its band's edge, which needn't be the best site.

#### An added hole

VASP printed this energy after each step of the relaxation, in eV, and then these last iterations.

```
   1 F= -.81145843E+03 E0= -.81145398E+03  d E =-.891063E-02  mag=     1.0000
   1 F= -.81142493E+03 E0= -.81141938E+03  d E =-.811425E+03  mag=     1.0000
   2 F= -.81235907E+03 E0= -.81235346E+03  d E =-.812359E+03  mag=     1.0000
   3 F= -.81218633E+03 E0= -.81218091E+03  d E =-.812186E+03  mag=     1.0000
   4 F= -.81264033E+03 E0= -.81263471E+03  d E =-.812640E+03  mag=     1.0000
   5 F= -.81278509E+03 E0= -.81277960E+03  d E =-.812785E+03  mag=     1.0000
   6 F= -.81275890E+03 E0= -.81275386E+03  d E =-.812759E+03  mag=     1.0000
   7 F= -.81285612E+03 E0= -.81285096E+03  d E =-.812856E+03  mag=     1.0000
   8 F= -.81285582E+03 E0= -.81285210E+03  d E =-.812856E+03  mag=     1.0000
   9 F= -.81299263E+03 E0= -.81299263E+03  d E =-.812993E+03  mag=     1.0000
  10 F= -.81301564E+03 E0= -.81301564E+03  d E =-.813016E+03  mag=     1.0000
  11 F= -.81304269E+03 E0= -.81304269E+03  d E =-.813043E+03  mag=     1.0000
  12 F= -.81305416E+03 E0= -.81305416E+03  d E =-.813054E+03  mag=     1.0000
  13 F= -.81308155E+03 E0= -.81308155E+03  d E =-.813082E+03  mag=     1.0000
  14 F= -.81308231E+03 E0= -.81308231E+03  d E =-.813082E+03  mag=     1.0000
  15 F= -.81310151E+03 E0= -.81310151E+03  d E =-.813102E+03  mag=     1.0000
  16 F= -.81309572E+03 E0= -.81309572E+03  d E =-.813096E+03  mag=     1.0000
  17 F= -.81311810E+03 E0= -.81311810E+03  d E =-.813118E+03  mag=     1.0000
  18 F= -.81311069E+03 E0= -.81311069E+03  d E =-.813111E+03  mag=     1.0000
  19 F= -.81312654E+03 E0= -.81312654E+03  d E =-.813127E+03  mag=     1.0000
  20 F= -.81311144E+03 E0= -.81311144E+03  d E =-.813111E+03  mag=     1.0000
  21 F= -.81313471E+03 E0= -.81313471E+03  d E =-.813135E+03  mag=     1.0000
  22 F= -.81311192E+03 E0= -.81311192E+03  d E =-.813112E+03  mag=     1.0000
  23 F= -.81313864E+03 E0= -.81313864E+03  d E =-.813139E+03  mag=     1.0000
  24 F= -.81313406E+03 E0= -.81313406E+03  d E =-.813134E+03  mag=     1.0000
  25 F= -.81314073E+03 E0= -.81314073E+03  d E =-.813141E+03  mag=     1.0000
  26 F= -.81313632E+03 E0= -.81313632E+03  d E =-.813136E+03  mag=     1.0000
  27 F= -.81314172E+03 E0= -.81314172E+03  d E =-.813142E+03  mag=     1.0000
  28 F= -.81313419E+03 E0= -.81313419E+03  d E =-.813134E+03  mag=     1.0000
  29 F= -.81314260E+03 E0= -.81314260E+03  d E =-.813143E+03  mag=     1.0000
  30 F= -.81313375E+03 E0= -.81313375E+03  d E =-.813134E+03  mag=     1.0000
   1 F= -.81313408E+03 E0= -.81313408E+03  d E =-.209150E-21  mag=     1.0000

       N       E                     dE             d eps       ncg     rms          rms(c)
DAV:   1    -0.813134076587E+03   -0.81313E+03   -0.11891E-05   472   0.599E-03    0.506E-03
DAV:   2    -0.813134075912E+03    0.67498E-06   -0.17576E-06   472   0.245E-03    0.494E-03
DAV:   3    -0.813134075919E+03   -0.63592E-08   -0.38335E-07   472   0.107E-03
   1 F= -.81313408E+03 E0= -.81313408E+03  d E =-.209150E-21  mag=     1.0000

  free  energy   TOTEN  =      -813.13407592 eV
  energy  without entropy=     -813.13407592  energy(sigma->0) =     -813.13407592
```

It started from the perfect crystal's positions, with the bonds round one or two ions bent to hold the extra charge, slightly shaken. In 32 steps F fell by 1.68 eV, E0 ended at −813.1341 eV, and the largest force ended at 0.194 eV/Å. The cell's moment is 1.00 μB. The relaxation and the second sampling of k took 96 min of wall time on 16 CPU cores.

Its atoms are N 1 to 12, O 13 to 60, Al 61 to 80 and P 81 to 88. These are the relaxed atoms nearest to the carrier, which is placed at the centre of the change in the moments, and any others that moved far or hold much spin, with the moments that VASP found in their spheres.

| Atom | From the carrier (Å) | Offset x, y, z (Å) | Moved (Å) | Moment (μB) |
|---|---|---|---|---|
| P85 | 0.15 | −0.05 0.00 −0.14 | 0.25 | 0.29 |
| O54 | 1.39 | 0.99 −0.51 0.83 | 0.11 | 0.12 |
| O19 | 1.51 | −1.44 −0.36 0.31 | 0.07 | 0.08 |
| O44 | 1.62 | 0.03 1.61 −0.18 | 0.04 | 0.08 |
| Al78 | 2.78 | −0.12 2.30 1.57 | 0.13 | 0.00 |
| Al72 | 3.06 | −2.42 −0.54 1.78 | 0.06 | 0.01 |
| O40 | 3.11 | −1.61 1.49 2.20 | 0.02 | 0.00 |
| Al74 | 3.15 | 2.55 −1.42 1.19 | 0.07 | 0.00 |
| Al65 | 3.24 | −0.37 2.59 −1.92 | 0.13 | 0.00 |
| N8 | 3.30 | 2.93 1.18 −0.98 | 0.14 | 0.00 |
| O47 | 3.55 | 2.53 −2.49 −0.22 | 0.07 | 0.00 |
| O35 | 3.58 | −1.25 1.59 −2.95 | 0.08 | 0.01 |
| O27 | 3.62 | 1.08 2.00 2.81 | 0.01 | 0.00 |
| N6 | 3.63 | −3.00 −1.24 −1.63 | 0.06 | 0.00 |

VASP's levels round the last filled one were these, in eV.

```
 spin component 1
 k-point     1 :       0.2300   -0.2300   -0.4580
  band No.  band energies     occupation
    219       0.7658      1.00000
    220       0.8182      1.00000
    221       0.9077      1.00000
    222       1.0511      1.00000
    223       1.1308      1.00000
    224       2.2778      1.00000
    225       5.5238      0.00000
    226       5.5690      0.00000
    227       5.8422      0.00000
    228       5.9077      0.00000
    229       6.3961      0.00000
    230       6.4286      0.00000
 spin component 2
 k-point     1 :       0.2300   -0.2300   -0.4580
  band No.  band energies     occupation
    218       0.7403      1.00000
    219       0.8172      1.00000
    220       0.8410      1.00000
    221       1.0498      1.00000
    222       1.1302      1.00000
    223       2.2778      1.00000
    224       3.3433      0.00000
    225       5.5241      0.00000
    226       5.5709      0.00000
    227       5.8428      0.00000
    228       5.9138      0.00000
    229       6.3982      0.00000
```

The mean potential at the atoms differs from the perfect cell's so that +0.033 eV is added to each, and the perfect cell's highest filled level, 2.096 eV, is taken away. The shares are from VASP's projections on the atoms.

| Spin | Band | Level (eV) | Filling | Atoms spanned | Largest shares |
|---|---|---|---|---|---|
| up | 224 | 0.22 | 1.00 | 3.9 | P81 42%, O30 20%, O43 14% |
| up | 225 | 3.46 | 0.00 | 2.4 | N12 47%, N7 44% |
| down | 223 | 0.22 | 1.00 | 3.9 | P81 42%, O30 20%, O43 14% |
| down | 224 | 1.28 | 0.00 | 3.5 | P85 47%, O54 18%, O19 13% |

VASP's potentials at the atoms were these, in eV.

```
       1 -71.6291       2 -70.3774       3 -70.5476       4 -70.5408       5 -70.4196
       6 -71.5080       7 -71.6871       8 -70.4545       9 -70.5860      10 -70.5893
      11 -70.4769      12 -71.5948      13 -76.1764      14 -75.9187      15 -76.3102
      16 -76.8894      17 -76.0645      18 -76.1623      19 -77.3127      20 -76.4736
      21 -75.8690      22 -76.4720      23 -75.2941      24 -76.1233      25 -75.6595
      26 -76.2264      27 -76.0315      28 -75.9157      29 -75.3169      30 -75.7402
      31 -76.1993      32 -75.9228      33 -75.9148      34 -75.9490      35 -74.7249
      36 -76.0400      37 -76.2196      38 -75.8126      39 -76.4122      40 -76.9978
      41 -76.2482      42 -76.0352      43 -75.7090      44 -78.1795      45 -75.6882
      46 -76.5607      47 -75.5251      48 -76.4060      49 -75.2879      50 -76.1303
      51 -75.8279      52 -75.5700      53 -75.3844      54 -77.4190      55 -76.3392
      56 -75.9265      57 -76.2181      58 -76.0643      59 -74.2948      60 -76.1885
      61 -79.2048      62 -79.2660      63 -79.4591      64 -79.0414      65 -79.3702
      66 -79.1207      67 -79.2827      68 -79.6332      69 -79.5344      70 -79.0300
      71 -79.0491      72 -79.6409      73 -79.4035      74 -79.3493      75 -78.7581
      76 -79.2541      77 -78.9803      78 -80.1224      79 -79.5137      80 -78.8161
      81 -88.8738      82 -90.4027      83 -90.3679      84 -90.7313      85 -91.2474
      86 -90.5809      87 -90.5017      88 -90.8600
```

The point-charge model gives +0.389 eV for the images. Beyond 4.84 Å the 49 far atoms' potentials differ from the model's by +0.037 V, with a scatter of 0.058 V. So E_corr = 0.389 − (+1)(0.037) = +0.352 eV.

E_defect − E_perfect = −813.1341 − (−810.6898) = −2.444 eV.

With the second sampling of k the same atoms gave this.

```
   1 F= -.81313102E+03 E0= -.81313102E+03  d E =-.136128E-12  mag=     1.0000
```

There the difference is −813.1310 − (−810.6849) = −2.446 eV. The error bar is √(0.002² + 0.058² + 0.015²), which is rounded to 0.06 eV.

Against a free hole at the band's edge its energy is −2.444 + 0.352 + (+1)(1.509) = −0.58 ± 0.06 eV, or +0.03 eV with the edge of r²SCAN+rVV10. A negative value means that it traps itself.

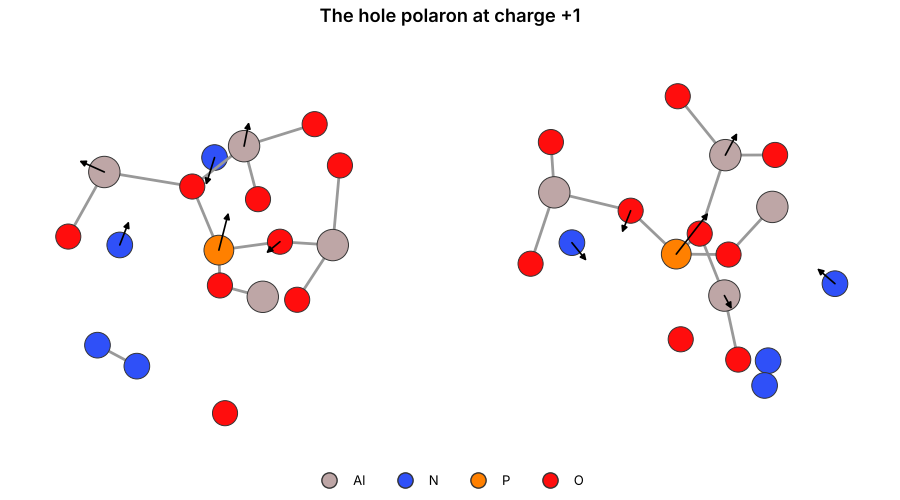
The relaxed atoms within 3.9 Å of the hole polaron at charge +1, in two views. An arrow starts at an atom's new place and shows the move that brought it there, 5 times enlarged, where that is over 0.1 Å.

#### An added electron

VASP printed this energy after each step of the relaxation, in eV, and then these last iterations.

```
   1 F= -.80435108E+03 E0= -.80434713E+03  d E =-.790419E-02  mag=     0.3444
   1 F= -.80425017E+03 E0= -.80424553E+03  d E =-.804250E+03  mag=     0.4677
   2 F= -.80459518E+03 E0= -.80459038E+03  d E =-.804595E+03  mag=     0.4320
   3 F= -.80408949E+03 E0= -.80408469E+03  d E =-.804089E+03  mag=     0.4313
   4 F= -.80473516E+03 E0= -.80472973E+03  d E =-.804735E+03  mag=     0.2175
   5 F= -.80371401E+03 E0= -.80370837E+03  d E =-.803714E+03  mag=     0.0380
   6 F= -.80481415E+03 E0= -.80480871E+03  d E =-.804814E+03  mag=     0.2106
   7 F= -.80450828E+03 E0= -.80450266E+03  d E =-.804508E+03  mag=     0.0594
   8 F= -.80515766E+03 E0= -.80515225E+03  d E =-.805158E+03  mag=     0.2280
   9 F= -.80495886E+03 E0= -.80495388E+03  d E =-.804959E+03  mag=     0.3831
  10 F= -.80520804E+03 E0= -.80520277E+03  d E =-.805208E+03  mag=     0.2858
  11 F= -.80519776E+03 E0= -.80519275E+03  d E =-.805198E+03  mag=     0.3743
  12 F= -.80478170E+03 E0= -.80477710E+03  d E =-.804782E+03  mag=     0.4773
  13 F= -.80506054E+03 E0= -.80505544E+03  d E =-.805061E+03  mag=     0.3466
  14 F= -.80520065E+03 E0= -.80519602E+03  d E =-.805201E+03  mag=     0.4717
  15 F= -.80518492E+03 E0= -.80518092E+03  d E =-.805185E+03  mag=     0.5928
  16 F= -.80526169E+03 E0= -.80525886E+03  d E =-.805262E+03  mag=     0.7593
  17 F= -.80461756E+03 E0= -.80461756E+03  d E =-.804618E+03  mag=     1.0000
  18 F= -.80536503E+03 E0= -.80536476E+03  d E =-.805365E+03  mag=     0.9956
  19 F= -.80523991E+03 E0= -.80523991E+03  d E =-.805240E+03  mag=     1.0000
  20 F= -.80545212E+03 E0= -.80545212E+03  d E =-.805452E+03  mag=     1.0000
  21 F= -.80547650E+03 E0= -.80547650E+03  d E =-.805476E+03  mag=     1.0000
  22 F= -.80549389E+03 E0= -.80549389E+03  d E =-.805494E+03  mag=     1.0000
  23 F= -.80549628E+03 E0= -.80549628E+03  d E =-.805496E+03  mag=     1.0000
  24 F= -.80550981E+03 E0= -.80550981E+03  d E =-.805510E+03  mag=     1.0000
  25 F= -.80549974E+03 E0= -.80549974E+03  d E =-.805500E+03  mag=     1.0000
  26 F= -.80552024E+03 E0= -.80552024E+03  d E =-.805520E+03  mag=     1.0000
  27 F= -.80549670E+03 E0= -.80549670E+03  d E =-.805497E+03  mag=     1.0000
  28 F= -.80552930E+03 E0= -.80552930E+03  d E =-.805529E+03  mag=     1.0000
  29 F= -.80552692E+03 E0= -.80552692E+03  d E =-.805527E+03  mag=     1.0000
  30 F= -.80553873E+03 E0= -.80553873E+03  d E =-.805539E+03  mag=     1.0000
  31 F= -.80552761E+03 E0= -.80552761E+03  d E =-.805528E+03  mag=     1.0000
  32 F= -.80554447E+03 E0= -.80554447E+03  d E =-.805544E+03  mag=     1.0000
  33 F= -.80553303E+03 E0= -.80553303E+03  d E =-.805533E+03  mag=     1.0000
  34 F= -.80555024E+03 E0= -.80555024E+03  d E =-.805550E+03  mag=     1.0000
  35 F= -.80553692E+03 E0= -.80553692E+03  d E =-.805537E+03  mag=     1.0000
  36 F= -.80555580E+03 E0= -.80555580E+03  d E =-.805556E+03  mag=     1.0000
  37 F= -.80554537E+03 E0= -.80554537E+03  d E =-.805545E+03  mag=     1.0000
  38 F= -.80556106E+03 E0= -.80556106E+03  d E =-.805561E+03  mag=     1.0000
  39 F= -.80555074E+03 E0= -.80555074E+03  d E =-.805551E+03  mag=     1.0000
  40 F= -.80556608E+03 E0= -.80556608E+03  d E =-.805566E+03  mag=     1.0000
  41 F= -.80555519E+03 E0= -.80555519E+03  d E =-.805555E+03  mag=     1.0000
  42 F= -.80557521E+03 E0= -.80557521E+03  d E =-.805575E+03  mag=     1.0000
  43 F= -.80556361E+03 E0= -.80556361E+03  d E =-.805564E+03  mag=     1.0000
  44 F= -.80558472E+03 E0= -.80558472E+03  d E =-.805585E+03  mag=     1.0000
  45 F= -.80557330E+03 E0= -.80557330E+03  d E =-.805573E+03  mag=     1.0000
  46 F= -.80559671E+03 E0= -.80559671E+03  d E =-.805597E+03  mag=     1.0000
  47 F= -.80557995E+03 E0= -.80557995E+03  d E =-.805580E+03  mag=     1.0000
  48 F= -.80561179E+03 E0= -.80561179E+03  d E =-.805612E+03  mag=     1.0000
  49 F= -.80559571E+03 E0= -.80559571E+03  d E =-.805596E+03  mag=     1.0000
  50 F= -.80562618E+03 E0= -.80562618E+03  d E =-.805626E+03  mag=     1.0000
  51 F= -.80560903E+03 E0= -.80560903E+03  d E =-.805609E+03  mag=     1.0000
  52 F= -.80563937E+03 E0= -.80563937E+03  d E =-.805639E+03  mag=     1.0000
  53 F= -.80561640E+03 E0= -.80561640E+03  d E =-.805616E+03  mag=     1.0000
  54 F= -.80565035E+03 E0= -.80565035E+03  d E =-.805650E+03  mag=     1.0000
  55 F= -.80565835E+03 E0= -.80565835E+03  d E =-.805658E+03  mag=     1.0000
  56 F= -.80566377E+03 E0= -.80566377E+03  d E =-.805664E+03  mag=     1.0000
  57 F= -.80566926E+03 E0= -.80566926E+03  d E =-.805669E+03  mag=     1.0000
  58 F= -.80567126E+03 E0= -.80567126E+03  d E =-.805671E+03  mag=     1.0000
  59 F= -.80567590E+03 E0= -.80567590E+03  d E =-.805676E+03  mag=     1.0000
   1 F= -.80567613E+03 E0= -.80567613E+03  d E =-.613931E-26  mag=     1.0000

       N       E                     dE             d eps       ncg     rms          rms(c)
DAV:   1    -0.805676132664E+03   -0.80568E+03   -0.16232E-06   480   0.232E-03    0.127E-03
DAV:   2    -0.805676132642E+03    0.21777E-07   -0.20327E-07   480   0.966E-04    0.152E-03
DAV:   3    -0.805676132579E+03    0.63425E-07   -0.55063E-08   480   0.457E-04
   1 F= -.80567613E+03 E0= -.80567613E+03  d E =-.613931E-26  mag=     1.0000

  free  energy   TOTEN  =      -805.67613258 eV
  energy  without entropy=     -805.67613258  energy(sigma->0) =     -805.67613258
```

It started from the perfect crystal's positions, with the bonds round one or two ions bent to hold the extra charge, slightly shaken. In 61 steps F fell by 1.33 eV, E0 ended at −805.6761 eV, and the largest force ended at 0.301 eV/Å. The cell's moment is 1.00 μB. The relaxation and the second sampling of k took 230 min of wall time on 16 CPU cores.

Its atoms are N 1 to 12, O 13 to 60, Al 61 to 80 and P 81 to 88. These are the relaxed atoms nearest to the carrier, which is placed at the centre of the change in the moments, and any others that moved far or hold much spin, with the moments that VASP found in their spheres.

| Atom | From the carrier (Å) | Offset x, y, z (Å) | Moved (Å) | Moment (μB) |
|---|---|---|---|---|
| N6 | 0.45 | −0.12 −0.17 0.40 | 0.41 | 0.31 |
| N1 | 0.73 | 0.18 0.28 −0.64 | 0.44 | 0.24 |
| Al77 | 2.53 | −0.26 −1.96 1.58 | 0.16 | 0.01 |
| Al63 | 2.56 | 0.63 1.69 −1.82 | 0.75 | 0.01 |
| O19 | 2.80 | 1.57 0.90 2.13 | 0.10 | 0.00 |
| O34 | 2.81 | 1.45 −2.19 0.98 | 0.17 | 0.01 |
| O17 | 2.85 | −2.19 −1.20 −1.37 | 0.08 | 0.00 |
| O23 | 2.92 | −2.12 −1.29 1.55 | 0.17 | 0.00 |
| N2 | 2.99 | −1.38 2.51 0.84 | 0.12 | 0.00 |
| O50 | 3.16 | 2.19 −1.78 −1.41 | 0.04 | 0.00 |
| O29 | 3.18 | −0.20 −0.85 3.06 | 0.07 | 0.00 |
| N5 | 3.20 | −0.41 2.98 1.09 | 0.09 | 0.00 |
| Al80 | 3.23 | −2.41 −2.15 0.08 | 0.03 | 0.00 |
| O31 | 3.28 | −0.14 −1.81 −2.73 | 0.10 | 0.01 |
| O51 | 5.51 | 1.31 2.73 −4.61 | 0.37 | 0.00 |
| N9 | 5.73 | 3.50 −3.26 3.15 | 0.38 | 0.00 |

VASP's levels round the last filled one were these, in eV.

```
 spin component 1
 k-point     1 :       0.2300   -0.2300   -0.4580
  band No.  band energies     occupation
    220       0.8724      1.00000
    221       0.9645      1.00000
    222       1.2093      1.00000
    223       1.9791      1.00000
    224       2.2238      1.00000
    225       4.4070      1.00000
    226       5.2836      0.00000
    227       5.5857      0.00000
    228       5.7545      0.00000
    229       6.1599      0.00000
    230       6.3412      0.00000
    231       6.4738      0.00000
 spin component 2
 k-point     1 :       0.2300   -0.2300   -0.4580
  band No.  band energies     occupation
    219       0.8440      1.00000
    220       0.8749      1.00000
    221       0.9704      1.00000
    222       1.2110      1.00000
    223       1.9816      1.00000
    224       2.2240      1.00000
    225       5.2837      0.00000
    226       5.5856      0.00000
    227       6.0447      0.00000
    228       6.1553      0.00000
    229       6.2471      0.00000
    230       6.3455      0.00000
```

The mean potential at the atoms differs from the perfect cell's so that −0.037 eV is added to each, and the perfect cell's highest filled level, 2.096 eV, is taken away. The shares are from VASP's projections on the atoms.

| Spin | Band | Level (eV) | Filling | Atoms spanned | Largest shares |
|---|---|---|---|---|---|
| up | 225 | 2.27 | 1.00 | 2.7 | N6 45%, N1 40% |
| up | 226 | 3.15 | 0.00 | 2.4 | N12 47%, N7 45% |
| down | 224 | 0.09 | 1.00 | 4 | P81 41%, O30 22%, O43 13% |
| down | 225 | 3.15 | 0.00 | 2.4 | N12 47%, N7 44% |

VASP's potentials at the atoms were these, in eV.

```
       1 -69.4879       2 -70.4656       3 -70.8640       4 -70.8712       5 -70.4914
       6 -69.4155       7 -71.9485       8 -70.7367       9 -70.4785      10 -70.4839
      11 -70.7807      12 -71.8680      13 -76.3114      14 -76.1581      15 -76.4294
      16 -76.8014      17 -76.2754      18 -76.1440      19 -75.9590      20 -76.5430
      21 -76.0194      22 -76.5545      23 -75.1206      24 -76.4196      25 -75.6878
      26 -76.4964      27 -76.1514      28 -75.9493      29 -75.2613      30 -75.7383
      31 -76.3545      32 -76.0614      33 -76.0252      34 -75.8571      35 -74.5579
      36 -76.0658      37 -76.4160      38 -76.0403      39 -76.5344      40 -76.9343
      41 -76.3889      42 -76.2901      43 -75.8327      44 -76.7869      45 -75.6781
      46 -76.5214      47 -75.6571      48 -76.3739      49 -75.3374      50 -76.2111
      51 -74.3198      52 -75.2465      53 -75.5534      54 -76.0467      55 -76.5042
      56 -75.5786      57 -76.3012      58 -76.2790      59 -74.5495      60 -76.2394
      61 -79.4875      62 -79.5108      63 -79.1896      64 -79.0552      65 -79.0737
      66 -79.1483      67 -79.4337      68 -78.9753      69 -79.8695      70 -79.2108
      71 -79.3022      72 -79.2854      73 -79.6612      74 -79.3349      75 -78.9535
      76 -79.4369      77 -79.0338      78 -79.9245      79 -78.9203      80 -78.9749
      81 -89.0125      82 -90.6576      83 -90.4568      84 -90.8506      85 -89.2304
      86 -90.6836      87 -90.7434      88 -90.9267
```

O51, 5.5 Å away, lies 1.6 V from the far atoms' median. So the alignment leaves out Al68, O51 and Al79.

The point-charge model gives +0.389 eV for the images. Beyond 4.84 Å the 49 remaining far atoms' potentials differ from the model's by −0.034 V, with a scatter of 0.099 V. So E_corr = 0.389 − (−1)(−0.034) = +0.355 eV.

E_defect − E_perfect = −805.6761 − (−810.6898) = 5.014 eV.

With the second sampling of k the same atoms gave this.

```
   1 F= -.80566823E+03 E0= -.80566823E+03  d E =-.290764E-17  mag=     1.0000
```

There the difference is −805.6682 − (−810.6849) = 5.017 eV. The error bar is √(0.003² + 0.099² + 0.037²), which is rounded to 0.11 eV.

Against a free electron at the band's edge its energy is 5.014 + 0.355 + (−1)(6.189) = −0.82 ± 0.11 eV, or −0.14 eV with the edge of r²SCAN+rVV10. A negative value means that it traps itself.

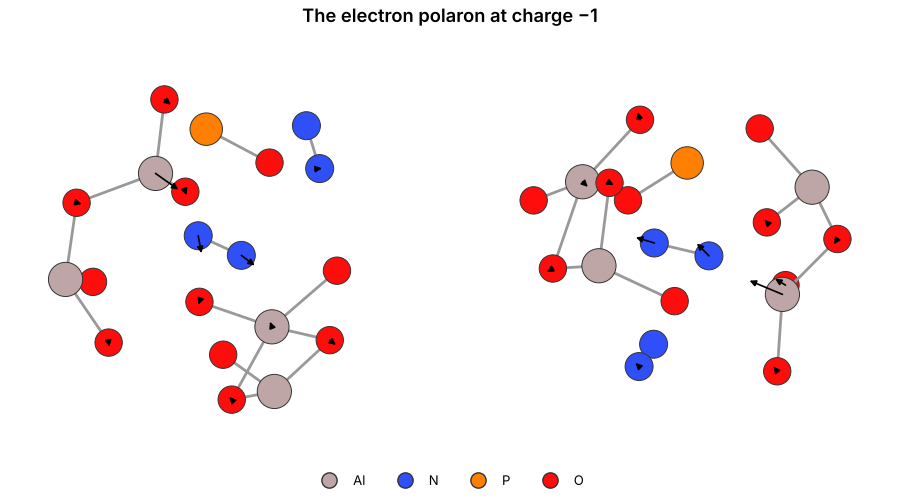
The relaxed atoms within 3.5 Å of the electron polaron at charge −1, in two views. An arrow starts at an atom's new place and shows the move that brought it there, at true scale, where that is over 0.1 Å.

### All the formation energies

| Defect | Charge | fixed by the rival phases (eV) | Error bar (eV) |
|---|---|---|---|
| Al vacancy | 0 | 2.54 | 0.01 |
| Al vacancy | −2 | 8.15 | 0.43 |
| Al vacancy | −3 | 14.15 | 0.57 |
| Al interstitial | +3 | −0.38 | 0.33 |
| Al interstitial | +2 | 0.71 | 0.22 |
| Al interstitial | +1 | 3.75 | 0.13 |
| Al-on-N antisite | 0 | 3.51 | 0.01 |
| Al-on-N antisite | −1 | 8.72 | 0.24 |
| Al-on-N antisite | −2 | 13.82 | 0.45 |
| Al-on-P antisite | 0 | 1.79 | 0.01 |
| Al-on-P antisite | −1 | 5.42 | 0.07 |
| Al-on-P antisite | −2 | 10.59 | 0.36 |
| N vacancy | −1 | 6.41 | 0.12 |
| N vacancy | −2 | 10.21 | 0.37 |
| N vacancy | −3 | 14.16 | 1.12 |
| N vacancy | −4 | 19.49 | 1.26 |
| N vacancy | −5 | 23.96 | 2.31 |
| N interstitial | +4 | 4.30 | 1.43 |
| N interstitial | +3 | 2.39 | 1.10 |
| N-on-Al antisite | +2 | 5.02 | 0.55 |
| N-on-Al antisite | +1 | 4.71 | 0.19 |
| N-on-Al antisite | 0 | 6.42 | 0.01 |
| N-on-O antisite | +1 | −0.49 | 0.08 |
| N-on-O antisite | 0 | 0.43 | 0.01 |
| N-on-O antisite | −1 | 3.14 | 0.04 |
| P vacancy | +3 | 6.93 | 1.13 |
| P vacancy | +2 | 5.32 | 0.48 |
| P vacancy | 0 | 5.29 | 0.01 |
| P vacancy | −1 | 6.86 | 0.14 |
| P interstitial | +1 | 1.07 | 0.08 |
| P interstitial | 0 | 2.74 | 0.01 |
| P interstitial | −1 | 5.81 | 0.10 |
| P interstitial | −2 | 10.19 | 0.41 |
| P interstitial | −3 | 17.50 | 0.96 |
| P-on-Al antisite | +2 | −1.85 | 0.19 |
| P-on-Al antisite | +1 | 0.20 | 0.09 |
| P-on-Al antisite | 0 | 1.87 | 0.01 |
| P-on-O antisite | +1 | 3.72 | 0.16 |
| P-on-O antisite | 0 | 5.38 | 0.01 |
| P-on-O antisite | −1 | 9.02 | 0.10 |
| O vacancy | +2 | −1.47 | 0.24 |
| O vacancy | +1 | 1.32 | 0.08 |
| O vacancy | 0 | 4.17 | 0.01 |
| O interstitial | 0 | −0.83 | 0.02 |
| O interstitial | −1 | 2.86 | 0.15 |
| O interstitial | −2 | 7.93 | 0.66 |
| O-on-N antisite | +1 | 3.11 | 0.06 |
| O-on-N antisite | 0 | 3.78 | 0.01 |
| O-on-N antisite | −1 | 6.84 | 0.15 |
| O-on-P antisite | 0 | 8.56 | 0.01 |
| O-on-P antisite | −1 | 10.27 | 0.18 |

These are for a Fermi level at the valence band's top, and each grows by its charge times the Fermi level.

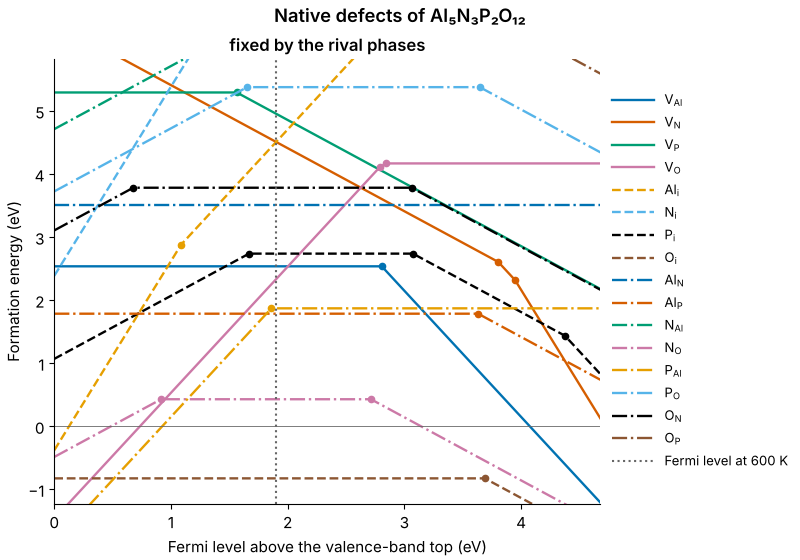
Each defect's formation energy against the Fermi level, in the lowest of the charge states that gave an energy, at the chemical potentials that the neighbouring phases fix. A line's slope is the charge, and a dot is a transition level. Vacancies (V) are solid, interstitials (i) dashed and antisites dash-dotted. The dotted line is the Fermi level at which the undoped crystal is neutral at 600 K. Lines above 5.8 eV or below −1.2 eV are cut off.

| Defect | Transition levels (eV above the valence band's top) |
|---|---|
| Al vacancy | (0/−2) at 2.81 ± 0.21 (at 0 a hole is on a host P 5.8 Å away) (no energy for charge −1 and +1) |
| Al interstitial | (+3/+2) at 1.09 ± 0.40; (+2/+1) at 3.04 ± 0.26 |
| Al-on-N antisite | 0 throughout, of the charges tried (at 0 an electron is on a host N 1.7 Å away) |
| Al-on-P antisite | (0/−1) at 3.63 ± 0.07 |
| N vacancy | (−1/−2) at 3.80 ± 0.39; (−2/−3) at 3.95 ± 1.17 (at −2 an electron is on a host N 7.2 Å away) (at −3 an electron is on a host N 7.3 Å away) |
| N interstitial | +3 throughout, of the charges tried |
| N-on-Al antisite | (+1/0) at 1.70 ± 0.19 |
| N-on-O antisite | (+1/0) at 0.92 ± 0.08; (0/−1) at 2.71 ± 0.04 |
| P vacancy | (0/−1) at 1.56 ± 0.14 (at 0 a hole is on a host O 2.2 Å away) (no energy for charge +1) |
| P interstitial | (+1/0) at 1.67 ± 0.08; (0/−1) at 3.07 ± 0.09; (−1/−2) at 4.38 ± 0.42 (at −2 an electron is on a host N 3.8 Å away) |
| P-on-Al antisite | (+2/0) at 1.86 ± 0.10 |
| P-on-O antisite | (+1/0) at 1.65 ± 0.15; (0/−1) at 3.65 ± 0.09 |
| O vacancy | (+2/+1) at 2.79 ± 0.25; (+1/0) at 2.85 ± 0.08 |
| O interstitial | (0/−1) at 3.69 ± 0.15 (at −1 an electron is on a host N 4.2 Å away) |
| O-on-N antisite | (+1/0) at 0.68 ± 0.06; (0/−1) at 3.06 ± 0.15 |
| O-on-P antisite | (0/−1) at 1.71 ± 0.18 (no energy for charge +1) |

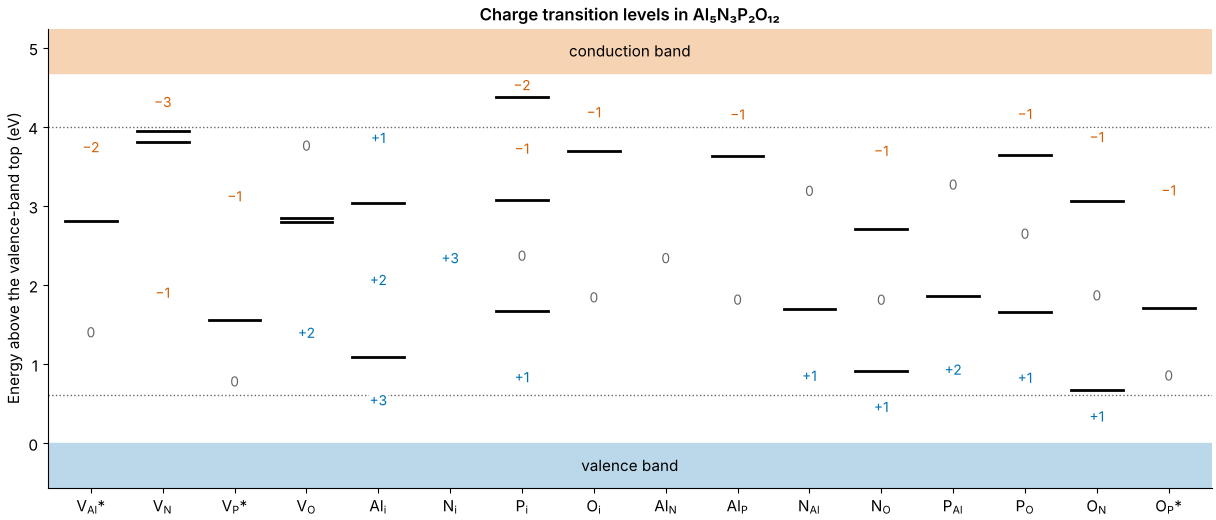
Each defect's transition levels in the gap, as black bars, with the charge that it takes for a Fermi level between them. Only some charges were tried, so a level can be missing, most of all for a dear defect. A defect without a bar keeps one of those charges across the gap, and a range too narrow for a label has none. A star marks one for which some charge gave no energy, so that its levels may be incomplete or misplaced. No error bars are drawn, though for 1 of these levels they exceed 1 eV. The band edges are HSE06's, and the dotted lines are those of r²SCAN+rVV10.

### Disorder that keeps the composition

A set of defects that changes neither the composition nor the charge has an energy that depends on no chemical potential or band edge. Its members are far apart, and take the cheapest of their calculated charges that cancel, one for each kind. Where a charge gave no energy, that can force unlikely ones, and the sum is only an upper bound. In its error bar their changes with k add with their signs.

| Set | Defects | Their E_f against the pure elements (eV) | Sum (eV) | For each defect (eV) |
|---|---|---|---|---|
| O Frenkel pair | O vacancy at 0, O interstitial at 0 | (7.12) + (−3.78) | 3.34 ± 0.02 | 1.67 |
| Al–P exchange | Al-on-P antisite at 0, P-on-Al antisite at 0 | (−0.77) + (4.42) | 3.66 ± 0.02 | 1.83 |
| N–O exchange | N-on-O antisite at 0, O-on-N antisite at 0 | (3.53) + (0.68) | 4.21 ± 0.02 | 2.11 |
| P Frenkel pair | P vacancy at −1, P interstitial at +1 | (8.12) + (−0.20) | 7.93 ± 0.16 | 3.96 |
| Schottky set | 5 × Al vacancy at −2, 3 × N vacancy at −4, 12 × O vacancy at +2, 2 × P vacancy at −1 | 5 × (11.97) + 3 × (19.35) + 12 × (1.49) + 2 × (8.12), with 22 atoms returned to the crystal at −2.575 each | 95.32 ± 5.18 | 4.33 |
| Al Frenkel pair | Al vacancy at −2, Al interstitial at +2 | (11.97) + (−3.11) | 8.86 ± 0.49 | 4.43 |
| Al–N exchange | Al-on-N antisite at 0, N-on-Al antisite at 0 | (−0.46) + (10.38) | 9.92 ± 0.02 | 4.96 |
| P–O exchange | P-on-O antisite at 0, O-on-P antisite at 0 | (7.06) + (6.87) | 13.94 ± 0.02 | 6.97 |
| N Frenkel pair | N vacancy at −3, N interstitial at +3 | (14.02) + (2.53) | 16.55 ± 1.57 | 8.27 |

### A larger supercell

The error bars leave out the supercell's size, so the leading defects were relaxed again in 176 atoms, a cell with edges of 13.85, 13.87 and 13.93 Å. Only the directions in which it grew are tested. Each started from the smaller cell's displacements, with the k-point (0.230, 0.270, 0.208).

The perfect supercell's runs took 6 min of wall time on 16 CPU cores. VASP's last iterations for it, and its energy in eV, were these.

```
       N       E                     dE             d eps       ncg     rms          rms(c)
...
DAV:   2    -0.162136515791E+04    0.24547E+00   -0.17335E+00   944   0.244E+00    0.935E+00
DAV:   3    -0.162139549191E+04   -0.30334E-01   -0.11478E+00   944   0.168E+00    0.247E+00
DAV:   4    -0.162135966482E+04    0.35827E-01   -0.28712E-01   944   0.900E-01    0.131E+00
DAV:   5    -0.162135765541E+04    0.20094E-02   -0.25050E-02   944   0.293E-01    0.764E-01
DAV:   6    -0.162135758819E+04    0.67217E-04   -0.37082E-03   928   0.106E-01    0.275E-01
DAV:   7    -0.162135725789E+04    0.33030E-03   -0.11815E-03   552   0.636E-02
   1 F= -.16213573E+04 E0= -.16213573E+04  d E =-.140442E-27

  free  energy   TOTEN  =     -1621.35725789 eV
  energy  without entropy=    -1621.35725789  energy(sigma->0) =    -1621.35725789
```

It printed this electrostatic potential at each atom, as an electron's energy in eV. Its atoms are N 1 to 24, O 25 to 120, Al 121 to 160 and P 161 to 176.

```
       1 -71.6595       2 -70.4750       3 -70.7286       4 -70.7226       5 -70.5146
       6 -71.5572       7 -71.6595       8 -70.4749       9 -70.7285      10 -70.7226
      11 -70.5146      12 -71.5573      13 -71.6594      14 -70.4749      15 -70.7286
      16 -70.7225      17 -70.5146      18 -71.5568      19 -71.6594      20 -70.4749
      21 -70.7286      22 -70.7225      23 -70.5145      24 -71.5568      25 -76.3000
      26 -75.9502      27 -76.4055      28 -76.8868      29 -76.2847      30 -76.2020
      31 -75.8634      32 -76.6438      33 -75.8074      34 -76.5676      35 -75.4582
      36 -76.3346      37 -75.4688      38 -76.2653      39 -75.9126      40 -75.7133
      41 -75.3587      42 -75.9105      43 -76.3919      44 -75.9216      45 -76.0740
      46 -76.0821      47 -74.4438      48 -76.1348      49 -76.3000      50 -75.9501
      51 -76.4054      52 -76.8868      53 -76.2847      54 -76.2021      55 -75.8632
      56 -76.6435      57 -75.8073      58 -76.5676      59 -75.4582      60 -76.3346
      61 -75.4688      62 -76.2654      63 -75.9127      64 -75.7132      65 -75.3587
      66 -75.9106      67 -76.3918      68 -75.9215      69 -76.0740      70 -76.0821
      71 -74.4438      72 -76.1348      73 -76.3004      74 -75.9500      75 -76.4055
      76 -76.8869      77 -76.2846      78 -76.2020      79 -75.8633      80 -76.6436
      81 -75.8073      82 -76.5677      83 -75.4583      84 -76.3345      85 -75.4689
      86 -76.2652      87 -75.9124      88 -75.7132      89 -75.3589      90 -75.9106
      91 -76.3919      92 -75.9216      93 -76.0741      94 -76.0821      95 -74.4437
      96 -76.1348      97 -76.3002      98 -75.9500      99 -76.4057     100 -76.8869
     101 -76.2845     102 -76.2020     103 -75.8633     104 -76.6436     105 -75.8074
     106 -76.5676     107 -75.4583     108 -76.3345     109 -75.4689     110 -76.2651
     111 -75.9124     112 -75.7133     113 -75.3589     114 -75.9107     115 -76.3919
     116 -75.9215     117 -76.0741     118 -76.0821     119 -74.4437     120 -76.1348
     121 -79.2384     122 -79.3372     123 -79.4630     124 -79.1500     125 -78.9619
     126 -79.2495     127 -79.1771     128 -79.7559     129 -79.5995     130 -79.0449
     131 -79.2384     132 -79.3372     133 -79.4629     134 -79.1500     135 -78.9619
     136 -79.2495     137 -79.1770     138 -79.7559     139 -79.5995     140 -79.0449
     141 -79.2383     142 -79.3371     143 -79.4630     144 -79.1501     145 -78.9616
     146 -79.2496     147 -79.1770     148 -79.7561     149 -79.5994     150 -79.0452
     151 -79.2383     152 -79.3371     153 -79.4631     154 -79.1500     155 -78.9616
     156 -79.2496     157 -79.1770     158 -79.7561     159 -79.5993     160 -79.0452
     161 -89.0722     162 -90.6163     163 -90.5236     164 -90.8338     165 -89.0722
     166 -90.6163     167 -90.5236     168 -90.8337     169 -89.0722     170 -90.6162
     171 -90.5237     172 -90.8337     173 -89.0722     174 -90.6162     175 -90.5237
     176 -90.8338
```

#### The N-on-O antisite at 0

VASP's energies, step by step, were these.

```
   1 F= -.16210145E+04 E0= -.16210145E+04  d E =-.309366E-20  mag=     1.0000
   1 F= -.16207115E+04 E0= -.16207115E+04  d E =-.162071E+04  mag=     1.0000
   2 F= -.16210596E+04 E0= -.16210596E+04  d E =-.162106E+04  mag=     1.0000
   3 F= -.16210273E+04 E0= -.16210273E+04  d E =-.162103E+04  mag=     1.0000
   4 F= -.16210760E+04 E0= -.16210760E+04  d E =-.162108E+04  mag=     1.0000
   5 F= -.16210556E+04 E0= -.16210556E+04  d E =-.162106E+04  mag=     1.0000
   6 F= -.16210756E+04 E0= -.16210756E+04  d E =-.162108E+04  mag=     1.0000
   7 F= -.16210748E+04 E0= -.16210748E+04  d E =-.162107E+04  mag=     1.0000
   8 F= -.16210784E+04 E0= -.16210784E+04  d E =-.162108E+04  mag=     1.0000
   9 F= -.16210769E+04 E0= -.16210769E+04  d E =-.162108E+04  mag=     1.0000
  10 F= -.16210802E+04 E0= -.16210802E+04  d E =-.162108E+04  mag=     1.0000
  11 F= -.16210762E+04 E0= -.16210762E+04  d E =-.162108E+04  mag=     1.0000
  12 F= -.16210801E+04 E0= -.16210801E+04  d E =-.162108E+04  mag=     1.0000
   1 F= -.16210800E+04 E0= -.16210800E+04  d E =-.354857E-14  mag=     1.0000

  free  energy   TOTEN  =     -1621.08001296 eV
  energy  without entropy=    -1621.08001296  energy(sigma->0) =    -1621.08001296
```

The difference from the perfect cell is −1621.0800 − (−1621.3573) = 0.277 eV. So the formation energy changes by (0.277) − (0.285) = −0.01 eV. The relaxation took 43 min of wall time on 60 CPU cores.

#### The O interstitial at 0

VASP's energies, step by step, were these.

```
   1 F= -.16307576E+04 E0= -.16307576E+04  d E =-.652056E-13  mag=     0.0001
   1 F= -.16303668E+04 E0= -.16303668E+04  d E =-.163037E+04  mag=    -0.0000
   2 F= -.16307842E+04 E0= -.16307842E+04  d E =-.163078E+04  mag=     0.0000
   3 F= -.16307696E+04 E0= -.16307696E+04  d E =-.163077E+04  mag=     0.0000
   4 F= -.16307941E+04 E0= -.16307941E+04  d E =-.163079E+04  mag=    -0.0000
   5 F= -.16307609E+04 E0= -.16307609E+04  d E =-.163076E+04  mag=    -0.0000
   6 F= -.16308087E+04 E0= -.16308087E+04  d E =-.163081E+04  mag=    -0.0000
   7 F= -.16308158E+04 E0= -.16308158E+04  d E =-.163082E+04  mag=    -0.0000
   8 F= -.16308147E+04 E0= -.16308147E+04  d E =-.163081E+04  mag=    -0.0000
   9 F= -.16308184E+04 E0= -.16308184E+04  d E =-.163082E+04  mag=     0.0000
  10 F= -.16308176E+04 E0= -.16308176E+04  d E =-.163082E+04  mag=    -0.0000
  11 F= -.16308233E+04 E0= -.16308233E+04  d E =-.163082E+04  mag=    -0.0000
  12 F= -.16308222E+04 E0= -.16308222E+04  d E =-.163082E+04  mag=     0.0000
  13 F= -.16308257E+04 E0= -.16308257E+04  d E =-.163083E+04  mag=     0.0000
  14 F= -.16308230E+04 E0= -.16308230E+04  d E =-.163082E+04  mag=    -0.0000
  15 F= -.16308265E+04 E0= -.16308265E+04  d E =-.163083E+04  mag=    -0.0000
  16 F= -.16308204E+04 E0= -.16308204E+04  d E =-.163082E+04  mag=     0.0000
  17 F= -.16308273E+04 E0= -.16308273E+04  d E =-.163083E+04  mag=     0.0000
  18 F= -.16308186E+04 E0= -.16308186E+04  d E =-.163082E+04  mag=    -0.0000
   1 F= -.16308184E+04 E0= -.16308184E+04  d E =-.433362E-27  mag=    -0.0000

  free  energy   TOTEN  =     -1630.81842852 eV
  energy  without entropy=    -1630.81842852  energy(sigma->0) =    -1630.81842852
```

The difference from the perfect cell is −1630.8184 − (−1621.3573) = −9.461 eV. So the formation energy changes by (−9.461) − (−9.455) = −0.01 eV. The relaxation took 26 min of wall time on 60 CPU cores.

The tables and diagrams keep the smaller cell's energies, so that all the defects are treated alike.

### Equilibrium

A charge state's concentration is its sites per cm³ times exp(−E_f/kT), held below the number of sites, which a defect's charges share, and the Fermi level is where all charges cancel. Different defects don't compete for a site. Only the chosen site and its equivalents are counted. The entropy of vibrations and of spins is left out, as are clusters of defects. Free carriers follow Boltzmann's statistics in one parabolic valley, whose mass comes from the curvatures along x, y and z at the band's very edge. Those are taken from the calculation that relaxed the crystal. In a band this undercounts the states, and so the carriers, if there are several valleys, other bands near the edge, or a heavy direction between the axes. For holes the inverse masses along x, y and z are 0.100, 0.031 and 0.058, so the mass is (1² × 10.00 × 32.26 × 17.24)^(1/3) = 17.72, where the first factor is the edge's degeneracy. For electrons the inverse masses along x, y and z are 0.073, 0.005 and 0.121, of which any under 0.02 in size counts as that, so the mass is (1² × 13.70 × 50.00 × 8.26)^(1/3) = 17.82, where the first factor is the edge's degeneracy. A band then offers 2(2πmkT/h²)^(3/2) states, which at 600 K is 5.3×10²¹ cm⁻³ for holes and 5.3×10²¹ cm⁻³ for electrons. Self-trapped carriers count towards the neutrality too, with one site on each ion of the kind that holds them. The temperatures are chosen to show the trend, and aren't a recipe for growth. The crystal may not survive the higher ones.

#### fixed by the rival phases

|  | 450 K | 600 K | 750 K | 900 K | E_f at 600 K (eV) |
|---|---|---|---|---|---|
| Fermi level (eV) | 1.89 | 1.90 | 1.91 | 1.92 |  |
| O interstitial at 0 (cm⁻³) | 1.8×10²¹ | 1.8×10²¹ | 1.8×10²¹ | 1.8×10²¹ | −0.83 |
| N-on-O antisite at 0 (cm⁻³) | 2.8×10¹⁶ | 4.5×10¹⁷ | 2.4×10¹⁸ | 7.1×10¹⁸ | 0.43 |
| N-on-O antisite at −1 (cm⁻³) | 1.7×10⁷ | 6.6×10¹⁰ | 9.4×10¹² | 2.6×10¹⁴ | 1.24 |
| N-on-O antisite at +1 (cm⁻³) | 3.4×10⁵ | 2.4×10⁹ | 4.9×10¹¹ | 1.7×10¹³ | 1.41 |
| Al-on-P antisite at 0 (cm⁻³) | 1.8×10¹ | 1.8×10⁶ | 1.8×10⁹ | 1.8×10¹¹ | 1.79 |
| O interstitial at −1 (cm⁻³) | 1.3×10¹ | 1.7×10⁶ | 2.0×10⁹ | 2.2×10¹¹ | 0.96 |
| P-on-Al antisite at 0 (cm⁻³) | 2.0×10⁰ | 3.5×10⁵ | 4.9×10⁸ | 6.1×10¹⁰ | 1.87 |
| P-on-Al antisite at +2 (cm⁻³) | under 1 | 7.6×10⁴ | 1.1×10⁸ | 1.3×10¹⁰ | 1.95 |
| P-on-Al antisite at +1 (cm⁻³) | under 1 | 4.2×10³ | 1.2×10⁷ | 2.5×10⁹ | 2.10 |
| O vacancy at +2 (cm⁻³) | under 1 | 4.8×10¹ | 2.9×10⁵ | 9.6×10⁷ | 2.33 |
| Al vacancy at 0 (cm⁻³) | under 1 | under 1 | 1.6×10⁴ | 1.1×10⁷ | 2.54 |
| Free holes (cm⁻³) | 2.3×10⁰ | 5.8×10⁵ | 1.1×10⁹ | 1.7×10¹¹ |  |
| Free electrons (cm⁻³) | under 1 | under 1 | 1.8×10³ | 3.4×10⁶ |  |
| Fermi level after cooling to 300 K (eV) | 1.82 | 1.91 | 1.97 | 2.08 |  |
| Free holes after cooling (cm⁻³) | under 1 | under 1 | under 1 | under 1 |  |
| Free electrons after cooling (cm⁻³) | under 1 | under 1 | under 1 | under 1 |  |
| Self-trapped holes (cm⁻³) | 1.7×10⁷ | 6.4×10¹⁰ | 8.9×10¹² | 2.4×10¹⁴ |  |
| Self-trapped holes after cooling (cm⁻³) | 1.1×10¹ | under 1 | under 1 | under 1 |  |
| Self-trapped electrons (cm⁻³) | under 1 | 3.8×10⁵ | 8.6×10⁸ | 1.5×10¹¹ |  |
| Self-trapped electrons after cooling (cm⁻³) | under 1 | under 1 | under 1 | under 1 |  |

The neutrality was solved again 300 times, with each formation and trapping energy drawn independently from its error bar. The middle 68% of those put the Fermi level at 600 K at 1.87 to 1.94 eV and the O interstitial at 0 at 1.8×10²¹ cm⁻³, and after cooling gave under 1 free holes and under 1 free electrons per cm³, with under 1 to 3.9×10⁰ self-trapped holes.

When fixed by the rival phases, the O interstitial at 0 fills 100% of the sites equivalent to its own at 600 K, which is beyond the dilute limit, so the figures only show that such disorder is easy.

In cooling, each kind of defect keeps the number that it had when hot, and only its charge changes.

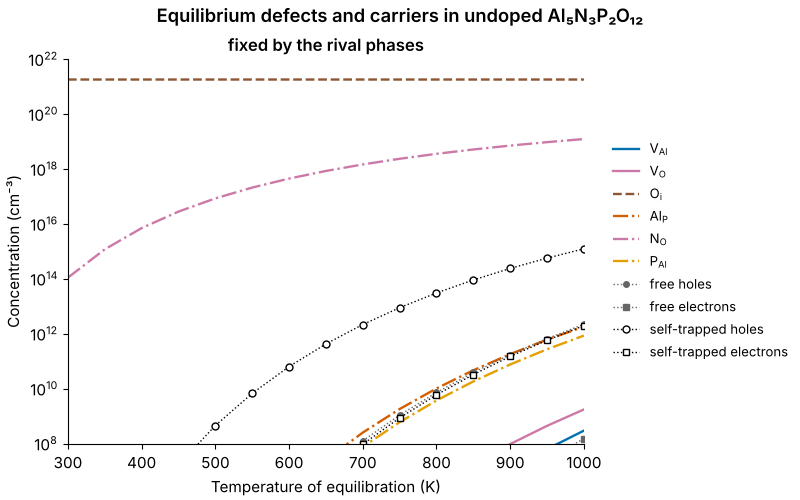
The concentrations of defects, summed over their charge states, and of carriers, if the crystal reaches equilibrium at each temperature. The formation energies and chemical potentials are those at 0 K. Two defects that compensate each other have nearly the same curve, so one can hide the other. What stays below the axis is left out.

### Limits on doping

Doping moves the Fermi level towards a band, which makes the defects of opposite sign cheaper, and it stops where one of them costs nothing. Each limit is taken at the point of the chemical potentials' region that favours it most, which a linear programme finds, and which can lie between corners. For p-type doping that is Δμ = −3.82 eV for Al, 0.14 eV for N, −1.27 eV for P and −2.95 eV for O. For n-type doping that is Δμ = −3.82 eV for Al, 0.14 eV for N, −1.27 eV for P and −2.95 eV for O. Even under the best conditions for p-type doping, the P-on-Al antisite at +2 costs nothing once the Fermi level falls to 0.92 eV, which is 0.92 eV short of the valence band. Even under the best conditions for n-type doping, the O interstitial at −1 costs nothing once the Fermi level rises to 2.86 eV, which is 1.82 eV short of the conduction band. This says nothing of whether a suitable dopant exists.

### Limits

The supercell has 88 atoms. In 176 atoms the energy changed by −0.01 eV for the N-on-O antisite at 0 and −0.01 eV for the O interstitial at 0. Each kind was calculated on one site, from one start for each charge, except for the few that were started again, where the lowest corrected formation energy counts. Clusters and impurities are left out, so the commonest defect is only that among defects of single atoms. The crystal has covalent N–N and P–O bonds, so a defect of a whole bonded group, which wasn't tried, could be cheaper. The diagrams, the sets and the equilibrium lack the Al vacancy at −1, Al vacancy at +1, P vacancy at +1 and O-on-P antisite at +1, for which no run reached a usable energy. Of the 51 states that count, 1 hadn't finished relaxing. In 39 of the others the energy had nearly stopped falling, but a force of over 0.1 eV/Å was left. The error bars cover the k-points, the charge correction and the unfinished relaxation, and leave out the cell's size, the functional and any lower minimum that no start found. The two functionals put the valence and conduction edges 0.61 and 0.68 eV apart. A level's distance from an edge depends on the functional by at least that much, and by more for any that gives a wider gap than HSE06. A level outside the semilocal gap is in the gap only by that shift, and may really be shallow. Charges beyond those listed weren't tried. Semilocal DFT tends to bind holes too weakly.

## Dopants and hydrogen in polymorph S1 of Al₅N₃P₂O₁₂

### The set-up

A dopant is useful if it takes a site as an ion of another charge, and leaves its spare electron or hole in a band. For each of the crystal's ions, the ion of one charge more or less that is nearest to it in tabulated radius, from a list of common dopants, was tried where one was near enough. Hydrogen, which gets into most crystals, was put between the sites.

The supercell of 88 atoms, the settings of VASP's r²SCAN+rVV10, the formation energy and the crystal's chemical potentials are those of the native point defects. There the perfect cell's energy was −810.6898 eV, and HSE06's band edges gave E_v = 1.509 eV and a gap of 4.68 eV.

### The dopants' chemical potentials

Each dopant is as rich as it can be without forming its pure element, or one of a few of its binaries with the crystal's elements. Unlike the crystal's own competing phases, these keep their calculated energies. Its other compounds weren't calculated, and any that form first would raise its formation energy, so these values favour dissolving it. The transition levels don't depend on that. A substitute was tried ionised and neutral, and with one more carrier if the neutral one kept its first, since two carriers together can be cheaper than one.

VASP's last line for each pure dopant is this, with the cell that it's for.

```
Ge2     1 F= -.27570389E+02 E0= -.27570388E+02  d E =-.188582E-05
F4      1 F= -.11426469E+02 E0= -.11426469E+02  d E =-.148604E-58
Te3     1 F= -.75740608E+02 E0= -.75740588E+02  d E =-.406840E-04
Mg2     1 F= -.80578699E+01 E0= -.80561266E+01  d E =-.348668E-02
Si2     1 F= -.17405182E+02 E0= -.17405182E+02  d E =-.170225E-09
H2      1 F= -.68199768E+01 E0= -.68199768E+01  d E =-.303716E-40
```

So for each atom they have −13.7852 eV for Ge, −2.8566 eV for F, −25.2469 eV for Te, −4.0281 eV for Mg, −8.7026 eV for Si and −3.4100 eV for H.

For the binaries it printed these.

```
P4Ge3       1 F= -.76766764E+02 E0= -.76766764E+02  d E =-.174188E-41
Ge6P6       1 F= -.13624882E+03 E0= -.13624882E+03  d E =-.181080E-12
Ge2O4       1 F= -.61935988E+02 E0= -.61935988E+02  d E =-.250723E-17
Al2F6       1 F= -.61549853E+02 E0= -.61549853E+02  d E =-.320089E-23
Al4Te6      1 F= -.18331778E+03 E0= -.18331778E+03  d E =-.289743E-15
Al2Te5      1 F= -.14223021E+03 E0= -.14223021E+03  d E =-.113673E-13
Mg3P2       1 F= -.33782969E+02 E0= -.33782969E+02  d E =-.567349E-13
Mg2P8       1 F= -.83223193E+02 E0= -.83223193E+02  d E =-.119165E-22
O1Mg1       1 F= -.15905813E+02 E0= -.15905813E+02  d E =-.845604E-21
P4Si3       1 F= -.62718119E+02 E0= -.62718119E+02  d E =-.164174E-12
Si8P16      1 F= -.21544457E+03 E0= -.21544457E+03  d E =-.555932E-14
Si3O6       1 F= -.88068474E+02 E0= -.88068474E+02  d E =-.595657E-55
Al2H6       1 F= -.34442624E+02 E0= -.34442624E+02  d E =-.440428E-35
H12N4       1 F= -.82471765E+02 E0= -.82471765E+02  d E =-.124775E-30
H6P2        1 F= -.38446483E+02 E0= -.38446483E+02  d E =-.296142E-55
H8O4        1 F= -.62948290E+02 E0= -.62948290E+02  d E =-.252771E-42
```

A binary D_m X_n with a formation energy ΔH from the pure elements allows at most Δμ(D) = (ΔH − n Δμ(X))/m.

| Binary | ΔH (eV for its formula) | Most Δμ of the dopant, fixed by the rival phases (eV) |
|---|---|---|
| Ge₃P₄ | 0.17 | 1.74 |
| GeP | −0.03 | 1.24 |
| GeO₂ | −5.83 | 0.08 |
| AlF₃ | −15.54 | −3.91 |
| Al₂Te₃ | −2.58 | 1.69 |
| Al₂Te₅ | −2.66 | 1.00 |
| Mg₃P₂ | −3.91 | −0.46 |
| MgP₄ | −2.01 | 3.06 |
| MgO | −6.20 | −3.25 |
| Si₃P₄ | −1.03 | 1.35 |
| SiP₂ | −0.44 | 2.09 |
| SiO₂ | −9.30 | −3.39 |
| AlH₃ | −0.32 | 1.17 |
| H₃N | −1.47 | −0.54 |
| PH₃ | −0.10 | 0.39 |
| H₂O | −3.24 | −0.14 |

The lowest limit counts, and the pure element's is 0.

| Dopant | Δμ, fixed by the rival phases (eV) |
|---|---|
| Ge | 0.00, by Ge |
| F | −3.91, by AlF₃ |
| Te | 0.00, by Te |
| Mg | −3.25, by MgO |
| Si | −3.39, by SiO₂ |
| H | −0.54, by H₃N |

### Choosing each dopant's site

Each was first relaxed on every distinct site, neutral, in the potential PET-MAD, which returned these energies in eV. A star marks a relaxation that hadn't ended. An element's distinct sites are numbered, and so are the voids between the atoms, the widest first.

| Dopant | Sites |
|---|---|
| Ge-on-Al substitute | Al1 −721.249; Al2 −721.426; Al3 −721.349; Al4 −721.620; Al5 −721.858; Al6 −721.423; Al7 −721.566; Al8 −721.481; Al9 −721.289; Al10 −721.471 |
| F-on-O substitute | O1 −720.878; O2 −721.425; O3 −720.893; O4 −720.791; O5 −720.904; O6 −721.022; O7 −721.779; O8 −721.794; O9 −721.466; O10 −721.159; O11 −722.220; O12 −720.965; O13 −721.788; O14 −720.974; O15 −721.956; O16 −721.618; O17 −722.473; O18 −721.730; O19 −720.886; O20 −721.304; O21 −721.163; O22 −721.274; O23 −722.324; O24 −721.353 |
| Te-on-P substitute | P1 −719.779; P2 −714.212; P3 −714.669; P4 −714.644 |
| Mg-on-Al substitute | Al1 −719.561; Al2 −719.881; Al3 −719.902; Al4 −719.732; Al5 −719.362; Al6 −719.721; Al7 −719.739; Al8 −720.438; Al9 −720.038; Al10 −719.352 |
| Si-on-N substitute | N1 −717.766*; N2 −716.558*; N3 −716.644*; N4 −718.144; N5 −717.946; N6 −721.772 |
| H interstitial | void 1 −729.657; void 2 −729.633; void 3 −725.179*; void 4 −729.659; void 5 −729.621; void 6 −725.011*; void 7 −725.354*; void 8 −729.662 |

Together these 62 relaxations took 3 min of wall time on 60 CPU cores.

### The dopants, one by one

Each cell's orbitals, correction and error bar are found as for the native defects.

#### The Ge-on-Al substitute, on site Al5

##### Charge +1

VASP printed this energy after each step of the relaxation, in eV, and then these last iterations.

```
   1 F= -.81636034E+03 E0= -.81636034E+03  d E =-.230160E-18
   1 F= -.81447438E+03 E0= -.81447438E+03  d E =-.814474E+03
   2 F= -.81674302E+03 E0= -.81674302E+03  d E =-.816743E+03
   3 F= -.81651051E+03 E0= -.81651051E+03  d E =-.816511E+03
   4 F= -.81682190E+03 E0= -.81682190E+03  d E =-.816822E+03
   5 F= -.81681282E+03 E0= -.81681282E+03  d E =-.816813E+03
   6 F= -.81687632E+03 E0= -.81687632E+03  d E =-.816876E+03
   7 F= -.81684739E+03 E0= -.81684739E+03  d E =-.816847E+03
   8 F= -.81692603E+03 E0= -.81692603E+03  d E =-.816926E+03
   9 F= -.81689096E+03 E0= -.81689096E+03  d E =-.816891E+03
  10 F= -.81693623E+03 E0= -.81693623E+03  d E =-.816936E+03
  11 F= -.81692845E+03 E0= -.81692845E+03  d E =-.816928E+03
  12 F= -.81693812E+03 E0= -.81693812E+03  d E =-.816938E+03
  13 F= -.81692337E+03 E0= -.81692337E+03  d E =-.816923E+03
  14 F= -.81694164E+03 E0= -.81694164E+03  d E =-.816942E+03
  15 F= -.81692726E+03 E0= -.81692726E+03  d E =-.816927E+03
  16 F= -.81694423E+03 E0= -.81694423E+03  d E =-.816944E+03
  17 F= -.81693723E+03 E0= -.81693723E+03  d E =-.816937E+03
  18 F= -.81694575E+03 E0= -.81694575E+03  d E =-.816946E+03
   1 F= -.81694292E+03 E0= -.81694292E+03  d E =-.687950E-35

       N       E                     dE             d eps       ncg     rms          rms(c)
...
DAV:   4    -0.816944603064E+03    0.10197E-01   -0.99125E-02   512   0.105E+00    0.270E-01
DAV:   5    -0.816944614896E+03   -0.11832E-04   -0.17515E-02   496   0.349E-01    0.227E-01
DAV:   6    -0.816943832001E+03    0.78289E-03   -0.29473E-03   496   0.128E-01    0.111E-01
DAV:   7    -0.816943286331E+03    0.54567E-03   -0.75341E-04   408   0.991E-02    0.518E-02
DAV:   8    -0.816942892294E+03    0.39404E-03   -0.78763E-04   384   0.189E-01    0.305E-02
DAV:   9    -0.816942916991E+03   -0.24696E-04   -0.13063E-03   440   0.115E-01
   1 F= -.81694292E+03 E0= -.81694292E+03  d E =-.687950E-35

  free  energy   TOTEN  =      -816.94291699 eV
  energy  without entropy=     -816.94291699  energy(sigma->0) =     -816.94291699
```

At this charge every ion could keep its nominal one. It started from the perfect crystal's positions, slightly shaken. In 20 steps F fell by 0.58 eV, E0 ended at −816.9429 eV, and the largest force ended at 0.127 eV/Å. Its electrons are even in number, and this run had no unpaired spins. The relaxation and the second sampling of k took 17 min of wall time on 16 CPU cores.

Its atoms are N 1 to 12, O 13 to 60, Al 61 to 79, P 80 to 87 and Ge 88. These are the relaxed atoms nearest to the defect, and any others that moved far.

| Atom | From the defect (Å) | Offset x, y, z (Å) | Moved (Å) |
|---|---|---|---|
| Ge88 (the defect's) | 0.00 | 0.00 0.00 0.00 | 0.02 |
| O59 | 1.71 | −0.88 −0.86 −1.18 | 0.04 |
| O49 | 1.76 | −0.81 1.50 0.46 | 0.04 |
| O33 | 1.80 | 1.60 0.60 −0.58 | 0.09 |
| O20 | 1.84 | 0.39 −0.88 1.57 | 0.07 |
| P82 | 3.01 | 2.30 1.94 −0.15 | 0.03 |
| O34 | 3.14 | 1.55 2.53 1.03 | 0.08 |
| Al76 | 3.21 | −0.05 2.64 1.82 | 0.06 |
| P80 | 3.24 | 0.36 −2.85 1.50 | 0.14 |
| N11 | 3.29 | −3.00 −0.77 1.13 | 0.07 |
| Al68 | 3.33 | 0.24 −0.30 3.30 | 0.03 |
| O52 | 3.39 | −0.13 1.38 3.10 | 0.04 |
| Al79 | 3.40 | −2.23 2.56 0.20 | 0.07 |
| Al73 | 3.45 | −1.84 −1.74 −2.34 | 0.04 |

VASP's levels round the last filled one were these, in eV.

```
 k-point     1 :       0.2300   -0.2300   -0.4580
  band No.  band energies     occupation
    219       0.7144      2.00000
    220       0.8095      2.00000
    221       1.0616      2.00000
    222       1.1440      2.00000
    223       1.4546      2.00000
    224       2.2632      2.00000
    225       5.4580      0.00000
    226       5.5774      0.00000
    227       5.7952      0.00000
    228       5.8927      0.00000
    229       6.0759      0.00000
    230       6.3643      0.00000
```

The mean potential at the atoms differs from the perfect cell's so that +0.035 eV is added to each, and the perfect cell's highest filled level, 2.096 eV, is taken away. The shares are from VASP's projections on the atoms.

| Band | Level (eV) | Filling | Atoms spanned | Largest shares |
|---|---|---|---|---|
| 224 | 0.20 | 1.00 | 3.9 | P84 42%, O54 20%, O19 15% |
| 225 | 3.40 | 0.00 | 2.5 | N12 47%, N7 43% |

VASP's potentials at the atoms were these, in eV.

```
       1 -71.6162       2 -70.4073       3 -70.6102       4 -70.6065       5 -70.4430
       6 -71.5282       7 -71.7432       8 -70.4594       9 -70.5691      10 -70.5596
      11 -70.5032      12 -71.6203      13 -76.5196      14 -75.9473      15 -76.3121
      16 -76.8734      17 -76.3097      18 -76.0515      19 -75.7043      20 -77.2419
      21 -75.6665      22 -76.5440      23 -75.6900      24 -76.3122      25 -75.3046
      26 -76.1364      27 -75.9357      28 -75.5734      29 -75.3900      30 -76.3617
      31 -76.3441      32 -75.8629      33 -77.1381      34 -76.4577      35 -74.2849
      36 -76.0875      37 -76.2963      38 -75.8772      39 -76.4076      40 -76.8489
      41 -76.1086      42 -76.1399      43 -76.3430      44 -76.4937      45 -75.7906
      46 -76.4531      47 -75.3265      48 -76.1630      49 -76.7031      50 -76.4746
      51 -75.8731      52 -75.7940      53 -75.2579      54 -75.7589      55 -76.2229
      56 -75.8581      57 -75.9374      58 -75.9824      59 -76.0714      60 -76.0168
      61 -79.0984      62 -79.3592      63 -79.3433      64 -79.2130      65 -78.7858
      66 -79.2091      67 -78.9939      68 -79.8946      69 -79.5505      70 -78.9505
      71 -79.2292      72 -79.2356      73 -79.9506      74 -78.9957      75 -79.1045
      76 -79.4614      77 -79.6693      78 -79.4942      79 -79.3556      80 -89.5658
      81 -90.5685      82 -90.9430      83 -90.7743      84 -88.8881      85 -90.4294
      86 -90.4095      87 -90.7450      88 -38.8004
```

The point-charge model gives +0.389 eV for the images. Beyond 4.84 Å the 48 far atoms' potentials differ from the model's by +0.040 V, with a scatter of 0.044 V. So E_corr = 0.389 − (+1)(0.040) = +0.349 eV.

E_defect − E_perfect = −816.9429 − (−810.6898) = −6.253 eV.

With the second sampling of k the same atoms gave this.

```
   1 F= -.81693813E+03 E0= -.81693813E+03  d E =-.901426E-11
```

There the difference is −816.9381 − (−810.6849) = −6.253 eV. The error bar is √(0.000² + 0.044² + 0.007²), which is rounded to 0.05 eV.

Against the pure elements, with E_F = 0, E_f = −6.253 + (0.349) + (−6.668) − (−13.785) + (+1)(1.509) = 2.72 ± 0.05 eV. It becomes 2.72 + (−3.82) − (0.00) = −1.10 eV when fixed by the rival phases.

##### Charge 0

VASP printed this energy after each step of the relaxation, in eV, and then these last iterations.

```
   1 F= -.81074836E+03 E0= -.81074836E+03  d E =-.444173E-12  mag=     1.0001
   1 F= -.81124933E+03 E0= -.81124933E+03  d E =-.811249E+03  mag=     1.0000
   2 F= -.81179042E+03 E0= -.81179042E+03  d E =-.811790E+03  mag=     1.0000
   3 F= -.81194964E+03 E0= -.81194964E+03  d E =-.811950E+03  mag=     1.0001
   4 F= -.81163640E+03 E0= -.81163640E+03  d E =-.811636E+03  mag=     1.0000
   5 F= -.81234114E+03 E0= -.81234114E+03  d E =-.812341E+03  mag=     1.0000
   6 F= -.81199366E+03 E0= -.81199366E+03  d E =-.811994E+03  mag=     1.0000
   7 F= -.81242725E+03 E0= -.81242725E+03  d E =-.812427E+03  mag=     1.0000
   8 F= -.81230878E+03 E0= -.81230878E+03  d E =-.812309E+03  mag=     1.0000
   9 F= -.81247446E+03 E0= -.81247446E+03  d E =-.812474E+03  mag=     1.0000
  10 F= -.81243333E+03 E0= -.81243333E+03  d E =-.812433E+03  mag=     1.0000
  11 F= -.81249385E+03 E0= -.81249385E+03  d E =-.812494E+03  mag=     1.0000
  12 F= -.81248373E+03 E0= -.81248373E+03  d E =-.812484E+03  mag=     1.0000
  13 F= -.81250091E+03 E0= -.81250091E+03  d E =-.812501E+03  mag=     1.0000
  14 F= -.81248598E+03 E0= -.81248598E+03  d E =-.812486E+03  mag=     1.0000
  15 F= -.81250397E+03 E0= -.81250397E+03  d E =-.812504E+03  mag=     1.0000
  16 F= -.81247349E+03 E0= -.81247349E+03  d E =-.812473E+03  mag=     1.0000
  17 F= -.81250821E+03 E0= -.81250821E+03  d E =-.812508E+03  mag=     1.0000
  18 F= -.81250572E+03 E0= -.81250572E+03  d E =-.812506E+03  mag=     1.0000
  19 F= -.81251102E+03 E0= -.81251102E+03  d E =-.812511E+03  mag=     1.0000
  20 F= -.81250754E+03 E0= -.81250754E+03  d E =-.812508E+03  mag=     1.0000
  21 F= -.81251279E+03 E0= -.81251279E+03  d E =-.812513E+03  mag=     1.0000
  22 F= -.81250683E+03 E0= -.81250683E+03  d E =-.812507E+03  mag=     1.0000
  23 F= -.81251442E+03 E0= -.81251442E+03  d E =-.812514E+03  mag=     1.0000
  24 F= -.81251123E+03 E0= -.81251123E+03  d E =-.812511E+03  mag=     1.0000
  25 F= -.81251552E+03 E0= -.81251552E+03  d E =-.812516E+03  mag=     1.0000
  26 F= -.81251230E+03 E0= -.81251230E+03  d E =-.812512E+03  mag=     1.0000
   1 F= -.81251222E+03 E0= -.81251222E+03  d E =-.136667E-19  mag=     1.0000

       N       E                     dE             d eps       ncg     rms          rms(c)
DAV:   1    -0.812512293645E+03   -0.81251E+03   -0.11424E-03   880   0.121E-01    0.510E-02
DAV:   2    -0.812512240403E+03    0.53242E-04   -0.28376E-04   528   0.612E-02    0.297E-02
DAV:   3    -0.812512237856E+03    0.25471E-05   -0.47233E-04   688   0.577E-02    0.217E-02
DAV:   4    -0.812512221698E+03    0.16158E-04   -0.61707E-05   480   0.295E-02
   1 F= -.81251222E+03 E0= -.81251222E+03  d E =-.136667E-19  mag=     1.0000

  free  energy   TOTEN  =      -812.51222170 eV
  energy  without entropy=     -812.51222170  energy(sigma->0) =     -812.51222170
```

It has 1 electron more than the nominal charges would give. It started from PET-MAD's structure, with the bonds round one or two ions bent to hold the extra charge, slightly shaken. In 28 steps F fell by 1.76 eV, E0 ended at −812.5122 eV, and the largest force ended at 0.154 eV/Å. The cell's moment is 1.00 μB. The relaxation and the second sampling of k took 36 min of wall time on 16 CPU cores.

Its atoms are N 1 to 12, O 13 to 60, Al 61 to 79, P 80 to 87 and Ge 88. These are the relaxed atoms nearest to the defect, and any others that moved far or hold much spin, with the moments that VASP found in their spheres.

| Atom | From the defect (Å) | Offset x, y, z (Å) | Moved (Å) | Moment (μB) |
|---|---|---|---|---|
| Ge88 (the defect's) | 0.00 | 0.00 0.00 0.00 | 0.26 | 0.33 |
| O59 | 1.77 | −1.00 −0.21 −1.45 | 0.68 | 0.15 |
| O49 | 1.85 | −0.73 1.55 0.68 | 0.11 | 0.05 |
| O33 | 1.89 | 1.66 0.79 −0.43 | 0.15 | 0.05 |
| O20 | 2.56 | 0.83 −0.88 2.26 | 0.63 | 0.07 |
| P80 | 3.09 | 0.49 −2.42 1.86 | 0.19 | 0.07 |
| P82 | 3.13 | 2.32 2.10 0.06 | 0.04 | 0.00 |
| Al73 | 3.27 | −1.86 −1.45 −2.26 | 0.19 | 0.00 |
| O34 | 3.36 | 1.60 2.66 1.28 | 0.14 | 0.00 |
| Al76 | 3.37 | −0.01 2.68 2.04 | 0.10 | 0.00 |
| Al79 | 3.39 | −2.13 2.61 0.39 | 0.09 | 0.00 |
| O22 | 3.41 | 1.44 −1.23 −2.84 | 0.06 | 0.00 |
| N11 | 3.42 | −3.11 −0.59 1.31 | 0.10 | 0.00 |
| N7 | 3.52 | −2.20 −2.71 −0.45 | 0.25 | 0.00 |
| O30 | 4.56 | 1.26 −3.18 3.02 | 0.40 | 0.04 |

VASP's levels round the last filled one were these, in eV.

```
 spin component 1
 k-point     1 :       0.2300   -0.2300   -0.4580
  band No.  band energies     occupation
    220       0.9327      1.00000
    221       0.9697      1.00000
    222       1.0031      1.00000
    223       2.1037      1.00000
    224       2.1383      1.00000
    225       3.1251      1.00000
    226       5.3930      0.00000
    227       5.4590      0.00000
    228       5.6971      0.00000
    229       5.7833      0.00000
    230       6.2372      0.00000
    231       6.3388      0.00000
 spin component 2
 k-point     1 :       0.2300   -0.2300   -0.4580
  band No.  band energies     occupation
    219       0.6787      1.00000
    220       0.9579      1.00000
    221       1.0026      1.00000
    222       1.0370      1.00000
    223       2.1107      1.00000
    224       2.5494      1.00000
    225       4.2851      0.00000
    226       5.4035      0.00000
    227       5.4618      0.00000
    228       5.7015      0.00000
    229       5.7840      0.00000
    230       6.2421      0.00000
```

The mean potential at the atoms differs from the perfect cell's so that +0.026 eV is added to each, and the perfect cell's highest filled level, 2.096 eV, is taken away. The shares are from VASP's projections on the atoms.

| Spin | Band | Level (eV) | Filling | Atoms spanned | Largest shares |
|---|---|---|---|---|---|
| up | 225 | 1.06 | 1.00 | 5.8 | Ge88 32%, P80 16%, O59 13% |
| up | 226 | 3.32 | 0.00 | 2.5 | N12 47%, N7 42% |
| down | 224 | 0.48 | 1.00 | 5 | P80 36%, O20 17%, O30 15% |
| down | 225 | 2.22 | 0.00 | 4.4 | Ge88 42%, O59 17%, O20 8% |

E_defect − E_perfect = −812.5122 − (−810.6898) = −1.822 eV.

With the second sampling of k the same atoms gave this.

```
   1 F= -.81250529E+03 E0= -.81250529E+03  d E =-.269813E-14  mag=     1.0000
```

There the difference is −812.5053 − (−810.6849) = −1.820 eV. The error bar is √(0.002² + 0.009²), which is rounded to 0.01 eV.

Against the pure elements, with E_F = 0, E_f = −1.822 + (−6.668) − (−13.785) = 5.30 ± 0.01 eV. It becomes 5.30 + (−3.82) − (0.00) = 1.47 eV when fixed by the rival phases.

##### Charge −1

VASP printed this energy after each step of the relaxation, in eV, and then these last iterations.

```
   1 F= -.80780914E+03 E0= -.80780914E+03  d E =-.969056E-22
   1 F= -.80828631E+03 E0= -.80828631E+03  d E =-.808286E+03
   2 F= -.80816918E+03 E0= -.80816918E+03  d E =-.808169E+03
   3 F= -.80857813E+03 E0= -.80857813E+03  d E =-.808578E+03
   4 F= -.80822793E+03 E0= -.80822793E+03  d E =-.808228E+03
   5 F= -.80866415E+03 E0= -.80866415E+03  d E =-.808664E+03
   6 F= -.80857305E+03 E0= -.80857305E+03  d E =-.808573E+03
   7 F= -.80870730E+03 E0= -.80870730E+03  d E =-.808707E+03
   8 F= -.80870051E+03 E0= -.80870051E+03  d E =-.808701E+03
   9 F= -.80872005E+03 E0= -.80872005E+03  d E =-.808720E+03
  10 F= -.80870898E+03 E0= -.80870898E+03  d E =-.808709E+03
  11 F= -.80872562E+03 E0= -.80872562E+03  d E =-.808726E+03
  12 F= -.80870809E+03 E0= -.80870809E+03  d E =-.808708E+03
  13 F= -.80872959E+03 E0= -.80872959E+03  d E =-.808730E+03
  14 F= -.80870419E+03 E0= -.80870419E+03  d E =-.808704E+03
  15 F= -.80873224E+03 E0= -.80873224E+03  d E =-.808732E+03
  16 F= -.80873001E+03 E0= -.80873001E+03  d E =-.808730E+03
  17 F= -.80873438E+03 E0= -.80873438E+03  d E =-.808734E+03
  18 F= -.80873177E+03 E0= -.80873177E+03  d E =-.808732E+03
  19 F= -.80873612E+03 E0= -.80873612E+03  d E =-.808736E+03
  20 F= -.80873416E+03 E0= -.80873416E+03  d E =-.808734E+03
  21 F= -.80873791E+03 E0= -.80873791E+03  d E =-.808738E+03
  22 F= -.80873329E+03 E0= -.80873329E+03  d E =-.808733E+03
   1 F= -.80873325E+03 E0= -.80873325E+03  d E =-.392840E-33

       N       E                     dE             d eps       ncg     rms          rms(c)
DAV:   1    -0.808733304206E+03   -0.80873E+03   -0.91175E-04   432   0.969E-02    0.478E-02
DAV:   2    -0.808733237393E+03    0.66813E-04   -0.19693E-04   256   0.550E-02    0.250E-02
DAV:   3    -0.808733258836E+03   -0.21443E-04   -0.45846E-04   336   0.547E-02    0.236E-02
DAV:   4    -0.808733246997E+03    0.11839E-04   -0.56768E-05   240   0.279E-02
   1 F= -.80873325E+03 E0= -.80873325E+03  d E =-.392840E-33

  free  energy   TOTEN  =      -808.73324700 eV
  energy  without entropy=     -808.73324700  energy(sigma->0) =     -808.73324700
```

It has 2 electrons more than the nominal charges would give. It started from the neutral state's atoms. In 24 steps F fell by 0.92 eV, E0 ended at −808.7332 eV, and the largest force ended at 0.126 eV/Å. Its electrons are even in number, and this run had no unpaired spins. The relaxation and the second sampling of k took 19 min of wall time on 16 CPU cores.

Its atoms are N 1 to 12, O 13 to 60, Al 61 to 79, P 80 to 87 and Ge 88. These are the relaxed atoms nearest to the defect, and any others that moved far.

| Atom | From the defect (Å) | Offset x, y, z (Å) | Moved (Å) |
|---|---|---|---|
| Ge88 (the defect's) | 0.00 | 0.00 0.00 0.00 | 0.37 |
| O59 | 1.82 | −0.95 0.01 −1.55 | 0.83 |
| O49 | 1.94 | −0.66 1.71 0.64 | 0.10 |
| O33 | 2.05 | 1.74 0.97 −0.47 | 0.20 |
| O20 | 2.92 | 1.14 −1.00 2.49 | 1.02 |
| Al73 | 3.17 | −1.79 −1.25 −2.30 | 0.26 |
| P82 | 3.26 | 2.38 2.23 0.06 | 0.03 |
| P80 | 3.28 | 0.67 −2.49 2.02 | 0.36 |
| N7 | 3.31 | −2.10 −2.52 −0.42 | 0.33 |
| Al76 | 3.39 | 0.04 2.73 2.01 | 0.16 |
| O22 | 3.40 | 1.54 −1.12 −2.82 | 0.08 |
| N11 | 3.43 | −3.12 −0.46 1.35 | 0.17 |
| Al79 | 3.45 | −2.06 2.74 0.40 | 0.08 |
| O34 | 3.51 | 1.68 2.79 1.31 | 0.14 |
| O30 | 4.82 | 1.24 −3.30 3.29 | 0.73 |

VASP's levels round the last filled one were these, in eV.

```
 k-point     1 :       0.2300   -0.2300   -0.4580
  band No.  band energies     occupation
    220       0.9260      2.00000
    221       1.2187      2.00000
    222       1.3375      2.00000
    223       1.9334      2.00000
    224       2.7375      2.00000
    225       3.4995      2.00000
    226       5.4061      0.00000
    227       5.4566      0.00000
    228       5.6758      0.00000
    229       5.7809      0.00000
    230       6.0935      0.00000
    231       6.2186      0.00000
```

The mean potential at the atoms differs from the perfect cell's so that +0.019 eV is added to each, and the perfect cell's highest filled level, 2.096 eV, is taken away. The shares are from VASP's projections on the atoms.

| Band | Level (eV) | Filling | Atoms spanned | Largest shares |
|---|---|---|---|---|
| 224 | 0.66 | 1.00 | 6.7 | P80 26%, O20 18%, Ge88 12% |
| 225 | 1.42 | 1.00 | 5.5 | Ge88 34%, O59 16%, P80 15% |
| 226 | 3.33 | 0.00 | 2.5 | N12 46%, N7 42% |

VASP's potentials at the atoms were these, in eV.

```
       1 -71.7394       2 -70.3085       3 -70.9577       4 -70.9179       5 -70.3499
       6 -71.6137       7 -71.7801       8 -70.7278       9 -70.8656      10 -70.8644
      11 -70.7658      12 -71.6726      13 -76.1760      14 -76.2088      15 -76.3968
      16 -76.9043      17 -76.2698      18 -76.4025      19 -76.1694      20 -75.2043
      21 -76.0593      22 -76.6775      23 -75.3717      24 -76.2285      25 -75.6515
      26 -76.4823      27 -76.0675      28 -75.9725      29 -75.4524      30 -75.0675
      31 -76.3484      32 -76.0497      33 -75.3985      34 -75.9079      35 -74.4965
      36 -76.2206      37 -76.4410      38 -75.9017      39 -76.5951      40 -76.9270
      41 -76.4962      42 -76.1617      43 -75.2493      44 -76.8370      45 -75.8258
      46 -76.7245      47 -75.6868      48 -76.5698      49 -75.1470      50 -76.0300
      51 -75.8098      52 -75.8391      53 -75.4739      54 -76.1018      55 -76.6281
      56 -76.0757      57 -76.2844      58 -76.2765      59 -74.3088      60 -76.3118
      61 -79.5177      62 -79.2423      63 -79.3177      64 -78.9379      65 -79.0403
      66 -79.3325      67 -79.3836      68 -79.0325      69 -79.9044      70 -79.2200
      71 -79.1680      72 -79.5672      73 -79.4793      74 -79.3557      75 -79.4647
      76 -79.0619      77 -79.7788      78 -79.7402      79 -78.9760      80 -88.1764
      81 -90.5875      82 -90.1917      83 -90.9018      84 -89.3283      85 -90.8466
      86 -90.7406      87 -90.9884      88 -35.8699
```

The point-charge model gives +0.389 eV for the images. Beyond 4.84 Å the 50 far atoms' potentials differ from the model's by −0.010 V, with a scatter of 0.108 V. So E_corr = 0.389 − (−1)(−0.010) = +0.379 eV.

E_defect − E_perfect = −808.7332 − (−810.6898) = 1.957 eV.

With the second sampling of k the same atoms gave this.

```
   1 F= -.80872774E+03 E0= -.80872774E+03  d E =-.453577E-18
```

There the difference is −808.7277 − (−810.6849) = 1.957 eV. The error bar is √(0.001² + 0.108² + 0.011²), which is rounded to 0.11 eV.

Against the pure elements, with E_F = 0, E_f = 1.957 + (0.379) + (−6.668) − (−13.785) + (−1)(1.509) = 7.94 ± 0.11 eV. It becomes 7.94 + (−3.82) − (0.00) = 4.12 eV when fixed by the rival phases.

##### Its transition levels

Its lowest states cross where E_F = (5.30 − (2.72))/1 = 2.57 eV, from +1 to 0 and E_F = (7.94 − (5.30))/1 = 2.65 eV, from 0 to −1.

#### The F-on-O substitute, on site O17

##### Charge +1

VASP printed this energy after each step of the relaxation, in eV, and then these last iterations.

```
   1 F= -.81016681E+03 E0= -.81016681E+03  d E =-.138268E-32
   1 F= -.81123930E+03 E0= -.81123930E+03  d E =-.811239E+03
   2 F= -.81156226E+03 E0= -.81156226E+03  d E =-.811562E+03
   3 F= -.81128494E+03 E0= -.81128494E+03  d E =-.811285E+03
   4 F= -.81192136E+03 E0= -.81192136E+03  d E =-.811921E+03
   5 F= -.81170124E+03 E0= -.81170124E+03  d E =-.811701E+03
   6 F= -.81203463E+03 E0= -.81203463E+03  d E =-.812035E+03
   7 F= -.81197362E+03 E0= -.81197362E+03  d E =-.811974E+03
   8 F= -.81208479E+03 E0= -.81208479E+03  d E =-.812085E+03
   9 F= -.81204916E+03 E0= -.81204916E+03  d E =-.812049E+03
  10 F= -.81209878E+03 E0= -.81209878E+03  d E =-.812099E+03
  11 F= -.81209110E+03 E0= -.81209110E+03  d E =-.812091E+03
  12 F= -.81210442E+03 E0= -.81210442E+03  d E =-.812104E+03
  13 F= -.81210049E+03 E0= -.81210049E+03  d E =-.812100E+03
  14 F= -.81211113E+03 E0= -.81211113E+03  d E =-.812111E+03
  15 F= -.81210323E+03 E0= -.81210323E+03  d E =-.812103E+03
  16 F= -.81211488E+03 E0= -.81211488E+03  d E =-.812115E+03
  17 F= -.81210832E+03 E0= -.81210832E+03  d E =-.812108E+03
  18 F= -.81211699E+03 E0= -.81211699E+03  d E =-.812117E+03
  19 F= -.81211366E+03 E0= -.81211366E+03  d E =-.812114E+03
  20 F= -.81211800E+03 E0= -.81211800E+03  d E =-.812118E+03
   1 F= -.81211665E+03 E0= -.81211665E+03  d E =-.821577E-13

       N       E                     dE             d eps       ncg     rms          rms(c)
DAV:   1    -0.812232423944E+03   -0.81223E+03   -0.45072E+00   472   0.583E+00    0.192E+00
DAV:   2    -0.812152306230E+03    0.80118E-01   -0.24036E-01   472   0.142E+00    0.112E+00
DAV:   3    -0.812120270981E+03    0.32035E-01   -0.60500E-02   472   0.788E-01    0.509E-01
DAV:   4    -0.812116808270E+03    0.34627E-02   -0.45793E-02   500   0.619E-01    0.210E-01
DAV:   5    -0.812116718040E+03    0.90230E-04   -0.66759E-03   488   0.231E-01    0.151E-01
DAV:   6    -0.812116647032E+03    0.71007E-04   -0.11007E-03   472   0.801E-02
   1 F= -.81211665E+03 E0= -.81211665E+03  d E =-.821577E-13

  free  energy   TOTEN  =      -812.11664703 eV
  energy  without entropy=     -812.11664703  energy(sigma->0) =     -812.11664703
```

At this charge every ion could keep its nominal one. It started from the perfect crystal's positions, slightly shaken. In 22 steps F fell by 1.95 eV, E0 ended at −812.1167 eV, and the largest force ended at 0.117 eV/Å. Its electrons are even in number, and this run had no unpaired spins. The relaxation and the second sampling of k took 15 min of wall time on 16 CPU cores.

Its atoms are N 1 to 12, O 13 to 59, F 60, Al 61 to 80 and P 81 to 88. These are the relaxed atoms nearest to the defect, and any others that moved far.

| Atom | From the defect (Å) | Offset x, y, z (Å) | Moved (Å) |
|---|---|---|---|
| F60 (the defect's) | 0.00 | 0.00 0.00 0.00 | 0.34 |
| Al67 | 1.86 | −0.37 −1.29 −1.29 | 0.08 |
| Al62 | 1.95 | 0.48 1.82 0.50 | 0.23 |
| Al74 | 2.44 | −2.32 0.77 −0.10 | 0.15 |
| Al76 | 2.46 | −1.11 −1.55 1.55 | 0.27 |
| O47 | 2.46 | −1.99 −0.34 −1.41 | 0.17 |
| O28 | 2.47 | −0.53 −2.41 0.10 | 0.11 |
| O43 | 2.48 | 1.37 1.81 −0.99 | 0.10 |
| O32 | 2.54 | −1.28 2.16 0.41 | 0.08 |
| O24 | 2.59 | 0.76 1.26 2.13 | 0.05 |
| O57 | 2.71 | 1.24 −1.28 −2.04 | 0.09 |
| O21 | 2.71 | −2.30 −0.21 1.42 | 0.10 |
| O42 | 2.79 | 0.29 −1.19 2.50 | 0.04 |
| N12 | 3.04 | −0.07 0.85 −2.92 | 0.12 |

VASP's levels round the last filled one were these, in eV.

```
 k-point     1 :       0.2300   -0.2300   -0.4580
  band No.  band energies     occupation
    219       0.9578      2.00000
    220       0.9936      2.00000
    221       1.0493      2.00000
    222       1.0642      2.00000
    223       1.9581      2.00000
    224       2.1770      2.00000
    225       5.5611      0.00000
    226       5.7046      0.00000
    227       5.8677      0.00000
    228       6.0254      0.00000
    229       6.2934      0.00000
    230       6.3624      0.00000
```

The mean potential at the atoms differs from the perfect cell's so that +0.033 eV is added to each, and the perfect cell's highest filled level, 2.096 eV, is taken away. The shares are from VASP's projections on the atoms.

| Band | Level (eV) | Filling | Atoms spanned | Largest shares |
|---|---|---|---|---|
| 224 | 0.11 | 1.00 | 3.9 | P81 42%, O30 20%, O43 13% |
| 225 | 3.50 | 0.00 | 2.4 | N12 48%, N7 43% |

VASP's potentials at the atoms were these, in eV.

```
       1 -71.4987       2 -70.2383       3 -70.6564       4 -70.6353       5 -70.2758
       6 -71.3914       7 -71.6471       8 -70.4109       9 -70.7379      10 -70.7295
      11 -70.4389      12 -71.5359      13 -76.2098      14 -76.0764      15 -76.4107
      16 -77.2569      17 -76.2135      18 -76.0853      19 -75.9079      20 -76.5347
      21 -76.5576      22 -76.6866      23 -75.3028      24 -76.4128      25 -75.6358
      26 -76.3732      27 -75.9726      28 -76.2761      29 -75.2754      30 -75.7904
      31 -76.3088      32 -76.4332      33 -75.8996      34 -75.9022      35 -74.3563
      36 -76.1644      37 -76.2422      38 -75.7726      39 -76.4765      40 -76.9265
      41 -76.2726      42 -76.4014      43 -75.7756      44 -76.7650      45 -75.6271
      46 -76.5610      47 -76.0797      48 -76.2602      49 -75.3187      50 -76.0757
      51 -75.7968      52 -75.5777      53 -76.2763      54 -76.3733      55 -75.7747
      56 -76.0785      57 -76.1978      58 -74.3642      59 -76.5292      60 -82.2165
      61 -79.5516      62 -79.8367      63 -79.3202      64 -79.0155      65 -78.9571
      66 -79.1134      67 -79.7197      68 -79.7201      69 -79.8381      70 -79.2902
      71 -79.0387      72 -79.2140      73 -79.5091      74 -79.7137      75 -78.8383
      76 -79.6654      77 -78.9865      78 -79.9760      79 -79.4409      80 -78.9243
      81 -88.9463      82 -90.6418      83 -90.3513      84 -90.9116      85 -89.2155
      86 -90.5587      87 -90.5576      88 -90.9439
```

The point-charge model gives +0.389 eV for the images. Beyond 4.84 Å the 52 far atoms' potentials differ from the model's by +0.068 V, with a scatter of 0.074 V. So E_corr = 0.389 − (+1)(0.068) = +0.320 eV.

E_defect − E_perfect = −812.1167 − (−810.6898) = −1.427 eV.

With the second sampling of k the same atoms gave this.

```
   1 F= -.81211268E+03 E0= -.81211268E+03  d E =-.183689E-11
```

There the difference is −812.1127 − (−810.6849) = −1.428 eV. The error bar is √(0.001² + 0.074² + 0.004²), which is rounded to 0.08 eV.

Against the pure elements, with E_F = 0, E_f = −1.427 + (0.320) + (−5.676) − (−2.857) + (+1)(1.509) = −2.42 ± 0.08 eV. It becomes −2.42 + (−2.95) − (−3.91) = −1.47 eV when fixed by the rival phases.

##### Charge 0

VASP printed this energy after each step of the relaxation, in eV, and then these last iterations.

```
   1 F= -.80561205E+03 E0= -.80560772E+03  d E =-.867403E-02  mag=     1.0000
   1 F= -.80568099E+03 E0= -.80567780E+03  d E =-.805681E+03  mag=     1.0000
   2 F= -.80607081E+03 E0= -.80606763E+03  d E =-.806071E+03  mag=     1.0000
   3 F= -.80511097E+03 E0= -.80510671E+03  d E =-.805111E+03  mag=     1.0000
   4 F= -.80638873E+03 E0= -.80638561E+03  d E =-.806389E+03  mag=     1.0000
   5 F= -.80640025E+03 E0= -.80639775E+03  d E =-.806400E+03  mag=     1.0000
   6 F= -.80579407E+03 E0= -.80579180E+03  d E =-.805794E+03  mag=     1.0000
   7 F= -.80634115E+03 E0= -.80633921E+03  d E =-.806341E+03  mag=     1.0000
   8 F= -.80645055E+03 E0= -.80644817E+03  d E =-.806451E+03  mag=     1.0000
   9 F= -.80645885E+03 E0= -.80645670E+03  d E =-.806459E+03  mag=     1.0000
  10 F= -.80590266E+03 E0= -.80590094E+03  d E =-.805903E+03  mag=     1.0000
  11 F= -.80651836E+03 E0= -.80651671E+03  d E =-.806518E+03  mag=     1.0000
  12 F= -.80640193E+03 E0= -.80640193E+03  d E =-.806402E+03  mag=     1.0000
  13 F= -.80664182E+03 E0= -.80664174E+03  d E =-.806642E+03  mag=     0.9990
  14 F= -.80673014E+03 E0= -.80673014E+03  d E =-.806730E+03  mag=     1.0000
  15 F= -.80680631E+03 E0= -.80680631E+03  d E =-.806806E+03  mag=     1.0000
  16 F= -.80688749E+03 E0= -.80688749E+03  d E =-.806887E+03  mag=     1.0000
  17 F= -.80690981E+03 E0= -.80690981E+03  d E =-.806910E+03  mag=     1.0000
  18 F= -.80696253E+03 E0= -.80696253E+03  d E =-.806963E+03  mag=     1.0000
  19 F= -.80694903E+03 E0= -.80694903E+03  d E =-.806949E+03  mag=     1.0000
  20 F= -.80700860E+03 E0= -.80700860E+03  d E =-.807009E+03  mag=     1.0000
  21 F= -.80699732E+03 E0= -.80699732E+03  d E =-.806997E+03  mag=     1.0000
  22 F= -.80707038E+03 E0= -.80707038E+03  d E =-.807070E+03  mag=     1.0000
  23 F= -.80706039E+03 E0= -.80706039E+03  d E =-.807060E+03  mag=     1.0000
  24 F= -.80711037E+03 E0= -.80711037E+03  d E =-.807110E+03  mag=     1.0000
  25 F= -.80708814E+03 E0= -.80708814E+03  d E =-.807088E+03  mag=     1.0000
  26 F= -.80714309E+03 E0= -.80714309E+03  d E =-.807143E+03  mag=     1.0000
  27 F= -.80713250E+03 E0= -.80713250E+03  d E =-.807132E+03  mag=     1.0000
  28 F= -.80715903E+03 E0= -.80715903E+03  d E =-.807159E+03  mag=     1.0000
  29 F= -.80714704E+03 E0= -.80714704E+03  d E =-.807147E+03  mag=     1.0000
  30 F= -.80717115E+03 E0= -.80717115E+03  d E =-.807171E+03  mag=     1.0000
  31 F= -.80715602E+03 E0= -.80715602E+03  d E =-.807156E+03  mag=     1.0000
  32 F= -.80718201E+03 E0= -.80718201E+03  d E =-.807182E+03  mag=     1.0000
  33 F= -.80716537E+03 E0= -.80716537E+03  d E =-.807165E+03  mag=     1.0000
  34 F= -.80718884E+03 E0= -.80718884E+03  d E =-.807189E+03  mag=     1.0000
  35 F= -.80717656E+03 E0= -.80717656E+03  d E =-.807177E+03  mag=     1.0000
  36 F= -.80719214E+03 E0= -.80719214E+03  d E =-.807192E+03  mag=     1.0000
  37 F= -.80717750E+03 E0= -.80717750E+03  d E =-.807177E+03  mag=     1.0000
  38 F= -.80719536E+03 E0= -.80719536E+03  d E =-.807195E+03  mag=     1.0000
  39 F= -.80717690E+03 E0= -.80717690E+03  d E =-.807177E+03  mag=     1.0000
  40 F= -.80719734E+03 E0= -.80719734E+03  d E =-.807197E+03  mag=     1.0000
  41 F= -.80718225E+03 E0= -.80718225E+03  d E =-.807182E+03  mag=     1.0000
  42 F= -.80719871E+03 E0= -.80719871E+03  d E =-.807199E+03  mag=     1.0000
  43 F= -.80718747E+03 E0= -.80718747E+03  d E =-.807187E+03  mag=     1.0000
  44 F= -.80720065E+03 E0= -.80720065E+03  d E =-.807201E+03  mag=     1.0000
  45 F= -.80719177E+03 E0= -.80719177E+03  d E =-.807192E+03  mag=     1.0000
   1 F= -.80719216E+03 E0= -.80719216E+03  d E =-.160907E-26  mag=     1.0000

       N       E                     dE             d eps       ncg     rms          rms(c)
DAV:   1    -0.807192164289E+03   -0.80719E+03   -0.41625E-06   480   0.310E-03    0.299E-03
DAV:   2    -0.807192164295E+03   -0.53915E-08   -0.37706E-07   480   0.131E-03    0.314E-03
DAV:   3    -0.807192164332E+03   -0.36860E-07   -0.89123E-08   480   0.591E-04
   1 F= -.80719216E+03 E0= -.80719216E+03  d E =-.160907E-26  mag=     1.0000

  free  energy   TOTEN  =      -807.19216433 eV
  energy  without entropy=     -807.19216433  energy(sigma->0) =     -807.19216433
```

It has 1 electron more than the nominal charges would give. It started from PET-MAD's structure, with the bonds round one or two ions bent to hold the extra charge, slightly shaken. In 47 steps F fell by 1.58 eV, E0 ended at −807.1922 eV, and the largest force ended at 0.219 eV/Å. The cell's moment is 1.00 μB. The relaxation and the second sampling of k took 117 min of wall time on 16 CPU cores.

Its atoms are N 1 to 12, O 13 to 59, F 60, Al 61 to 80 and P 81 to 88. These are the relaxed atoms nearest to the defect, and any others that moved far or hold much spin, with the moments that VASP found in their spheres.

| Atom | From the defect (Å) | Offset x, y, z (Å) | Moved (Å) | Moment (μB) |
|---|---|---|---|---|
| F60 (the defect's) | 0.00 | 0.00 0.00 0.00 | 0.28 | 0.00 |
| Al67 | 1.88 | −0.29 −1.16 −1.45 | 0.22 | 0.01 |
| Al62 | 1.93 | 0.47 1.80 0.50 | 0.25 | 0.00 |
| Al76 | 2.37 | −1.05 −1.56 1.45 | 0.20 | 0.00 |
| O28 | 2.44 | −0.56 −2.37 −0.05 | 0.23 | 0.00 |
| Al74 | 2.46 | −2.34 0.75 −0.10 | 0.26 | 0.00 |
| O43 | 2.48 | 1.48 1.78 −0.90 | 0.11 | 0.00 |
| O32 | 2.52 | −1.29 2.11 0.47 | 0.11 | 0.00 |
| O47 | 2.53 | −2.07 −0.40 −1.40 | 0.10 | 0.00 |
| O24 | 2.61 | 0.81 1.26 2.14 | 0.07 | 0.00 |
| N12 | 2.67 | −0.10 0.60 −2.60 | 0.38 | 0.32 |
| O21 | 2.72 | −2.30 −0.25 1.42 | 0.03 | 0.00 |
| O42 | 2.73 | 0.34 −1.19 2.43 | 0.11 | 0.00 |
| O57 | 2.85 | 1.39 −1.45 −2.02 | 0.23 | 0.01 |
| N7 | 3.80 | 0.17 1.05 −3.65 | 0.45 | 0.24 |
| O27 | 4.59 | 1.30 −4.28 1.05 | 0.51 | 0.00 |
| Al73 | 5.44 | 0.59 2.48 −4.81 | 0.72 | 0.01 |

VASP's levels round the last filled one were these, in eV.

```
 spin component 1
 k-point     1 :       0.2300   -0.2300   -0.4580
  band No.  band energies     occupation
    220       0.9256      1.00000
    221       0.9506      1.00000
    222       1.0999      1.00000
    223       2.0566      1.00000
    224       2.0822      1.00000
    225       4.3275      1.00000
    226       5.4947      0.00000
    227       5.6919      0.00000
    228       5.7932      0.00000
    229       6.1833      0.00000
    230       6.3373      0.00000
    231       6.6036      0.00000
 spin component 2
 k-point     1 :       0.2300   -0.2300   -0.4580
  band No.  band energies     occupation
    219       0.8568      1.00000
    220       0.9268      1.00000
    221       0.9541      1.00000
    222       1.1014      1.00000
    223       2.0600      1.00000
    224       2.0827      1.00000
    225       5.4948      0.00000
    226       5.7924      0.00000
    227       5.9862      0.00000
    228       6.1674      0.00000
    229       6.2131      0.00000
    230       6.3432      0.00000
```

The mean potential at the atoms differs from the perfect cell's so that −0.008 eV is added to each, and the perfect cell's highest filled level, 2.096 eV, is taken away. The shares are from VASP's projections on the atoms.

| Spin | Band | Level (eV) | Filling | Atoms spanned | Largest shares |
|---|---|---|---|---|---|
| up | 225 | 2.22 | 1.00 | 2.8 | N12 46%, N7 39%, Al73 3% |
| up | 226 | 3.39 | 0.00 | 2.4 | N6 47%, N1 44% |
| down | 224 | −0.02 | 1.00 | 4.6 | P85 39%, O53 19%, O19 13% |
| down | 225 | 3.39 | 0.00 | 2.4 | N6 47%, N1 44% |

E_defect − E_perfect = −807.1922 − (−810.6898) = 3.498 eV.

With the second sampling of k the same atoms gave this.

```
   1 F= -.80718506E+03 E0= -.80718506E+03  d E =-.504435E-21  mag=     1.0000
```

There the difference is −807.1851 − (−810.6849) = 3.500 eV. The error bar is √(0.002² + 0.014²), which is rounded to 0.02 eV.

Against the pure elements, with E_F = 0, E_f = 3.498 + (−5.676) − (−2.857) = 0.68 ± 0.02 eV. It becomes 0.68 + (−2.95) − (−3.91) = 1.63 eV when fixed by the rival phases.

##### Charge −1

VASP printed this energy after each step of the relaxation, in eV, and then these last iterations.

```
   1 F= -.80088999E+03 E0= -.80088314E+03  d E =-.136963E-01
   1 F= -.80001303E+03 E0= -.80000853E+03  d E =-.800013E+03
   2 F= -.80119676E+03 E0= -.80119085E+03  d E =-.801197E+03
   3 F= -.80094461E+03 E0= -.80093973E+03  d E =-.800945E+03
   4 F= -.80129876E+03 E0= -.80129322E+03  d E =-.801299E+03
   5 F= -.80134014E+03 E0= -.80133535E+03  d E =-.801340E+03
   6 F= -.80111392E+03 E0= -.80111096E+03  d E =-.801114E+03
   7 F= -.79905860E+03 E0= -.79905860E+03  d E =-.799059E+03
   8 F= -.80102110E+03 E0= -.80101836E+03  d E =-.801021E+03
   9 F= -.80114471E+03 E0= -.80114162E+03  d E =-.801145E+03
  10 F= -.80119307E+03 E0= -.80119032E+03  d E =-.801193E+03
  11 F= -.80010452E+03 E0= -.80010220E+03  d E =-.800105E+03
  12 F= -.80125923E+03 E0= -.80125668E+03  d E =-.801259E+03
   1 F= -.80126007E+03 E0= -.80125760E+03  d E =-.492816E-02
   1 F= -.80134645E+03 E0= -.80134578E+03  d E =-.134417E-02

       N       E                     dE             d eps       ncg     rms          rms(c)
DAV:   1    -0.801364844981E+03   -0.80136E+03   -0.17741E-01   360   0.181E-01    0.599E+00
DAV:   2    -0.801311985843E+03    0.52859E-01   -0.20712E-01   472   0.450E-01    0.402E-01
DAV:   3    -0.801347449503E+03   -0.35464E-01   -0.33469E-02   472   0.405E-01    0.115E+00
DAV:   4    -0.801346450355E+03    0.99915E-03   -0.27162E-03   320   0.138E-01
   1 F= -.80134645E+03 E0= -.80134578E+03  d E =-.134417E-02

  free  energy   TOTEN  =      -801.34645035 eV
  energy  without entropy=     -801.34510619  energy(sigma->0) =     -801.34577827
```

It started from the neutral state's atoms. In 15 steps F fell by 0.46 eV, E0 ended at −801.3458 eV, and the largest force ended at 0.898 eV/Å. The relaxation hadn't ended, with about 0.12 eV still to gain, so the energy is an upper bound. Its electrons are even in number, and this run had no unpaired spins. The relaxation and the second sampling of k took 118 min of wall time on 16 CPU cores.

Its atoms are N 1 to 12, O 13 to 59, F 60, Al 61 to 80 and P 81 to 88. These are the relaxed atoms nearest to the defect, and any others that moved far.

| Atom | From the defect (Å) | Offset x, y, z (Å) | Moved (Å) |
|---|---|---|---|
| F60 (the defect's) | 0.00 | 0.00 0.00 0.00 | 0.27 |
| Al62 | 1.90 | 0.48 1.77 0.49 | 0.26 |
| Al67 | 1.92 | −0.25 −1.15 −1.52 | 0.30 |
| Al76 | 2.35 | −1.05 −1.54 1.43 | 0.19 |
| O28 | 2.43 | −0.54 −2.37 −0.07 | 0.27 |
| Al74 | 2.43 | −2.32 0.72 −0.08 | 0.27 |
| O43 | 2.48 | 1.53 1.74 −0.88 | 0.14 |
| O32 | 2.50 | −1.27 2.10 0.48 | 0.12 |
| O47 | 2.54 | −2.09 −0.47 −1.37 | 0.15 |
| O24 | 2.61 | 0.87 1.24 2.13 | 0.07 |
| N12 | 2.65 | −0.11 0.50 −2.60 | 0.44 |
| O42 | 2.70 | 0.37 −1.22 2.39 | 0.14 |
| O21 | 2.75 | −2.30 −0.22 1.49 | 0.11 |
| O57 | 2.92 | 1.46 −1.54 −2.00 | 0.30 |
| N7 | 3.82 | 0.27 0.84 −3.72 | 0.61 |
| N3 | 4.19 | 3.34 −2.51 0.19 | 0.31 |
| O27 | 4.57 | 1.36 −4.25 0.98 | 0.58 |
| Al73 | 5.33 | 0.59 2.41 −4.72 | 0.83 |

VASP's levels round the last filled one were these, in eV.

```
 k-point     1 :       0.2300   -0.2300   -0.4580
  band No.  band energies     occupation
    220       0.9373      2.00000
    221       1.0033      2.00000
    222       1.1534      2.00000
    223       1.9682      2.00000
    224       2.0936      2.00000
    225       5.4068      1.98246
    226       5.4739      0.01754
    227       5.8023      0.00000
    228       6.0440      0.00000
    229       6.1833      0.00000
    230       6.2528      0.00000
    231       6.6024      0.00000
```

The mean potential at the atoms differs from the perfect cell's so that −0.047 eV is added to each, and the perfect cell's highest filled level, 2.096 eV, is taken away. The shares are from VASP's projections on the atoms.

| Band | Level (eV) | Filling | Atoms spanned | Largest shares |
|---|---|---|---|---|
| 225 | 3.26 | 0.99 | 3.2 | N12 46%, N7 31%, Al73 5% |
| 226 | 3.33 | 0.01 | 2.5 | N6 48%, N1 42% |

The orbital that holds the electron, or part of it, spans 3.2 atoms and lies near the conduction band's edge, so the electron has gone to the band. From this start the defect doesn't localise that carrier, so this isn't counted as a charge state of its own. The carrier is taken as free, which leaves out any weaker binding.

##### Its transition levels

Its lowest states cross where E_F = (0.68 − (−2.42))/1 = 3.09 eV, from +1 to 0.

#### The Te-on-P substitute, on site P1

##### Charge +1

VASP printed this energy after each step of the relaxation, in eV, and then these last iterations.

```
   1 F= -.82365386E+03 E0= -.82365386E+03  d E =-.326317E-27
   1 F= -.82756391E+03 E0= -.82756391E+03  d E =-.827564E+03
   2 F= -.82724110E+03 E0= -.82724110E+03  d E =-.827241E+03
   3 F= -.82790840E+03 E0= -.82790840E+03  d E =-.827908E+03
   4 F= -.82761598E+03 E0= -.82761598E+03  d E =-.827616E+03
   5 F= -.82801783E+03 E0= -.82801783E+03  d E =-.828018E+03
   6 F= -.82794940E+03 E0= -.82794940E+03  d E =-.827949E+03
   7 F= -.82805896E+03 E0= -.82805896E+03  d E =-.828059E+03
   8 F= -.82803019E+03 E0= -.82803019E+03  d E =-.828030E+03
   9 F= -.82807071E+03 E0= -.82807071E+03  d E =-.828071E+03
  10 F= -.82807153E+03 E0= -.82807153E+03  d E =-.828072E+03
  11 F= -.82807113E+03 E0= -.82807113E+03  d E =-.828071E+03
  12 F= -.82807571E+03 E0= -.82807571E+03  d E =-.828076E+03
  13 F= -.82807494E+03 E0= -.82807494E+03  d E =-.828075E+03
  14 F= -.82807961E+03 E0= -.82807961E+03  d E =-.828080E+03
  15 F= -.82807779E+03 E0= -.82807779E+03  d E =-.828078E+03
  16 F= -.82808211E+03 E0= -.82808211E+03  d E =-.828082E+03
  17 F= -.82807997E+03 E0= -.82807997E+03  d E =-.828080E+03
  18 F= -.82808358E+03 E0= -.82808358E+03  d E =-.828084E+03
  19 F= -.82808110E+03 E0= -.82808110E+03  d E =-.828081E+03
  20 F= -.82808463E+03 E0= -.82808463E+03  d E =-.828085E+03
  21 F= -.82808034E+03 E0= -.82808034E+03  d E =-.828080E+03
   1 F= -.82808030E+03 E0= -.82808030E+03  d E =-.196462E-26

       N       E                     dE             d eps       ncg     rms          rms(c)
DAV:   1    -0.828080359881E+03   -0.82808E+03   -0.11069E-03   416   0.136E-01    0.512E-02
DAV:   2    -0.828080309110E+03    0.50771E-04   -0.30156E-04   280   0.636E-02    0.315E-02
DAV:   3    -0.828080305062E+03    0.40479E-05   -0.41971E-04   308   0.569E-02    0.200E-02
DAV:   4    -0.828080296549E+03    0.85136E-05   -0.58409E-05   252   0.286E-02
   1 F= -.82808030E+03 E0= -.82808030E+03  d E =-.196462E-26

  free  energy   TOTEN  =      -828.08029655 eV
  energy  without entropy=     -828.08029655  energy(sigma->0) =     -828.08029655
```

At this charge every ion could keep its nominal one. It started from the perfect crystal's positions, slightly shaken. In 23 steps F fell by 4.43 eV, E0 ended at −828.0803 eV, and the largest force ended at 0.138 eV/Å. Its electrons are even in number, and this run had no unpaired spins. The relaxation and the second sampling of k took 21 min of wall time on 16 CPU cores.

Its atoms are N 1 to 12, O 13 to 60, Al 61 to 80, P 81 to 87 and Te 88. These are the relaxed atoms nearest to the defect, and any others that moved far.

| Atom | From the defect (Å) | Offset x, y, z (Å) | Moved (Å) |
|---|---|---|---|
| Te88 (the defect's) | 0.00 | 0.00 0.00 0.00 | 0.28 |
| O19 | 1.82 | −1.65 −0.11 0.76 | 0.29 |
| O54 | 1.84 | 0.91 −0.31 1.57 | 0.12 |
| O44 | 1.97 | 0.02 1.94 0.29 | 0.13 |
| N8 | 3.15 | 2.82 1.34 −0.47 | 0.27 |
| O35 | 3.18 | −1.24 1.79 −2.32 | 0.16 |
| Al65 | 3.20 | −0.39 2.88 −1.34 | 0.16 |
| Al78 | 3.23 | −0.14 2.49 2.06 | 0.05 |
| Al74 | 3.30 | 2.50 −1.19 1.81 | 0.07 |
| O47 | 3.32 | 2.46 −2.20 0.35 | 0.10 |
| Al72 | 3.39 | −2.45 −0.26 2.32 | 0.06 |
| O34 | 3.44 | −1.61 −3.03 −0.20 | 0.07 |
| N1 | 3.49 | −2.85 −0.37 −1.98 | 0.13 |
| N6 | 3.50 | −3.13 −1.06 −1.17 | 0.22 |

VASP's levels round the last filled one were these, in eV.

```
 k-point     1 :       0.2300   -0.2300   -0.4580
  band No.  band energies     occupation
    219       0.8758      2.00000
    220       0.9083      2.00000
    221       0.9702      2.00000
    222       1.1938      2.00000
    223       1.2749      2.00000
    224       2.4390      2.00000
    225       5.2084      0.00000
    226       5.6469      0.00000
    227       5.7157      0.00000
    228       5.7898      0.00000
    229       6.0159      0.00000
    230       6.1403      0.00000
```

The mean potential at the atoms differs from the perfect cell's so that −0.178 eV is added to each, and the perfect cell's highest filled level, 2.096 eV, is taken away. The shares are from VASP's projections on the atoms.

| Band | Level (eV) | Filling | Atoms spanned | Largest shares |
|---|---|---|---|---|
| 224 | 0.16 | 1.00 | 3.9 | P81 42%, O30 20%, O43 14% |
| 225 | 2.93 | 0.00 | 2.8 | Te88 56%, O44 16%, O54 8% |

VASP's potentials at the atoms were these, in eV.

```
       1 -71.5455       2 -70.1396       3 -70.3559       4 -70.3468       5 -70.1798
       6 -71.4535       7 -71.4613       8 -70.6154       9 -70.4379      10 -70.4354
      11 -70.5911      12 -71.3983      13 -76.1452      14 -75.7056      15 -76.1491
      16 -76.6725      17 -75.9189      18 -75.9733      19 -76.4037      20 -76.3129
      21 -75.6394      22 -76.3010      23 -75.1146      24 -76.0074      25 -75.5808
      26 -76.0190      27 -75.7111      28 -75.5945      29 -75.1042      30 -75.5881
      31 -76.0572      32 -75.7782      33 -75.8895      34 -75.9648      35 -74.7651
      36 -75.8153      37 -76.0415      38 -75.7111      39 -76.2164      40 -76.7968
      41 -76.1368      42 -75.8814      43 -75.5334      44 -77.3239      45 -75.4719
      46 -76.3960      47 -75.4072      48 -76.1716      49 -75.1698      50 -76.0996
      51 -75.6927      52 -75.3654      53 -75.2329      54 -76.4717      55 -76.1822
      56 -75.6867      57 -76.0002      58 -75.8658      59 -74.1582      60 -75.9452
      61 -79.0117      62 -79.1166      63 -79.4239      64 -78.8354      65 -79.0391
      66 -78.9128      67 -79.1684      68 -79.4707      69 -79.3536      70 -78.9262
      71 -78.9139      72 -79.2900      73 -79.2216      74 -78.9992      75 -78.6687
      76 -79.0249      77 -78.8557      78 -79.8396      79 -79.3300      80 -78.6886
      81 -88.7110      82 -90.2625      83 -90.3411      84 -90.5411      85 -90.4192
      86 -90.2992      87 -90.6577      88 -98.9857
```

The point-charge model gives +0.389 eV for the images. Beyond 4.84 Å the 48 far atoms' potentials differ from the model's by −0.129 V, with a scatter of 0.053 V. So E_corr = 0.389 − (+1)(−0.129) = +0.517 eV.

E_defect − E_perfect = −828.0803 − (−810.6898) = −17.390 eV.

With the second sampling of k the same atoms gave this.

```
   1 F= -.82807608E+03 E0= -.82807608E+03  d E =-.465731E-30
```

There the difference is −828.0761 − (−810.6849) = −17.391 eV. The error bar is √(0.001² + 0.053² + 0.010²), which is rounded to 0.06 eV.

Against the pure elements, with E_F = 0, E_f = −17.390 + (0.517) + (−8.894) − (−25.247) + (+1)(1.509) = 0.99 ± 0.06 eV. It becomes 0.99 + (−1.27) − (0.00) = −0.28 eV when fixed by the rival phases.

##### Charge 0

VASP printed this energy after each step of the relaxation, in eV, and then these last iterations.

```
   1 F= -.82145584E+03 E0= -.82145560E+03  d E =-.478978E-03  mag=     1.0000
   1 F= -.82273587E+03 E0= -.82273587E+03  d E =-.822736E+03  mag=     1.0000
   2 F= -.81980536E+03 E0= -.81980536E+03  d E =-.819805E+03  mag=     1.0000
   3 F= -.82328903E+03 E0= -.82328903E+03  d E =-.823289E+03  mag=     1.0000
   4 F= -.82302969E+03 E0= -.82302969E+03  d E =-.823030E+03  mag=     1.0000
   5 F= -.82355608E+03 E0= -.82355608E+03  d E =-.823556E+03  mag=     1.0000
   6 F= -.82338025E+03 E0= -.82338025E+03  d E =-.823380E+03  mag=     1.0000
   7 F= -.82362825E+03 E0= -.82362825E+03  d E =-.823628E+03  mag=     1.0000
   8 F= -.82356409E+03 E0= -.82356409E+03  d E =-.823564E+03  mag=     1.0000
   9 F= -.82364346E+03 E0= -.82364346E+03  d E =-.823643E+03  mag=     1.0000
  10 F= -.82362447E+03 E0= -.82362447E+03  d E =-.823624E+03  mag=     1.0000
  11 F= -.82364847E+03 E0= -.82364847E+03  d E =-.823648E+03  mag=     1.0000
  12 F= -.82363408E+03 E0= -.82363408E+03  d E =-.823634E+03  mag=     1.0000
  13 F= -.82365155E+03 E0= -.82365155E+03  d E =-.823652E+03  mag=     1.0000
  14 F= -.82362751E+03 E0= -.82362751E+03  d E =-.823628E+03  mag=     1.0000
  15 F= -.82365424E+03 E0= -.82365424E+03  d E =-.823654E+03  mag=     1.0000
  16 F= -.82364758E+03 E0= -.82364758E+03  d E =-.823648E+03  mag=     1.0000
  17 F= -.82365593E+03 E0= -.82365593E+03  d E =-.823656E+03  mag=     1.0000
  18 F= -.82365030E+03 E0= -.82365030E+03  d E =-.823650E+03  mag=     1.0000
  19 F= -.82365749E+03 E0= -.82365749E+03  d E =-.823657E+03  mag=     1.0000
  20 F= -.82365282E+03 E0= -.82365282E+03  d E =-.823653E+03  mag=     1.0000
   1 F= -.82365296E+03 E0= -.82365296E+03  d E =-.657364E-13  mag=     1.0000

       N       E                     dE             d eps       ncg     rms          rms(c)
DAV:   1    -0.823652959327E+03   -0.82365E+03   -0.19726E-06   528   0.310E-03    0.140E-03
DAV:   2    -0.823652959155E+03    0.17233E-06   -0.37035E-07   480   0.130E-03    0.164E-03
DAV:   3    -0.823652959086E+03    0.69471E-07   -0.11004E-07   480   0.619E-04
   1 F= -.82365296E+03 E0= -.82365296E+03  d E =-.657364E-13  mag=     1.0000

  free  energy   TOTEN  =      -823.65295909 eV
  energy  without entropy=     -823.65295909  energy(sigma->0) =     -823.65295909
```

It has 1 electron more than the nominal charges would give. It started from PET-MAD's structure, with the bonds round one or two ions bent to hold the extra charge, slightly shaken. In 22 steps F fell by 2.20 eV, E0 ended at −823.6530 eV, and the largest force ended at 0.177 eV/Å. The cell's moment is 1.00 μB. The relaxation and the second sampling of k took 76 min of wall time on 16 CPU cores.

Its atoms are N 1 to 12, O 13 to 60, Al 61 to 80, P 81 to 87 and Te 88. These are the relaxed atoms nearest to the defect, and any others that moved far or hold much spin, with the moments that VASP found in their spheres.

| Atom | From the defect (Å) | Offset x, y, z (Å) | Moved (Å) | Moment (μB) |
|---|---|---|---|---|
| Te88 (the defect's) | 0.00 | 0.00 0.00 0.00 | 0.51 | 0.41 |
| O19 | 1.86 | −1.65 0.28 0.80 | 0.25 | 0.05 |
| O54 | 1.88 | 0.93 0.05 1.64 | 0.13 | 0.05 |
| O44 | 2.40 | 0.02 2.38 0.35 | 0.20 | 0.11 |
| O47 | 3.11 | 2.43 −1.89 0.40 | 0.05 | 0.01 |
| Al74 | 3.20 | 2.47 −0.85 1.85 | 0.09 | 0.00 |
| O34 | 3.24 | −1.66 −2.77 −0.16 | 0.03 | 0.02 |
| N6 | 3.37 | −3.10 −0.72 −1.12 | 0.17 | 0.00 |
| Al65 | 3.39 | −0.41 3.14 −1.21 | 0.04 | 0.00 |
| Al72 | 3.39 | −2.46 0.12 2.34 | 0.05 | 0.00 |
| N8 | 3.42 | 2.91 1.76 −0.40 | 0.13 | 0.00 |
| N1 | 3.45 | −2.87 0.01 −1.92 | 0.09 | 0.00 |
| Al78 | 3.46 | −0.18 2.80 2.03 | 0.06 | 0.00 |
| O35 | 3.51 | −1.32 2.24 −2.35 | 0.04 | 0.01 |

VASP's levels round the last filled one were these, in eV.

```
 spin component 1
 k-point     1 :       0.2300   -0.2300   -0.4580
  band No.  band energies     occupation
    220       1.0694      1.00000
    221       1.1545      1.00000
    222       1.1641      1.00000
    223       1.2030      1.00000
    224       2.2358      1.00000
    225       3.8376      1.00000
    226       5.5629      0.00000
    227       5.7389      0.00000
    228       5.7893      0.00000
    229       6.0096      0.00000
    230       6.1677      0.00000
    231       6.4352      0.00000
 spin component 2
 k-point     1 :       0.2300   -0.2300   -0.4580
  band No.  band energies     occupation
    219       1.0669      1.00000
    220       1.0898      1.00000
    221       1.1576      1.00000
    222       1.1984      1.00000
    223       1.2605      1.00000
    224       2.2359      1.00000
    225       5.2704      0.00000
    226       5.5666      0.00000
    227       5.7461      0.00000
    228       5.8206      0.00000
    229       6.0416      0.00000
    230       6.3810      0.00000
```

The mean potential at the atoms differs from the perfect cell's so that −0.180 eV is added to each, and the perfect cell's highest filled level, 2.096 eV, is taken away. The shares are from VASP's projections on the atoms.

| Spin | Band | Level (eV) | Filling | Atoms spanned | Largest shares |
|---|---|---|---|---|---|
| up | 225 | 1.56 | 1.00 | 2.9 | Te88 55%, O44 16%, O54 9% |
| up | 226 | 3.29 | 0.00 | 2.4 | N6 47%, N1 44% |
| down | 224 | −0.04 | 1.00 | 4 | P81 42%, O30 20%, O43 15% |
| down | 225 | 2.99 | 0.00 | 2.7 | Te88 58%, O44 14%, O19 7% |
| down | 226 | 3.29 | 0.00 | 2.4 | N6 47%, N1 44% |

E_defect − E_perfect = −823.6530 − (−810.6898) = −12.963 eV.

With the second sampling of k the same atoms gave this.

```
   1 F= -.82364976E+03 E0= -.82364976E+03  d E =-.456145E-24  mag=     1.0000
```

There the difference is −823.6498 − (−810.6849) = −12.965 eV. The error bar is √(0.002² + 0.011²), which is rounded to 0.01 eV.

Against the pure elements, with E_F = 0, E_f = −12.963 + (−8.894) − (−25.247) = 3.39 ± 0.01 eV. It becomes 3.39 + (−1.27) − (0.00) = 2.12 eV when fixed by the rival phases.

##### Charge −1

VASP printed this energy after each step of the relaxation, in eV, and then these last iterations.

```
   1 F= -.81805341E+03 E0= -.81805259E+03  d E =-.165027E-02
   1 F= -.81863522E+03 E0= -.81863522E+03  d E =-.818635E+03
   2 F= -.81826006E+03 E0= -.81826006E+03  d E =-.818260E+03
   3 F= -.81877861E+03 E0= -.81877861E+03  d E =-.818779E+03
   4 F= -.81872129E+03 E0= -.81872129E+03  d E =-.818721E+03
   5 F= -.81882966E+03 E0= -.81882966E+03  d E =-.818830E+03
   6 F= -.81879366E+03 E0= -.81879366E+03  d E =-.818794E+03
   7 F= -.81884503E+03 E0= -.81884503E+03  d E =-.818845E+03
   8 F= -.81883266E+03 E0= -.81883266E+03  d E =-.818833E+03
   9 F= -.81884786E+03 E0= -.81884786E+03  d E =-.818848E+03
  10 F= -.81883889E+03 E0= -.81883889E+03  d E =-.818839E+03
  11 F= -.81885437E+03 E0= -.81885437E+03  d E =-.818854E+03
  12 F= -.81884640E+03 E0= -.81884640E+03  d E =-.818846E+03
  13 F= -.81885770E+03 E0= -.81885770E+03  d E =-.818858E+03
  14 F= -.81885251E+03 E0= -.81885251E+03  d E =-.818853E+03
  15 F= -.81886049E+03 E0= -.81886049E+03  d E =-.818860E+03
  16 F= -.81885811E+03 E0= -.81885811E+03  d E =-.818858E+03
  17 F= -.81886238E+03 E0= -.81886238E+03  d E =-.818862E+03
  18 F= -.81886083E+03 E0= -.81886083E+03  d E =-.818861E+03
  19 F= -.81886394E+03 E0= -.81886394E+03  d E =-.818864E+03
  20 F= -.81885874E+03 E0= -.81885874E+03  d E =-.818859E+03
  21 F= -.81886467E+03 E0= -.81886467E+03  d E =-.818865E+03
  22 F= -.81886186E+03 E0= -.81886186E+03  d E =-.818862E+03
   1 F= -.81886543E+03 E0= -.81886543E+03  d E =-.185619E-23

       N       E                     dE             d eps       ncg     rms          rms(c)
...
DAV:   2    -0.818901981408E+03    0.65597E-01   -0.24390E-01   496   0.135E+00    0.993E-01
DAV:   3    -0.818869925569E+03    0.32056E-01   -0.57577E-02   496   0.822E-01    0.450E-01
DAV:   4    -0.818865983560E+03    0.39420E-02   -0.45712E-02   528   0.632E-01    0.213E-01
DAV:   5    -0.818865775738E+03    0.20782E-03   -0.67292E-03   512   0.233E-01    0.140E-01
DAV:   6    -0.818865558986E+03    0.21675E-03   -0.14882E-03   504   0.924E-02    0.652E-02
DAV:   7    -0.818865428892E+03    0.13009E-03   -0.18972E-04   288   0.534E-02
   1 F= -.81886543E+03 E0= -.81886543E+03  d E =-.185619E-23

  free  energy   TOTEN  =      -818.86542889 eV
  energy  without entropy=     -818.86542889  energy(sigma->0) =     -818.86542889
```

It has 2 electrons more than the nominal charges would give. It started from the neutral state's atoms. In 24 steps F fell by 0.81 eV, E0 ended at −818.8654 eV, and the largest force ended at 0.035 eV/Å. Its electrons are even in number, and this run had no unpaired spins. The relaxation and the second sampling of k took 18 min of wall time on 16 CPU cores.

Its atoms are N 1 to 12, O 13 to 60, Al 61 to 80, P 81 to 87 and Te 88. These are the relaxed atoms nearest to the defect, and any others that moved far.

| Atom | From the defect (Å) | Offset x, y, z (Å) | Moved (Å) |
|---|---|---|---|
| Te88 (the defect's) | 0.00 | 0.00 0.00 0.00 | 0.72 |
| O19 | 1.92 | −1.57 0.67 0.87 | 0.29 |
| O54 | 1.94 | 0.99 0.30 1.63 | 0.11 |
| O44 | 2.84 | 0.20 2.81 0.37 | 0.43 |
| O47 | 3.03 | 2.47 −1.71 0.44 | 0.02 |
| N6 | 3.09 | −2.85 −0.58 −1.05 | 0.22 |
| Al74 | 3.16 | 2.49 −0.61 1.85 | 0.06 |
| O34 | 3.23 | −1.60 −2.81 −0.09 | 0.30 |
| N1 | 3.29 | −2.73 0.22 −1.82 | 0.05 |
| Al72 | 3.37 | −2.38 0.36 2.35 | 0.06 |
| O50 | 3.43 | −0.86 −2.25 −2.45 | 0.10 |
| Al70 | 3.48 | 2.05 −2.63 −0.99 | 0.02 |
| Al65 | 3.59 | −0.33 3.37 −1.19 | 0.06 |
| Al78 | 3.65 | −0.13 3.04 2.01 | 0.10 |

VASP's levels round the last filled one were these, in eV.

```
 k-point     1 :       0.2300   -0.2300   -0.4580
  band No.  band energies     occupation
    220       1.3071      2.00000
    221       1.3845      2.00000
    222       1.7786      2.00000
    223       1.9346      2.00000
    224       2.0315      2.00000
    225       4.5535      2.00000
    226       5.5249      0.00000
    227       5.6812      0.00000
    228       5.7552      0.00000
    229       6.0629      0.00000
    230       6.3504      0.00000
    231       6.4140      0.00000
```

The mean potential at the atoms differs from the perfect cell's so that −0.166 eV is added to each, and the perfect cell's highest filled level, 2.096 eV, is taken away. The shares are from VASP's projections on the atoms.

| Band | Level (eV) | Filling | Atoms spanned | Largest shares |
|---|---|---|---|---|
| 225 | 2.29 | 1.00 | 2.6 | Te88 59%, O54 10%, O19 10% |
| 226 | 3.26 | 0.00 | 2.4 | N6 47%, N1 44% |

VASP's potentials at the atoms were these, in eV.

```
       1 -71.5815       2 -70.3193       3 -70.7505       4 -70.7351       5 -70.3731
       6 -71.5431       7 -71.3962       8 -70.1938       9 -70.6151      10 -70.6355
      11 -70.2327      12 -71.3123      13 -76.2822      14 -75.7959      15 -76.4028
      16 -76.8614      17 -76.3512      18 -76.2088      19 -74.8709      20 -76.7116
      21 -75.6897      22 -76.5180      23 -75.5588      24 -76.3823      25 -74.9196
      26 -76.0352      27 -75.5779      28 -75.1531      29 -75.3523      30 -75.9890
      31 -76.4701      32 -75.7414      33 -76.0927      34 -76.0289      35 -74.0372
      36 -76.1612      37 -76.1487      38 -76.0426      39 -76.2318      40 -76.5205
      41 -76.2522      42 -76.2375      43 -75.9211      44 -73.5939      45 -75.9483
      46 -76.4174      47 -75.2693      48 -76.2612      49 -75.5277      50 -76.4051
      51 -75.9267      52 -75.7759      53 -75.1591      54 -74.8709      55 -76.3555
      56 -75.8523      57 -75.5394      58 -75.8273      59 -74.4093      60 -75.9143
      61 -79.1244      62 -79.2699      63 -79.4538      64 -79.2511      65 -77.8493
      66 -79.3371      67 -78.8807      68 -79.8160      69 -79.4915      70 -78.9171
      71 -79.4296      72 -79.0956      73 -79.2635      74 -78.7054      75 -79.0365
      76 -78.9337      77 -79.2855      78 -78.6391      79 -79.5810      80 -79.1025
      81 -89.1607      82 -90.6843      83 -90.5862      84 -90.8562      85 -90.6171
      86 -90.2402      87 -90.6215      88 -95.7242
```

The point-charge model gives +0.389 eV for the images. Beyond 4.84 Å the 50 far atoms' potentials differ from the model's by −0.197 V, with a scatter of 0.134 V. So E_corr = 0.389 − (−1)(−0.197) = +0.192 eV.

E_defect − E_perfect = −818.8654 − (−810.6898) = −8.176 eV.

With the second sampling of k the same atoms gave this.

```
   1 F= -.81886417E+03 E0= -.81886417E+03  d E =-.649530E-37
```

There the difference is −818.8642 − (−810.6849) = −8.179 eV. The error bar is √(0.004² + 0.134² + 0.002²), which is rounded to 0.14 eV.

Against the pure elements, with E_F = 0, E_f = −8.176 + (0.192) + (−8.894) − (−25.247) + (−1)(1.509) = 6.86 ± 0.14 eV. It becomes 6.86 + (−1.27) − (0.00) = 5.59 eV when fixed by the rival phases.

##### Charge −1, another start, with two parallel spins

VASP printed this energy after each step of the relaxation, in eV, and then these last iterations.

```
   1 F= -.81768414E+03 E0= -.81768338E+03  d E =-.151631E-02  mag=     2.0000
   1 F= -.81766723E+03 E0= -.81766723E+03  d E =-.817667E+03  mag=     2.0000
   2 F= -.81794805E+03 E0= -.81794805E+03  d E =-.817948E+03  mag=     2.0000
   3 F= -.81781887E+03 E0= -.81781887E+03  d E =-.817819E+03  mag=     2.0000
   4 F= -.81813805E+03 E0= -.81813805E+03  d E =-.818138E+03  mag=     2.0000
   5 F= -.81816667E+03 E0= -.81816667E+03  d E =-.818167E+03  mag=     2.0000
   6 F= -.81818642E+03 E0= -.81818642E+03  d E =-.818186E+03  mag=     2.0000
   7 F= -.81819803E+03 E0= -.81819803E+03  d E =-.818198E+03  mag=     2.0000
   8 F= -.81823514E+03 E0= -.81823514E+03  d E =-.818235E+03  mag=     2.0000
   9 F= -.81824575E+03 E0= -.81824575E+03  d E =-.818246E+03  mag=     2.0000
  10 F= -.81828762E+03 E0= -.81828762E+03  d E =-.818288E+03  mag=     2.0000
  11 F= -.81830031E+03 E0= -.81830031E+03  d E =-.818300E+03  mag=     2.0000
  12 F= -.81834876E+03 E0= -.81834876E+03  d E =-.818349E+03  mag=     2.0000
  13 F= -.81835405E+03 E0= -.81835405E+03  d E =-.818354E+03  mag=     2.0000
  14 F= -.81840300E+03 E0= -.81840300E+03  d E =-.818403E+03  mag=     2.0000
  15 F= -.81840920E+03 E0= -.81840920E+03  d E =-.818409E+03  mag=     2.0000
  16 F= -.81844555E+03 E0= -.81844555E+03  d E =-.818446E+03  mag=     2.0000
  17 F= -.81845750E+03 E0= -.81845750E+03  d E =-.818457E+03  mag=     2.0000
  18 F= -.81849872E+03 E0= -.81849872E+03  d E =-.818499E+03  mag=     2.0000
  19 F= -.81850485E+03 E0= -.81850485E+03  d E =-.818505E+03  mag=     2.0000
  20 F= -.81854120E+03 E0= -.81854120E+03  d E =-.818541E+03  mag=     2.0000
  21 F= -.81846464E+03 E0= -.81846464E+03  d E =-.818465E+03  mag=     2.0000
  22 F= -.81858282E+03 E0= -.81858282E+03  d E =-.818583E+03  mag=     2.0000
  23 F= -.81856574E+03 E0= -.81856574E+03  d E =-.818566E+03  mag=     2.0000
  24 F= -.81860049E+03 E0= -.81860049E+03  d E =-.818600E+03  mag=     2.0000
  25 F= -.81858307E+03 E0= -.81858307E+03  d E =-.818583E+03  mag=     2.0000
  26 F= -.81861188E+03 E0= -.81861188E+03  d E =-.818612E+03  mag=     2.0000
  27 F= -.81859962E+03 E0= -.81859962E+03  d E =-.818600E+03  mag=     2.0000
  28 F= -.81861933E+03 E0= -.81861933E+03  d E =-.818619E+03  mag=     2.0000
  29 F= -.81861046E+03 E0= -.81861046E+03  d E =-.818610E+03  mag=     2.0000
  30 F= -.81862306E+03 E0= -.81862306E+03  d E =-.818623E+03  mag=     2.0000
  31 F= -.81861465E+03 E0= -.81861465E+03  d E =-.818615E+03  mag=     2.0000
  32 F= -.81862646E+03 E0= -.81862646E+03  d E =-.818626E+03  mag=     2.0000
  33 F= -.81862050E+03 E0= -.81862050E+03  d E =-.818621E+03  mag=     2.0000
  34 F= -.81862940E+03 E0= -.81862940E+03  d E =-.818629E+03  mag=     2.0000
  35 F= -.81862619E+03 E0= -.81862619E+03  d E =-.818626E+03  mag=     2.0000
  36 F= -.81863097E+03 E0= -.81863097E+03  d E =-.818631E+03  mag=     2.0000
  37 F= -.81862699E+03 E0= -.81862699E+03  d E =-.818627E+03  mag=     2.0000
  38 F= -.81863181E+03 E0= -.81863181E+03  d E =-.818632E+03  mag=     2.0000
   1 F= -.81863032E+03 E0= -.81863032E+03  d E =-.808094E-14  mag=     2.0000

       N       E                     dE             d eps       ncg     rms          rms(c)
...
DAV:   4    -0.818632739716E+03    0.11048E-01   -0.13704E-01  1040   0.117E+00    0.389E-01
DAV:   5    -0.818632079961E+03    0.65975E-03   -0.21338E-02  1024   0.401E-01    0.288E-01
DAV:   6    -0.818631157917E+03    0.92204E-03   -0.51863E-03  1024   0.166E-01    0.136E-01
DAV:   7    -0.818630668444E+03    0.48947E-03   -0.43012E-04   568   0.935E-02    0.658E-02
DAV:   8    -0.818630274560E+03    0.39388E-03   -0.12114E-03   936   0.183E-01    0.368E-02
DAV:   9    -0.818630319119E+03   -0.44558E-04   -0.82393E-04   824   0.720E-02
   1 F= -.81863032E+03 E0= -.81863032E+03  d E =-.808094E-14  mag=     2.0000

  free  energy   TOTEN  =      -818.63031912 eV
  energy  without entropy=     -818.63031912  energy(sigma->0) =     -818.63031912
```

It has 2 electrons more than the nominal charges would give. It started from the neutral state's atoms. In 40 steps F fell by 0.95 eV, E0 ended at −818.6303 eV, and the largest force ended at 0.104 eV/Å. The cell's moment was held at 2.00 μB. The relaxation and the second sampling of k took 46 min of wall time on 16 CPU cores.

Its atoms are N 1 to 12, O 13 to 60, Al 61 to 80, P 81 to 87 and Te 88. These are the relaxed atoms nearest to the defect, and any others that moved far or hold much spin, with the moments that VASP found in their spheres.

| Atom | From the defect (Å) | Offset x, y, z (Å) | Moved (Å) | Moment (μB) |
|---|---|---|---|---|
| Te88 (the defect's) | 0.00 | 0.00 0.00 0.00 | 0.54 | 0.46 |
| O19 | 1.86 | −1.54 0.42 0.94 | 0.23 | 0.06 |
| O54 | 1.91 | 1.00 0.05 1.62 | 0.18 | 0.08 |
| O44 | 2.48 | 0.16 2.44 0.38 | 0.24 | 0.10 |
| N1 | 2.83 | −2.37 −0.23 −1.53 | 0.58 | 0.14 |
| O47 | 3.16 | 2.51 −1.88 0.40 | 0.01 | 0.01 |
| Al74 | 3.24 | 2.55 −0.80 1.83 | 0.09 | 0.00 |
| O34 | 3.26 | −1.50 −2.89 −0.12 | 0.22 | 0.03 |
| N6 | 3.38 | −3.07 −1.00 −1.00 | 0.44 | 0.36 |
| Al65 | 3.39 | −0.29 3.17 −1.17 | 0.10 | 0.00 |
| O35 | 3.40 | −1.23 2.24 −2.25 | 0.18 | 0.01 |
| Al72 | 3.43 | −2.46 0.17 2.38 | 0.10 | 0.00 |
| Al78 | 3.49 | −0.11 2.83 2.04 | 0.03 | 0.00 |
| N8 | 3.52 | 2.99 1.80 −0.44 | 0.14 | 0.00 |
| Al63 | 3.87 | −2.25 1.10 −2.94 | 0.70 | 0.02 |
| O51 | 6.31 | −1.61 2.09 −5.73 | 0.39 | 0.00 |

VASP's levels round the last filled one were these, in eV.

```
 spin component 1
 k-point     1 :       0.2300   -0.2300   -0.4580
  band No.  band energies     occupation
    221       1.0813      1.00000
    222       1.1683      1.00000
    223       1.2087      1.00000
    224       2.2962      1.00000
    225       3.6720      1.00000
    226       4.0226      1.00000
    227       5.3623      0.00000
    228       5.5762      0.00000
    229       5.8697      0.00000
    230       6.3435      0.00000
    231       6.3717      0.00000
    232       6.4739      0.00000
 spin component 2
 k-point     1 :       0.2300   -0.2300   -0.4580
  band No.  band energies     occupation
    219       1.0304      1.00000
    220       1.0629      1.00000
    221       1.0923      1.00000
    222       1.2087      1.00000
    223       1.2985      1.00000
    224       2.2966      1.00000
    225       5.1329      0.00000
    226       5.5712      0.00000
    227       5.6356      0.00000
    228       5.6860      0.00000
    229       5.8836      0.00000
    230       6.3457      0.00000
```

The mean potential at the atoms differs from the perfect cell's so that −0.215 eV is added to each, and the perfect cell's highest filled level, 2.096 eV, is taken away. The shares are from VASP's projections on the atoms.

| Spin | Band | Level (eV) | Filling | Atoms spanned | Largest shares |
|---|---|---|---|---|---|
| up | 225 | 1.36 | 1.00 | 2.9 | Te88 55%, O44 14%, O54 10% |
| up | 226 | 1.71 | 1.00 | 3.3 | N6 45%, N1 30%, Te88 7% |
| up | 227 | 3.05 | 0.00 | 2.5 | N6 47%, N1 41% |
| up | 228 | 3.26 | 0.00 | 2.4 | N12 47%, N7 44% |
| down | 224 | −0.01 | 1.00 | 4 | P81 41%, O30 22%, O43 13% |
| down | 225 | 2.82 | 0.00 | 2.5 | Te88 61%, O44 12%, O54 8% |
| down | 226 | 3.26 | 0.00 | 2.7 | N12 44%, N7 42% |
| down | 227 | 3.32 | 0.00 | 2.8 | N6 46%, N1 38% |

VASP's potentials at the atoms were these, in eV.

```
       1 -70.0761       2 -70.4207       3 -70.7444       4 -70.7414       5 -70.4556
       6 -69.7854       7 -71.6061       8 -70.4722       9 -70.3782      10 -70.3760
      11 -70.4954      12 -71.5347      13 -76.3213      14 -75.8581      15 -76.4276
      16 -76.7181      17 -76.1535      18 -76.0936      19 -75.4675      20 -76.4074
      21 -75.7850      22 -76.3988      23 -75.0756      24 -76.2827      25 -75.3297
      26 -76.1590      27 -75.7357      28 -75.4463      29 -75.2115      30 -75.6920
      31 -76.3658      32 -75.7992      33 -76.0608      34 -75.9620      35 -74.4092
      36 -76.0178      37 -76.1391      38 -76.1429      39 -76.2561      40 -76.5816
      41 -76.3263      42 -76.1439      43 -75.7273      44 -74.7912      45 -75.7932
      46 -76.3316      47 -75.4275      48 -76.2583      49 -75.3088      50 -76.3326
      51 -74.3347      52 -75.2835      53 -75.2671      54 -75.3905      55 -76.3737
      56 -75.5275      57 -75.8292      58 -75.9602      59 -74.3614      60 -75.9772
      61 -79.2193      62 -79.2724      63 -79.3102      64 -79.0336      65 -78.2910
      66 -79.1713      67 -79.1015      68 -78.9478      69 -79.6193      70 -79.0550
      71 -79.4135      72 -79.0503      73 -79.3283      74 -78.8998      75 -78.8566
      76 -79.0960      77 -79.0553      78 -79.1271      79 -78.8908      80 -78.9019
      81 -88.9252      82 -90.5632      83 -90.5408      84 -90.7955      85 -90.5963
      86 -90.3758      87 -90.6496      88 -97.1985
```

The point-charge model gives +0.389 eV for the images. Beyond 4.84 Å the 50 far atoms' potentials differ from the model's by −0.310 V, with a scatter of 0.258 V. So E_corr = 0.389 − (−1)(−0.310) = +0.079 eV.

E_defect − E_perfect = −818.6303 − (−810.6898) = −7.940 eV.

With the second sampling of k the same atoms gave this.

```
   1 F= -.81862786E+03 E0= -.81862786E+03  d E =-.165512E-16  mag=     2.0000
```

There the difference is −818.6279 − (−810.6849) = −7.943 eV. The error bar is √(0.002² + 0.258² + 0.004²), which is rounded to 0.26 eV.

Against the pure elements, with E_F = 0, E_f = −7.940 + (0.079) + (−8.894) − (−25.247) + (−1)(1.509) = 6.98 ± 0.26 eV. It becomes 6.98 + (−1.27) − (0.00) = 5.71 eV when fixed by the rival phases. The first start shown for this charge has a formation energy lower by 0.122 eV, and that one counts.

##### Its transition levels

Its lowest states cross where E_F = (3.39 − (0.99))/1 = 2.40 eV, from +1 to 0 and E_F = (6.86 − (3.39))/1 = 3.47 eV, from 0 to −1.

#### The Mg-on-Al substitute, on site Al8

##### Charge +1, with two parallel spins

VASP printed this energy after each step of the relaxation, in eV, and then these last iterations.

```
   1 F= -.80805340E+03 E0= -.80805288E+03  d E =-.104074E-02  mag=     2.0000
   1 F= -.80870629E+03 E0= -.80870629E+03  d E =-.808706E+03  mag=     2.0000
   2 F= -.80752384E+03 E0= -.80752384E+03  d E =-.807524E+03  mag=     2.0000
   3 F= -.80893644E+03 E0= -.80893644E+03  d E =-.808936E+03  mag=     2.0000
   4 F= -.80891084E+03 E0= -.80891084E+03  d E =-.808911E+03  mag=     2.0000
   5 F= -.80901731E+03 E0= -.80901731E+03  d E =-.809017E+03  mag=     2.0000
   6 F= -.80896580E+03 E0= -.80896580E+03  d E =-.808966E+03  mag=     2.0000
   7 F= -.80904509E+03 E0= -.80904509E+03  d E =-.809045E+03  mag=     2.0000
   8 F= -.80901014E+03 E0= -.80901014E+03  d E =-.809010E+03  mag=     2.0000
   9 F= -.80905497E+03 E0= -.80905497E+03  d E =-.809055E+03  mag=     2.0000
  10 F= -.80903570E+03 E0= -.80903570E+03  d E =-.809036E+03  mag=     2.0000
  11 F= -.80905916E+03 E0= -.80905916E+03  d E =-.809059E+03  mag=     2.0000
  12 F= -.80903326E+03 E0= -.80903326E+03  d E =-.809033E+03  mag=     2.0000
  13 F= -.80906179E+03 E0= -.80906179E+03  d E =-.809062E+03  mag=     2.0000
  14 F= -.80905870E+03 E0= -.80905870E+03  d E =-.809059E+03  mag=     2.0000
  15 F= -.80906299E+03 E0= -.80906299E+03  d E =-.809063E+03  mag=     2.0000
  16 F= -.80905672E+03 E0= -.80905672E+03  d E =-.809057E+03  mag=     2.0000
  17 F= -.80906490E+03 E0= -.80906490E+03  d E =-.809065E+03  mag=     2.0000
  18 F= -.80905638E+03 E0= -.80905638E+03  d E =-.809056E+03  mag=     2.0000
   1 F= -.80905665E+03 E0= -.80905665E+03  d E =-.593185E-19  mag=     2.0000

       N       E                     dE             d eps       ncg     rms          rms(c)
DAV:   1    -0.809056648478E+03   -0.80906E+03   -0.10927E-05   472   0.733E-03    0.306E-03
DAV:   2    -0.809056649712E+03   -0.12343E-05   -0.17543E-06   472   0.277E-03    0.359E-03
DAV:   3    -0.809056649644E+03    0.68176E-07   -0.35159E-07   472   0.112E-03
   1 F= -.80905665E+03 E0= -.80905665E+03  d E =-.593185E-19  mag=     2.0000

  free  energy   TOTEN  =      -809.05664964 eV
  energy  without entropy=     -809.05664964  energy(sigma->0) =     -809.05664964
```

It has 2 holes more than the nominal charges would give. It started from the neutral state's atoms. In 20 steps F fell by 1.00 eV, E0 ended at −809.0566 eV, and the largest force ended at 0.181 eV/Å. The cell's moment was held at 2.00 μB. The relaxation and the second sampling of k took 38 min of wall time on 16 CPU cores.

Its atoms are N 1 to 12, O 13 to 60, Mg 61, Al 62 to 80 and P 81 to 88. These are the relaxed atoms nearest to the defect, and any others that moved far or hold much spin, with the moments that VASP found in their spheres.

| Atom | From the defect (Å) | Offset x, y, z (Å) | Moved (Å) | Moment (μB) |
|---|---|---|---|---|
| Mg61 (the defect's) | 0.00 | 0.00 0.00 0.00 | 0.13 | 0.00 |
| O28 | 1.86 | −0.54 1.75 −0.29 | 0.14 | 0.00 |
| O27 | 1.92 | 1.18 −0.18 1.51 | 0.28 | 0.00 |
| O40 | 2.03 | −1.68 −0.88 0.71 | 0.14 | 0.00 |
| O44 | 2.09 | 0.04 −0.72 −1.96 | 0.21 | 0.09 |
| P85 | 2.88 | −0.05 −2.28 −1.76 | 0.19 | 0.29 |
| P88 | 2.92 | −2.07 −0.15 2.06 | 0.08 | 0.00 |
| O54 | 2.95 | 0.98 −2.69 −0.72 | 0.10 | 0.11 |
| O60 | 3.04 | −1.95 1.35 1.91 | 0.08 | 0.00 |
| Al77 | 3.08 | −1.05 2.68 1.10 | 0.09 | 0.00 |
| O19 | 3.24 | −1.44 −2.61 −1.25 | 0.08 | 0.08 |
| Al70 | 3.25 | 2.58 −1.23 1.56 | 0.13 | 0.00 |
| Al74 | 3.32 | 0.66 −0.79 3.16 | 0.07 | 0.00 |
| Al68 | 3.35 | −0.41 2.92 −1.59 | 0.06 | 0.00 |
| O30 | 6.86 | 3.74 5.70 −0.72 | 0.13 | 0.12 |
| P81 | 7.03 | 2.73 6.26 −1.69 | 0.27 | 0.30 |

VASP's levels round the last filled one were these, in eV.

```
 spin component 1
 k-point     1 :       0.2300   -0.2300   -0.4580
  band No.  band energies     occupation
    219       0.8379      1.00000
    220       0.8642      1.00000
    221       0.9511      1.00000
    222       1.0583      1.00000
    223       1.1447      1.00000
    224       1.2206      1.00000
    225       5.3146      0.00000
    226       5.6210      0.00000
    227       5.6287      0.00000
    228       5.9531      0.00000
    229       6.3423      0.00000
    230       6.4859      0.00000
 spin component 2
 k-point     1 :       0.2300   -0.2300   -0.4580
  band No.  band energies     occupation
    217       0.7689      1.00000
    218       0.8600      1.00000
    219       0.8844      1.00000
    220       0.9597      1.00000
    221       1.0408      1.00000
    222       1.1489      1.00000
    223       3.3317      0.00000
    224       3.8210      0.00000
    225       5.3190      0.00000
    226       5.6248      0.00000
    227       5.6362      0.00000
    228       5.9575      0.00000
```

The mean potential at the atoms differs from the perfect cell's so that +0.077 eV is added to each, and the perfect cell's highest filled level, 2.096 eV, is taken away. The shares are from VASP's projections on the atoms.

| Spin | Band | Level (eV) | Filling | Atoms spanned | Largest shares |
|---|---|---|---|---|---|
| up | 224 | −0.80 | 1.00 | 7.1 | P85 26%, O54 16%, O35 12% |
| up | 225 | 3.30 | 0.00 | 2.4 | N6 47%, N1 44% |
| down | 222 | −0.87 | 1.00 | 5 | O28 36%, O27 24%, O14 10% |
| down | 223 | 1.31 | 0.00 | 3.5 | P81 47%, O30 18%, O43 13% |
| down | 224 | 1.80 | 0.00 | 3.4 | P85 47%, O54 17%, O44 14% |
| down | 225 | 3.30 | 0.00 | 2.4 | N6 47%, N1 44% |

An extra carrier sits on P81, 7.0 Å away, so this state is a polaron at a distance from the defect, and a nearer ion might bind it more strongly.

VASP's potentials at the atoms were these, in eV.

```
       1 -71.9089       2 -70.5954       3 -70.5038       4 -70.5071       5 -70.6126
       6 -71.8213       7 -71.5819       8 -70.4079       9 -70.6096      10 -70.6081
      11 -70.4468      12 -71.5111      13 -76.3233      14 -75.5965      15 -76.4928
      16 -77.2043      17 -76.2392      18 -76.1080      19 -76.8978      20 -78.2336
      21 -75.7501      22 -76.6020      23 -75.5876      24 -76.3700      25 -75.3342
      26 -76.1110      27 -74.8487      28 -74.5621      29 -75.4151      30 -77.4480
      31 -76.3229      32 -75.8546      33 -76.2993      34 -76.1857      35 -74.4951
      36 -76.2894      37 -76.2297      38 -76.0350      39 -76.0766      40 -76.3029
      41 -76.1210      42 -76.1163      43 -77.2507      44 -77.3392      45 -75.9804
      46 -76.3119      47 -75.2154      48 -76.1616      49 -75.6926      50 -76.3244
      51 -76.1734      52 -76.0238      53 -75.0855      54 -77.0275      55 -76.2533
      56 -76.0427      57 -75.9709      58 -75.8764      59 -74.6332      60 -75.9032
      61 -40.1017      62 -79.0217      63 -79.5770      64 -79.4379      65 -79.4119
      66 -78.8998      67 -79.3348      68 -78.7694      69 -80.2392      70 -79.0428
      71 -78.8209      72 -79.2984      73 -79.5019      74 -79.0089      75 -79.2175
      76 -79.3244      77 -78.8464      78 -79.3642      79 -79.5926      80 -79.0619
      81 -91.2422      82 -90.5597      83 -90.6090      84 -90.9291      85 -90.7640
      86 -90.4403      87 -90.3629      88 -90.4925
```

P81, 7.0 Å away, lies 2.1 V from the far atoms' median. So the alignment leaves out O20, O30, P81 and O43. O20, 7.6 Å away, lies 1.5 V from the far atoms' median. So the alignment leaves out Al69 and Al76.

The point-charge model gives +0.389 eV for the images. Beyond 4.84 Å the 42 remaining far atoms' potentials differ from the model's by +0.199 V, with a scatter of 0.191 V. So E_corr = 0.389 − (+1)(0.199) = +0.189 eV.

E_defect − E_perfect = −809.0566 − (−810.6898) = 1.633 eV.

With the second sampling of k the same atoms gave this.

```
   1 F= -.80905434E+03 E0= -.80905434E+03  d E =-.534127E-23  mag=     2.0000
```

There the difference is −809.0543 − (−810.6849) = 1.631 eV. The error bar is √(0.003² + 0.191² + 0.014²), which is rounded to 0.19 eV.

Against the pure elements, with E_F = 0, E_f = 1.633 + (0.189) + (−6.668) − (−4.028) + (+1)(1.509) = 0.69 ± 0.19 eV. It becomes 0.69 + (−3.82) − (−3.25) = 0.12 eV when fixed by the rival phases.

##### Charge +1, another start

VASP printed this energy after each step of the relaxation, in eV, and then these last iterations.

```
   1 F= -.80757522E+03 E0= -.80756687E+03  d E =-.167159E-01
   1 F= -.80720359E+03 E0= -.80719459E+03  d E =-.807204E+03
   1 F= -.80782179E+03 E0= -.80781387E+03  d E =-.158348E-01
   1 F= -.80772030E+03 E0= -.80771166E+03  d E =-.172789E-01
   1 F= -.80793200E+03 E0= -.80792134E+03  d E =-.213143E-01
   1 F= -.80793015E+03 E0= -.80792300E+03  d E =-.142866E-01
   1 F= -.80795535E+03 E0= -.80794751E+03  d E =-.156777E-01
   1 F= -.80792865E+03 E0= -.80792556E+03  d E =-.618523E-02
   1 F= -.80802389E+03 E0= -.80802063E+03  d E =-.650377E-02
   1 F= -.80811300E+03 E0= -.80811300E+03  d E =-.145795E-05
   1 F= -.80808046E+03 E0= -.80808046E+03  d E =-.123477E-19
   1 F= -.80816461E+03 E0= -.80816461E+03  d E =-.231929E-33
   1 F= -.80817426E+03 E0= -.80817426E+03  d E =-.322468E-12
   1 F= -.80819528E+03 E0= -.80819528E+03  d E =-.514416E-23
   1 F= -.80818100E+03 E0= -.80818100E+03  d E =-.116101E-34
   1 F= -.80821181E+03 E0= -.80821181E+03  d E =-.269516E-13
   1 F= -.80818079E+03 E0= -.80818079E+03  d E =-.175958E-38
   1 F= -.80823283E+03 E0= -.80823283E+03  d E =-.292318E-31
   1 F= -.80821295E+03 E0= -.80821295E+03  d E =-.107171E-13
   1 F= -.80823664E+03 E0= -.80823664E+03  d E =-.939127E-35
   1 F= -.80820863E+03 E0= -.80820863E+03  d E =-.340144E-31
   1 F= -.80824243E+03 E0= -.80824243E+03  d E =-.645060E-33
   1 F= -.80823882E+03 E0= -.80823882E+03  d E =-.283349E-37
   1 F= -.80824586E+03 E0= -.80824586E+03  d E =-.900944E-30
   1 F= -.80823545E+03 E0= -.80823545E+03  d E =-.293838E-36
   1 F= -.80824765E+03 E0= -.80824765E+03  d E =-.711622E-38
   1 F= -.80823721E+03 E0= -.80823721E+03  d E =-.370527E-31
   1 F= -.80824846E+03 E0= -.80824846E+03  d E =-.106530E-31
   1 F= -.80823945E+03 E0= -.80823945E+03  d E =-.122134E-37
   1 F= -.80824989E+03 E0= -.80824989E+03  d E =-.261282E-37

       N       E                     dE             d eps       ncg     rms          rms(c)
...
DAV:   5    -0.808252853773E+03   -0.69619E-03   -0.30750E-02   504   0.465E-01    0.289E-01
DAV:   6    -0.808251180046E+03    0.16737E-02   -0.62663E-03   504   0.185E-01    0.131E-01
DAV:   7    -0.808250419046E+03    0.76100E-03   -0.17039E-03   480   0.141E-01    0.704E-02
DAV:   8    -0.808249809432E+03    0.60961E-03   -0.18807E-03   504   0.256E-01    0.463E-02
DAV:   9    -0.808249918643E+03   -0.10921E-03   -0.22628E-03   480   0.143E-01    0.784E-02
DAV:  10    -0.808249889757E+03    0.28886E-04   -0.18594E-04   272   0.405E-02
   1 F= -.80824989E+03 E0= -.80824989E+03  d E =-.261282E-37

  free  energy   TOTEN  =      -808.24988976 eV
  energy  without entropy=     -808.24988976  energy(sigma->0) =     -808.24988976
```

It has 2 holes more than the nominal charges would give. It started from the neutral state's atoms. In 30 steps F fell by 0.67 eV, E0 ended at −808.2499 eV, and the largest force ended at 0.055 eV/Å. Its electrons are even in number, and this run had no unpaired spins. The relaxation and the second sampling of k took 160 min of wall time on 16 CPU cores.

Its atoms are N 1 to 12, O 13 to 60, Mg 61, Al 62 to 80 and P 81 to 88. These are the relaxed atoms nearest to the defect, and any others that moved far.

| Atom | From the defect (Å) | Offset x, y, z (Å) | Moved (Å) |
|---|---|---|---|
| Mg61 (the defect's) | 0.00 | 0.00 0.00 0.00 | 0.40 |
| O28 | 1.82 | −0.65 1.60 −0.59 | 0.31 |
| O27 | 1.87 | 1.18 −0.41 1.39 | 0.34 |
| O40 | 2.08 | −1.64 −1.20 0.44 | 0.21 |
| O44 | 2.26 | −0.04 −0.91 −2.07 | 0.15 |
| O60 | 2.65 | −1.84 1.02 1.61 | 0.26 |
| P85 | 2.77 | −0.23 −2.29 −1.54 | 0.64 |
| P88 | 2.78 | −2.06 −0.46 1.80 | 0.17 |
| Al77 | 2.86 | −1.07 2.50 0.86 | 0.10 |
| O54 | 3.22 | 0.88 −2.97 −0.89 | 0.12 |
| Al74 | 3.27 | 0.62 −1.04 3.03 | 0.10 |
| N3 | 3.27 | 3.05 1.16 −0.14 | 0.08 |
| O39 | 3.28 | −1.15 −0.96 2.91 | 0.13 |
| Al70 | 3.31 | 2.57 −1.47 1.47 | 0.20 |
| Al66 | 3.79 | −0.45 0.22 −3.75 | 0.31 |

VASP's levels round the last filled one were these, in eV.

```
 k-point     1 :       0.2300   -0.2300   -0.4580
  band No.  band energies     occupation
    218       0.7642      2.00000
    219       0.8234      2.00000
    220       0.9260      2.00000
    221       1.1566      2.00000
    222       1.2043      2.00000
    223       2.2823      2.00000
    224       4.0391      0.00000
    225       5.0573      0.00000
    226       5.4604      0.00000
    227       5.4833      0.00000
    228       5.7630      0.00000
    229       5.8143      0.00000
```

The mean potential at the atoms differs from the perfect cell's so that +0.092 eV is added to each, and the perfect cell's highest filled level, 2.096 eV, is taken away. The shares are from VASP's projections on the atoms.

| Band | Level (eV) | Filling | Atoms spanned | Largest shares |
|---|---|---|---|---|
| 223 | 0.28 | 1.00 | 4 | P81 42%, O30 20%, O43 14% |
| 224 | 2.04 | 0.00 | 4.4 | P85 36%, O44 19%, O54 18% |
| 225 | 3.05 | 0.00 | 6.3 | P85 30%, O54 15%, O44 14% |

VASP's potentials at the atoms were these, in eV.

```
       1 -71.7584       2 -70.4569       3 -70.5653       4 -70.5630       5 -70.4935
       6 -71.6539       7 -71.7602       8 -70.4842       9 -70.6587      10 -70.6637
      11 -70.5117      12 -71.7771      13 -76.2410      14 -75.7758      15 -76.3759
      16 -76.9758      17 -76.1235      18 -76.2004      19 -78.6351      20 -76.4819
      21 -76.0733      22 -76.4907      23 -75.3468      24 -76.1381      25 -75.6901
      26 -76.2542      27 -75.1142      28 -74.8053      29 -75.3689      30 -75.7568
      31 -76.2151      32 -75.9812      33 -75.9660      34 -75.9948      35 -74.7914
      36 -76.0802      37 -76.2339      38 -75.9055      39 -76.2966      40 -76.8066
      41 -76.2480      42 -76.0628      43 -75.6625      44 -79.0365      45 -75.7643
      46 -76.6177      47 -75.4945      48 -76.4303      49 -75.3205      50 -76.1939
      51 -75.9348      52 -75.6650      53 -75.2851      54 -78.8455      55 -76.4341
      56 -76.0668      57 -76.2995      58 -76.0244      59 -74.1926      60 -76.2567
      61 -40.7125      62 -79.2322      63 -79.2823      64 -79.3823      65 -79.0726
      66 -79.4498      67 -79.1745      68 -79.1099      69 -79.6487      70 -79.1350
      71 -79.0138      72 -79.1422      73 -79.8764      74 -78.9920      75 -79.5970
      76 -78.6946      77 -79.0978      78 -79.0254      79 -79.5850      80 -78.8733
      81 -88.8710      82 -90.4375      83 -90.4263      84 -90.7590      85 -93.1443
      86 -90.6033      87 -90.5070      88 -90.8555
```

The point-charge model gives +0.389 eV for the images. Beyond 4.84 Å the 48 far atoms' potentials differ from the model's by +0.098 V, with a scatter of 0.104 V. So E_corr = 0.389 − (+1)(0.098) = +0.291 eV.

E_defect − E_perfect = −808.2499 − (−810.6898) = 2.440 eV.

With the second sampling of k the same atoms gave this.

```
   1 F= -.80824790E+03 E0= -.80824790E+03  d E =-.120486E-11
```

There the difference is −808.2479 − (−810.6849) = 2.437 eV. The error bar is √(0.003² + 0.104² + 0.002²), which is rounded to 0.11 eV.

Against the pure elements, with E_F = 0, E_f = 2.440 + (0.291) + (−6.668) − (−4.028) + (+1)(1.509) = 1.60 ± 0.11 eV. It becomes 1.60 + (−3.82) − (−3.25) = 1.03 eV when fixed by the rival phases. The first start shown for this charge has a formation energy lower by 0.908 eV, and that one counts.

##### Charge 0

VASP printed this energy after each step of the relaxation, in eV, and then these last iterations.

```
   1 F= -.80538540E+03 E0= -.80538364E+03  d E =-.352435E-02  mag=     1.0000
   1 F= -.80553694E+03 E0= -.80553694E+03  d E =-.805537E+03  mag=     1.0000
   2 F= -.80578327E+03 E0= -.80578327E+03  d E =-.805783E+03  mag=     1.0000
   3 F= -.80531341E+03 E0= -.80531341E+03  d E =-.805313E+03  mag=     1.0000
   4 F= -.80632807E+03 E0= -.80632807E+03  d E =-.806328E+03  mag=     1.0000
   5 F= -.80632790E+03 E0= -.80632790E+03  d E =-.806328E+03  mag=     1.0000
   6 F= -.80629302E+03 E0= -.80629302E+03  d E =-.806293E+03  mag=     1.0000
   7 F= -.80650176E+03 E0= -.80650176E+03  d E =-.806502E+03  mag=     1.0000
   8 F= -.80640135E+03 E0= -.80640135E+03  d E =-.806401E+03  mag=     1.0000
   9 F= -.80653405E+03 E0= -.80653405E+03  d E =-.806534E+03  mag=     1.0000
  10 F= -.80650355E+03 E0= -.80650355E+03  d E =-.806504E+03  mag=     1.0000
  11 F= -.80657844E+03 E0= -.80657844E+03  d E =-.806578E+03  mag=     1.0000
  12 F= -.80654687E+03 E0= -.80654687E+03  d E =-.806547E+03  mag=     1.0000
  13 F= -.80658268E+03 E0= -.80658268E+03  d E =-.806583E+03  mag=     1.0000
  14 F= -.80657694E+03 E0= -.80657694E+03  d E =-.806577E+03  mag=     1.0000
  15 F= -.80658604E+03 E0= -.80658604E+03  d E =-.806586E+03  mag=     1.0000
  16 F= -.80658048E+03 E0= -.80658048E+03  d E =-.806580E+03  mag=     1.0000
  17 F= -.80659005E+03 E0= -.80659005E+03  d E =-.806590E+03  mag=     1.0000
  18 F= -.80658026E+03 E0= -.80658026E+03  d E =-.806580E+03  mag=     1.0000
  19 F= -.80659194E+03 E0= -.80659194E+03  d E =-.806592E+03  mag=     1.0000
  20 F= -.80656721E+03 E0= -.80656721E+03  d E =-.806567E+03  mag=     1.0000
  21 F= -.80659433E+03 E0= -.80659433E+03  d E =-.806594E+03  mag=     1.0000
  22 F= -.80659098E+03 E0= -.80659098E+03  d E =-.806591E+03  mag=     1.0000
  23 F= -.80659499E+03 E0= -.80659499E+03  d E =-.806595E+03  mag=     1.0000
  24 F= -.80659135E+03 E0= -.80659135E+03  d E =-.806591E+03  mag=     1.0000
   1 F= -.80659149E+03 E0= -.80659149E+03  d E =-.840621E-30  mag=     1.0000

       N       E                     dE             d eps       ncg     rms          rms(c)
DAV:   1    -0.806591494276E+03   -0.80659E+03   -0.43740E-06   472   0.356E-03    0.194E-03
DAV:   2    -0.806591494134E+03    0.14233E-06   -0.80160E-07   472   0.175E-03    0.208E-03
DAV:   3    -0.806591494147E+03   -0.12958E-07   -0.22505E-07   472   0.728E-04
   1 F= -.80659149E+03 E0= -.80659149E+03  d E =-.840621E-30  mag=     1.0000

  free  energy   TOTEN  =      -806.59149415 eV
  energy  without entropy=     -806.59149415  energy(sigma->0) =     -806.59149415
```

It has 1 hole more than the nominal charges would give. It started from PET-MAD's structure, with the bonds round one or two ions bent to hold the extra charge, slightly shaken. In 26 steps F fell by 1.21 eV, E0 ended at −806.5915 eV, and the largest force ended at 0.135 eV/Å. The cell's moment is 1.00 μB. The relaxation and the second sampling of k took 58 min of wall time on 16 CPU cores.

Its atoms are N 1 to 12, O 13 to 60, Mg 61, Al 62 to 80 and P 81 to 88. These are the relaxed atoms nearest to the defect, and any others that moved far or hold much spin, with the moments that VASP found in their spheres.

| Atom | From the defect (Å) | Offset x, y, z (Å) | Moved (Å) | Moment (μB) |
|---|---|---|---|---|
| Mg61 (the defect's) | 0.00 | 0.00 0.00 0.00 | 0.12 | 0.00 |
| O28 | 1.86 | −0.55 1.75 −0.30 | 0.16 | 0.00 |
| O27 | 1.92 | 1.20 −0.17 1.49 | 0.25 | 0.00 |
| O40 | 2.02 | −1.68 −0.88 0.69 | 0.14 | 0.00 |
| O44 | 2.09 | 0.02 −0.72 −1.96 | 0.23 | 0.09 |
| P85 | 2.87 | −0.04 −2.28 −1.75 | 0.18 | 0.29 |
| P88 | 2.91 | −2.07 −0.15 2.04 | 0.09 | 0.00 |
| O54 | 2.94 | 1.00 −2.68 −0.71 | 0.12 | 0.11 |
| O60 | 3.03 | −1.94 1.35 1.89 | 0.10 | 0.00 |
| Al77 | 3.09 | −1.03 2.70 1.09 | 0.08 | 0.00 |
| O19 | 3.25 | −1.42 −2.64 −1.25 | 0.08 | 0.08 |
| Al70 | 3.27 | 2.60 −1.22 1.58 | 0.13 | 0.00 |
| Al74 | 3.31 | 0.66 −0.75 3.15 | 0.04 | 0.00 |
| Al68 | 3.37 | −0.40 2.94 −1.58 | 0.08 | 0.00 |

VASP's levels round the last filled one were these, in eV.

```
 spin component 1
 k-point     1 :       0.2300   -0.2300   -0.4580
  band No.  band energies     occupation
    219       0.8174      1.00000
    220       0.9505      1.00000
    221       1.0284      1.00000
    222       1.0919      1.00000
    223       1.1418      1.00000
    224       2.1138      1.00000
    225       5.3375      0.00000
    226       5.5921      0.00000
    227       5.6623      0.00000
    228       5.9083      0.00000
    229       6.2407      0.00000
    230       6.3316      0.00000
 spin component 2
 k-point     1 :       0.2300   -0.2300   -0.4580
  band No.  band energies     occupation
    218       0.7601      1.00000
    219       0.8507      1.00000
    220       0.9696      1.00000
    221       1.0888      1.00000
    222       1.1299      1.00000
    223       2.1139      1.00000
    224       3.6301      0.00000
    225       5.3409      0.00000
    226       5.5924      0.00000
    227       5.6718      0.00000
    228       5.9091      0.00000
    229       6.2424      0.00000
```

The mean potential at the atoms differs from the perfect cell's so that +0.043 eV is added to each, and the perfect cell's highest filled level, 2.096 eV, is taken away. The shares are from VASP's projections on the atoms.

| Spin | Band | Level (eV) | Filling | Atoms spanned | Largest shares |
|---|---|---|---|---|---|
| up | 224 | 0.06 | 1.00 | 4 | P81 41%, O30 20%, O43 14% |
| up | 225 | 3.29 | 0.00 | 2.4 | N6 47%, N1 44% |
| down | 223 | 0.06 | 1.00 | 4 | P81 41%, O30 20%, O43 14% |
| down | 224 | 1.58 | 0.00 | 3.5 | P85 47%, O54 17%, O44 14% |
| down | 225 | 3.29 | 0.00 | 2.4 | N6 47%, N1 44% |

E_defect − E_perfect = −806.5915 − (−810.6898) = 4.098 eV.

With the second sampling of k the same atoms gave this.

```
   1 F= -.80658852E+03 E0= -.80658852E+03  d E =-.255458E-14  mag=     1.0000
```

There the difference is −806.5885 − (−810.6849) = 4.096 eV. The error bar is √(0.002² + 0.009²), which is rounded to 0.01 eV.

Against the pure elements, with E_F = 0, E_f = 4.098 + (−6.668) − (−4.028) = 1.46 ± 0.01 eV. It becomes 1.46 + (−3.82) − (−3.25) = 0.89 eV when fixed by the rival phases.

##### Charge −1

VASP printed this energy after each step of the relaxation, in eV, and then these last iterations.

```
   1 F= -.80202736E+03 E0= -.80202736E+03  d E =-.927903E-11
   1 F= -.80338429E+03 E0= -.80338429E+03  d E =-.803384E+03
   2 F= -.80238946E+03 E0= -.80238946E+03  d E =-.802389E+03
   3 F= -.80362880E+03 E0= -.80362880E+03  d E =-.803629E+03
   4 F= -.80318368E+03 E0= -.80318368E+03  d E =-.803184E+03
   5 F= -.80363214E+03 E0= -.80363214E+03  d E =-.803632E+03
   6 F= -.80368730E+03 E0= -.80368730E+03  d E =-.803687E+03
   7 F= -.80366307E+03 E0= -.80366307E+03  d E =-.803663E+03
   8 F= -.80375541E+03 E0= -.80375541E+03  d E =-.803755E+03
   9 F= -.80369627E+03 E0= -.80369627E+03  d E =-.803696E+03
  10 F= -.80377159E+03 E0= -.80377159E+03  d E =-.803772E+03
  11 F= -.80375911E+03 E0= -.80375911E+03  d E =-.803759E+03
  12 F= -.80377350E+03 E0= -.80377350E+03  d E =-.803773E+03
  13 F= -.80375363E+03 E0= -.80375363E+03  d E =-.803754E+03
  14 F= -.80378236E+03 E0= -.80378236E+03  d E =-.803782E+03
  15 F= -.80376427E+03 E0= -.80376427E+03  d E =-.803764E+03
  16 F= -.80378595E+03 E0= -.80378595E+03  d E =-.803786E+03
  17 F= -.80376903E+03 E0= -.80376903E+03  d E =-.803769E+03
  18 F= -.80378823E+03 E0= -.80378823E+03  d E =-.803788E+03
  19 F= -.80377902E+03 E0= -.80377902E+03  d E =-.803779E+03
  20 F= -.80378908E+03 E0= -.80378908E+03  d E =-.803789E+03
  21 F= -.80378435E+03 E0= -.80378435E+03  d E =-.803784E+03
  22 F= -.80378950E+03 E0= -.80378950E+03  d E =-.803789E+03
   1 F= -.80378702E+03 E0= -.80378702E+03  d E =-.120454E-31

       N       E                     dE             d eps       ncg     rms          rms(c)
...
DAV:   2    -0.803851543728E+03    0.99751E-01   -0.39572E-01   472   0.163E+00    0.120E+00
DAV:   3    -0.803790890291E+03    0.60653E-01   -0.11594E-01   508   0.117E+00    0.451E-01
DAV:   4    -0.803787926089E+03    0.29642E-02   -0.79202E-02   500   0.780E-01    0.260E-01
DAV:   5    -0.803787504598E+03    0.42149E-03   -0.87014E-03   496   0.263E-01    0.172E-01
DAV:   6    -0.803787155301E+03    0.34930E-03   -0.28679E-03   496   0.124E-01    0.836E-02
DAV:   7    -0.803787016368E+03    0.13893E-03   -0.78878E-04   424   0.860E-02
   1 F= -.80378702E+03 E0= -.80378702E+03  d E =-.120454E-31

  free  energy   TOTEN  =      -803.78701637 eV
  energy  without entropy=     -803.78701637  energy(sigma->0) =     -803.78701637
```

At this charge every ion could keep its nominal one. It started from the perfect crystal's positions, slightly shaken. In 24 steps F fell by 1.76 eV, E0 ended at −803.7870 eV, and the largest force ended at 0.097 eV/Å. Its electrons are even in number, and this run had no unpaired spins. The relaxation and the second sampling of k took 24 min of wall time on 16 CPU cores.

Its atoms are N 1 to 12, O 13 to 60, Mg 61, Al 62 to 80 and P 81 to 88. These are the relaxed atoms nearest to the defect, and any others that moved far.

| Atom | From the defect (Å) | Offset x, y, z (Å) | Moved (Å) |
|---|---|---|---|
| Mg61 (the defect's) | 0.00 | 0.00 0.00 0.00 | 0.16 |
| O28 | 1.91 | −0.52 1.83 −0.17 | 0.08 |
| O27 | 1.96 | 1.20 −0.01 1.55 | 0.22 |
| O44 | 2.00 | 0.02 −0.61 −1.91 | 0.29 |
| O40 | 2.01 | −1.70 −0.70 0.82 | 0.14 |
| O54 | 2.71 | 1.01 −2.45 −0.57 | 0.12 |
| P85 | 2.92 | 0.01 −2.29 −1.82 | 0.09 |
| P88 | 2.99 | −2.08 0.04 2.15 | 0.06 |
| O19 | 3.05 | −1.38 −2.48 −1.10 | 0.03 |
| O60 | 3.21 | −1.98 1.54 2.01 | 0.07 |
| Al77 | 3.24 | −1.02 2.84 1.18 | 0.09 |
| Al70 | 3.24 | 2.59 −1.07 1.63 | 0.08 |
| Al74 | 3.34 | 0.67 −0.57 3.22 | 0.04 |
| Al68 | 3.38 | −0.43 3.02 −1.45 | 0.02 |

VASP's levels round the last filled one were these, in eV.

```
 k-point     1 :       0.2300   -0.2300   -0.4580
  band No.  band energies     occupation
    219       0.9660      2.00000
    220       0.9874      2.00000
    221       1.0596      2.00000
    222       1.1364      2.00000
    223       1.9147      2.00000
    224       2.4733      2.00000
    225       5.2954      0.00000
    226       5.5802      0.00000
    227       5.6194      0.00000
    228       5.9116      0.00000
    229       6.1233      0.00000
    230       6.2160      0.00000
```

The mean potential at the atoms differs from the perfect cell's so that +0.021 eV is added to each, and the perfect cell's highest filled level, 2.096 eV, is taken away. The shares are from VASP's projections on the atoms.

| Band | Level (eV) | Filling | Atoms spanned | Largest shares |
|---|---|---|---|---|
| 224 | 0.40 | 1.00 | 3.7 | P85 44%, O54 18%, O19 15% |
| 225 | 3.22 | 0.00 | 2.4 | N6 47%, N1 44% |

VASP's potentials at the atoms were these, in eV.

```
       1 -71.8841       2 -70.7258       3 -70.8257       4 -70.8211       5 -70.7542
       6 -71.8131       7 -71.5909       8 -70.5988       9 -70.9061      10 -70.9037
      11 -70.6541      12 -71.5097      13 -76.4870      14 -75.7806      15 -76.6175
      16 -77.0423      17 -76.4937      18 -76.3313      19 -75.5819      20 -76.8402
      21 -75.7764      22 -76.6753      23 -75.6713      24 -76.5257      25 -75.3815
      26 -76.3262      27 -74.8770      28 -74.5417      29 -75.3894      30 -76.0858
      31 -76.5911      32 -75.9138      33 -76.2986      34 -76.3133      35 -74.4425
      36 -76.3207      37 -76.4341      38 -76.1850      39 -76.1985      40 -76.2451
      41 -76.3401      42 -76.3002      43 -76.0587      44 -75.9449      45 -76.0256
      46 -76.4196      47 -75.3888      48 -76.3272      49 -75.6803      50 -76.5054
      51 -76.1297      52 -75.9428      53 -75.2175      54 -75.6901      55 -76.4856
      56 -76.0113      57 -76.0766      58 -76.0911      59 -74.4478      60 -75.9219
      61 -39.8657      62 -79.2398      63 -79.3873      64 -79.5042      65 -79.2868
      66 -78.7075      67 -79.4447      68 -78.8979      69 -79.9214      70 -79.2367
      71 -79.0546      72 -79.5031      73 -79.2865      74 -79.0958      75 -79.1957
      76 -79.0962      77 -79.0162      78 -79.4246      79 -79.7359      80 -79.2803
      81 -89.2866      82 -90.8106      83 -90.7642      84 -90.9922      85 -88.7478
      86 -90.6888      87 -90.5864      88 -90.5751
```

The point-charge model gives +0.389 eV for the images. Beyond 4.84 Å the 49 far atoms' potentials differ from the model's by +0.012 V, with a scatter of 0.057 V. So E_corr = 0.389 − (−1)(0.012) = +0.401 eV.

E_defect − E_perfect = −803.7870 − (−810.6898) = 6.903 eV.

With the second sampling of k the same atoms gave this.

```
   1 F= -.80378221E+03 E0= -.80378221E+03  d E =-.439083E-30
```

There the difference is −803.7822 − (−810.6849) = 6.903 eV. The error bar is √(0.000² + 0.057² + 0.005²), which is rounded to 0.06 eV.

Against the pure elements, with E_F = 0, E_f = 6.903 + (0.401) + (−6.668) − (−4.028) + (−1)(1.509) = 3.15 ± 0.06 eV. It becomes 3.15 + (−3.82) − (−3.25) = 2.58 eV when fixed by the rival phases.

##### Its transition levels

Its lowest states cross where E_F = (1.46 − (0.69))/1 = 0.77 eV, from +1 to 0 and E_F = (3.15 − (1.46))/1 = 1.70 eV, from 0 to −1.

#### The Si-on-N substitute, on site N6

##### Charge +1

VASP printed this energy after each step of the relaxation, in eV, and then these last iterations.

```
   1 F= -.81222705E+03 E0= -.81222661E+03  d E =-.866797E-03
   1 F= -.81294151E+03 E0= -.81294151E+03  d E =-.812942E+03
   2 F= -.81318567E+03 E0= -.81318567E+03  d E =-.813186E+03
   3 F= -.81347801E+03 E0= -.81347801E+03  d E =-.813478E+03
   4 F= -.81325089E+03 E0= -.81325089E+03  d E =-.813251E+03
   5 F= -.81375586E+03 E0= -.81375586E+03  d E =-.813756E+03
   6 F= -.81384833E+03 E0= -.81384833E+03  d E =-.813848E+03
   7 F= -.81383267E+03 E0= -.81383267E+03  d E =-.813833E+03
   8 F= -.81385058E+03 E0= -.81385058E+03  d E =-.813851E+03
   9 F= -.81383540E+03 E0= -.81383540E+03  d E =-.813835E+03
  10 F= -.81386255E+03 E0= -.81386255E+03  d E =-.813863E+03
  11 F= -.81386595E+03 E0= -.81386595E+03  d E =-.813866E+03
  12 F= -.81389718E+03 E0= -.81389718E+03  d E =-.813897E+03
  13 F= -.81389315E+03 E0= -.81389315E+03  d E =-.813893E+03
  14 F= -.81391649E+03 E0= -.81391649E+03  d E =-.813916E+03
  15 F= -.81389109E+03 E0= -.81389109E+03  d E =-.813891E+03
  16 F= -.81394766E+03 E0= -.81394766E+03  d E =-.813948E+03
  17 F= -.81391538E+03 E0= -.81391538E+03  d E =-.813915E+03
  18 F= -.81395082E+03 E0= -.81395082E+03  d E =-.813951E+03
  19 F= -.81394904E+03 E0= -.81394904E+03  d E =-.813949E+03
  20 F= -.81395562E+03 E0= -.81395562E+03  d E =-.813956E+03
  21 F= -.81395202E+03 E0= -.81395202E+03  d E =-.813952E+03
  22 F= -.81395956E+03 E0= -.81395956E+03  d E =-.813960E+03
  23 F= -.81395629E+03 E0= -.81395629E+03  d E =-.813956E+03
  24 F= -.81396164E+03 E0= -.81396164E+03  d E =-.813962E+03
  25 F= -.81395853E+03 E0= -.81395853E+03  d E =-.813959E+03
  26 F= -.81396296E+03 E0= -.81396296E+03  d E =-.813963E+03
  27 F= -.81396015E+03 E0= -.81396015E+03  d E =-.813960E+03
  28 F= -.81396380E+03 E0= -.81396380E+03  d E =-.813964E+03
   1 F= -.81396155E+03 E0= -.81396155E+03  d E =-.195437E-30

       N       E                     dE             d eps       ncg     rms          rms(c)
...
DAV:   3    -0.813966946506E+03    0.44299E-01   -0.73866E-02   496   0.999E-01    0.472E-01
DAV:   4    -0.813962676762E+03    0.42697E-02   -0.67412E-02   512   0.784E-01    0.247E-01
DAV:   5    -0.813962344709E+03    0.33205E-03   -0.95560E-03   488   0.278E-01    0.185E-01
DAV:   6    -0.813961975480E+03    0.36923E-03   -0.24781E-03   496   0.121E-01    0.867E-02
DAV:   7    -0.813961721792E+03    0.25369E-03   -0.88575E-04   448   0.946E-02    0.516E-02
DAV:   8    -0.813961548152E+03    0.17364E-03   -0.45151E-04   328   0.124E-01
   1 F= -.81396155E+03 E0= -.81396155E+03  d E =-.195437E-30

  free  energy   TOTEN  =      -813.96154815 eV
  energy  without entropy=     -813.96154815  energy(sigma->0) =     -813.96154815
```

It has 2 holes more than the nominal charges would give. It started from the neutral state's atoms. In 30 steps F fell by 1.73 eV, E0 ended at −813.9615 eV, and the largest force ended at 0.113 eV/Å. Its electrons are even in number, and this run had no unpaired spins. The relaxation and the second sampling of k took 30 min of wall time on 16 CPU cores.

Its atoms are N 1 to 11, O 12 to 59, Al 60 to 79, Si 80 and P 81 to 88. These are the relaxed atoms nearest to the defect, and any others that moved far.

| Atom | From the defect (Å) | Offset x, y, z (Å) | Moved (Å) |
|---|---|---|---|
| Si80 (the defect's) | 0.00 | 0.00 0.00 0.00 | 1.19 |
| N7 | 1.57 | −0.52 0.41 −1.42 | 0.53 |
| O42 | 1.71 | 0.90 1.03 1.02 | 0.19 |
| O52 | 1.72 | −0.89 −0.36 1.43 | 0.79 |
| O57 | 1.77 | 0.45 −1.71 −0.05 | 0.23 |
| Al66 | 2.60 | −1.38 −2.05 0.80 | 0.32 |
| Al61 | 2.82 | −0.26 1.20 2.53 | 0.28 |
| P81 | 2.88 | 2.45 1.45 0.41 | 0.38 |
| P87 | 3.06 | 1.27 −2.51 −1.21 | 0.08 |
| Al72 | 3.09 | −0.17 1.71 −2.57 | 0.95 |
| O46 | 3.29 | −2.99 −1.19 0.65 | 0.24 |
| O25 | 3.31 | 1.44 −1.69 −2.46 | 0.13 |
| Al73 | 3.47 | −2.90 0.10 1.91 | 0.12 |
| N11 | 3.47 | −1.36 3.19 0.21 | 0.14 |
| N3 | 4.53 | 2.51 −2.98 2.32 | 0.37 |
| Al75 | 4.74 | −1.87 −2.27 3.72 | 0.43 |
| O26 | 5.80 | 0.63 −4.86 3.12 | 0.53 |
| O59 | 6.25 | 1.87 −4.21 −4.22 | 0.36 |

These pairs are much closer than any of their kind in the perfect crystal: N–Al at 1.77 Å.

VASP's levels round the last filled one were these, in eV.

```
 k-point     1 :       0.2300   -0.2300   -0.4580
  band No.  band energies     occupation
    218       1.2500      2.00000
    219       1.3866      2.00000
    220       1.5090      2.00000
    221       2.3167      2.00000
    222       2.5355      2.00000
    223       2.6999      2.00000
    224       5.6425      0.00000
    225       5.9458      0.00000
    226       6.3980      0.00000
    227       6.6099      0.00000
    228       6.6488      0.00000
    229       6.7187      0.00000
```

The mean potential at the atoms differs from the perfect cell's so that −0.069 eV is added to each, and the perfect cell's highest filled level, 2.096 eV, is taken away. The shares are from VASP's projections on the atoms.

| Band | Level (eV) | Filling | Atoms spanned | Largest shares |
|---|---|---|---|---|
| 221 | 0.15 | 1.00 | 4.1 | P85 41%, O53 21%, O18 13% |
| 222 | 0.37 | 1.00 | 2.1 | N7 68%, Si80 7%, O58 7% |
| 223 | 0.54 | 1.00 | 1.7 | N7 75%, O58 5%, Si80 4% |
| 224 | 3.48 | 0.00 | 2.4 | N6 47%, N1 44% |

But the nominal charges don't describe this state. The highest filled orbital is led by N7, where an electron's potential energy has changed by +6.3 eV, so that ion has been reduced.

VASP's potentials at the atoms were these, in eV.

```
       1 -71.5753       2 -70.4413       3 -70.2850       4 -70.2646       5 -70.4721
       6 -71.4762       7 -65.3326       8 -70.3081       9 -70.5576      10 -70.5573
      11 -70.3290      12 -76.1093      13 -75.5905      14 -76.4442      15 -77.4719
      16 -76.3362      17 -75.8588      18 -75.6453      19 -77.3744      20 -76.1656
      21 -76.4339      22 -75.4312      23 -76.5186      24 -75.8224      25 -76.6909
      26 -74.0203      27 -76.3765      28 -75.2618      29 -76.4289      30 -76.3375
      31 -75.6254      32 -75.9759      33 -75.9246      34 -74.3466      35 -76.2074
      36 -76.7194      37 -75.7859      38 -75.8658      39 -76.6606      40 -75.9147
      41 -76.3467      42 -77.9063      43 -76.3933      44 -75.7214      45 -76.2147
      46 -75.5720      47 -76.0029      48 -75.5378      49 -76.1136      50 -75.9011
      51 -75.6762      52 -76.9242      53 -75.7721      54 -75.9984      55 -75.6927
      56 -76.5793      57 -77.9448      58 -73.9929      59 -76.2809      60 -79.3825
      61 -80.3109      62 -79.3045      63 -79.0716      64 -78.9641      65 -79.0788
      66 -79.8611      67 -79.9775      68 -78.6074      69 -79.0426      70 -79.0950
      71 -79.0522      72 -77.7723      73 -79.4783      74 -78.8175      75 -79.4489
      76 -79.1491      77 -79.0750      78 -79.4579      79 -79.2172      80 -89.3390
      81 -89.9421      82 -90.7015      83 -90.3373      84 -90.9199      85 -88.8627
      86 -90.2401      87 -91.2488      88 -90.5763
```

O26, 5.8 Å away, lies 1.9 V from the far atoms' median. So the alignment leaves out O26, Al68 and Al77.

The point-charge model gives +0.389 eV for the images. Beyond 4.84 Å the 43 remaining far atoms' potentials differ from the model's by +0.050 V, with a scatter of 0.115 V. So E_corr = 0.389 − (+1)(0.050) = +0.339 eV.

E_defect − E_perfect = −813.9615 − (−810.6898) = −3.272 eV.

With the second sampling of k the same atoms gave this.

```
   1 F= -.81396034E+03 E0= -.81396034E+03  d E =-.275319E-20
```

There the difference is −813.9603 − (−810.6849) = −3.275 eV. The error bar is √(0.004² + 0.115² + 0.005²), which is rounded to 0.12 eV.

Against the pure elements, with E_F = 0, E_f = −3.272 + (0.339) + (−8.919) − (−8.703) + (+1)(1.509) = −1.64 ± 0.12 eV. It becomes −1.64 + (0.14) − (−3.39) = 1.90 eV when fixed by the rival phases.

##### Charge 0

VASP printed this energy after each step of the relaxation, in eV, and then these last iterations.

```
   1 F= -.80634390E+03 E0= -.80633879E+03  d E =-.102333E-01  mag=    -0.2318
   1 F= -.80741684E+03 E0= -.80741503E+03  d E =-.807417E+03  mag=    -0.8676
   2 F= -.80609994E+03 E0= -.80609994E+03  d E =-.806100E+03  mag=    -1.0000
   3 F= -.80801443E+03 E0= -.80801441E+03  d E =-.808014E+03  mag=    -1.0000
   4 F= -.80802259E+03 E0= -.80802259E+03  d E =-.808023E+03  mag=    -1.0000
   5 F= -.80820567E+03 E0= -.80820567E+03  d E =-.808206E+03  mag=    -1.0000
   6 F= -.80805759E+03 E0= -.80805759E+03  d E =-.808058E+03  mag=    -1.0000
   7 F= -.80846926E+03 E0= -.80846926E+03  d E =-.808469E+03  mag=    -1.0000
   8 F= -.80842973E+03 E0= -.80842973E+03  d E =-.808430E+03  mag=    -1.0000
   9 F= -.80856465E+03 E0= -.80856465E+03  d E =-.808565E+03  mag=    -1.0000
  10 F= -.80866999E+03 E0= -.80866999E+03  d E =-.808670E+03  mag=    -1.0000
  11 F= -.80867696E+03 E0= -.80867696E+03  d E =-.808677E+03  mag=    -1.0000
  12 F= -.80873543E+03 E0= -.80873543E+03  d E =-.808735E+03  mag=    -1.0000
  13 F= -.80869791E+03 E0= -.80869791E+03  d E =-.808698E+03  mag=    -1.0000
  14 F= -.80876639E+03 E0= -.80876639E+03  d E =-.808766E+03  mag=    -1.0000
  15 F= -.80878539E+03 E0= -.80878539E+03  d E =-.808785E+03  mag=    -1.0000
  16 F= -.80877960E+03 E0= -.80877960E+03  d E =-.808780E+03  mag=    -1.0000
  17 F= -.80879104E+03 E0= -.80879104E+03  d E =-.808791E+03  mag=    -1.0000
  18 F= -.80878124E+03 E0= -.80878124E+03  d E =-.808781E+03  mag=    -1.0000
  19 F= -.80879289E+03 E0= -.80879289E+03  d E =-.808793E+03  mag=    -1.0000
  20 F= -.80877603E+03 E0= -.80877603E+03  d E =-.808776E+03  mag=    -1.0000
  21 F= -.80879933E+03 E0= -.80879933E+03  d E =-.808799E+03  mag=    -1.0000
  22 F= -.80877549E+03 E0= -.80877549E+03  d E =-.808775E+03  mag=    -1.0000
  23 F= -.80880277E+03 E0= -.80880277E+03  d E =-.808803E+03  mag=    -1.0000
  24 F= -.80880067E+03 E0= -.80880067E+03  d E =-.808801E+03  mag=    -1.0000
  25 F= -.80880432E+03 E0= -.80880432E+03  d E =-.808804E+03  mag=    -1.0000
  26 F= -.80879540E+03 E0= -.80879540E+03  d E =-.808795E+03  mag=    -1.0000
  27 F= -.80880577E+03 E0= -.80880577E+03  d E =-.808806E+03  mag=    -1.0000
  28 F= -.80879719E+03 E0= -.80879719E+03  d E =-.808797E+03  mag=    -1.0000
  29 F= -.80880728E+03 E0= -.80880728E+03  d E =-.808807E+03  mag=    -1.0000
  30 F= -.80879673E+03 E0= -.80879673E+03  d E =-.808797E+03  mag=    -1.0000
   1 F= -.80879713E+03 E0= -.80879713E+03  d E =-.103669E-14  mag=    -1.0000

       N       E                     dE             d eps       ncg     rms          rms(c)
DAV:   1    -0.808797132945E+03   -0.80880E+03   -0.13734E-05   496   0.813E-03    0.481E-03
DAV:   2    -0.808797131803E+03    0.11412E-05   -0.16524E-06   496   0.274E-03    0.493E-03
DAV:   3    -0.808797132207E+03   -0.40349E-06   -0.41655E-07   496   0.122E-03
   1 F= -.80879713E+03 E0= -.80879713E+03  d E =-.103669E-14  mag=    -1.0000

  free  energy   TOTEN  =      -808.79713221 eV
  energy  without entropy=     -808.79713221  energy(sigma->0) =     -808.79713221
```

It has 1 hole more than the nominal charges would give. It started from PET-MAD's structure, with the bonds round one or two ions bent to hold the extra charge, slightly shaken. In 32 steps F fell by 2.45 eV, E0 ended at −808.7971 eV, and the largest force ended at 0.183 eV/Å. The cell's moment is −1.00 μB. The relaxation and the second sampling of k took 76 min of wall time on 16 CPU cores.

Its atoms are N 1 to 11, O 12 to 59, Al 60 to 79, Si 80 and P 81 to 88. These are the relaxed atoms nearest to the defect, and any others that moved far or hold much spin, with the moments that VASP found in their spheres.

| Atom | From the defect (Å) | Offset x, y, z (Å) | Moved (Å) | Moment (μB) |
|---|---|---|---|---|
| Si80 (the defect's) | 0.00 | 0.00 0.00 0.00 | 1.15 | 0.00 |
| N7 | 1.57 | −0.51 0.43 −1.41 | 0.47 | 0.00 |
| O42 | 1.70 | 0.90 1.02 1.02 | 0.19 | 0.00 |
| O52 | 1.73 | −0.90 −0.38 1.43 | 0.83 | 0.00 |
| O57 | 1.78 | 0.44 −1.72 −0.07 | 0.27 | 0.00 |
| Al66 | 2.62 | −1.37 −2.09 0.81 | 0.34 | 0.00 |
| Al61 | 2.85 | −0.17 1.24 2.56 | 0.35 | 0.00 |
| P81 | 2.88 | 2.45 1.46 0.38 | 0.39 | 0.00 |
| P87 | 3.08 | 1.26 −2.53 −1.22 | 0.11 | 0.00 |
| Al72 | 3.11 | −0.17 1.71 −2.59 | 0.90 | 0.00 |
| O46 | 3.28 | −2.97 −1.22 0.64 | 0.23 | 0.00 |
| O25 | 3.31 | 1.43 −1.70 −2.46 | 0.14 | 0.00 |
| Al73 | 3.38 | −2.80 0.09 1.90 | 0.13 | 0.00 |
| N11 | 3.47 | −1.32 3.20 0.24 | 0.14 | 0.00 |
| N3 | 4.59 | 2.53 −3.02 2.35 | 0.36 | 0.00 |
| Al75 | 4.75 | −1.85 −2.29 3.73 | 0.41 | 0.00 |
| O26 | 5.85 | 0.66 −4.89 3.16 | 0.53 | 0.00 |
| O50 | 5.93 | 3.43 3.57 3.25 | 0.44 | 0.00 |
| O59 | 6.21 | 1.87 −4.19 −4.18 | 0.35 | 0.00 |
| N6 | 6.58 | 6.56 −0.06 −0.53 | 0.36 | −0.32 |
| N1 | 6.97 | 6.78 0.43 −1.58 | 0.40 | −0.24 |
| Al62 | 7.03 | 2.68 2.49 6.00 | 0.69 | −0.01 |

These pairs are much closer than any of their kind in the perfect crystal: N–Al at 1.77 Å.

VASP's levels round the last filled one were these, in eV.

```
 spin component 1
 k-point     1 :       0.2300   -0.2300   -0.4580
  band No.  band energies     occupation
    218       1.2107      1.00000
    219       1.2797      1.00000
    220       1.4961      1.00000
    221       2.2478      1.00000
    222       2.3871      1.00000
    223       2.5362      1.00000
    224       6.1254      0.00000
    225       6.3285      0.00000
    226       6.4227      0.00000
    227       6.5416      0.00000
    228       6.6010      0.00000
    229       6.6687      0.00000
 spin component 2
 k-point     1 :       0.2300   -0.2300   -0.4580
  band No.  band energies     occupation
    219       1.2788      1.00000
    220       1.4955      1.00000
    221       2.2439      1.00000
    222       2.3871      1.00000
    223       2.5361      1.00000
    224       4.5080      1.00000
    225       5.8292      0.00000
    226       6.4202      0.00000
    227       6.5367      0.00000
    228       6.5703      0.00000
    229       6.6569      0.00000
    230       6.7007      0.00000
```

The mean potential at the atoms differs from the perfect cell's so that −0.114 eV is added to each, and the perfect cell's highest filled level, 2.096 eV, is taken away. The shares are from VASP's projections on the atoms.

| Spin | Band | Level (eV) | Filling | Atoms spanned | Largest shares |
|---|---|---|---|---|---|
| up | 222 | 0.18 | 1.00 | 2.2 | N7 66%, Si80 7%, O58 6% |
| up | 223 | 0.33 | 1.00 | 1.8 | N7 75%, O58 6%, Si80 4% |
| up | 224 | 3.92 | 0.00 | 2.8 | N6 48%, N1 37%, O22 3% |
| down | 222 | 0.18 | 1.00 | 2.2 | N7 66%, Si80 7%, O58 6% |
| down | 223 | 0.33 | 1.00 | 1.8 | N7 75%, O58 6%, Si80 4% |
| down | 224 | 2.30 | 1.00 | 2.7 | N6 46%, N1 40% |
| down | 225 | 3.62 | 0.00 | 2.6 | N6 49%, N1 39%, O22 3% |

But the nominal charges don't describe this state. The highest filled orbital is led by N6, where an electron's potential energy has changed by +2.1 eV, so that ion has been reduced.

E_defect − E_perfect = −808.7971 − (−810.6898) = 1.893 eV.

With the second sampling of k the same atoms gave this.

```
   1 F= -.80879320E+03 E0= -.80879320E+03  d E =-.270040E-16  mag=    -1.0000
```

There the difference is −808.7932 − (−810.6849) = 1.892 eV. The error bar is √(0.001² + 0.016²), which is rounded to 0.02 eV.

Against the pure elements, with E_F = 0, E_f = 1.893 + (−8.919) − (−8.703) = 1.68 ± 0.02 eV. It becomes 1.68 + (0.14) − (−3.39) = 5.21 eV when fixed by the rival phases.

##### Charge −1

VASP printed this energy after each step of the relaxation, in eV, and then these last iterations.

```
   1 F= -.78704381E+03 E0= -.78704381E+03  d E =-.347334E-20
   1 F= -.79923124E+03 E0= -.79923124E+03  d E =-.799231E+03
   2 F= -.80016634E+03 E0= -.80016634E+03  d E =-.800166E+03
   3 F= -.80272505E+03 E0= -.80272505E+03  d E =-.802725E+03
   4 F= -.79991947E+03 E0= -.79991947E+03  d E =-.799919E+03
   5 F= -.80314573E+03 E0= -.80314573E+03  d E =-.803146E+03
   6 F= -.80322910E+03 E0= -.80322910E+03  d E =-.803229E+03
   7 F= -.80334358E+03 E0= -.80334358E+03  d E =-.803344E+03
   8 F= -.80337687E+03 E0= -.80337687E+03  d E =-.803377E+03
   9 F= -.80348461E+03 E0= -.80348461E+03  d E =-.803485E+03
  10 F= -.80331957E+03 E0= -.80331957E+03  d E =-.803320E+03
  11 F= -.80363408E+03 E0= -.80363408E+03  d E =-.803634E+03
  12 F= -.80356230E+03 E0= -.80356230E+03  d E =-.803562E+03
  13 F= -.80369155E+03 E0= -.80369155E+03  d E =-.803692E+03
  14 F= -.80367971E+03 E0= -.80367971E+03  d E =-.803680E+03
  15 F= -.80373641E+03 E0= -.80373641E+03  d E =-.803736E+03
  16 F= -.80374799E+03 E0= -.80374799E+03  d E =-.803748E+03
  17 F= -.80385036E+03 E0= -.80385036E+03  d E =-.803850E+03
  18 F= -.80383040E+03 E0= -.80383040E+03  d E =-.803830E+03
  19 F= -.80391587E+03 E0= -.80391587E+03  d E =-.803916E+03
  20 F= -.80387160E+03 E0= -.80387160E+03  d E =-.803872E+03
  21 F= -.80400049E+03 E0= -.80400049E+03  d E =-.804000E+03
  22 F= -.80410877E+03 E0= -.80410877E+03  d E =-.804109E+03
  23 F= -.80419822E+03 E0= -.80419822E+03  d E =-.804198E+03
  24 F= -.80408415E+03 E0= -.80408415E+03  d E =-.804084E+03
  25 F= -.80424483E+03 E0= -.80424483E+03  d E =-.804245E+03
  26 F= -.80423353E+03 E0= -.80423353E+03  d E =-.804234E+03
  27 F= -.80428221E+03 E0= -.80428221E+03  d E =-.804282E+03
  28 F= -.80424858E+03 E0= -.80424858E+03  d E =-.804249E+03
  29 F= -.80430670E+03 E0= -.80430670E+03  d E =-.804307E+03
  30 F= -.80430197E+03 E0= -.80430197E+03  d E =-.804302E+03
  31 F= -.80431497E+03 E0= -.80431497E+03  d E =-.804315E+03
  32 F= -.80430079E+03 E0= -.80430079E+03  d E =-.804301E+03
  33 F= -.80432616E+03 E0= -.80432616E+03  d E =-.804326E+03
  34 F= -.80431443E+03 E0= -.80431443E+03  d E =-.804314E+03
  35 F= -.80433875E+03 E0= -.80433875E+03  d E =-.804339E+03
  36 F= -.80433434E+03 E0= -.80433434E+03  d E =-.804334E+03
  37 F= -.80435638E+03 E0= -.80435638E+03  d E =-.804356E+03
  38 F= -.80436247E+03 E0= -.80436247E+03  d E =-.804362E+03
  39 F= -.80440446E+03 E0= -.80440446E+03  d E =-.804404E+03
  40 F= -.80438966E+03 E0= -.80438966E+03  d E =-.804390E+03
  41 F= -.80430026E+03 E0= -.80430026E+03  d E =-.804300E+03
  42 F= -.80446408E+03 E0= -.80446408E+03  d E =-.804464E+03
  43 F= -.80445679E+03 E0= -.80445679E+03  d E =-.804457E+03
  44 F= -.80452927E+03 E0= -.80452927E+03  d E =-.804529E+03
  45 F= -.80452975E+03 E0= -.80452975E+03  d E =-.804530E+03
  46 F= -.80458753E+03 E0= -.80458753E+03  d E =-.804588E+03
  47 F= -.80457835E+03 E0= -.80457835E+03  d E =-.804578E+03
  48 F= -.80462684E+03 E0= -.80462684E+03  d E =-.804627E+03
  49 F= -.80460010E+03 E0= -.80460010E+03  d E =-.804600E+03
  50 F= -.80464208E+03 E0= -.80464208E+03  d E =-.804642E+03
  51 F= -.80465597E+03 E0= -.80465597E+03  d E =-.804656E+03
  52 F= -.80465288E+03 E0= -.80465288E+03  d E =-.804653E+03
  53 F= -.80466086E+03 E0= -.80466086E+03  d E =-.804661E+03
  54 F= -.80465525E+03 E0= -.80465525E+03  d E =-.804655E+03
  55 F= -.80466334E+03 E0= -.80466334E+03  d E =-.804663E+03
  56 F= -.80465537E+03 E0= -.80465537E+03  d E =-.804655E+03
  57 F= -.80466572E+03 E0= -.80466572E+03  d E =-.804666E+03
  58 F= -.80466076E+03 E0= -.80466076E+03  d E =-.804661E+03
  59 F= -.80466671E+03 E0= -.80466671E+03  d E =-.804667E+03
   1 F= -.80466431E+03 E0= -.80466431E+03  d E =-.811167E-12

       N       E                     dE             d eps       ncg     rms          rms(c)
...
DAV:   3    -0.804672690141E+03    0.11897E+00   -0.22583E-01   484   0.153E+00    0.806E-01
DAV:   4    -0.804665399602E+03    0.72905E-02   -0.16069E-01   536   0.106E+00    0.415E-01
DAV:   5    -0.804664985154E+03    0.41445E-03   -0.18050E-02   496   0.371E-01    0.313E-01
DAV:   6    -0.804664689547E+03    0.29561E-03   -0.38453E-03   496   0.145E-01    0.166E-01
DAV:   7    -0.804664415186E+03    0.27436E-03   -0.13340E-03   472   0.105E-01    0.670E-02
DAV:   8    -0.804664312627E+03    0.10256E-03   -0.42874E-04   320   0.991E-02
   1 F= -.80466431E+03 E0= -.80466431E+03  d E =-.811167E-12

  free  energy   TOTEN  =      -804.66431263 eV
  energy  without entropy=     -804.66431263  energy(sigma->0) =     -804.66431263
```

At this charge every ion could keep its nominal one. It started from the perfect crystal's positions, slightly shaken. In 61 steps F fell by 17.62 eV, E0 ended at −804.6643 eV, and the largest force ended at 0.120 eV/Å. Its electrons are even in number, and this run had no unpaired spins. The relaxation and the second sampling of k took 49 min of wall time on 16 CPU cores.

Its atoms are N 1 to 11, O 12 to 59, Al 60 to 79, Si 80 and P 81 to 88. These are the relaxed atoms nearest to the defect, and any others that moved far.

| Atom | From the defect (Å) | Offset x, y, z (Å) | Moved (Å) |
|---|---|---|---|
| Si80 (the defect's) | 0.00 | 0.00 0.00 0.00 | 1.23 |
| N7 | 1.63 | −0.06 0.63 −1.50 | 0.95 |
| O57 | 1.73 | 1.35 −1.08 0.06 | 1.01 |
| O42 | 1.95 | 0.61 1.28 1.33 | 0.32 |
| Al66 | 2.36 | −1.49 −1.31 1.28 | 0.38 |
| P87 | 2.87 | 1.55 −2.19 −1.03 | 0.45 |
| P81 | 2.90 | 2.16 1.74 0.84 | 0.10 |
| O52 | 2.99 | −1.26 −0.18 2.71 | 0.28 |
| O24 | 3.16 | −1.98 −2.45 −0.14 | 0.14 |
| O25 | 3.21 | 1.57 −1.49 −2.37 | 0.61 |
| Al60 | 3.21 | 0.48 −0.31 −3.16 | 0.36 |
| Al72 | 3.22 | −0.14 2.22 −2.33 | 0.81 |
| Al61 | 3.27 | −0.46 1.41 2.92 | 0.12 |
| O46 | 3.35 | −3.14 −0.50 1.05 | 0.30 |
| N11 | 3.64 | −1.63 3.24 0.33 | 0.52 |
| N8 | 3.78 | −2.56 2.78 −0.08 | 0.55 |
| O27 | 3.93 | −1.56 −2.59 2.51 | 0.36 |
| O13 | 4.07 | 0.67 1.42 −3.75 | 0.34 |
| O36 | 4.07 | 2.94 −2.72 −0.71 | 0.60 |
| N3 | 4.41 | 2.60 −2.54 2.50 | 0.47 |
| O26 | 5.43 | 0.57 −4.23 3.36 | 0.73 |

These pairs are much closer than any of their kind in the perfect crystal: N–Al at 1.79 Å.

VASP's levels round the last filled one were these, in eV.

```
 k-point     1 :       0.2300   -0.2300   -0.4580
  band No.  band energies     occupation
    219       1.4774      2.00000
    220       1.5816      2.00000
    221       1.7609      2.00000
    222       2.2336      2.00000
    223       2.3939      2.00000
    224       3.3827      2.00000
    225       5.2962      0.00000
    226       5.5989      0.00000
    227       6.1677      0.00000
    228       6.4570      0.00000
    229       6.5086      0.00000
    230       6.5750      0.00000
```

The mean potential at the atoms differs from the perfect cell's so that −0.150 eV is added to each, and the perfect cell's highest filled level, 2.096 eV, is taken away. The shares are from VASP's projections on the atoms.

| Band | Level (eV) | Filling | Atoms spanned | Largest shares |
|---|---|---|---|---|
| 223 | 0.15 | 1.00 | 4.1 | P85 40%, O53 23%, O18 13% |
| 224 | 1.14 | 1.00 | 4.9 | N7 40%, Si80 14%, O52 7% |
| 225 | 3.05 | 0.00 | 2.5 | N6 47%, N1 43% |

But the nominal charges don't describe this state. The highest filled orbital is led by N7, where an electron's potential energy has changed by +6.1 eV, so that ion has been reduced.

VASP's potentials at the atoms were these, in eV.

```
       1 -71.9267       2 -70.7773       3 -70.4446       4 -70.4417       5 -70.7996
       6 -71.8306       7 -65.4416       8 -70.3538       9 -70.7119      10 -70.7172
      11 -70.3882      12 -76.3647      13 -74.9653      14 -76.5552      15 -77.1716
      16 -76.3157      17 -76.0394      18 -75.6774      19 -77.4191      20 -74.6981
      21 -76.4423      22 -75.6878      23 -76.2686      24 -75.3294      25 -75.8612
      26 -73.9125      27 -75.2519      28 -75.5770      29 -76.4898      30 -76.3693
      31 -75.3387      32 -76.3217      33 -76.2177      34 -74.5465      35 -76.2708
      36 -76.3365      37 -76.1173      38 -75.9464      39 -76.6503      40 -76.0396
      41 -75.9222      42 -77.2528      43 -76.3569      44 -75.9536      45 -76.3614
      46 -75.2822      47 -76.1240      48 -75.7404      49 -76.4717      50 -76.1708
      51 -75.9815      52 -74.9898      53 -75.5204      54 -75.6180      55 -76.0461
      56 -76.3639      57 -76.5518      58 -74.1803      59 -75.7939      60 -78.5203
      61 -79.7559      62 -79.7152      63 -79.5315      64 -78.9991      65 -79.3742
      66 -78.2410      67 -80.1005      68 -78.3536      69 -78.9560      70 -79.4099
      71 -79.3825      72 -77.9761      73 -78.7690      74 -79.0838      75 -78.9995
      76 -79.4262      77 -78.7524      78 -79.8054      79 -79.3078      80 -88.0426
      81 -89.8115      82 -90.5490      83 -90.6929      84 -90.9736      85 -88.8267
      86 -90.2748      87 -90.5984      88 -90.5698
```

O26, 5.4 Å away, lies 2.0 V from the far atoms' median. So the alignment leaves out O26, Al68 and Al77.

The point-charge model gives +0.389 eV for the images. Beyond 4.84 Å the 46 remaining far atoms' potentials differ from the model's by −0.119 V, with a scatter of 0.235 V. So E_corr = 0.389 − (−1)(−0.119) = +0.269 eV.

E_defect − E_perfect = −804.6643 − (−810.6898) = 6.026 eV.

With the second sampling of k the same atoms gave this.

```
   1 F= -.80466006E+03 E0= -.80466006E+03  d E =-.974694E-34
```

There the difference is −804.6601 − (−810.6849) = 6.025 eV. The error bar is √(0.001² + 0.235² + 0.006²), which is rounded to 0.24 eV.

Against the pure elements, with E_F = 0, E_f = 6.026 + (0.269) + (−8.919) − (−8.703) + (−1)(1.509) = 4.57 ± 0.24 eV. It becomes 4.57 + (0.14) − (−3.39) = 8.11 eV when fixed by the rival phases.

##### Its transition levels

Its lowest states cross where E_F = (4.57 − (−1.64))/2 = 3.10 eV, from +1 to −1.

#### The H interstitial, from void 8

##### Charge +1

VASP printed this energy after each step of the relaxation, in eV, and then these last iterations.

```
   1 F= -.81836024E+03 E0= -.81836024E+03  d E =-.445004E-36
   1 F= -.81791774E+03 E0= -.81791774E+03  d E =-.817918E+03
   2 F= -.81848816E+03 E0= -.81848816E+03  d E =-.818488E+03
   3 F= -.81839509E+03 E0= -.81839509E+03  d E =-.818395E+03
   4 F= -.81850867E+03 E0= -.81850867E+03  d E =-.818509E+03
   5 F= -.81850577E+03 E0= -.81850577E+03  d E =-.818506E+03
   6 F= -.81853614E+03 E0= -.81853614E+03  d E =-.818536E+03
   7 F= -.81851351E+03 E0= -.81851351E+03  d E =-.818514E+03
   8 F= -.81854520E+03 E0= -.81854520E+03  d E =-.818545E+03
   9 F= -.81853924E+03 E0= -.81853924E+03  d E =-.818539E+03
  10 F= -.81854435E+03 E0= -.81854435E+03  d E =-.818544E+03
  11 F= -.81853538E+03 E0= -.81853538E+03  d E =-.818535E+03
  12 F= -.81855073E+03 E0= -.81855073E+03  d E =-.818551E+03
  13 F= -.81853942E+03 E0= -.81853942E+03  d E =-.818539E+03
  14 F= -.81855687E+03 E0= -.81855687E+03  d E =-.818557E+03
  15 F= -.81854296E+03 E0= -.81854296E+03  d E =-.818543E+03
  16 F= -.81855978E+03 E0= -.81855978E+03  d E =-.818560E+03
  17 F= -.81854917E+03 E0= -.81854917E+03  d E =-.818549E+03
  18 F= -.81856078E+03 E0= -.81856078E+03  d E =-.818561E+03
  19 F= -.81855593E+03 E0= -.81855593E+03  d E =-.818556E+03
  20 F= -.81856127E+03 E0= -.81856127E+03  d E =-.818561E+03
   1 F= -.81855845E+03 E0= -.81855845E+03  d E =-.722603E-20

       N       E                     dE             d eps       ncg     rms          rms(c)
...
DAV:   3    -0.818562099337E+03    0.37908E-01   -0.68267E-02   508   0.882E-01    0.428E-01
DAV:   4    -0.818558909484E+03    0.31899E-02   -0.52407E-02   512   0.654E-01    0.209E-01
DAV:   5    -0.818558920841E+03   -0.11357E-04   -0.68676E-03   496   0.226E-01    0.174E-01
DAV:   6    -0.818558719654E+03    0.20119E-03   -0.14343E-03   472   0.912E-02    0.988E-02
DAV:   7    -0.818558506277E+03    0.21338E-03   -0.10807E-03   448   0.999E-02    0.462E-02
DAV:   8    -0.818558445703E+03    0.60574E-04   -0.27586E-04   272   0.750E-02
   1 F= -.81855845E+03 E0= -.81855845E+03  d E =-.722603E-20

  free  energy   TOTEN  =      -818.55844570 eV
  energy  without entropy=     -818.55844570  energy(sigma->0) =     -818.55844570
```

At this charge every ion could keep its nominal one. It started from PET-MAD's structure, slightly shaken. In 22 steps F fell by 0.20 eV, E0 ended at −818.5584 eV, and the largest force ended at 0.135 eV/Å. Its electrons are even in number, and this run had no unpaired spins. The relaxation and the second sampling of k took 17 min of wall time on 16 CPU cores.

Its atoms are H 1, N 2 to 13, O 14 to 61, Al 62 to 81 and P 82 to 89. These are the relaxed atoms nearest to the defect, and any others that moved far.

| Atom | From the defect (Å) | Offset x, y, z (Å) | Moved (Å) |
|---|---|---|---|
| H1 (the defect's) | 0.00 | 0.00 0.00 0.00 |  |
| P86 | 1.39 | −0.22 0.42 1.31 | 0.24 |
| O20 | 2.38 | −1.60 0.05 1.76 | 0.06 |
| O45 | 2.39 | −0.15 2.02 1.27 | 0.04 |
| O55 | 2.42 | 0.81 −0.07 2.28 | 0.11 |
| O36 | 2.90 | −1.42 2.03 −1.50 | 0.09 |
| Al66 | 3.11 | −0.55 3.02 −0.47 | 0.12 |
| N2 | 3.12 | −2.93 −0.17 −1.06 | 0.05 |
| O51 | 3.23 | −0.94 −2.60 −1.67 | 0.03 |
| N9 | 3.23 | 2.76 1.61 0.48 | 0.14 |
| N7 | 3.28 | −3.16 −0.83 −0.20 | 0.08 |
| O42 | 3.34 | 2.16 −1.99 −1.58 | 0.05 |
| O48 | 3.35 | 2.35 −2.05 1.23 | 0.06 |
| O35 | 3.45 | −1.75 −2.89 0.68 | 0.02 |

VASP's levels round the last filled one were these, in eV.

```
 k-point     1 :       0.2300   -0.2300   -0.4580
  band No.  band energies     occupation
    219       0.7616      2.00000
    220       0.8373      2.00000
    221       0.8535      2.00000
    222       1.0678      2.00000
    223       1.1457      2.00000
    224       2.3049      2.00000
    225       5.5402      0.00000
    226       5.5731      0.00000
    227       5.8578      0.00000
    228       5.9010      0.00000
    229       6.4315      0.00000
    230       6.4385      0.00000
```

The mean potential at the atoms differs from the perfect cell's so that +0.007 eV is added to each, and the perfect cell's highest filled level, 2.096 eV, is taken away. The shares are from VASP's projections on the atoms.

| Band | Level (eV) | Filling | Atoms spanned | Largest shares |
|---|---|---|---|---|
| 224 | 0.22 | 1.00 | 3.9 | P82 42%, O31 20%, O44 15% |
| 225 | 3.45 | 0.00 | 2.5 | N13 46%, N8 44% |

VASP's potentials at the atoms were these, in eV.

```
       1 -37.2995       2 -71.6265       3 -70.3498       4 -70.5214       5 -70.5143
       6 -70.3917       7 -71.5179       8 -71.6710       9 -70.4729      10 -70.5625
      11 -70.5624      12 -70.4924      13 -71.5792      14 -76.1946      15 -75.9004
      16 -76.2801      17 -76.8012      18 -76.0403      19 -76.1164      20 -77.1069
      21 -76.4461      22 -75.8219      23 -76.4307      24 -75.2848      25 -76.1196
      26 -75.6902      27 -76.2108      28 -75.9843      29 -75.8716      30 -75.2799
      31 -75.7192      32 -76.1896      33 -75.8801      34 -75.8928      35 -75.9087
      36 -74.7068      37 -75.9819      38 -76.2050      39 -75.8281      40 -76.3682
      41 -76.9586      42 -76.2564      43 -75.9967      44 -75.6519      45 -78.1166
      46 -75.6596      47 -76.5757      48 -75.5092      49 -76.3548      50 -75.2566
      51 -76.1116      52 -75.8198      53 -75.5286      54 -75.3670      55 -77.1523
      56 -76.3206      57 -75.8987      58 -76.2081      59 -76.0588      60 -74.2802
      61 -76.1538      62 -79.1879      63 -79.2382      64 -79.4258      65 -79.0095
      66 -79.3671      67 -79.0803      68 -79.2768      69 -79.5967      70 -79.5171
      71 -79.0365      72 -79.0419      73 -79.5572      74 -79.3797      75 -79.2913
      76 -78.7403      77 -79.2264      78 -78.9648      79 -80.0922      80 -79.4987
      81 -78.8130      82 -88.8451      83 -90.3833      84 -90.3542      85 -90.6822
      86 -91.3938      87 -90.5580      88 -90.4922      89 -90.8368
```

The point-charge model gives +0.389 eV for the images. Beyond 4.84 Å the 49 far atoms' potentials differ from the model's by +0.027 V, with a scatter of 0.073 V. So E_corr = 0.389 − (+1)(0.027) = +0.362 eV.

E_defect − E_perfect = −818.5584 − (−810.6898) = −7.869 eV.

With the second sampling of k the same atoms gave this.

```
   1 F= -.81855560E+03 E0= -.81855560E+03  d E =-.427088E-17
```

There the difference is −818.5556 − (−810.6849) = −7.871 eV. The error bar is √(0.002² + 0.073² + 0.006²), which is rounded to 0.08 eV.

Against the pure elements, with E_F = 0, E_f = −7.869 + (0.362) − (−3.410) + (+1)(1.509) = −2.59 ± 0.08 eV. It becomes −2.59 − (−0.54) = −2.05 eV when fixed by the rival phases.

##### Charge −1, started in void 3, away from the host's anions

VASP printed this energy after each step of the relaxation, in eV, and then these last iterations.

```
   1 F= -.80502324E+03 E0= -.80502300E+03  d E =-.481168E-03
   1 F= -.80547517E+03 E0= -.80547517E+03  d E =-.805475E+03
   2 F= -.80580999E+03 E0= -.80580999E+03  d E =-.805810E+03
   3 F= -.80625623E+03 E0= -.80625623E+03  d E =-.806256E+03
   4 F= -.80666519E+03 E0= -.80666519E+03  d E =-.806665E+03
   5 F= -.80706490E+03 E0= -.80706490E+03  d E =-.807065E+03
   6 F= -.80706973E+03 E0= -.80706973E+03  d E =-.807070E+03
   7 F= -.80733240E+03 E0= -.80733240E+03  d E =-.807332E+03
   8 F= -.80678777E+03 E0= -.80678777E+03  d E =-.806788E+03
   9 F= -.80749123E+03 E0= -.80749123E+03  d E =-.807491E+03
  10 F= -.80761644E+03 E0= -.80761644E+03  d E =-.807616E+03
  11 F= -.80756268E+03 E0= -.80756268E+03  d E =-.807563E+03
  12 F= -.80771857E+03 E0= -.80771857E+03  d E =-.807719E+03
  13 F= -.80784501E+03 E0= -.80784501E+03  d E =-.807845E+03
  14 F= -.80791231E+03 E0= -.80791231E+03  d E =-.807912E+03
  15 F= -.80800112E+03 E0= -.80800112E+03  d E =-.808001E+03
  16 F= -.80804917E+03 E0= -.80804917E+03  d E =-.808049E+03
  17 F= -.80814263E+03 E0= -.80814263E+03  d E =-.808143E+03
  18 F= -.80815892E+03 E0= -.80815892E+03  d E =-.808159E+03
  19 F= -.80828026E+03 E0= -.80828026E+03  d E =-.808280E+03
  20 F= -.80827253E+03 E0= -.80827253E+03  d E =-.808273E+03
  21 F= -.80839106E+03 E0= -.80839106E+03  d E =-.808391E+03
  22 F= -.80817954E+03 E0= -.80817954E+03  d E =-.808180E+03
  23 F= -.80845396E+03 E0= -.80845396E+03  d E =-.808454E+03
  24 F= -.80847562E+03 E0= -.80847562E+03  d E =-.808476E+03
  25 F= -.80844108E+03 E0= -.80844108E+03  d E =-.808441E+03
  26 F= -.80850842E+03 E0= -.80850842E+03  d E =-.808508E+03
  27 F= -.80849331E+03 E0= -.80849331E+03  d E =-.808493E+03
  28 F= -.80852045E+03 E0= -.80852045E+03  d E =-.808520E+03
  29 F= -.80849550E+03 E0= -.80849550E+03  d E =-.808495E+03
  30 F= -.80852873E+03 E0= -.80852873E+03  d E =-.808529E+03
  31 F= -.80852102E+03 E0= -.80852102E+03  d E =-.808521E+03
  32 F= -.80853222E+03 E0= -.80853222E+03  d E =-.808532E+03
  33 F= -.80851965E+03 E0= -.80851965E+03  d E =-.808520E+03
  34 F= -.80853641E+03 E0= -.80853641E+03  d E =-.808536E+03
  35 F= -.80852230E+03 E0= -.80852230E+03  d E =-.808522E+03
  36 F= -.80853932E+03 E0= -.80853932E+03  d E =-.808539E+03
  37 F= -.80851887E+03 E0= -.80851887E+03  d E =-.808519E+03
  38 F= -.80854054E+03 E0= -.80854054E+03  d E =-.808541E+03
  39 F= -.80853999E+03 E0= -.80853999E+03  d E =-.808540E+03
  40 F= -.80854160E+03 E0= -.80854160E+03  d E =-.808542E+03
  41 F= -.80854046E+03 E0= -.80854046E+03  d E =-.808540E+03
   1 F= -.80854057E+03 E0= -.80854057E+03  d E =-.571919E-40

       N       E                     dE             d eps       ncg     rms          rms(c)
DAV:   1    -0.808540572517E+03   -0.80854E+03   -0.17291E-06   264   0.274E-03    0.135E-03
DAV:   2    -0.808540572035E+03    0.48192E-06   -0.29093E-07   240   0.114E-03    0.167E-03
DAV:   3    -0.808540572168E+03   -0.13271E-06   -0.85137E-08   240   0.564E-04
   1 F= -.80854057E+03 E0= -.80854057E+03  d E =-.571919E-40

  free  energy   TOTEN  =      -808.54057217 eV
  energy  without entropy=     -808.54057217  energy(sigma->0) =     -808.54057217
```

It has 2 electrons more than the nominal charges would give. It started from the perfect crystal's positions, slightly shaken. In 43 steps F fell by 3.52 eV, E0 ended at −808.5406 eV, and the largest force ended at 0.120 eV/Å. Its electrons are even in number, and this run had no unpaired spins. The relaxation and the second sampling of k took 70 min of wall time on 16 CPU cores.

Its atoms are H 1, N 2 to 13, O 14 to 61, Al 62 to 81 and P 82 to 89. These are the relaxed atoms nearest to the defect, and any others that moved far.

| Atom | From the defect (Å) | Offset x, y, z (Å) | Moved (Å) |
|---|---|---|---|
| H1 (the defect's) | 0.00 | 0.00 0.00 0.00 |  |
| Al64 | 1.61 | −0.75 −1.02 0.98 | 0.34 |
| Al80 | 1.88 | 0.87 −1.27 −1.09 | 0.29 |
| O52 | 2.28 | −0.12 −0.48 −2.22 | 1.12 |
| O39 | 2.43 | −0.05 −2.43 0.05 | 0.17 |
| O47 | 2.46 | 2.35 −0.73 −0.15 | 0.04 |
| O36 | 2.49 | −0.04 −0.50 2.44 | 0.71 |
| O16 | 2.74 | −2.52 −0.84 0.68 | 0.14 |
| O19 | 2.96 | −1.27 2.67 −0.20 | 0.06 |
| Al69 | 3.25 | −1.68 −0.28 −2.77 | 0.29 |
| N10 | 3.36 | 1.74 1.51 −2.44 | 0.39 |
| Al66 | 3.39 | 0.97 0.61 3.19 | 0.23 |
| P85 | 3.53 | −3.49 −0.37 −0.39 | 0.14 |
| N11 | 3.57 | 1.11 2.43 −2.37 | 0.18 |
| O21 | 4.86 | −1.71 −0.96 −4.44 | 0.31 |
| N6 | 4.88 | −2.42 −0.16 4.24 | 0.32 |

VASP's levels round the last filled one were these, in eV.

```
 k-point     1 :       0.2300   -0.2300   -0.4580
  band No.  band energies     occupation
    220       0.9300      2.00000
    221       1.1260      2.00000
    222       1.5277      2.00000
    223       2.1216      2.00000
    224       2.2279      2.00000
    225       2.5999      2.00000
    226       5.2662      0.00000
    227       5.4153      0.00000
    228       5.5976      0.00000
    229       5.7545      0.00000
    230       6.1321      0.00000
    231       6.3087      0.00000
```

The mean potential at the atoms differs from the perfect cell's so that −0.031 eV is added to each, and the perfect cell's highest filled level, 2.096 eV, is taken away. The shares are from VASP's projections on the atoms.

| Band | Level (eV) | Filling | Atoms spanned | Largest shares |
|---|---|---|---|---|
| 224 | 0.10 | 1.00 | 6 | P82 32%, O31 19%, O44 10% |
| 225 | 0.47 | 1.00 | 3.4 | O52 51%, H1 14%, O36 10% |
| 226 | 3.14 | 0.00 | 2.4 | N13 47%, N8 43% |
| 227 | 3.29 | 0.00 | 2.5 | N7 45%, N2 45% |

VASP's potentials at the atoms were these, in eV.

```
       1 -32.9327       2 -71.7546       3 -70.2348       4 -70.9242       5 -70.9251
       6 -70.2793       7 -71.6674       8 -71.9343       9 -70.7204      10 -70.3440
      11 -70.3119      12 -70.7524      13 -71.8358      14 -76.4111      15 -76.1084
      16 -76.2543      17 -76.8350      18 -76.4209      19 -76.2100      20 -75.8787
      21 -76.3593      22 -75.9602      23 -76.5413      24 -75.4142      25 -76.4619
      26 -75.6924      27 -76.5142      28 -76.1040      29 -75.9007      30 -75.2480
      31 -75.6845      32 -76.4602      33 -76.0594      34 -76.1264      35 -76.1500
      36 -74.2979      37 -76.0288      38 -76.5443      39 -75.6830      40 -76.4371
      41 -76.8150      42 -76.4123      43 -76.3446      44 -75.8151      45 -76.6478
      46 -75.7608      47 -76.2133      48 -75.6393      49 -76.3269      50 -75.5023
      51 -76.3169      52 -73.5749      53 -75.4968      54 -75.5050      55 -75.9220
      56 -76.4767      57 -75.2347      58 -76.3263      59 -76.3344      60 -74.4758
      61 -76.1963      62 -79.4345      63 -79.4771      64 -78.6338      65 -79.0717
      66 -78.9548      67 -79.2176      68 -79.3839      69 -78.6892      70 -79.8402
      71 -79.2847      72 -79.3076      73 -79.1633      74 -79.4750      75 -79.2787
      76 -78.8389      77 -79.3851      78 -79.1988      79 -79.6565      80 -78.5196
      81 -79.1723      82 -88.9988      83 -90.7458      84 -90.6281      85 -90.7980
      86 -89.1047      87 -90.6898      88 -90.7922      89 -90.7486
```

The point-charge model gives +0.389 eV for the images. Beyond 4.84 Å the 57 far atoms' potentials differ from the model's by −0.052 V, with a scatter of 0.115 V. So E_corr = 0.389 − (−1)(−0.052) = +0.337 eV.

E_defect − E_perfect = −808.5406 − (−810.6898) = 2.149 eV.

With the second sampling of k the same atoms gave this.

```
   1 F= -.80853437E+03 E0= -.80853437E+03  d E =-.127775E-19
```

There the difference is −808.5344 − (−810.6849) = 2.151 eV. The error bar is √(0.001² + 0.115² + 0.007²), which is rounded to 0.12 eV.

Against the pure elements, with E_F = 0, E_f = 2.149 + (0.337) − (−3.410) + (−1)(1.509) = 4.39 ± 0.12 eV. It becomes 4.39 − (−0.54) = 4.92 eV when fixed by the rival phases.

##### Charge −1, another start

VASP printed this energy after each step of the relaxation, in eV, and then these last iterations.

```
   1 F= -.80563524E+03 E0= -.80562425E+03  d E =-.219792E-01
   1 F= -.80484910E+03 E0= -.80483991E+03  d E =-.804849E+03
   2 F= -.80596989E+03 E0= -.80596007E+03  d E =-.805970E+03
   3 F= -.80408183E+03 E0= -.80407186E+03  d E =-.804082E+03
   4 F= -.80657534E+03 E0= -.80656495E+03  d E =-.806575E+03
   5 F= -.80627389E+03 E0= -.80626377E+03  d E =-.806274E+03
   6 F= -.80675562E+03 E0= -.80674525E+03  d E =-.806756E+03
   7 F= -.80696071E+03 E0= -.80695066E+03  d E =-.806961E+03
   8 F= -.80644724E+03 E0= -.80643709E+03  d E =-.806447E+03
   9 F= -.80708297E+03 E0= -.80707293E+03  d E =-.807083E+03
  10 F= -.80685531E+03 E0= -.80684568E+03  d E =-.806855E+03
  11 F= -.80724500E+03 E0= -.80723508E+03  d E =-.807245E+03
  12 F= -.80714040E+03 E0= -.80713093E+03  d E =-.807140E+03
  13 F= -.80736606E+03 E0= -.80735627E+03  d E =-.807366E+03
  14 F= -.80741342E+03 E0= -.80740400E+03  d E =-.807413E+03
  15 F= -.80662308E+03 E0= -.80661538E+03  d E =-.806623E+03
  16 F= -.80743302E+03 E0= -.80742477E+03  d E =-.807433E+03
  17 F= -.80730218E+03 E0= -.80729502E+03  d E =-.807302E+03
  18 F= -.80759833E+03 E0= -.80759040E+03  d E =-.807598E+03
  19 F= -.80752950E+03 E0= -.80752221E+03  d E =-.807529E+03
  20 F= -.80767239E+03 E0= -.80766459E+03  d E =-.807672E+03
  21 F= -.80759352E+03 E0= -.80758597E+03  d E =-.807594E+03
  22 F= -.80772348E+03 E0= -.80771600E+03  d E =-.807723E+03
  23 F= -.80776410E+03 E0= -.80775723E+03  d E =-.807764E+03
  24 F= -.80774211E+03 E0= -.80773605E+03  d E =-.807742E+03
  25 F= -.80778918E+03 E0= -.80778281E+03  d E =-.807789E+03
  26 F= -.80777564E+03 E0= -.80776987E+03  d E =-.807776E+03
  27 F= -.80778784E+03 E0= -.80778186E+03  d E =-.807788E+03
  28 F= -.80772722E+03 E0= -.80772175E+03  d E =-.807727E+03
  29 F= -.80436389E+03 E0= -.80436025E+03  d E =-.804364E+03
  30 F= -.80750543E+03 E0= -.80750138E+03  d E =-.807505E+03
  31 F= -.80770203E+03 E0= -.80769702E+03  d E =-.807702E+03
  32 F= -.80776108E+03 E0= -.80775591E+03  d E =-.807761E+03
   1 F= -.80776916E+03 E0= -.80776728E+03  d E =-.375903E-02
   1 F= -.80780315E+03 E0= -.80780236E+03  d E =-.158206E-02

       N       E                     dE             d eps       ncg     rms          rms(c)
DAV:   1    -0.807847728972E+03   -0.80785E+03   -0.54343E-01   496   0.432E-01    0.786E+00
DAV:   2    -0.807746073903E+03    0.10166E+00   -0.34120E-01   488   0.596E-01    0.107E+00
DAV:   3    -0.807804276778E+03   -0.58203E-01   -0.66943E-02   464   0.502E-01    0.179E+00
DAV:   4    -0.807803148338E+03    0.11284E-02   -0.77425E-03   392   0.234E-01
   1 F= -.80780315E+03 E0= -.80780236E+03  d E =-.158206E-02

  free  energy   TOTEN  =      -807.80314834 eV
  energy  without entropy=     -807.80156628  energy(sigma->0) =     -807.80235731
```

It started from PET-MAD's structure, slightly shaken. In 35 steps F fell by 2.17 eV, E0 ended at −807.8024 eV, and the largest force ended at 0.693 eV/Å. The relaxation hadn't ended, with about 0.13 eV still to gain, so the energy is an upper bound. Its electrons are even in number, and this run had no unpaired spins. The relaxation and the second sampling of k took 199 min of wall time on 16 CPU cores.

Its atoms are H 1, N 2 to 13, O 14 to 61, Al 62 to 81 and P 82 to 89. These are the relaxed atoms nearest to the defect, and any others that moved far.

| Atom | From the defect (Å) | Offset x, y, z (Å) | Moved (Å) |
|---|---|---|---|
| H1 (the defect's) | 0.00 | 0.00 0.00 0.00 |  |
| P86 | 1.39 | −0.22 0.45 1.30 | 0.24 |
| O20 | 2.38 | −1.59 0.05 1.77 | 0.09 |
| O45 | 2.38 | −0.22 2.04 1.21 | 0.11 |
| O55 | 2.41 | 0.80 −0.02 2.28 | 0.15 |
| O36 | 2.91 | −1.37 2.04 −1.55 | 0.10 |
| N2 | 3.13 | −2.93 −0.22 −1.08 | 0.12 |
| Al66 | 3.14 | −0.54 3.05 −0.49 | 0.20 |
| O51 | 3.26 | −0.95 −2.64 −1.66 | 0.04 |
| N9 | 3.29 | 2.84 1.51 0.68 | 0.23 |
| O42 | 3.31 | 2.10 −2.00 −1.58 | 0.11 |
| N7 | 3.31 | −3.19 −0.85 −0.18 | 0.13 |
| O48 | 3.34 | 2.17 −2.14 1.36 | 0.19 |
| O39 | 3.45 | −1.35 −0.27 −3.16 | 0.05 |
| N13 | 4.26 | 4.14 −0.98 0.26 | 0.44 |
| N8 | 4.67 | 4.56 −0.60 −0.81 | 0.47 |
| O28 | 4.79 | 1.09 2.58 3.88 | 0.47 |
| Al68 | 5.08 | 4.10 −2.70 1.29 | 0.32 |
| Al74 | 5.37 | 4.94 0.83 −1.93 | 0.81 |

These pairs are much closer than any of their kind in the perfect crystal: N–Al at 1.86 Å.

VASP's levels round the last filled one were these, in eV.

```
 k-point     1 :       0.2300   -0.2300   -0.4580
  band No.  band energies     occupation
    220       0.8360      2.00000
    221       0.9780      2.00000
    222       1.0767      2.00000
    223       1.1977      2.00000
    224       2.1204      2.00000
    225       5.4096      1.97886
    226       5.4748      0.02114
    227       5.8589      0.00000
    228       6.1242      0.00000
    229       6.1896      0.00000
    230       6.3871      0.00000
    231       6.4873      0.00000
```

The mean potential at the atoms differs from the perfect cell's so that −0.067 eV is added to each, and the perfect cell's highest filled level, 2.096 eV, is taken away. The shares are from VASP's projections on the atoms.

| Band | Level (eV) | Filling | Atoms spanned | Largest shares |
|---|---|---|---|---|
| 225 | 3.25 | 0.99 | 3.4 | N13 41%, N8 35%, Al74 4% |
| 226 | 3.31 | 0.01 | 2.7 | N7 45%, N2 41%, N6 3% |

The orbital that holds the electron, or part of it, spans 3.4 atoms and lies near the conduction band's edge, so the electron has gone to the band. Another start for this charge left no carrier in a band, and that one counts as the defect's own state. Its cell's energy is 0.74 eV lower than this.

##### Its transition levels

Its lowest states cross where E_F = (4.39 − (−2.59))/2 = 3.49 eV, from +1 to −1. This leaves out charge 0, for which no run reached a usable energy, and which could add a level or replace one.

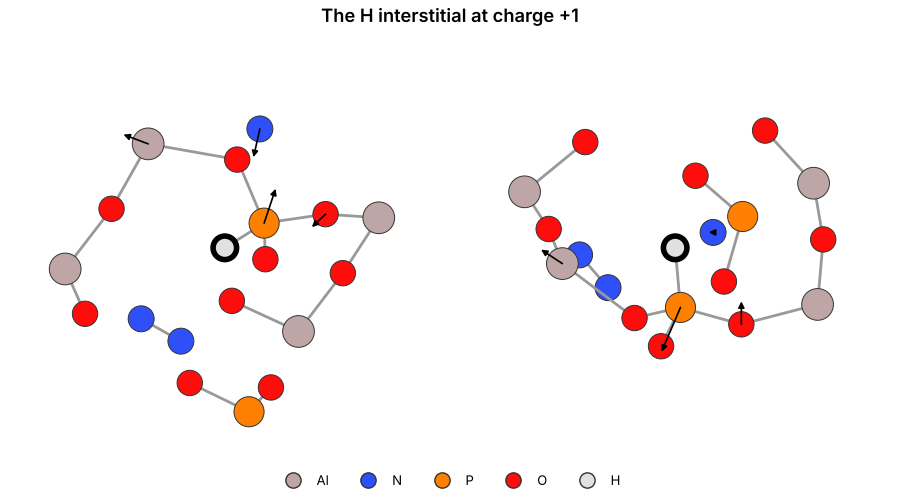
The relaxed atoms within 3.8 Å of the H interstitial at charge +1, in two views. The defect's own atom has a thick black ring. An arrow starts at an atom's new place and shows the move that brought it there, 5 times enlarged, where that is over 0.1 Å.

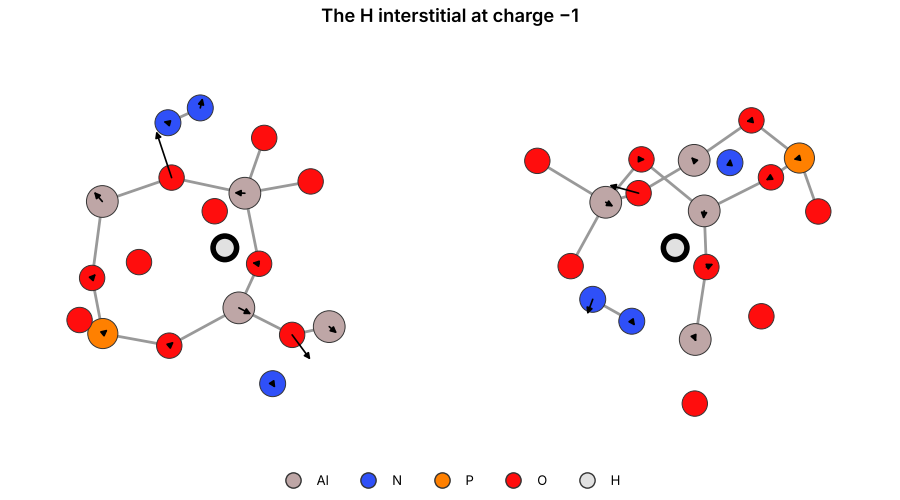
The relaxed atoms within 3.8 Å of the H interstitial at charge −1, in two views. The defect's own atom has a thick black ring. An arrow starts at an atom's new place and shows the move that brought it there, at true scale, where that is over 0.1 Å.

### All the dopants' energies

| Dopant | Charge | fixed by the rival phases (eV) | Error bar (eV) |
|---|---|---|---|
| Ge-on-Al substitute | +1 | −1.10 | 0.05 |
| Ge-on-Al substitute | 0 | 1.47 | 0.01 |
| Ge-on-Al substitute | −1 | 4.12 | 0.11 |
| F-on-O substitute | +1 | −1.47 | 0.08 |
| F-on-O substitute | 0 | 1.63 | 0.02 |
| Te-on-P substitute | +1 | −0.28 | 0.06 |
| Te-on-P substitute | 0 | 2.12 | 0.01 |
| Te-on-P substitute | −1 | 5.59 | 0.14 |
| Mg-on-Al substitute | +1 | 0.12 | 0.19 |
| Mg-on-Al substitute | 0 | 0.89 | 0.01 |
| Mg-on-Al substitute | −1 | 2.58 | 0.06 |
| Si-on-N substitute | +1 | 1.90 | 0.12 |
| Si-on-N substitute | 0 | 5.21 | 0.02 |
| Si-on-N substitute | −1 | 8.11 | 0.24 |
| H interstitial | +1 | −2.05 | 0.08 |
| H interstitial | −1 | 4.92 | 0.12 |

These are for a Fermi level at the valence band's top. A value that stays negative at the crystal's own Fermi level means that the dopant would alloy with it, or form a compound that wasn't counted.

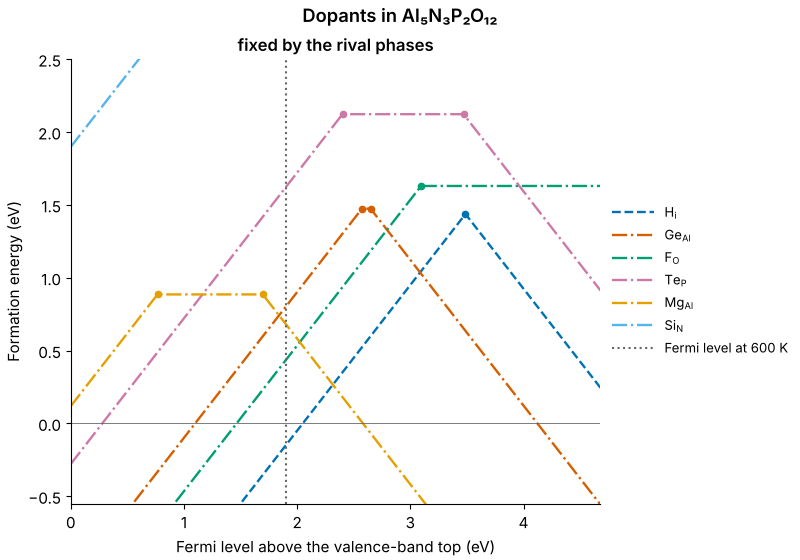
Each dopant's formation energy against the Fermi level, in the lowest of the charge states that gave an energy, at the chemical potentials that the neighbouring phases fix. A line's slope is the charge, and a dot is a transition level. Each dopant is as rich as its element and the binaries that were calculated allow, and its subscript is the site that it takes, or i between the sites. The dotted line is the Fermi level at which the undoped crystal is neutral at 600 K. Lines above 2.5 eV or below −0.6 eV are cut off.

| Dopant | Transition levels (eV above the valence band's top) |
|---|---|
| Ge-on-Al substitute | (+1/0) at 2.57 ± 0.05; (0/−1) at 2.65 ± 0.11 |
| F-on-O substitute | (+1/0) at 3.09 ± 0.08; at 0 the electron is mainly on a host N |
| Te-on-P substitute | (+1/0) at 2.40 ± 0.06; (0/−1) at 3.47 ± 0.13 |
| Mg-on-Al substitute | (+1/0) at 0.77 ± 0.19; (0/−1) at 1.70 ± 0.06; at +1 a hole is mainly on a host P |
| Si-on-N substitute | (+1/−1) at 3.10 ± 0.13; at +1 an electron is mainly on a host N |
| H interstitial | (+1/−1) at 3.49 ± 0.07 (no energy for charge 0) |

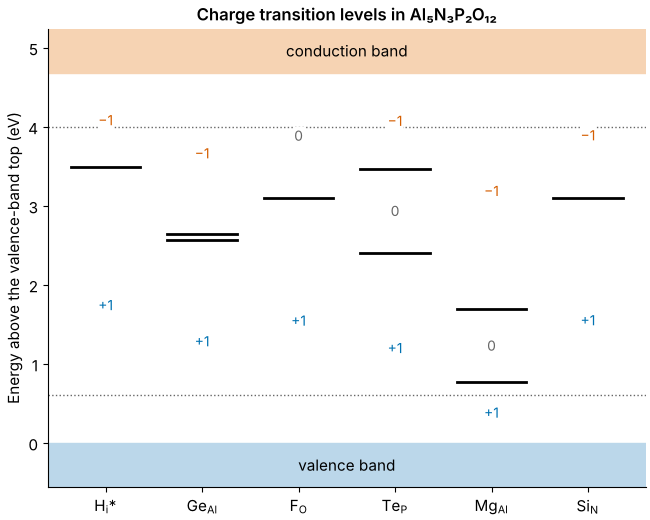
Each dopant's transition levels in the gap, as black bars, with the charge that it takes for a Fermi level between them. Only some charges were tried, so a level can be missing, most of all for a dear defect. One without a bar keeps one of those charges across the gap, and a range too narrow for a label has none. A star marks one for which some charge gave no energy, so that its levels may be incomplete or misplaced. The band edges are HSE06's, and the dotted lines are those of r²SCAN+rVV10.

### What doping would give

For each dopant the neutrality of the crystal was solved again, with 1.0×10¹⁸ of its atoms per cm³ put in whether or not they would dissolve. The native defects reach equilibrium with them at 600 K, and all are then frozen and cooled to 300 K. Where native defects are cheap they take up a dopant's charge, and the carriers stay near the undoped crystal's, which has under 1 holes and under 1 electrons per cm³ when fixed by the rival phases. Holes are taken to trap themselves, by 0.58 ± 0.06 eV with HSE06's edge, though with the semilocal edge they wouldn't, and those that have aren't counted as free. Electrons are taken to trap themselves, by 0.82 ± 0.11 eV with HSE06's edge, and those that have aren't counted as free.

| Dopant | Condition | Fermi level at 600 K (eV) | Commonest native defect (cm⁻³) | Fermi level at 300 K (eV) | Free holes (cm⁻³) | Free electrons (cm⁻³) | Self-trapped carriers (cm⁻³) | The sought free carrier, middle 68% of 150 draws from the error bars |
|---|---|---|---|---|---|---|---|---|
| Ge-on-Al substitute | fixed by the rival phases | 2.60 | O interstitial, 1.8×10²¹ | 2.61 | under 1 | under 1 | 1.1×10¹ | electrons, under 1 |
| F-on-O substitute | fixed by the rival phases | 2.75 | O interstitial, 1.8×10²¹ | 2.73 | under 1 | under 1 | 1.4×10³ | electrons, under 1 |
| Te-on-P substitute | fixed by the rival phases | 2.58 | O interstitial, 1.8×10²¹ | 2.57 | under 1 | under 1 | 2.1×10⁰ | electrons, under 1 |
| Mg-on-Al substitute | fixed by the rival phases | 1.37 | O interstitial, 1.8×10²¹ | 1.46 | under 1 | under 1 | 1.3×10⁷ | holes, under 1 |
| Si-on-N substitute | fixed by the rival phases | 2.75 | O interstitial, 1.8×10²¹ | 2.73 | under 1 | under 1 | 1.4×10³ | electrons, under 1 |
| H interstitial | fixed by the rival phases | 2.75 | O interstitial, 1.8×10²¹ | 2.73 | under 1 | under 1 | 1.4×10³ | electrons, under 1 |

### Limits

Each dopant was tried on one site, from one start for each charge, or from two spin states for a second carrier on an anion or in a d shell, and all of hydrogen's charges started from its neutral structure, and −1 was also started in the void furthest from the anions, where it may have bonded to a cation. One that would rather sit elsewhere, or pair with a native defect, could compensate itself, and that wasn't tested. The error bars leave out the cell's size and the functional. The levels and the carriers lack the H interstitial at 0, for which no run reached a usable energy. A missing state could change that dopant's free carriers either way.
